# Simulated properties of KGdAl8O14, polymorph F1 (part 1 of 2)

The nominal charges in KGdAl8O14 are K +1, Gd +3, Al +3 and O -2. A structure search gave the polymorphs and their orderings their names. “The learned potential” is the interatomic potential of that search. PET-MAD and PET-OMat are open learned potentials, and are named wherever they're used. Our DFT code, like VASP, is a plane-wave DFT code. These logs supplement a report on the compound, whose other calculations supply the inputs that aren't derived here.

F1-1, one ordering of polymorph F1, as partly relaxed in r²SCAN+rVV10 with no U, in fractional coordinates:
P21/m; a 4.847, b 12.953, c 8.390, α 90.0, β 90.1, γ 90.0
K 2e 0.491 0.250 0.835
Gd 2e 0.006 0.250 0.323
Al 4f 0.999 0.118 0.005
Al 4f 0.492 0.003 0.166
Al 4f 0.503 0.117 0.493
Al 4f 0.006 0.008 0.668
O 2e 0.023 0.250 0.047
O 4f 0.832 0.083 0.828
O 4f 0.659 0.576 0.005
O 4f 0.658 0.576 0.332
O 2e 0.487 0.250 0.460
O 4f 0.305 0.082 0.324
O 4f 0.140 0.589 0.504
O 4f 0.179 0.587 0.816
K has 9 O at 2.72–3.14 Å; Gd has 9 O at 2.32–2.77 Å; Al has 4 or 6 O at 1.74–1.97 Å.
By those neighbours, the K polyhedra share corners with one another and form chains; the Gd polyhedra share corners with one another and form chains; the Al polyhedra share corners and edges with one another and form a three-dimensional network. All the bonds between cations and anions together form a three-dimensional network.

A calculation below may use another cell or other axes, or relax the structure again.

## Magnetism of KGdAl8O14, polymorph F1

The report has this polymorph's magnetic study, which fixed its Hubbard U as follows.

Our DFT code, linear response in r²SCAN+U, polymorph F1, in a first state, with U in = Gd 4.0 eV, cell repeated 2×1×1
Crystal: 96 atoms, lattice volume = 1053.351 Å³
Gd (atom 46 and its equivalents): n₀ = 7.0314, χ₀ = -0.0099 eV⁻¹, χ = -0.0097 eV⁻¹, U = 2.432 eV

Our DFT code, linear response in r²SCAN+U, polymorph F1, in the lowest state of that study, with U in = Gd 3.2 eV, cell repeated 2×1×1
Crystal: 96 atoms, lattice volume = 1053.351 Å³
Gd (atom 46 and its equivalents): n₀ = 7.0352, χ₀ = -0.0116 eV⁻¹, χ = -0.0113 eV⁻¹, U = 2.744 eV

U by element, polymorph F1. The U used comes from the state before the last search, as the mean over that element's sites, and the last column is how far it moves when recalculated in that search's lowest state
element  U used (eV)  from              change (eV)
Gd       3.2          matched to HSE06  0.01

## Charges and bonding of KGdAl8O14 in polymorph F1

Values are for ordering F1-1 (P21/m) alone. It stands for 100% of this polymorph's weight at 300 K, which includes any orderings that have no DFT of their own.

Bader's analysis divides space at the surfaces across which the electron density has no gradient, so that each nucleus has a basin. The basins were found in the density of all electrons, rebuilt from the projector-augmented waves, with the weights of Yu and Trinkle in critic2. The smooth valence density was then added up in them, since a grid can't resolve the cusps at the nuclei.

The cell has 48 atoms, and these vectors in Å, which fix the axes x, y and z and all fractional coordinates: a₁ = (-4.8465, 0.0000, 0.0009); a₂ = (0.0129, 0.0000, -8.3899); a₃ = (0.0000, -12.9526, 0.0000). The density is that of r²SCAN+rVV10 in VASP at 600 eV, on a 4×2×2 mesh of k-points, and is tabulated on a grid of 90×144×216 points. A Hubbard U − J of 4.4 eV on the f shell of Gd is added, as calculated in VASP for this composition, from linear response, and the structure is kept as it was relaxed, without a U and with the relaxation's own spins. The spins are in the lowest collinear order that was found for a cell of 48 atoms, with all parallel.

```
       N       E                     dE             d eps       ncg     rms          rms(c)
DAV:   1     0.466273737861E+04    0.46627E+04   -0.12159E+05  9216   0.185E+03
DAV:   2     0.354557716356E+03   -0.43082E+04   -0.39313E+04 12104   0.849E+02
DAV:   3    -0.550536090259E+03   -0.90509E+03   -0.86146E+03 13264   0.341E+02
DAV:   4    -0.633257553575E+03   -0.82721E+02   -0.81145E+02 14832   0.114E+02
DAV:   5    -0.637584196801E+03   -0.43266E+01   -0.42813E+01 15832   0.295E+01
DAV:   6    -0.637840553414E+03   -0.25636E+00   -0.25527E+00 15792   0.659E+00    0.817E+01
DAV:   7    -0.532576672682E+03    0.10526E+03   -0.42946E+01 14320   0.229E+01    0.531E+01
DAV:   8    -0.524354714712E+03    0.82220E+01   -0.23651E+01 15688   0.366E+01    0.391E+01
DAV:   9    -0.522264777417E+03    0.20899E+01   -0.20888E+01 15360   0.268E+01    0.563E+01
DAV:  10    -0.522913071139E+03   -0.64829E+00   -0.29460E+00 14152   0.785E+00    0.106E+02
DAV:  11    -0.522662844814E+03    0.25023E+00   -0.11777E+00 15440   0.749E+00    0.872E+01
DAV:  12    -0.522735675759E+03   -0.72831E-01   -0.11578E+00 14488   0.623E+00    0.572E+01
DAV:  13    -0.522770933146E+03   -0.35257E-01   -0.38249E-01 14080   0.307E+00    0.580E+01
DAV:  14    -0.522754302487E+03    0.16631E-01   -0.59833E-02 17880   0.114E+00    0.535E+01
DAV:  15    -0.522744776327E+03    0.95262E-02   -0.16645E-02 15424   0.783E-01    0.438E+01
DAV:  16    -0.522720382082E+03    0.24394E-01   -0.54359E-02 14680   0.159E+00    0.245E+01
DAV:  17    -0.522715768562E+03    0.46135E-02   -0.23816E-02 15248   0.877E-01    0.821E+00
DAV:  18    -0.522714956168E+03    0.81239E-03   -0.77125E-03 16192   0.346E-01    0.596E+00
DAV:  19    -0.522714743312E+03    0.21286E-03   -0.11505E-03 15456   0.188E-01    0.435E+00
DAV:  20    -0.522714559403E+03    0.18391E-03   -0.10551E-03 14744   0.217E-01    0.515E-01
DAV:  21    -0.522714555994E+03    0.34087E-05   -0.56426E-04 16840   0.137E-01    0.125E+00
DAV:  22    -0.522714559618E+03   -0.36244E-05   -0.77694E-05 10336   0.582E-02
   1 F= -.52271456E+03 E0= -.52271456E+03  d E =-.172235E-19  mag=    14.0000
```

This is critic2's table, with the atoms in order of atomic number. Volumes are in bohr³, each of 0.14818 Å³. The last column has the valence electrons in each basin, and the columns cp, ncp and mult, which label the sites, aren't used. Nor are Pop and Lap, the sums of the whole density and its Laplacian, which the cusps spoil.

```
* Integrated atomic properties
# Integrable properties 1 to 4
# Id   cp   ncp   Name  Z   mult     Volume            Pop             Lap          electrons
  1    1    1      O    8   --   1.13307846E+02  9.66546414E+00  1.13431200E-01  7.59256551E+00
  2    2    1      O    8   --   1.13307846E+02  9.66546414E+00  1.13431200E-01  7.59256551E+00
  3    3    2      O    8   --   1.01139474E+02  9.74158150E+00  5.52948970E-02  7.66332986E+00
  4    4    3      O    8   --   9.26960012E+01  9.67478434E+00  1.03943058E-01  7.66070596E+00
  5    5    4      O    8   --   9.59208599E+01  9.69441716E+00  5.53963246E-02  7.66207001E+00
  6    6    4      O    8   --   9.59208599E+01  9.69441716E+00  5.53963245E-02  7.66207001E+00
  7    7    3      O    8   --   9.26960012E+01  9.67478434E+00  1.03943058E-01  7.66070596E+00
  8    8    2      O    8   --   1.01139474E+02  9.74158150E+00  5.52948971E-02  7.66332986E+00
  9    9    2      O    8   --   1.01139474E+02  9.74158150E+00  5.52948970E-02  7.66332986E+00
  10   10   3      O    8   --   9.26960012E+01  9.67478434E+00  1.03943058E-01  7.66070596E+00
  11   11   4      O    8   --   9.59208599E+01  9.69441716E+00  5.53963245E-02  7.66207001E+00
  12   12   4      O    8   --   9.59208599E+01  9.69441716E+00  5.53963245E-02  7.66207001E+00
  13   13   3      O    8   --   9.26960012E+01  9.67478434E+00  1.03943058E-01  7.66070596E+00
  14   14   2      O    8   --   1.01139474E+02  9.74158150E+00  5.52948971E-02  7.66332986E+00
  15   15   5      O    8   --   1.15664912E+02  9.69655508E+00  3.34200550E-01  7.61817840E+00
  16   16   5      O    8   --   1.15664912E+02  9.69655508E+00  3.34200550E-01  7.61817840E+00
  17   17   6      O    8   --   8.80281537E+01  9.65690057E+00  1.52177306E-01  7.64462101E+00
  18   18   7      O    8   --   9.67221200E+01  9.66236157E+00  8.44115814E-02  7.64891069E+00
  19   19   8      O    8   --   9.16548681E+01  9.65539008E+00  1.20094025E-01  7.64210468E+00
  20   20   8      O    8   --   9.16548681E+01  9.65539008E+00  1.20094025E-01  7.64210468E+00
  21   21   7      O    8   --   9.67221200E+01  9.66236157E+00  8.44115814E-02  7.64891069E+00
  22   22   6      O    8   --   8.80281537E+01  9.65690057E+00  1.52177306E-01  7.64462101E+00
  23   23   6      O    8   --   8.80281537E+01  9.65690057E+00  1.52177306E-01  7.64462101E+00
  24   24   7      O    8   --   9.67221200E+01  9.66236157E+00  8.44115814E-02  7.64891069E+00
  25   25   8      O    8   --   9.16548681E+01  9.65539008E+00  1.20094025E-01  7.64210468E+00
  26   26   8      O    8   --   9.16548681E+01  9.65539008E+00  1.20094025E-01  7.64210468E+00
  27   27   7      O    8   --   9.67221200E+01  9.66236157E+00  8.44115814E-02  7.64891069E+00
  28   28   6      O    8   --   8.80281537E+01  9.65690057E+00  1.52177306E-01  7.64462101E+00
  29   29   9      Al   13  --   2.41834553E+01  1.03436819E+01 -1.42596052E-01  5.26939337E-01
  30   30   9      Al   13  --   2.41834553E+01  1.03436819E+01 -1.42596052E-01  5.26939337E-01
  31   31   9      Al   13  --   2.41834553E+01  1.03436819E+01 -1.42596052E-01  5.26939337E-01
  32   32   9      Al   13  --   2.41834553E+01  1.03436819E+01 -1.42596052E-01  5.26939337E-01
  33   33   10     Al   13  --   2.16521571E+01  1.04146033E+01  1.54858074E-02  4.79901115E-01
  34   34   10     Al   13  --   2.16521571E+01  1.04146033E+01  1.54858073E-02  4.79901115E-01
  35   35   10     Al   13  --   2.16521571E+01  1.04146033E+01  1.54858074E-02  4.79901115E-01
  36   36   10     Al   13  --   2.16521571E+01  1.04146033E+01  1.54858074E-02  4.79901115E-01
  37   37   11     Al   13  --   2.40758463E+01  1.04455305E+01 -2.47740053E-01  5.28082010E-01
  38   38   11     Al   13  --   2.40758463E+01  1.04455305E+01 -2.47740052E-01  5.28082010E-01
  39   39   11     Al   13  --   2.40758463E+01  1.04455305E+01 -2.47740053E-01  5.28082010E-01
  40   40   11     Al   13  --   2.40758463E+01  1.04455305E+01 -2.47740053E-01  5.28082010E-01
  41   41   12     Al   13  --   2.16746591E+01  1.03310343E+01  3.27650662E-02  4.81832107E-01
  42   42   12     Al   13  --   2.16746591E+01  1.03310343E+01  3.27650662E-02  4.81832107E-01
  43   43   12     Al   13  --   2.16746591E+01  1.03310343E+01  3.27650662E-02  4.81832107E-01
  44   44   12     Al   13  --   2.16746591E+01  1.03310343E+01  3.27650662E-02  4.81832107E-01
  45   45   13     K    19  --   1.23210927E+02  1.92239235E+01 -3.77231657E-01  8.15694566E+00
  46   46   13     K    19  --   1.23210927E+02  1.92239235E+01 -3.77231658E-01  8.15694566E+00
  47   47   14     Gd   64  --   1.09410498E+02  5.98183521E+01 -5.28864014E-01  1.57553176E+01
  48   48   14     Gd   64  --   1.09410498E+02  5.98183521E+01 -5.28864014E-01  1.57553176E+01
------------------------------------------------------------------------------------------------
  Sum                            3.55417874E+03  5.95289730E+02 -3.27843308E-11  2.70000001E+02
```

critic2 took 11.0 s, reading the grids included, with 16 threads (AMD EPYC).

The basins hold 270.000 of the cell's 270 valence electrons, and fill 526.67 of its 526.67 Å³. An atom's charge is the valence count that the calculation gives it, less the electrons N in its basin. Its radius is that of a sphere of the basin's volume.

The moments are sums of VASP's spin density in soft-edged spheres round the atoms, as large as can be without overlapping (radii Gd 1.05 Å). They miss the spin between the spheres, so they can lie below VASP's projected moments.

| Site | Atoms | Fractional position | Valence | N | Charge (e) | Volume (Å³) | Radius (Å) | Moment in a sphere (μB) |
| --- | --- | --- | --- | --- | --- | --- | --- | --- |
| K | 2 | 0.509 0.165 0.250 | 9 | 8.157 | +0.843 | 18.26 | 1.63 | 0.00, 0.00 |
| Gd | 2 | 0.994 0.677 0.250 | 18 | 15.755 | +2.245 | 16.21 | 1.57 | +6.93, +6.93 |
| Al1 | 4 | 0.001 0.995 0.382 | 3 | 0.527 | +2.473 | 3.58 | 0.95 | 0.00, 0.00, 0.00, 0.00 |
| Al2 | 4 | 0.508 0.834 0.497 | 3 | 0.480 | +2.520 | 3.21 | 0.91 | 0.00, 0.00, 0.00, 0.00 |
| Al3 | 4 | 0.497 0.507 0.383 | 3 | 0.528 | +2.472 | 3.57 | 0.95 | 0.00, 0.00, 0.00, 0.00 |
| Al4 | 4 | 0.994 0.332 0.492 | 3 | 0.482 | +2.518 | 3.21 | 0.92 | 0.00, 0.00, 0.00, 0.00 |
| O1 | 2 | 0.977 0.953 0.250 | 6 | 7.593 | -1.593 | 16.79 | 1.59 | -0.01, -0.01 |
| O2 | 4 | 0.168 0.172 0.417 | 6 | 7.663 | -1.663 | 14.99 | 1.53 | 0.00, 0.00, 0.00, 0.00 |
| O3 | 4 | 0.341 0.995 0.924 | 6 | 7.661 | -1.661 | 13.74 | 1.49 | 0.00, 0.00, 0.00, 0.00 |
| O4 | 4 | 0.342 0.668 0.924 | 6 | 7.662 | -1.662 | 14.21 | 1.50 | 0.00, 0.00, 0.00, 0.00 |
| O5 | 2 | 0.513 0.540 0.250 | 6 | 7.618 | -1.618 | 17.14 | 1.60 | -0.01, -0.01 |
| O6 | 4 | 0.695 0.676 0.418 | 6 | 7.645 | -1.645 | 13.04 | 1.46 | -0.01, -0.01, -0.01, -0.01 |
| O7 | 4 | 0.860 0.496 0.911 | 6 | 7.649 | -1.649 | 14.33 | 1.51 | -0.01, -0.01, -0.01, -0.01 |
| O8 | 4 | 0.821 0.184 0.913 | 6 | 7.642 | -1.642 | 13.58 | 1.48 | -0.01, -0.01, -0.01, -0.01 |

For an error bar the charges were found again in r²SCAN+U with lighter settings: 500 eV, a 2×1×1 mesh, a grid of 72×120×180 points and no rVV10.

```
* Integrated atomic properties
# Integrable properties 1 to 4
# Id   cp   ncp   Name  Z   mult     Volume            Pop             Lap          electrons
  1    1    1      O    8   --   1.13527088E+02  9.60517647E+00 -2.99168832E-01  7.59254210E+00
  2    2    1      O    8   --   1.13527088E+02  9.60517647E+00 -2.99168832E-01  7.59254210E+00
  3    3    2      O    8   --   1.00914506E+02  9.73043112E+00 -1.08669662E-01  7.66201903E+00
  4    4    3      O    8   --   9.25336942E+01  9.64017503E+00 -3.51600988E-01  7.66000838E+00
  5    5    4      O    8   --   9.58488630E+01  9.67117877E+00 -1.64632473E-02  7.66124048E+00
  6    6    4      O    8   --   9.58488630E+01  9.67117877E+00 -1.64632473E-02  7.66124048E+00
  7    7    3      O    8   --   9.25336942E+01  9.64017503E+00 -3.51600988E-01  7.66000838E+00
  8    8    2      O    8   --   1.00914506E+02  9.73043112E+00 -1.08669662E-01  7.66201903E+00
  9    9    2      O    8   --   1.00914506E+02  9.73043112E+00 -1.08669662E-01  7.66201903E+00
  10   10   3      O    8   --   9.25336942E+01  9.64017503E+00 -3.51600988E-01  7.66000838E+00
  11   11   4      O    8   --   9.58488630E+01  9.67117877E+00 -1.64632473E-02  7.66124048E+00
  12   12   4      O    8   --   9.58488630E+01  9.67117877E+00 -1.64632473E-02  7.66124048E+00
  13   13   3      O    8   --   9.25336942E+01  9.64017503E+00 -3.51600988E-01  7.66000838E+00
  14   14   2      O    8   --   1.00914506E+02  9.73043112E+00 -1.08669661E-01  7.66201903E+00
  15   15   5      O    8   --   1.15471370E+02  9.78357810E+00  1.26260434E+00  7.61761163E+00
  16   16   5      O    8   --   1.15471370E+02  9.78357810E+00  1.26260434E+00  7.61761163E+00
  17   17   6      O    8   --   8.78594955E+01  9.76193965E+00  1.34871537E-01  7.64295286E+00
  18   18   7      O    8   --   9.66939086E+01  9.69111268E+00 -4.66300513E-01  7.64939798E+00
  19   19   8      O    8   --   9.15314136E+01  9.67053542E+00 -4.48322775E-02  7.64104136E+00
  20   20   8      O    8   --   9.15314136E+01  9.67053542E+00 -4.48322775E-02  7.64104136E+00
  21   21   7      O    8   --   9.66939086E+01  9.69111268E+00 -4.66300513E-01  7.64939798E+00
  22   22   6      O    8   --   8.78594955E+01  9.76193965E+00  1.34871537E-01  7.64295286E+00
  23   23   6      O    8   --   8.78594955E+01  9.76193965E+00  1.34871537E-01  7.64295286E+00
  24   24   7      O    8   --   9.66939086E+01  9.69111268E+00 -4.66300513E-01  7.64939798E+00
  25   25   8      O    8   --   9.15314136E+01  9.67053542E+00 -4.48322775E-02  7.64104136E+00
  26   26   8      O    8   --   9.15314136E+01  9.67053542E+00 -4.48322775E-02  7.64104136E+00
  27   27   7      O    8   --   9.66939086E+01  9.69111268E+00 -4.66300513E-01  7.64939798E+00
  28   28   6      O    8   --   8.78594955E+01  9.76193965E+00  1.34871537E-01  7.64295286E+00
  29   29   9      Al   13  --   2.43250190E+01  1.03386695E+01  2.00921847E-01  5.28535440E-01
  30   30   9      Al   13  --   2.43250190E+01  1.03386695E+01  2.00921847E-01  5.28535440E-01
  31   31   9      Al   13  --   2.43250190E+01  1.03386695E+01  2.00921847E-01  5.28535440E-01
  32   32   9      Al   13  --   2.43250190E+01  1.03386695E+01  2.00921847E-01  5.28535440E-01
  33   33   10     Al   13  --   2.17446420E+01  1.02153373E+01  5.60319372E-02  4.81128388E-01
  34   34   10     Al   13  --   2.17446420E+01  1.02153373E+01  5.60319372E-02  4.81128388E-01
  35   35   10     Al   13  --   2.17446420E+01  1.02153373E+01  5.60319372E-02  4.81128388E-01
  36   36   10     Al   13  --   2.17446420E+01  1.02153373E+01  5.60319372E-02  4.81128388E-01
  37   37   11     Al   13  --   2.42010516E+01  1.07378211E+01 -1.80337141E-01  5.29681212E-01
  38   38   11     Al   13  --   2.42010516E+01  1.07378211E+01 -1.80337141E-01  5.29681212E-01
  39   39   11     Al   13  --   2.42010516E+01  1.07378211E+01 -1.80337141E-01  5.29681212E-01
  40   40   11     Al   13  --   2.42010516E+01  1.07378211E+01 -1.80337141E-01  5.29681212E-01
  41   41   12     Al   13  --   2.17714743E+01  1.02387419E+01  4.30584643E-02  4.83162221E-01
  42   42   12     Al   13  --   2.17714743E+01  1.02387419E+01  4.30584643E-02  4.83162221E-01
  43   43   12     Al   13  --   2.17714743E+01  1.02387419E+01  4.30584643E-02  4.83162221E-01
  44   44   12     Al   13  --   2.17714743E+01  1.02387419E+01  4.30584643E-02  4.83162221E-01
  45   45   13     K    19  --   1.23676668E+02  1.86596625E+01  2.66105018E-01  8.15690250E+00
  46   46   13     K    19  --   1.23676668E+02  1.86596625E+01  2.66105018E-01  8.15690250E+00
  47   47   14     Gd   64  --   1.09566111E+02  6.01496806E+01  2.37099559E-01  1.57546101E+01
  48   48   14     Gd   64  --   1.09566111E+02  6.01496806E+01  2.37099559E-01  1.57546101E+01
------------------------------------------------------------------------------------------------
  Sum                            3.55417874E+03  5.95179965E+02 -1.05192244E-11  2.70000002E+02
```

critic2 took 4.0 s, reading the grids included, with 16 threads (AMD EPYC).

Then they were found with those settings in the hybrid HSE06, with no U.

```
       N       E                     dE             d eps       ncg     rms          rms(c)
DAV:   1    -0.466047647585E+03   -0.46605E+03   -0.63145E+00  1664   0.108E+01    0.640E+01
DAV:   2    -0.466105892425E+03   -0.58245E-01   -0.64211E-01  2384   0.348E+00    0.532E+01
DAV:   3    -0.466092751357E+03    0.13141E-01   -0.84830E-02  2104   0.130E+00    0.372E+01
DAV:   4    -0.466089002371E+03    0.37490E-02   -0.19971E-02  2048   0.563E-01    0.274E+01
DAV:   5    -0.466086938061E+03    0.20643E-02   -0.28122E-03  1168   0.230E-01    0.204E+01
DAV:   6    -0.466085694000E+03    0.12441E-02   -0.12129E-03  1040   0.191E-01    0.152E+01
DAV:   7    -0.466085058449E+03    0.63555E-03   -0.82316E-04   928   0.173E-01    0.114E+01
DAV:   8    -0.466084756494E+03    0.30195E-03   -0.74072E-04   792   0.168E-01    0.850E+00
DAV:   9    -0.466084631615E+03    0.12488E-03   -0.64329E-04   856   0.158E-01    0.634E+00
DAV:  10    -0.466084595694E+03    0.35921E-04   -0.57392E-04   776   0.149E-01    0.472E+00
DAV:  11    -0.466084601940E+03   -0.62464E-05   -0.47042E-04   736   0.135E-01    0.350E+00
DAV:  12    -0.466084623590E+03   -0.21649E-04   -0.38227E-04   736   0.123E-01    0.259E+00
DAV:  13    -0.466084648902E+03   -0.25313E-04   -0.29739E-04   736   0.108E-01    0.190E+00
DAV:  14    -0.466084672286E+03   -0.23384E-04   -0.22956E-04   736   0.956E-02
   1 F= -.46608467E+03 E0= -.46608467E+03  d E =-.136355E-11  mag=    14.0000
```

```
* Integrated atomic properties
# Integrable properties 1 to 4
# Id   cp   ncp   Name  Z   mult     Volume            Pop             Lap          electrons
  1    1    1      O    8   --   1.13517824E+02  9.60583727E+00 -3.56304043E-01  7.59374303E+00
  2    2    1      O    8   --   1.13517831E+02  9.60583640E+00 -3.56315142E-01  7.59374269E+00
  3    3    2      O    8   --   1.00830824E+02  9.72507025E+00 -1.14040232E-01  7.65706549E+00
  4    4    3      O    8   --   9.24368331E+01  9.63478500E+00 -3.57280851E-01  7.65494660E+00
  5    5    4      O    8   --   9.57339362E+01  9.66578325E+00 -1.99359177E-02  7.65610959E+00
  6    6    4      O    8   --   9.57339275E+01  9.66578315E+00 -1.99396515E-02  7.65610955E+00
  7    7    3      O    8   --   9.24368260E+01  9.63478497E+00 -3.57281646E-01  7.65494649E+00
  8    8    2      O    8   --   1.00830833E+02  9.72507025E+00 -1.14055341E-01  7.65706568E+00
  9    9    2      O    8   --   1.00830851E+02  9.72507033E+00 -1.14052744E-01  7.65706564E+00
  10   10   3      O    8   --   9.24368313E+01  9.63478501E+00 -3.57281730E-01  7.65494649E+00
  11   11   4      O    8   --   9.57339359E+01  9.66578326E+00 -1.99410899E-02  7.65610946E+00
  12   12   4      O    8   --   9.57339337E+01  9.66578313E+00 -1.99364877E-02  7.65610953E+00
  13   13   3      O    8   --   9.24368269E+01  9.63478490E+00 -3.57280577E-01  7.65494641E+00
  14   14   2      O    8   --   1.00830809E+02  9.72507024E+00 -1.14033565E-01  7.65706547E+00
  15   15   5      O    8   --   1.15440745E+02  9.78411045E+00  1.27511060E+00  7.61841927E+00
  16   16   5      O    8   --   1.15440753E+02  9.78411017E+00  1.27511116E+00  7.61841869E+00
  17   17   6      O    8   --   8.78153373E+01  9.75927838E+00  8.96420061E-02  7.64044925E+00
  18   18   7      O    8   --   9.66737328E+01  9.68829643E+00 -4.48699862E-01  7.64670231E+00
  19   19   8      O    8   --   9.15058953E+01  9.66801215E+00 -1.01784340E-01  7.63868750E+00
  20   20   8      O    8   --   9.15058978E+01  9.66801225E+00 -1.01787950E-01  7.63868737E+00
  21   21   7      O    8   --   9.66737416E+01  9.68829644E+00 -4.48733482E-01  7.64670246E+00
  22   22   6      O    8   --   8.78153387E+01  9.75927799E+00  8.96450765E-02  7.64044899E+00
  23   23   6      O    8   --   8.78153295E+01  9.75927795E+00  8.96430894E-02  7.64044876E+00
  24   24   7      O    8   --   9.66737265E+01  9.68829620E+00 -4.48728853E-01  7.64670192E+00
  25   25   8      O    8   --   9.15058937E+01  9.66801212E+00 -1.01784994E-01  7.63868734E+00
  26   26   8      O    8   --   9.15058861E+01  9.66801195E+00 -1.01786444E-01  7.63868722E+00
  27   27   7      O    8   --   9.66737207E+01  9.68829631E+00 -4.48694980E-01  7.64670239E+00
  28   28   6      O    8   --   8.78153292E+01  9.75927810E+00  8.96440027E-02  7.64044874E+00
  29   29   9      Al   13  --   2.44375332E+01  1.03479180E+01  1.97566647E-01  5.37253398E-01
  30   30   9      Al   13  --   2.44375298E+01  1.03479178E+01  1.97567424E-01  5.37253292E-01
  31   31   9      Al   13  --   2.44375319E+01  1.03479178E+01  1.97567156E-01  5.37253372E-01
  32   32   9      Al   13  --   2.44375346E+01  1.03479181E+01  1.97566602E-01  5.37253486E-01
  33   33   10     Al   13  --   2.18549060E+01  1.02269854E+01  5.39484456E-02  4.92166796E-01
  34   34   10     Al   13  --   2.18549123E+01  1.02269858E+01  5.39480577E-02  4.92167182E-01
  35   35   10     Al   13  --   2.18549155E+01  1.02269860E+01  5.39480167E-02  4.92167243E-01
  36   36   10     Al   13  --   2.18549091E+01  1.02269855E+01  5.39486172E-02  4.92166948E-01
  37   37   11     Al   13  --   2.43089812E+01  1.07470734E+01 -1.76070047E-01  5.38338543E-01
  38   38   11     Al   13  --   2.43089887E+01  1.07470738E+01 -1.76070320E-01  5.38339198E-01
  39   39   11     Al   13  --   2.43089905E+01  1.07470740E+01 -1.76070238E-01  5.38339265E-01
  40   40   11     Al   13  --   2.43089836E+01  1.07470736E+01 -1.76070113E-01  5.38338727E-01
  41   41   12     Al   13  --   2.18783786E+01  1.02502238E+01  4.21466333E-02  4.94027884E-01
  42   42   12     Al   13  --   2.18783779E+01  1.02502238E+01  4.21458488E-02  4.94027864E-01
  43   43   12     Al   13  --   2.18783800E+01  1.02502237E+01  4.21458129E-02  4.94027828E-01
  44   44   12     Al   13  --   2.18783764E+01  1.02502237E+01  4.21467317E-02  4.94027812E-01
  45   45   13     K    19  --   1.24045973E+02  1.86542995E+01  2.90022530E-01  8.15214864E+00
  46   46   13     K    19  --   1.24045970E+02  1.86542997E+01  2.90020928E-01  8.15214901E+00
  47   47   14     Gd   64  --   1.09132134E+02  6.01191229E+01  4.60253099E-01  1.57241956E+01
  48   48   14     Gd   64  --   1.09132089E+02  6.01190366E+01  4.60222163E-01  1.57241956E+01
------------------------------------------------------------------------------------------------
  Sum                            3.55417874E+03  5.95180357E+02 -1.58202340E-11  2.70000002E+02
```

The error bar is the root of the sum of the squares of the two changes in each element's mean. It covers the settings and the choice between these two functionals, and not the choice of how to divide space.

| Element | First run (e) | Lighter settings (e) | HSE06 (e) | ± |
| --- | --- | --- | --- | --- |
| K | +0.843 | +0.843 | +0.848 | 0.005 |
| Gd | +2.245 | +2.245 | +2.276 | 0.030 |
| Al | +2.496 | +2.494 | +2.485 | 0.010 |
| O | -1.647 | -1.646 | -1.643 | 0.003 |

Hirshfeld's rule divides space otherwise. It shares the density at each point among the atoms in proportion to their free, neutral densities, and usually gives smaller charges. Here it was applied to the smooth valence density of the first run.

```
* Integrated atomic properties
# Integrable properties 1 to 4
# Id   cp   ncp   Name  Z   mult     Volume            Pop             Lap          electrons
  1    1    1      O    8   --   5.47745870E+01  8.40274495E+00 -3.00665449E+00  6.31191359E+00
  2    2    1      O    8   --   5.47745870E+01  8.40274495E+00 -3.00665449E+00  6.31191359E+00
  3    3    2      O    8   --   5.16817724E+01  8.38968800E+00 -3.17656610E+00  6.29462934E+00
  4    4    3      O    8   --   4.97699632E+01  8.32531886E+00 -3.18126681E+00  6.29278501E+00
  5    5    4      O    8   --   5.03571671E+01  8.33916993E+00 -3.18373058E+00  6.28869674E+00
  6    6    4      O    8   --   5.03571671E+01  8.33916993E+00 -3.18373058E+00  6.28869674E+00
  7    7    3      O    8   --   4.97699632E+01  8.32531886E+00 -3.18126681E+00  6.29278501E+00
  8    8    2      O    8   --   5.16817724E+01  8.38968800E+00 -3.17656610E+00  6.29462934E+00
  9    9    2      O    8   --   5.16817724E+01  8.38968800E+00 -3.17656610E+00  6.29462934E+00
  10   10   3      O    8   --   4.97699632E+01  8.32531886E+00 -3.18126681E+00  6.29278501E+00
  11   11   4      O    8   --   5.03571671E+01  8.33916993E+00 -3.18373058E+00  6.28869674E+00
  12   12   4      O    8   --   5.03571671E+01  8.33916993E+00 -3.18373058E+00  6.28869674E+00
  13   13   3      O    8   --   4.97699632E+01  8.32531886E+00 -3.18126681E+00  6.29278501E+00
  14   14   2      O    8   --   5.16817724E+01  8.38968800E+00 -3.17656610E+00  6.29462934E+00
  15   15   5      O    8   --   5.45326160E+01  8.39153764E+00 -3.07721932E+00  6.29506376E+00
  16   16   5      O    8   --   5.45326160E+01  8.39153764E+00 -3.07721932E+00  6.29506376E+00
  17   17   6      O    8   --   4.75525417E+01  8.29963517E+00 -3.27401266E+00  6.27205944E+00
  18   18   7      O    8   --   4.95829888E+01  8.30256232E+00 -3.26174838E+00  6.27484952E+00
  19   19   8      O    8   --   4.84136641E+01  8.30159880E+00 -3.27568682E+00  6.27439007E+00
  20   20   8      O    8   --   4.84136641E+01  8.30159880E+00 -3.27568682E+00  6.27439007E+00
  21   21   7      O    8   --   4.95829888E+01  8.30256232E+00 -3.26174838E+00  6.27484952E+00
  22   22   6      O    8   --   4.75525417E+01  8.29963517E+00 -3.27401266E+00  6.27205944E+00
  23   23   6      O    8   --   4.75525417E+01  8.29963517E+00 -3.27401266E+00  6.27205944E+00
  24   24   7      O    8   --   4.95829888E+01  8.30256232E+00 -3.26174838E+00  6.27484952E+00
  25   25   8      O    8   --   4.84136641E+01  8.30159880E+00 -3.27568682E+00  6.27439007E+00
  26   26   8      O    8   --   4.84136641E+01  8.30159880E+00 -3.27568682E+00  6.27439007E+00
  27   27   7      O    8   --   4.95829888E+01  8.30256232E+00 -3.26174838E+00  6.27484952E+00
  28   28   6      O    8   --   4.75525417E+01  8.29963517E+00 -3.27401266E+00  6.27205944E+00
  29   29   9      Al   13  --   1.01091534E+02  1.24054999E+01  4.62145455E+00  2.63392065E+00
  30   30   9      Al   13  --   1.01091534E+02  1.24054999E+01  4.62145455E+00  2.63392065E+00
  31   31   9      Al   13  --   1.01091534E+02  1.24054999E+01  4.62145455E+00  2.63392065E+00
  32   32   9      Al   13  --   1.01091534E+02  1.24054999E+01  4.62145455E+00  2.63392065E+00
  33   33   10     Al   13  --   8.33624818E+01  1.25760843E+01  5.17528697E+00  2.67199358E+00
  34   34   10     Al   13  --   8.33624818E+01  1.25760843E+01  5.17528697E+00  2.67199358E+00
  35   35   10     Al   13  --   8.33624818E+01  1.25760843E+01  5.17528697E+00  2.67199358E+00
  36   36   10     Al   13  --   8.33624818E+01  1.25760843E+01  5.17528697E+00  2.67199358E+00
  37   37   11     Al   13  --   9.81386633E+01  1.25093897E+01  4.59104622E+00  2.63672915E+00
  38   38   11     Al   13  --   9.81386633E+01  1.25093897E+01  4.59104622E+00  2.63672915E+00
  39   39   11     Al   13  --   9.81386633E+01  1.25093897E+01  4.59104622E+00  2.63672915E+00
  40   40   11     Al   13  --   9.81386633E+01  1.25093897E+01  4.59104622E+00  2.63672915E+00
  41   41   12     Al   13  --   8.28521300E+01  1.24893553E+01  5.11512996E+00  2.67127367E+00
  42   42   12     Al   13  --   8.28521300E+01  1.24893553E+01  5.11512996E+00  2.67127367E+00
  43   43   12     Al   13  --   8.28521300E+01  1.24893553E+01  5.11512996E+00  2.67127367E+00
  44   44   12     Al   13  --   8.28521300E+01  1.24893553E+01  5.11512996E+00  2.67127367E+00
  45   45   13     K    19  --   1.52041086E+02  1.96976818E+01  1.46939610E+00  8.59803130E+00
  46   46   13     K    19  --   1.52041086E+02  1.96976818E+01  1.46939610E+00  8.59803130E+00
  47   47   14     Gd   64  --   1.90135271E+02  6.12762962E+01  4.31466503E+00  1.71723378E+01
  48   48   14     Gd   64  --   1.90135271E+02  6.12762962E+01  4.31466503E+00  1.71723378E+01
------------------------------------------------------------------------------------------------
  Sum                            3.55417874E+03  5.95289730E+02  3.16502380E-10  2.70000001E+02
```

critic2 took 43.2 s, reading the grids included, with 16 threads (AMD EPYC).

| Element | Valence | Mean N | Hirshfeld charge (e) | Bader charge (e) |
| --- | --- | --- | --- | --- |
| K | 9 | 8.598 | +0.402 | +0.843 |
| Gd | 18 | 17.172 | +0.828 | +2.245 |
| Al | 3 | 2.653 | +0.347 | +2.496 |
| O | 6 | 6.286 | -0.286 | -1.647 |

The nominal charges are oxidation states that were assumed with the composition, and not calculated, so they need not be this structure's. Against them the mean Bader charges are K +0.84 for +1 (84%), Gd +2.24 for +3 (75%), Al +2.50 for +3 (83%) and O -1.65 for -2 (82%).

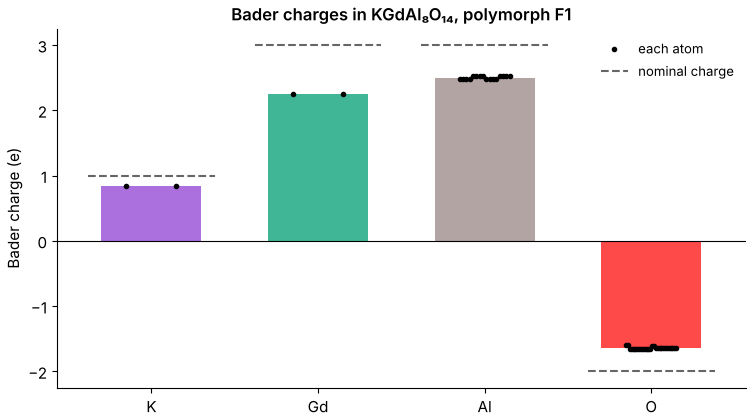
The Bader charge of each atom (dots) and each element's mean (bars), with the assumed nominal charges (dashed).

Neighbours are pairs with no third atom in the sphere that they span, and within 1.2 times either atom's nearest distance, with each distance scaled by the two covalent radii. A contact with under a fifth of the density of the densest one between the same elements is left out, as is one whose line dips twice. Along each pair's straight line the density of all electrons was interpolated, and its least value found. That lies close to the bond critical point of an unbent bond. It is low where closed shells touch, and higher where electrons are shared. Its place divides the distance into two radii.

| Pair | Distance (Å) | In the cell | Least density (e/Å³) | First radius (Å) | Second radius (Å) |
| --- | --- | --- | --- | --- | --- |
| Al3–O5 | 1.743 | 4 | 0.680 | 0.75 | 0.99 |
| Al3–O4 | 1.745 | 4 | 0.700 | 0.75 | 0.99 |
| Al1–O1 | 1.748 | 4 | 0.672 | 0.75 | 1.00 |
| Al1–O3 | 1.750 | 4 | 0.693 | 0.75 | 1.00 |
| Al1–O2 | 1.750 | 4 | 0.694 | 0.75 | 1.00 |
| Al3–O7 | 1.768 | 4 | 0.667 | 0.74 | 1.03 |
| Al3–O6 | 1.774 | 4 | 0.654 | 0.75 | 1.03 |
| Al1–O8 | 1.783 | 4 | 0.641 | 0.75 | 1.03 |
| Al4–O4 | 1.851 | 4 | 0.527 | 0.78 | 1.07 |
| Al2–O3 | 1.862 | 4 | 0.514 | 0.78 | 1.08 |
| Al4–O2 | 1.866 | 4 | 0.510 | 0.78 | 1.08 |
| Al2–O3 | 1.878 | 4 | 0.493 | 0.79 | 1.09 |
| Al4–O6 | 1.906 | 4 | 0.461 | 0.78 | 1.12 |
| Al2–O6 | 1.907 | 4 | 0.454 | 0.80 | 1.11 |
| Al2–O4 | 1.911 | 4 | 0.452 | 0.78 | 1.13 |
| Al4–O7 | 1.915 | 4 | 0.446 | 0.79 | 1.13 |
| Al2–O8 | 1.929 | 4 | 0.430 | 0.79 | 1.14 |
| Al2–O2 | 1.929 | 4 | 0.433 | 0.79 | 1.14 |
| Al4–O8 | 1.931 | 4 | 0.433 | 0.79 | 1.14 |
| Al4–O7 | 1.966 | 4 | 0.394 | 0.81 | 1.16 |
| Gd–O1 | 2.317 | 2 | 0.446 | 1.23 | 1.09 |
| Gd–O8 | 2.576 | 4 | 0.245 | 1.34 | 1.24 |
| Gd–O5 | 2.597 | 2 | 0.232 | 1.35 | 1.25 |
| Gd–O6 | 2.610 | 4 | 0.227 | 1.36 | 1.25 |
| Gd–O7 | 2.645 | 4 | 0.208 | 1.38 | 1.27 |
| Gd–O5 | 2.767 | 2 | 0.159 | 1.41 | 1.36 |
| K–O3 | 2.724 | 4 | 0.123 | 1.39 | 1.33 |
| K–O2 | 2.724 | 4 | 0.122 | 1.39 | 1.33 |
| K–O4 | 2.751 | 4 | 0.115 | 1.40 | 1.35 |
| K–O1 | 2.886 | 2 | 0.088 | 1.44 | 1.44 |
| K–O1 | 3.132 | 2 | 0.057 | 1.53 | 1.60 |
| K–O5 | 3.144 | 2 | 0.056 | 1.57 | 1.57 |
| K–Al2 | 3.283 | 4 | 0.065 | 1.58 | 1.71 |

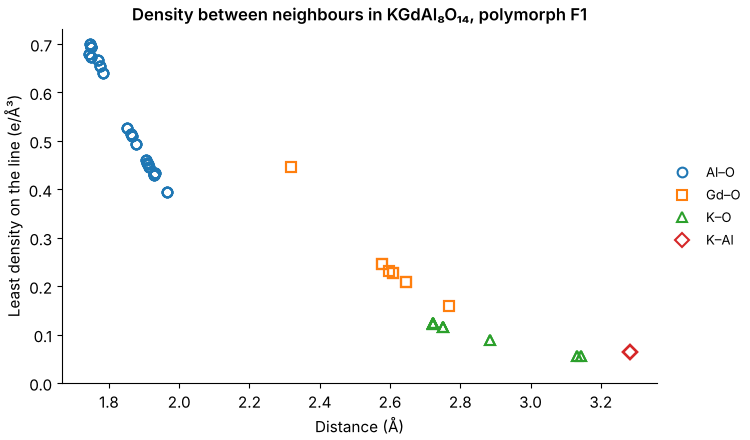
The least electron density on the straight line between each pair of neighbours, against their distance.

This is the density in e/Å³ along the densest contact of each pair of elements, against the share of the way from the first atom to the second.

| Share | Al–O, 1.75 Å | Gd–O, 2.32 Å | K–O, 2.72 Å | K–Al, 3.28 Å |
| --- | --- | --- | --- | --- |
| 0.15 | 27.4 | 49.8 | 4.82 | 3.91 |
| 0.20 | 11.8 | 14.4 | 3.4 | 2.28 |
| 0.25 | 4.81 | 5.97 | 2.06 | 1.07 |
| 0.30 | 2.04 | 3.27 | 1.09 | 0.46 |
| 0.35 | 1.03 | 1.84 | 0.547 | 0.199 |
| 0.40 | 0.727 | 1.04 | 0.277 | 0.0997 |
| 0.45 | 0.718 | 0.634 | 0.159 | 0.0685 |
| 0.50 | 0.859 | 0.467 | 0.123 | 0.0667 |
| 0.55 | 1.12 | 0.458 | 0.144 | 0.0781 |
| 0.60 | 1.53 | 0.573 | 0.22 | 0.0964 |
| 0.65 | 2.12 | 0.837 | 0.377 | 0.118 |
| 0.70 | 2.96 | 1.33 | 0.689 | 0.144 |
| 0.75 | 4.12 | 2.19 | 1.31 | 0.206 |
| 0.80 | 5.58 | 3.58 | 2.48 | 0.538 |
| 0.85 | 7.57 | 5.57 | 4.5 | 2.62 |

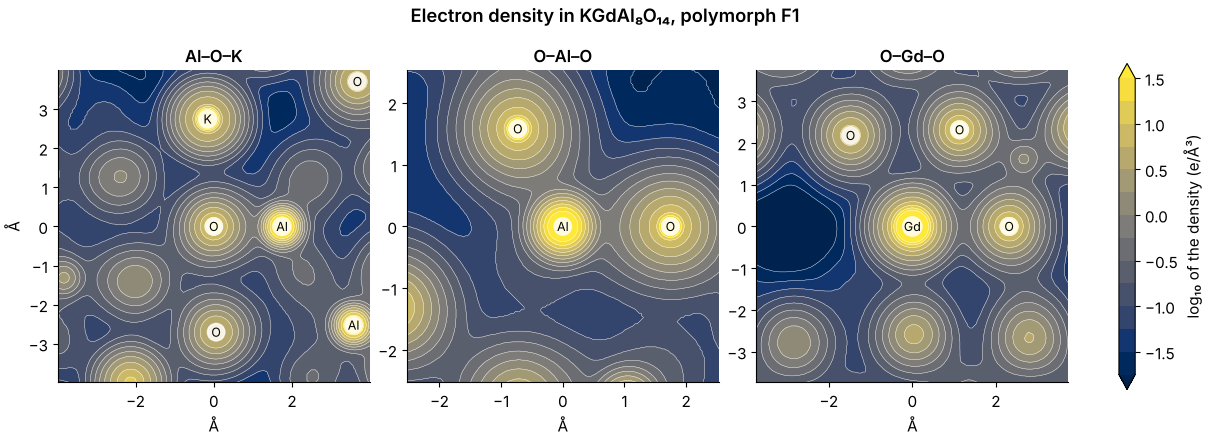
The density of all electrons in planes through Al–O–K, O–Al–O and O–Gd–O, with contours a quarter of a decade apart. Atoms within 0.35 Å of a plane are labelled.

The electron localisation function, ELF, is near 1 where electrons pair, 0.5 in a uniform gas, and near 0 between closed shells. It was found from the smooth valence orbitals, as the mean of the two spins', on a grid of 30×50×80 points, so it is only qualitative near a nucleus, and means nothing inside the cores. These are its values along the same lines.

| Share | Al–O | Gd–O | K–O | K–Al |
| --- | --- | --- | --- | --- |
| 0.25 | 0.21 | 0.80 | 0.87 | 0.84 |
| 0.30 | 0.40 | 0.79 | 0.84 | 0.68 |
| 0.35 | 0.59 | 0.72 | 0.71 | 0.27 |
| 0.40 | 0.71 | 0.53 | 0.34 | 0.04 |
| 0.45 | 0.78 | 0.28 | 0.07 | 0.02 |
| 0.50 | 0.82 | 0.16 | 0.04 | 0.02 |
| 0.55 | 0.85 | 0.23 | 0.09 | 0.04 |
| 0.60 | 0.86 | 0.45 | 0.36 | 0.05 |
| 0.65 | 0.86 | 0.71 | 0.66 | 0.06 |
| 0.70 | 0.84 | 0.83 | 0.80 | 0.07 |
| 0.75 | 0.79 | 0.84 | 0.85 | 0.05 |

| Pair | Mean ELF where the density is least |
| --- | --- |
| Al–O | 0.71 |
| Gd–O | 0.10 |
| K–O | 0.03 |
| K–Al | 0.02 |

Only the outer shell of Al counts in this ELF, which raises it beside that element even where a bond is ionic. A high value there doesn't show covalent bonding.

Its maxima above 0.6 that lie over 0.45 Å from every nucleus mark bonding pairs, lone pairs, or the closed outer shell of an anion or a cation. One this close to a heavy atom can lie inside its core. In a void with almost no density the function is unreliable. Those over 0.5 Å beyond the nearest atom's covalent radius aren't listed. This is the highest beside each site.

| Nearest site | ELF | Fractional position | Distance (Å) | Next nearest | Its distance (Å) |
| --- | --- | --- | --- | --- | --- |
| K | 0.88 | 0.567 0.900 0.738 | 0.68 | O2 | 2.46 |
| O6 | 0.87 | 0.800 0.660 0.450 | 0.67 | Al4 | 1.25 |
| O5 | 0.87 | 0.500 0.480 0.800 | 0.67 | Al3 | 1.08 |
| O8 | 0.87 | 0.700 0.180 0.938 | 0.67 | Al2 | 1.27 |
| O3 | 0.87 | 0.600 0.940 0.062 | 0.64 | Al2 | 1.25 |
| O4 | 0.87 | 0.600 0.280 0.450 | 0.62 | Al2 | 1.29 |
| O7 | 0.87 | 0.900 0.560 0.938 | 0.66 | Al4 | 1.26 |
| O1 | 0.87 | 0.033 0.020 0.700 | 0.69 | Al1 | 1.08 |
| O2 | 0.87 | 0.100 0.240 0.438 | 0.71 | Al4 | 1.17 |
| Gd | 0.83 | 0.000 0.600 0.250 | 0.65 | O7 | 2.34 |

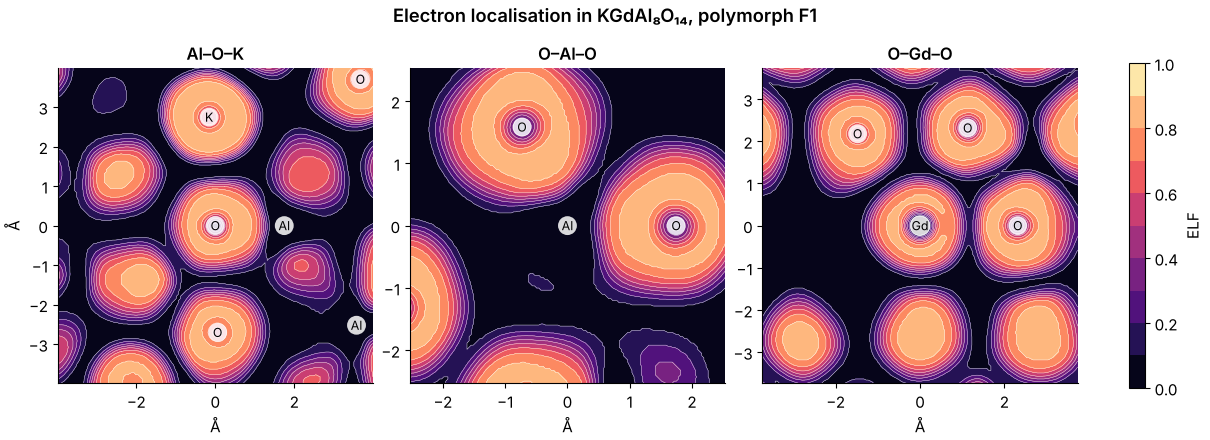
The electron localisation function of the valence electrons in planes through Al–O–K, O–Al–O and O–Gd–O. Atoms within 0.35 Å of a plane are labelled, and values inside their cores mean nothing. Any specks or ragged edges where the density is low are numerical noise.

VASP averages an electron's electrostatic energy in the smooth density over a small sphere round each nucleus. Between atoms of one element, a lower energy tends to bind the core electrons more tightly. It isn't a core level, which also feels exchange and correlation, and the true shape of the atom's own shells inside its sphere. So calculated core levels can split by more or less. These are VASP's values in eV, with the atoms in order of atomic number.

```
 average (electrostatic) potential at core
       1-117.6208       2-117.6208       3-116.9832       4-116.8413       5-117.1511
       6-117.1511       7-116.8413       8-116.9832       9-116.9832      10-116.8413
      11-117.1511      12-117.1511      13-116.8413      14-116.9832      15-117.9305
      16-117.9305      17-117.3177      18-117.4109      19-117.1905      20-117.1905
      21-117.4109      22-117.3177      23-117.3177      24-117.4109      25-117.1905
      26-117.1905      27-117.4109      28-117.3177      29 -75.2490      30 -75.2490
      31 -75.2490      32 -75.2490      33 -75.3354      34 -75.3354      35 -75.3354
      36 -75.3354      37 -75.5035      38 -75.5035      39 -75.5035      40 -75.5035
      41 -75.5019      42 -75.5019      43 -75.5019      44 -75.5019      45 -79.0566
      46 -79.0566      47 -85.5874      48 -85.5874
```

| Site | Energy at the core (eV) | Below the element's mean (eV) | Madelung potential of the Bader charges (V) | Of the nominal charges (V) |
| --- | --- | --- | --- | --- |
| K | -79.057 | 0.00 | -9.71 | -11.83 |
| Gd | -85.587 | 0.00 | -20.93 | -26.95 |
| Al1 | -75.249 | -0.15 | -30.21 | -36.92 |
| Al2 | -75.335 | -0.06 | -30.75 | -37.09 |
| Al3 | -75.504 | +0.11 | -29.89 | -36.17 |
| Al4 | -75.502 | +0.10 | -30.39 | -36.53 |
| O1 | -117.621 | +0.38 | +20.30 | +25.37 |
| O2 | -116.983 | -0.26 | +21.62 | +25.65 |
| O3 | -116.841 | -0.40 | +21.73 | +25.78 |
| O4 | -117.151 | -0.09 | +22.02 | +26.27 |
| O5 | -117.930 | +0.69 | +20.83 | +26.16 |
| O6 | -117.318 | +0.08 | +21.65 | +26.34 |
| O7 | -117.411 | +0.17 | +21.58 | +26.23 |
| O8 | -117.191 | -0.05 | +21.28 | +25.81 |

The Madelung potentials are Ewald sums over point charges at the other nuclei. A higher one binds electrons more tightly, but it leaves out the atom's own charge and the shapes of its neighbours, so it need not follow small shifts. Their energy, E = ½ Σ qV, is -24.08 eV per atom with the Bader charges and -35.42 with the nominal ones.

## Elastic constants of KGdAl8O14, polymorph F1

The elastic tensor says how hard the crystal is to deform in each way, and so whether it is mechanically stable, how stiff a polycrystal or a film of it would be, and how fast sound travels in it. It is found here by straining the cell a little, relaxing the atoms and reading the stress.

The values are for this polymorph's structure F1-1.

### The set-up

The calculations are in VASP, with the projector augmented-wave method, plane waves up to 600 eV and r²SCAN+rVV10 with a Hubbard U of 4.4 eV on Gd's f shell (from linear response). The cell has 48 atoms, and its k-mesh is 4×2×2, centred on Γ. There is no spin–orbit coupling. Every distorted cell keeps that mesh and the same Fourier grids, of which the finer is 100×180×270, so that the errors of the grids cancel between cells. VASP calculates one fixed geometry at a time, which is called a point, and a quasi-Newton optimiser outside it moves the atoms between points, with a first guess at the curvatures that it corrects as it goes. The U comes from a separate calculation on this compound, and is held fixed as the cell is strained. No error bar here covers its uncertainty. The spins are in the lowest collinear order that was found for this structure. The cell's moment is 14.00 μB, and the moments within the atoms' spheres are 6.93, 6.93 μB on Gd.

The U and these settings move the minimum a little, so the cell was relaxed again, from where an earlier relaxation had ended, and then the atoms alone. The points' volumes were 526.67, 526.71, 526.71, 526.71, 526.71, 526.71, 526.71, 526.71 and 526.71 Å³. A soft crystal's stress depends strongly on where its atoms sit, so the limit on forces is 3 meV/Å, or 6 after eight points. VASP's input for the last of these points was:

```
ENCUT = 600
PREC = Normal
LASPH = True
GGA_COMPAT = False
LMAXMIX = 6
LREAL = False
ISIF = 2
ALGO = Normal
EDIFF = 2.4e-06
NELM = 100
NELMIN = 14
NBANDS = 191
ISMEAR = 0
SIGMA = 0.03
NGXF = 100
NGYF = 180
NGZF = 270
NGX = 30
NGY = 54
NGZ = 80
AMIX = 0.2
AMIX_MAG = 0.6
BMIX_MAG = 0.3
AMIN = 0.03
ISPIN = 2
MAGMOM = 0.0 0.0 0.0 0.0 0.0 0.0 0.0 0.0 0.0 0.0 0.0 0.0 0.0 0.0 0.0 0.0 0.0 0.0 0.0 0.0 0.0 0.0 0.0 0.0 0.0 0.0 0.0 0.0 0.0 0.0 0.0 0.0 0.0 0.0 0.0 0.0 0.0 0.0 0.0 0.0 0.0 0.0 0.0 0.0 0.0 0.0 6.432 6.432
LDAU = True
LDAUTYPE = 2
LDAUL = -1 -1 -1 3
LDAUU = 0.0 0.0 0.0 4.4
LDAUJ = 0 0 0 0
METAGGA = R2SCAN
LUSE_VDW = True
IVDW_NL = 2
BPARAM = 11.95
CPARAM = 0.0093
```

At the first point the electrons settled in these cycles, whose columns are the step, the energy in eV, its change, the change of the band energy, the number of evaluations, and the residuals of the orbitals and of the density:

```
DAV:   1     0.466158136479E+04    0.46616E+04   -0.12136E+05  9216   0.184E+03
DAV:   2     0.355009475987E+03   -0.43066E+04   -0.39329E+04 12112   0.849E+02
DAV:   3    -0.549774564955E+03   -0.90478E+03   -0.86023E+03 13256   0.341E+02
DAV:   4    -0.632651678875E+03   -0.82877E+02   -0.81279E+02 14912   0.114E+02
DAV:   5    -0.636939354797E+03   -0.42877E+01   -0.42423E+01 15776   0.295E+01
DAV:   6    -0.637196025403E+03   -0.25667E+00   -0.25554E+00 15800   0.658E+00    0.783E+01
DAV:   7    -0.532430302037E+03    0.10477E+03   -0.43243E+01 14216   0.229E+01    0.522E+01
DAV:   8    -0.523758266134E+03    0.86720E+01   -0.27327E+01 15600   0.384E+01    0.372E+01
DAV:   9    -0.522330292631E+03    0.14280E+01   -0.17925E+01 15496   0.238E+01    0.622E+01
DAV:  10    -0.522876136921E+03   -0.54584E+00   -0.24729E+00 13840   0.678E+00    0.110E+02
DAV:  11    -0.522666843478E+03    0.20929E+00   -0.10955E+00 15344   0.703E+00    0.897E+01
DAV:  12    -0.522721057456E+03   -0.54214E-01   -0.11281E+00 14104   0.647E+00    0.538E+01
DAV:  13    -0.522766502022E+03   -0.45445E-01   -0.38043E-01 14280   0.290E+00    0.545E+01
DAV:  14    -0.522750452463E+03    0.16050E-01   -0.57392E-02 17624   0.112E+00    0.506E+01
DAV:  15    -0.522734755775E+03    0.15697E-01   -0.28611E-02 15192   0.108E+00    0.385E+01
DAV:  16    -0.522713891520E+03    0.20864E-01   -0.77818E-02 14712   0.192E+00    0.167E+01
DAV:  17    -0.522712779185E+03    0.11123E-02   -0.25281E-02 15392   0.847E-01    0.146E+00
DAV:  18    -0.522713084654E+03   -0.30547E-03   -0.51882E-03 14416   0.237E-01    0.220E+00
DAV:  19    -0.522712949901E+03    0.13475E-03   -0.14163E-03 16832   0.252E-01    0.325E+00
DAV:  20    -0.522712883620E+03    0.66281E-04   -0.11815E-03 14552   0.256E-01    0.421E-01
DAV:  21    -0.522712903100E+03   -0.19480E-04   -0.31898E-04 16960   0.822E-02    0.116E+00
DAV:  22    -0.522712897877E+03    0.52223E-05   -0.76645E-05 17000   0.675E-02    0.354E-01
DAV:  23    -0.522712897808E+03    0.69183E-07   -0.61740E-05 16216   0.388E-02    0.331E-02
DAV:  24    -0.522712898534E+03   -0.72563E-06   -0.67453E-06  9072   0.180E-02
```

For each point the next listing has VASP's last cycle, its energy in eV and its stress, and then the largest force. The stress is in kbar, in the order xx, yy, zz, xy, yz, zx, and is positive in compression. Below, stresses are multiplied by −0.1, to be in GPa and positive in tension, and are put in the order xx, yy, zz, yz, xz, xy.

```
point 1
DAV:  24    -0.522712898534E+03   -0.72563E-06   -0.67453E-06  9072   0.180E-02
   1 F= -.52271290E+03 E0= -.52271290E+03  d E =-.306446E-19  mag=    14.0000
  in kB      -2.37460    -2.11203    -2.17695     0.00000     0.00000     0.04978
  largest force 40.3 meV/Å
point 2
DAV:   9    -0.522713422516E+03   -0.14940E-05   -0.22361E-05 13552   0.193E-02
   1 F= -.52271342E+03 E0= -.52271342E+03  d E =-.761080E-16  mag=    14.0000
  in kB      -2.37391    -2.40197    -2.31319     0.00000     0.00000    -0.01656
  largest force 4.4 meV/Å
point 3
DAV:   5    -0.522713422507E+03   -0.82087E-07   -0.69518E-07  5744   0.438E-03
   1 F= -.52271342E+03 E0= -.52271342E+03  d E =-.228604E-15  mag=    14.0000
  in kB      -2.36122    -2.36756    -2.30269     0.00000    -0.00000     0.01490
  largest force 10.3 meV/Å
point 4
DAV:   9    -0.522713370916E+03   -0.13689E-05   -0.96431E-06 11640   0.130E-02
   1 F= -.52271337E+03 E0= -.52271337E+03  d E =-.346427E-14  mag=    14.0000
  in kB      -2.35834    -2.43432    -2.05676    -0.00000    -0.00000    -0.19028
  largest force 6.0 meV/Å
point 5
DAV:   7    -0.522713446649E+03    0.22790E-05   -0.14630E-05 10920   0.116E-02
   1 F= -.52271345E+03 E0= -.52271345E+03  d E =-.624232E-14  mag=    14.0000
  in kB      -2.39656    -2.43692    -2.13613    -0.00000    -0.00000    -0.15800
  largest force 7.0 meV/Å
point 6
DAV:   6    -0.522713449196E+03   -0.13346E-05   -0.62647E-06  6768   0.750E-03
   1 F= -.52271345E+03 E0= -.52271345E+03  d E =-.146454E-13  mag=    14.0000
  in kB      -2.35038    -2.43201    -2.15592    -0.00000    -0.00000    -0.13972
  largest force 10.5 meV/Å
point 7
DAV:  14    -0.522713463209E+03   -0.67193E-08   -0.66124E-08  5240   0.130E-03
   1 F= -.52271346E+03 E0= -.52271346E+03  d E =-.906347E-13  mag=    14.0000
  in kB      -2.33010    -2.42237    -2.22878    -0.00000    -0.00000    -0.05588
  largest force 4.5 meV/Å
point 8
DAV:  14    -0.522713471927E+03   -0.13828E-07   -0.14489E-07  5184   0.198E-03
   1 F= -.52271347E+03 E0= -.52271347E+03  d E =-.527980E-12  mag=    14.0000
  in kB      -2.35481    -2.45795    -2.20232    -0.00000    -0.00000    -0.09961
  largest force 1.7 meV/Å
point 9
DAV:  14    -0.522713472101E+03   -0.49222E-08   -0.47779E-08  5160   0.981E-04
   1 F= -.52271347E+03 E0= -.52271347E+03  d E =-.423356E-11  mag=    14.0000
  in kB      -2.35475    -2.45756    -2.20224    -0.00000    -0.00000    -0.09983
  largest force 1.8 meV/Å
```

The last point's cell, and its atoms' positions in Å and forces in eV/Å, follow. The atoms are in the order 28 O, 16 Al, 2 K and 2 Gd.

```
  volume of cell :      526.71
      direct lattice vectors                 reciprocal lattice vectors
    -4.846993177 -0.000000000 -0.000713823    -0.206313426  0.000000000 -0.000324497
     0.013192910 -0.000000000 -8.387970474     0.000017557  0.000000000 -0.119218322
    -0.000000000-12.955026482 -0.000000000    -0.000000000 -0.077190116  0.000000000

 POSITION                                       TOTAL-FORCE (eV/Angst)
 -----------------------------------------------------------------------------------
     -4.72591     -3.23876     -8.00037        -0.000313     -0.000000     -0.000500
     -0.10789     -9.71627     -0.38831         0.000313      0.000000      0.000500
     -0.81352     -5.40389     -1.44463        -0.000044     -0.000064      0.000142
     -1.64049    -11.97022     -8.34596        -0.000049      0.000153      0.000025
     -1.64909    -11.97227     -5.60096         0.000137      0.000333     -0.000147
     -3.18471     -5.49476     -2.78773        -0.000137      0.000333      0.000147
     -3.19331     -5.49270     -0.04273         0.000049      0.000153     -0.000025
     -4.02028    -11.88141     -6.94405         0.000044     -0.000064     -0.000142
     -4.02028     -7.55113     -6.94405         0.000044      0.000064     -0.000142
     -3.19331     -0.98481     -0.04273         0.000049     -0.000153     -0.000025
     -3.18471     -0.98276     -2.78773        -0.000137     -0.000333      0.000147
     -1.64909     -7.46027     -5.60096         0.000137     -0.000333     -0.000147
     -1.64049     -7.46232     -8.34596        -0.000049     -0.000153      0.000025
     -0.81352     -1.07362     -1.44463        -0.000044      0.000064      0.000142
     -2.47038     -3.23876     -4.53254         0.001615      0.000000      0.000191
     -2.36342     -9.71627     -3.85615        -0.001615     -0.000000     -0.000191
     -3.36087     -5.41243     -5.67122        -0.000100      0.000187     -0.000042
     -4.16159    -11.80748     -4.16403         0.000071     -0.000116      0.000040
     -3.97716    -11.83378     -1.54530        -0.000041     -0.000165      0.000044
     -0.85664     -5.35626     -6.84339         0.000041     -0.000165     -0.000044
     -0.67221     -5.32996     -4.22466        -0.000071     -0.000116     -0.000040
     -1.47293    -11.88994     -2.71747         0.000100      0.000187      0.000042
     -1.47293     -7.54260     -2.71747         0.000100     -0.000187      0.000042
     -0.67221     -1.14755     -4.22466        -0.000071      0.000116     -0.000040
     -0.85664     -1.12125     -6.84339         0.000041      0.000165     -0.000044
     -3.97716     -7.59876     -1.54530        -0.000041      0.000165      0.000044
     -4.16159     -7.62506     -4.16403         0.000071      0.000116      0.000040
     -3.36087     -1.06509     -5.67122        -0.000100     -0.000187     -0.000042
      0.00661     -4.94680     -8.34877         0.000145     -0.000115      0.000005
     -4.84041    -11.42432     -0.03992        -0.000145     -0.000115     -0.000005
     -4.84041     -8.00822     -0.03992        -0.000145      0.000115     -0.000005
      0.00661     -1.53071     -8.34877         0.000145      0.000115      0.000005
     -2.44897     -6.43312     -6.99964        -0.000001      0.000040      0.000174
     -2.38483    -12.91064     -1.38905         0.000001      0.000040     -0.000174
     -2.38483     -6.52190     -1.38905         0.000001     -0.000040     -0.000174
     -2.44897     -0.04439     -6.99964        -0.000001     -0.000040      0.000174
     -2.40035     -4.95817     -4.25069        -0.000377     -0.000292      0.000148
     -2.43345    -11.43568     -4.13799         0.000377     -0.000292     -0.000148
     -2.43345     -7.99686     -4.13799         0.000377      0.000292     -0.000148
     -2.40035     -1.51935     -4.25069        -0.000377      0.000292      0.000148
     -4.81146     -6.37922     -2.78872         0.000028      0.000072     -0.000040
     -0.02234    -12.85673     -5.59996        -0.000028      0.000072      0.000040
     -0.02234     -6.57581     -5.59996        -0.000028     -0.000072      0.000040
     -4.81146     -0.09830     -2.78872         0.000028     -0.000072     -0.000040
     -2.46100     -3.23876     -1.38187        -0.000016     -0.000000     -0.000081
     -2.37280     -9.71627     -7.00682         0.000016      0.000000      0.000081
     -4.81104     -3.23876     -5.67809        -0.001427     -0.000000     -0.001103
     -0.02276     -9.71627     -2.71060         0.001427      0.000000      0.001103
 -----------------------------------------------------------------------------------
    total drift:                               -0.000000      0.000000     -0.000000
```

This is the unstrained structure of polymorph F1. Reduced by its symmetry, with the conventional cell in Å and degrees and one atom of each site, it is:

```
P21/m; a 4.847, b 12.955, c 8.388, α 90.0, β 90.1, γ 90.0
K 2e 0.492 0.250 0.835
Gd 2e 0.006 0.250 0.323
Al 4f 0.999 0.118 0.005
Al 4f 0.492 0.003 0.166
Al 4f 0.503 0.117 0.493
Al 4f 0.006 0.008 0.668
O 2e 0.022 0.250 0.046
O 4f 0.832 0.083 0.828
O 4f 0.659 0.576 0.005
O 4f 0.658 0.576 0.332
O 2e 0.489 0.250 0.460
O 4f 0.305 0.082 0.324
O 4f 0.140 0.589 0.504
O 4f 0.179 0.587 0.816
K has 9 O at 2.72–3.15 Å; Gd has 9 O at 2.32–2.76 Å; Al has 4 or 6 O at 1.74–1.97 Å.
```

Tensors and directions refer to the frame that has x along a, y along b and z along c. In it the conventional cell's vectors, in Å, are:

```
a = 4.8470 0.0000 0.0007
b = 0.0000 12.9550 0.0000
c = -0.0132 0.0000 8.3880
```

### The strained cells

Hooke's law in Voigt's notation is σ = C ε, where the indices 1 to 6 stand for xx, yy, zz, yz, xz and xy, and a shear is the engineering strain, twice the tensor's entry. The symmetry of this cell leaves 13 independent constants. Each strain gives six stresses, and 4 strains fix them all. Each is taken with both signs, and half the difference of the two stresses is used, which cancels the stress at rest and the term of second order. In each run the first point has the atoms carried along by the strain, and the later ones relax them at a fixed cell. The last geometry is calculated again, from its own orbitals, since the stress settles later than the energy. The forces' change between such repeats is their noise, and can take them a little over the limit.

Strain 1 is ε₁ = 1%.

```
point 1
DAV:  24    -0.522652536263E+03   -0.12400E-05   -0.44968E-06  7672   0.138E-02
   1 F= -.52265254E+03 E0= -.52265254E+03  d E =-.158141E-11  mag=    14.0000
  in kB     -39.44974   -10.70031   -12.54306     0.00000     0.00000    -0.16137
  largest force 192.2 meV/Å
point 2
DAV:  11    -0.522662537104E+03    0.53710E-06   -0.42598E-06  7720   0.888E-03
   1 F= -.52266254E+03 E0= -.52266254E+03  d E =-.199923E-40  mag=    14.0000
  in kB     -32.54178   -10.18693   -14.83779     0.00000     0.00000     0.40159
  largest force 21.2 meV/Å
point 3
DAV:  10    -0.522662602248E+03   -0.21240E-06   -0.91711E-06 10488   0.100E-02
   1 F= -.52266260E+03 E0= -.52266260E+03  d E =-.141731E-39  mag=    14.0000
  in kB     -32.83984   -10.54344   -14.43017     0.00000     0.00000    -0.29462
  largest force 17.6 meV/Å
point 4
DAV:   9    -0.522662964099E+03   -0.15479E-06   -0.39970E-06  8320   0.896E-03
   1 F= -.52266296E+03 E0= -.52266296E+03  d E =-.158104E-38  mag=    14.0000
  in kB     -33.15775   -10.38681   -14.40730     0.00000     0.00000    -0.16207
  largest force 9.9 meV/Å
point 5
DAV:  14    -0.522662169454E+03   -0.44703E-07   -0.43235E-07  5712   0.322E-03
   1 F= -.52266217E+03 E0= -.52266217E+03  d E =-.143521E-39  mag=    14.0000
  in kB     -33.22672   -10.18407   -14.72994     0.00000     0.00000     0.54986
  largest force 31.9 meV/Å
point 6
DAV:  14    -0.522663010811E+03   -0.36212E-07   -0.33584E-07  5672   0.320E-03
   1 F= -.52266301E+03 E0= -.52266301E+03  d E =-.465922E-34  mag=    14.0000
  in kB     -33.09050   -10.35068   -14.53692     0.00000     0.00000     0.01492
  largest force 3.7 meV/Å
point 7
DAV:  14    -0.522663011861E+03   -0.15134E-07   -0.14968E-07  5160   0.192E-03
   1 F= -.52266301E+03 E0= -.52266301E+03  d E =-.190641E-32  mag=    14.0000
  in kB     -33.08478   -10.35890   -14.54447     0.00000     0.00000     0.02133
  largest force 2.8 meV/Å
point 8
DAV:  14    -0.522663012001E+03   -0.42455E-08   -0.46802E-08  5136   0.888E-04
   1 F= -.52266301E+03 E0= -.52266301E+03  d E =-.455947E-31  mag=    14.0000
  in kB     -33.08464   -10.35927   -14.54464     0.00000     0.00000     0.02163
  largest force 2.4 meV/Å
```

The last point's cell, positions and forces are:

```
  volume of cell :      531.97
      direct lattice vectors                 reciprocal lattice vectors
    -4.895463100 -0.000000000 -0.000713800    -0.204270719 -0.000000000 -0.000324496
     0.013324800  0.000000000 -8.387970500     0.000017383  0.000000000 -0.119218322
     0.000000000-12.955026500  0.000000000     0.000000000 -0.077190116  0.000000000

 POSITION                                       TOTAL-FORCE (eV/Angst)
 -----------------------------------------------------------------------------------
     -4.75939     -3.23876     -7.99532        -0.000297     -0.000000      0.000087
     -0.12275     -9.71627     -0.39336         0.000297     -0.000000     -0.000087
     -0.81627     -5.40824     -1.43965         0.000136     -0.000095      0.000073
     -1.65761    -11.97108     -8.34406         0.000324      0.000125     -0.000113
     -1.66947    -11.97948     -5.59627         0.000109     -0.000308      0.000002
     -3.21267     -5.50197     -2.79242        -0.000109     -0.000308     -0.000002
     -3.22453     -5.49357     -0.04462        -0.000324      0.000125      0.000113
     -4.06586    -11.88575     -6.94904        -0.000136     -0.000095     -0.000073
     -4.06586     -7.54679     -6.94904        -0.000136      0.000095     -0.000073
     -3.22453     -0.98394     -0.04462        -0.000324     -0.000125      0.000113
     -3.21267     -0.97555     -2.79242        -0.000109      0.000308     -0.000002
     -1.66947     -7.45306     -5.59627         0.000109      0.000308      0.000002
     -1.65761     -7.46146     -8.34406         0.000324     -0.000125     -0.000113
     -0.81627     -1.06928     -1.43965         0.000136      0.000095      0.000073
     -2.48414     -3.23876     -4.52735        -0.000443     -0.000000     -0.000215
     -2.39800     -9.71627     -3.86133         0.000443     -0.000000      0.000215
     -3.39597     -5.41157     -5.66933        -0.000221     -0.000063      0.000085
     -4.20161    -11.80794     -4.16491        -0.000912      0.000796      0.000140
     -4.02043    -11.83388     -1.54347        -0.000123     -0.000079     -0.000123
     -0.86171     -5.35637     -6.84521         0.000123     -0.000079      0.000123
     -0.68053     -5.33042     -4.22377         0.000912      0.000796     -0.000140
     -1.48617    -11.88908     -2.71936         0.000221     -0.000063     -0.000085
     -1.48617     -7.54346     -2.71936         0.000221      0.000063     -0.000085
     -0.68053     -1.14709     -4.22377         0.000912     -0.000796     -0.000140
     -0.86171     -1.12114     -6.84521         0.000123      0.000079      0.000123
     -4.02043     -7.59866     -1.54347        -0.000123      0.000079     -0.000123
     -4.20161     -7.62460     -4.16491        -0.000912     -0.000796      0.000140
     -3.39597     -1.06594     -5.66933        -0.000221      0.000063      0.000085
     -4.87799     -4.94875     -8.34797         0.000130     -0.000085      0.000019
     -0.00415    -11.42627     -0.04072        -0.000130     -0.000085     -0.000019
     -0.00415     -8.00627     -0.04072        -0.000130      0.000085     -0.000019
     -4.87799     -1.52876     -8.34797         0.000130      0.000085      0.000019
     -2.47471     -6.43075     -6.99857        -0.000034     -0.000141     -0.000151
     -2.40743    -12.90827     -1.39011         0.000034     -0.000141      0.000151
     -2.40743     -6.52427     -1.39011         0.000034      0.000141      0.000151
     -2.47471     -0.04676     -6.99857        -0.000034      0.000141     -0.000151
     -2.41694     -4.96049     -4.25353         0.000870     -0.000005     -0.000355
     -2.46520    -11.43801     -4.13515        -0.000870     -0.000005      0.000355
     -2.46520     -7.99453     -4.13515        -0.000870      0.000005      0.000355
     -2.41694     -1.51702     -4.25353         0.000870      0.000005     -0.000355
     -4.85676     -6.37908     -2.78719         0.000033     -0.000063     -0.000092
     -0.02538    -12.85660     -5.60149        -0.000033     -0.000063      0.000092
     -0.02538     -6.57594     -5.60149        -0.000033      0.000063      0.000092
     -4.85676     -0.09843     -2.78719         0.000033      0.000063     -0.000092
     -2.47265     -3.23876     -1.37177         0.000087      0.000000      0.000266
     -2.40948     -9.71627     -7.01692        -0.000087      0.000000     -0.000266
     -4.85315     -3.23876     -5.67175         0.002394     -0.000000      0.000364
     -0.02898     -9.71627     -2.71693        -0.002394     -0.000000     -0.000364
 -----------------------------------------------------------------------------------
    total drift:                               -0.000000      0.000000     -0.000000
```

Strain 1 reversed is ε₁ = −1%.

```
point 1
DAV:  24    -0.522647900332E+03   -0.21295E-06   -0.55649E-06  8288   0.132E-02
   1 F= -.52264790E+03 E0= -.52264790E+03  d E =-.424717E-37  mag=    14.0000
  in kB      37.17896     6.31580     8.81240     0.00000     0.00000    -0.04095
  largest force 218.9 meV/Å
point 2
DAV:  10    -0.522659955592E+03    0.94967E-06   -0.70235E-06  9928   0.112E-02
   1 F= -.52265996E+03 E0= -.52265996E+03  d E =-.161569E-34  mag=    14.0000
  in kB      29.52804     5.86661    11.09497     0.00000     0.00000    -0.18348
  largest force 8.0 meV/Å
point 3
DAV:   6    -0.522660024393E+03   -0.79344E-06   -0.90865E-06  8368   0.105E-02
   1 F= -.52266002E+03 E0= -.52266002E+03  d E =-.426731E-32  mag=    14.0000
  in kB      29.65592     5.89543    11.05602     0.00000     0.00000    -0.13419
  largest force 13.3 meV/Å
point 4
DAV:   6    -0.522660026545E+03   -0.21962E-05   -0.14748E-05  8408   0.108E-02
   1 F= -.52266003E+03 E0= -.52266003E+03  d E =-.794852E-31  mag=    14.0000
  in kB      29.67959     5.94325    11.10816     0.00000     0.00000    -0.12500
  largest force 11.9 meV/Å
point 5
DAV:  14    -0.522660038680E+03   -0.11165E-07   -0.18135E-07  5216   0.207E-03
   1 F= -.52266004E+03 E0= -.52266004E+03  d E =-.910585E-29  mag=    14.0000
  in kB      29.74257     5.96703    11.10185     0.00000     0.00000    -0.14716
  largest force 4.7 meV/Å
point 6
DAV:  14    -0.522660041959E+03   -0.11485E-07   -0.10697E-07  5184   0.156E-03
   1 F= -.52266004E+03 E0= -.52266004E+03  d E =-.784956E-27  mag=    14.0000
  in kB      29.75905     5.97085    11.03557     0.00000     0.00000    -0.14498
  largest force 2.5 meV/Å
point 7
DAV:  14    -0.522660042026E+03    0.12005E-08   -0.31559E-08  5184   0.679E-04
   1 F= -.52266004E+03 E0= -.52266004E+03  d E =-.343157E-25  mag=    14.0000
  in kB      29.75927     5.97109    11.03589     0.00000     0.00000    -0.14507
  largest force 2.1 meV/Å
```

The last point's cell, positions and forces are:

```
  volume of cell :      521.44
      direct lattice vectors                 reciprocal lattice vectors
    -4.798523300 -0.000000000 -0.000713800    -0.208397398  0.000000000 -0.000324498
     0.013061000  0.000000000 -8.387970500     0.000017734  0.000000000 -0.119218322
     0.000000000-12.955026500 -0.000000000     0.000000000 -0.077190116  0.000000000

 POSITION                                       TOTAL-FORCE (eV/Angst)
 -----------------------------------------------------------------------------------
     -4.69347     -3.23876     -8.00620        -0.000676      0.000000     -0.000052
     -0.09199     -9.71627     -0.38248         0.000676     -0.000000      0.000052
     -0.80956     -5.40005     -1.44971        -0.000288      0.000219     -0.000181
     -1.62411    -11.96914     -8.34778        -0.000426     -0.000313      0.000293
     -1.62927    -11.96495     -5.60609         0.000035      0.000419      0.000135
     -3.15619     -5.48744     -2.78259        -0.000035      0.000419     -0.000135
     -3.16135     -5.49162     -0.04090         0.000426     -0.000313     -0.000293
     -3.97590    -11.87756     -6.93897         0.000288      0.000219      0.000181
     -3.97590     -7.55498     -6.93897         0.000288     -0.000219      0.000181
     -3.16135     -0.98589     -0.04090         0.000426      0.000313     -0.000293
     -3.15619     -0.99008     -2.78259        -0.000035     -0.000419     -0.000135
     -1.62927     -7.46759     -5.60609         0.000035     -0.000419      0.000135
     -1.62411     -7.46340     -8.34778        -0.000426      0.000313      0.000293
     -0.80956     -1.07747     -1.44971        -0.000288     -0.000219     -0.000181
     -2.45098     -3.23876     -4.53765        -0.000424     -0.000000     -0.000241
     -2.33448     -9.71627     -3.85103         0.000424      0.000000      0.000241
     -3.32522     -5.41240     -5.67330        -0.000230     -0.000490      0.000303
     -4.12156    -11.80804     -4.16305        -0.000570     -0.000361     -0.000169
     -3.93468    -11.83314     -1.54717         0.000247     -0.000065      0.000049
     -0.85079     -5.35563     -6.84152        -0.000247     -0.000065     -0.000049
     -0.66390     -5.33053     -4.22563         0.000570     -0.000361      0.000169
     -1.46024    -11.88991     -2.71539         0.000230     -0.000490     -0.000303
     -1.46024     -7.54263     -2.71539         0.000230      0.000490     -0.000303
     -0.66390     -1.14699     -4.22563         0.000570      0.000361      0.000169
     -0.85079     -1.12188     -6.84152        -0.000247      0.000065     -0.000049
     -3.93468     -7.59940     -1.54717         0.000247      0.000065      0.000049
     -4.12156     -7.62450     -4.16305        -0.000570      0.000361     -0.000169
     -3.32522     -1.06512     -5.67330        -0.000230      0.000490      0.000303
     -0.00371     -4.94492     -8.35047        -0.000206      0.000461      0.000165
     -4.78175    -11.42244     -0.03822         0.000206      0.000461     -0.000165
     -4.78175     -8.01010     -0.03822         0.000206     -0.000461     -0.000165
     -0.00371     -1.53259     -8.35047        -0.000206     -0.000461      0.000165
     -2.42346     -6.43529     -7.00064         0.000083      0.000089      0.000241
     -2.36200    -12.91280     -1.38805        -0.000083      0.000089     -0.000241
     -2.36200     -6.51974     -1.38805        -0.000083     -0.000089     -0.000241
     -2.42346     -0.04223     -7.00064         0.000083     -0.000089      0.000241
     -2.38392     -4.95574     -4.24759         0.000072     -0.000239     -0.000321
     -2.40154    -11.43325     -4.14109        -0.000072     -0.000239      0.000321
     -2.40154     -7.99929     -4.14109        -0.000072      0.000239      0.000321
     -2.38392     -1.52177     -4.24759         0.000072      0.000239     -0.000321
     -4.76605     -6.37979     -2.79054         0.000052      0.000150     -0.000025
     -0.01941    -12.85731     -5.59814        -0.000052      0.000150      0.000025
     -0.01941     -6.57523     -5.59814        -0.000052     -0.000150      0.000025
     -4.76605     -0.09772     -2.79054         0.000052     -0.000150     -0.000025
     -2.44808     -3.23876     -1.39171        -0.000013      0.000000     -0.000117
     -2.33738     -9.71627     -6.99697         0.000013      0.000000      0.000117
     -4.77381     -3.23876     -5.68542         0.002049     -0.000000     -0.000527
     -0.01165     -9.71627     -2.70327        -0.002049     -0.000000      0.000527
 -----------------------------------------------------------------------------------
    total drift:                                0.000000      0.000000     -0.000000
```

Strain 2 is ε₂ = 1%.

```
point 1
DAV:  24    -0.522651844936E+03   -0.19261E-05   -0.54024E-06  8360   0.147E-02
   1 F= -.52265184E+03 E0= -.52265184E+03  d E =-.203065E-47  mag=    14.0000
  in kB     -10.58946   -39.67763   -10.62695     0.00000     0.00000    -0.12246
  largest force 155.9 meV/Å
point 2
DAV:  12    -0.522656396276E+03    0.38690E-06   -0.90973E-06 10928   0.141E-02
   1 F= -.52265640E+03 E0= -.52265640E+03  d E =-.732045E-39  mag=    14.0000
  in kB      -9.51768   -32.45412   -10.29191     0.00000     0.00000     1.01508
  largest force 81.6 meV/Å
point 3
DAV:  14    -0.522635458178E+03   -0.84062E-06   -0.46860E-06  9128   0.993E-03
   1 F= -.52263546E+03 E0= -.52263546E+03  d E =-.663333E-37  mag=    14.0000
  in kB      -9.79848   -28.67761    -8.71445     0.00000     0.00000    -2.04746
  largest force 162.8 meV/Å
point 4
DAV:  14    -0.522662244375E+03   -0.43734E-06   -0.20604E-06  6864   0.817E-03
   1 F= -.52266224E+03 E0= -.52266224E+03  d E =-.157773E-40  mag=    14.0000
  in kB     -10.26834   -33.56521   -10.08875     0.00000     0.00000    -0.05544
  largest force 14.0 meV/Å
point 5
DAV:  14    -0.522662434970E+03   -0.58877E-07   -0.28605E-07  5424   0.276E-03
   1 F= -.52266243E+03 E0= -.52266243E+03  d E =-.148119E-34  mag=    14.0000
  in kB     -10.26406   -33.48982    -9.89575     0.00000     0.00000    -0.23896
  largest force 5.2 meV/Å
point 6
DAV:  14    -0.522662452278E+03   -0.13893E-07   -0.12508E-07  5280   0.174E-03
   1 F= -.52266245E+03 E0= -.52266245E+03  d E =-.139907E-32  mag=    14.0000
  in kB     -10.25717   -33.42371    -9.95403     0.00000     0.00000    -0.17460
  largest force 2.3 meV/Å
point 7
DAV:  14    -0.522662452355E+03    0.15869E-07   -0.37894E-08  5184   0.796E-04
   1 F= -.52266245E+03 E0= -.52266245E+03  d E =-.152711E-32  mag=    14.0000
  in kB     -10.25667   -33.42391    -9.95437     0.00000     0.00000    -0.17469
  largest force 2.1 meV/Å
```

The last point's cell, positions and forces are:

```
  volume of cell :      531.97
      direct lattice vectors                 reciprocal lattice vectors
    -4.846993200 -0.000000000 -0.000713800    -0.206313425  0.000000000 -0.000324497
     0.013192900  0.000000000 -8.387970500     0.000017557 -0.000000000 -0.119218322
    -0.000000000-13.084576800  0.000000000     0.000000000 -0.076425857  0.000000000

 POSITION                                       TOTAL-FORCE (eV/Angst)
 -----------------------------------------------------------------------------------
     -4.73432     -3.27114     -8.01367         0.000505      0.000000      0.000219
     -0.09948     -9.81343     -0.37502        -0.000505     -0.000000     -0.000219
     -0.81272     -5.47229     -1.44401         0.000054      0.000426     -0.000024
     -1.64235    -12.09185     -8.34534         0.000044      0.000126     -0.000009
     -1.64770    -12.10138     -5.60300         0.000016      0.000107      0.000143
     -3.18610     -5.55909     -2.78568        -0.000016      0.000107     -0.000143
     -3.19145     -5.54956     -0.04334        -0.000044      0.000126      0.000009
     -4.02108    -12.01457     -6.94468        -0.000054      0.000426      0.000024
     -4.02108     -7.61229     -6.94468        -0.000054     -0.000426      0.000024
     -3.19145     -0.99273     -0.04334        -0.000044     -0.000126      0.000009
     -3.18610     -0.98320     -2.78568        -0.000016     -0.000107     -0.000143
     -1.64770     -7.52549     -5.60300         0.000016     -0.000107      0.000143
     -1.64235     -7.53502     -8.34534         0.000044     -0.000126     -0.000009
     -0.81272     -1.07000     -1.44401         0.000054     -0.000426     -0.000024
     -2.46848     -3.27114     -4.51809        -0.001085      0.000000     -0.000146
     -2.36532     -9.81343     -3.87060         0.001085     -0.000000      0.000146
     -3.35832     -5.46256     -5.67006        -0.000156      0.000000      0.000042
     -4.15714    -11.93396     -4.16484         0.000007      0.000354     -0.000103
     -3.98033    -11.95060     -1.54142        -0.000094      0.000161     -0.000130
     -0.85347     -5.40831     -6.84726         0.000094      0.000161      0.000130
     -0.67666     -5.39167     -4.22385        -0.000007      0.000354      0.000103
     -1.47548    -12.00484     -2.71862         0.000156      0.000000     -0.000042
     -1.47548     -7.62202     -2.71862         0.000156     -0.000000     -0.000042
     -0.67666     -1.15062     -4.22385        -0.000007     -0.000354      0.000103
     -0.85347     -1.13398     -6.84726         0.000094     -0.000161      0.000130
     -3.98033     -7.67626     -1.54142        -0.000094     -0.000161     -0.000130
     -4.15714     -7.69290     -4.16484         0.000007     -0.000354     -0.000103
     -3.35832     -1.07973     -5.67006        -0.000156     -0.000000      0.000042
      0.00953     -4.99456     -8.35298        -0.000095     -0.000375     -0.000113
     -4.84333    -11.53684     -0.03570         0.000095     -0.000375      0.000113
     -4.84333     -8.09002     -0.03570         0.000095      0.000375      0.000113
      0.00953     -1.54773     -8.35298        -0.000095      0.000375     -0.000113
     -2.44821     -6.49552     -6.99981        -0.000041      0.000077      0.000059
     -2.38559    -13.03781     -1.38888         0.000041      0.000077     -0.000059
     -2.38559     -6.58906     -1.38888         0.000041     -0.000077     -0.000059
     -2.44821     -0.04677     -6.99981        -0.000041     -0.000077      0.000059
     -2.40330     -5.00436     -4.24579        -0.000116     -0.000312      0.000003
     -2.43050    -11.54665     -4.14289         0.000116     -0.000312     -0.000003
     -2.43050     -8.08022     -4.14289         0.000116      0.000312     -0.000003
     -2.40330     -1.53793     -4.24579        -0.000116      0.000312      0.000003
     -4.81199     -6.45254     -2.78906        -0.000017      0.000040     -0.000000
     -0.02181    -12.99483     -5.59963         0.000017      0.000040      0.000000
     -0.02181     -6.63203     -5.59963         0.000017     -0.000040      0.000000
     -4.81199     -0.08974     -2.78906        -0.000017     -0.000040     -0.000000
     -2.45147     -3.27114     -1.38186        -0.000123     -0.000000     -0.000114
     -2.38233     -9.81343     -7.00682         0.000123     -0.000000      0.000114
     -4.81525     -3.27114     -5.68634         0.001872      0.000000      0.000981
     -0.01855     -9.81343     -2.70234        -0.001872     -0.000000     -0.000981
 -----------------------------------------------------------------------------------
    total drift:                               -0.000000      0.000000     -0.000000
```

Strain 2 reversed is ε₂ = −1%.

```
point 1
DAV:  24    -0.522648056803E+03   -0.11067E-06   -0.52825E-06  8280   0.141E-02
   1 F= -.52264806E+03 E0= -.52264806E+03  d E =-.325274E-32  mag=    14.0000
  in kB       6.39114    37.19628     6.75884     0.00000     0.00000    -0.06356
  largest force 186.6 meV/Å
point 2
DAV:  12    -0.522659419116E+03   -0.19842E-05   -0.74038E-06  9048   0.150E-02
   1 F= -.52265942E+03 E0= -.52265942E+03  d E =-.119230E-29  mag=    14.0000
  in kB       5.99031    29.15400     6.29967     0.00000     0.00000    -0.06045
  largest force 15.2 meV/Å
point 3
DAV:  11    -0.522658652414E+03    0.12586E-06   -0.51530E-06  8792   0.886E-03
   1 F= -.52265865E+03 E0= -.52265865E+03  d E =-.787222E-29  mag=    14.0000
  in kB       6.24417    29.66156     5.79806     0.00000     0.00000     0.58013
  largest force 26.5 meV/Å
point 4
DAV:  10    -0.522659621344E+03    0.54752E-06   -0.85143E-06 10464   0.125E-02
   1 F= -.52265962E+03 E0= -.52265962E+03  d E =-.467047E-26  mag=    14.0000
  in kB       6.18277    30.14295     6.04806     0.00000     0.00000     0.16468
  largest force 10.1 meV/Å
point 5
DAV:  14    -0.522659651640E+03   -0.32938E-07   -0.11004E-07  5280   0.176E-03
   1 F= -.52265965E+03 E0= -.52265965E+03  d E =-.131425E-24  mag=    14.0000
  in kB       6.10291    29.96069     6.15891     0.00000     0.00000     0.00493
  largest force 6.0 meV/Å
point 6
DAV:  14    -0.522659672138E+03   -0.66648E-08   -0.73540E-08  5232   0.140E-03
   1 F= -.52265967E+03 E0= -.52265967E+03  d E =-.108659E-24  mag=    14.0000
  in kB       6.06096    29.76905     6.18386     0.00000     0.00000     0.05132
  largest force 3.9 meV/Å
point 7
DAV:  14    -0.522659678959E+03   -0.84401E-08   -0.10635E-07  5184   0.171E-03
   1 F= -.52265968E+03 E0= -.52265968E+03  d E =-.162194E-24  mag=    14.0000
  in kB       6.10221    29.85969     6.13883     0.00000     0.00000     0.08663
  largest force 2.5 meV/Å
point 8
DAV:  14    -0.522659678996E+03   -0.29322E-08   -0.30652E-08  5112   0.704E-04
   1 F= -.52265968E+03 E0= -.52265968E+03  d E =-.194619E-24  mag=    14.0000
  in kB       6.10170    29.85966     6.13828     0.00000     0.00000     0.08675
  largest force 1.9 meV/Å
```

The last point's cell, positions and forces are:

```
  volume of cell :      521.44
      direct lattice vectors                 reciprocal lattice vectors
    -4.846993200  0.000000000 -0.000713800    -0.206313425 -0.000000000 -0.000324497
     0.013192900 -0.000000000 -8.387970500     0.000017557  0.000000000 -0.119218322
     0.000000000-12.825476200  0.000000000    -0.000000000 -0.077969814  0.000000000

 POSITION                                       TOTAL-FORCE (eV/Angst)
 -----------------------------------------------------------------------------------
     -4.71716     -3.20637     -7.98583        -0.000365      0.000000     -0.000271
     -0.11664     -9.61911     -0.40285         0.000365      0.000000      0.000271
     -0.81419     -5.33487     -1.44521         0.000041     -0.000088      0.000146
     -1.63810    -11.84923     -8.34673        -0.000049     -0.000210     -0.000026
     -1.65041    -11.84196     -5.59874         0.000072      0.000113      0.000032
     -3.18339     -5.42922     -2.78994        -0.000072      0.000113     -0.000032
     -3.19570     -5.43649     -0.04195         0.000049     -0.000210      0.000026
     -4.01961    -11.74760     -6.94347        -0.000041     -0.000088     -0.000146
     -4.01961     -7.49061     -6.94347        -0.000041      0.000088     -0.000146
     -3.19570     -0.97625     -0.04195         0.000049      0.000210      0.000026
     -3.18339     -0.98352     -2.78994        -0.000072     -0.000113     -0.000032
     -1.65041     -7.39626     -5.59874         0.000072     -0.000113      0.000032
     -1.63810     -7.38899     -8.34673        -0.000049      0.000210     -0.000026
     -0.81419     -1.07787     -1.44521         0.000041      0.000088      0.000146
     -2.46704     -3.20637     -4.55112         0.000904      0.000000     -0.000050
     -2.36676     -9.61911     -3.83757        -0.000904      0.000000      0.000050
     -3.36369     -5.36316     -5.67223         0.000183     -0.000362     -0.000093
     -4.16581    -11.68197     -4.16315         0.000188     -0.000374     -0.000194
     -3.97349    -11.71718     -1.54943         0.000097     -0.000196      0.000028
     -0.86031     -5.30445     -6.83925        -0.000097     -0.000196     -0.000028
     -0.66799     -5.26923     -4.22553        -0.000188     -0.000374      0.000194
     -1.47012    -11.77589     -2.71646        -0.000183     -0.000362      0.000093
     -1.47012     -7.46232     -2.71646        -0.000183      0.000362      0.000093
     -0.66799     -1.14350     -4.22553        -0.000188      0.000374      0.000194
     -0.86031     -1.10829     -6.83925        -0.000097      0.000196     -0.000028
     -3.97349     -7.52103     -1.54943         0.000097      0.000196      0.000028
     -4.16581     -7.55624     -4.16315         0.000188      0.000374     -0.000194
     -3.36369     -1.04958     -5.67223         0.000183      0.000362     -0.000093
      0.00327     -4.89952     -8.34426         0.000232      0.000599      0.000001
     -4.83707    -11.31226     -0.04442        -0.000232      0.000599     -0.000001
     -4.83707     -7.92596     -0.04442        -0.000232     -0.000599     -0.000001
      0.00327     -1.51322     -8.34426         0.000232     -0.000599      0.000001
     -2.45008     -6.37117     -6.99925         0.000030      0.000079      0.000100
     -2.38372    -12.78391     -1.38944        -0.000030      0.000079     -0.000100
     -2.38372     -6.45431     -1.38944        -0.000030     -0.000079     -0.000100
     -2.45008     -0.04157     -6.99925         0.000030     -0.000079      0.000100
     -2.39724     -4.91219     -4.25609         0.000004      0.000451     -0.000200
     -2.43656    -11.32493     -4.13260        -0.000004      0.000451      0.000200
     -2.43656     -7.91328     -4.13260        -0.000004     -0.000451      0.000200
     -2.39724     -1.50054     -4.25609         0.000004     -0.000451     -0.000200
     -4.81083     -6.30534     -2.78860        -0.000041     -0.000050     -0.000090
     -0.02297    -12.71808     -5.60009         0.000041     -0.000050      0.000090
     -0.02297     -6.52014     -5.60009         0.000041      0.000050      0.000090
     -4.81083     -0.10740     -2.78860        -0.000041      0.000050     -0.000090
     -2.47145     -3.20637     -1.38062         0.000096      0.000000      0.000207
     -2.36235     -9.61911     -7.00807        -0.000096      0.000000     -0.000207
     -4.81052     -3.20637     -5.67043        -0.001540      0.000000      0.001064
     -0.02328     -9.61911     -2.71825         0.001540      0.000000     -0.001064
 -----------------------------------------------------------------------------------
    total drift:                               -0.000000      0.000000     -0.000000
```

Strain 3 is ε₃ = 1%, ε₄ = 1.5%.

```
point 1
DAV:  24    -0.522610482278E+03   -0.22302E-05   -0.10679E-05  9608   0.191E-02
   1 F= -.52261048E+03 E0= -.52261048E+03  d E =-.355239E-38  mag=    14.0000
  in kB     -12.62396   -10.56679   -40.01810     0.04665   -16.61472    -0.12008
  largest force 234.5 meV/Å
point 2
DAV:  11    -0.522633622304E+03    0.50546E-06   -0.65637E-06  9504   0.117E-02
   1 F= -.52263362E+03 E0= -.52263362E+03  d E =-.960744E-42  mag=    14.0000
  in kB     -14.70962   -10.13140   -32.41366    -0.21208   -11.85665    -0.53186
  largest force 15.8 meV/Å
point 3
DAV:   8    -0.522633805665E+03    0.54410E-06   -0.87017E-06 10384   0.113E-02
   1 F= -.52263381E+03 E0= -.52263381E+03  d E =-.529018E-40  mag=    14.0000
  in kB     -14.64271   -10.05773   -32.94332    -0.24018   -12.00324    -0.47632
  largest force 11.4 meV/Å
point 4
DAV:   7    -0.522633817941E+03   -0.16720E-06   -0.60486E-06  7440   0.981E-03
   1 F= -.52263382E+03 E0= -.52263382E+03  d E =-.573602E-39  mag=    14.0000
  in kB     -14.62357   -10.05227   -32.95990    -0.23037   -12.07763    -0.45435
  largest force 8.6 meV/Å
point 5
DAV:  14    -0.522633824599E+03   -0.68067E-08   -0.17710E-07  5184   0.218E-03
   1 F= -.52263382E+03 E0= -.52263382E+03  d E =-.400193E-37  mag=    14.0000
  in kB     -14.65572   -10.06362   -32.95980    -0.22394   -12.08545    -0.47334
  largest force 4.0 meV/Å
point 6
DAV:  14    -0.522633826795E+03   -0.11249E-07   -0.77259E-08  5184   0.138E-03
   1 F= -.52263383E+03 E0= -.52263383E+03  d E =-.104861E-35  mag=    14.0000
  in kB     -14.64376   -10.05957   -32.94037    -0.22688   -12.05998    -0.46663
  largest force 2.6 meV/Å
point 7
DAV:  14    -0.522633826867E+03    0.63155E-08   -0.25793E-08  5184   0.655E-04
   1 F= -.52263383E+03 E0= -.52263383E+03  d E =-.794605E-35  mag=    14.0000
  in kB     -14.64357   -10.05947   -32.94023    -0.22694   -12.06013    -0.46692
  largest force 2.1 meV/Å
```

The last point's cell, positions and forces are:

```
  volume of cell :      531.94
      direct lattice vectors                 reciprocal lattice vectors
    -4.846993200 -0.000005400 -0.000720900    -0.206313425  0.000002410 -0.000321302
     0.013192900 -0.062909800 -8.471850200     0.000017556  0.000885334 -0.118044517
     0.000000000-12.955026500 -0.097162700     0.000000001 -0.077194415  0.000573226

 POSITION                                       TOTAL-FORCE (eV/Angst)
 -----------------------------------------------------------------------------------
     -4.73572     -3.30079     -8.10330        -0.000043     -0.000251     -0.000044
     -0.09808     -9.71715     -0.46643         0.000043      0.000251      0.000044
     -0.81196     -5.40967     -1.50382        -0.000013     -0.000040     -0.000008
     -1.63565    -12.03877     -8.53058         0.000058      0.000117      0.000083
     -1.64989    -12.01336     -5.75194         0.000151      0.000057     -0.000036
     -3.18690     -5.51072     -2.86388        -0.000031      0.000017     -0.000015
     -3.19763     -5.49526     -0.09155         0.000098      0.000004     -0.000039
     -4.01880    -11.93591     -7.11250         0.000055      0.000129      0.000036
     -4.02184     -7.60827     -7.06592         0.000013      0.000040      0.000008
     -3.19815     -0.97917     -0.03915        -0.000058     -0.000117     -0.000083
     -3.18391     -1.00458     -2.81780        -0.000151     -0.000057      0.000036
     -1.64690     -7.50722     -5.70586         0.000031     -0.000017      0.000015
     -1.63617     -7.52268     -8.47819        -0.000098     -0.000004      0.000039
     -0.81500     -1.08203     -1.45723        -0.000055     -0.000129     -0.000036
     -2.49389     -3.27156     -4.60521         0.000401     -0.000143      0.000200
     -2.33991     -9.74638     -3.96453        -0.000401      0.000143     -0.000200
     -3.35673     -5.46021     -5.77387        -0.000003     -0.000320     -0.000083
     -4.15420    -11.84107     -4.30405         0.000031      0.000315      0.000095
     -3.98155    -11.84153     -1.65704         0.000174      0.000056     -0.000180
     -0.85596     -5.41937     -6.96256        -0.000116     -0.000078      0.000118
     -0.67687     -5.36297     -4.32279        -0.000162      0.000052      0.000121
     -1.47138    -11.91612     -2.84349         0.000035      0.000040     -0.000060
     -1.47707     -7.55773     -2.79587         0.000003      0.000320      0.000083
     -0.67960     -1.17687     -4.26568        -0.000031     -0.000315     -0.000095
     -0.85225     -1.17641     -6.91269        -0.000174     -0.000056      0.000180
     -3.97784     -7.59857     -1.60718         0.000116      0.000078     -0.000118
     -4.15693     -7.65497     -4.24695         0.000162     -0.000052     -0.000121
     -3.36242     -1.10182     -5.72625        -0.000035     -0.000040      0.000060
     -0.00096     -5.00944     -8.47617         0.000068      0.000113     -0.000020
     -4.83203    -11.42945     -0.13457        -0.000133      0.000073      0.000040
     -4.83284     -8.00850     -0.09357        -0.000068     -0.000113      0.000020
     -0.00177     -1.58849     -8.43517         0.000133     -0.000073     -0.000040
     -2.44652     -6.48911     -7.12052         0.000056      0.000030      0.000097
     -2.38418    -12.92030     -1.49917         0.000133     -0.000141     -0.000049
     -2.38728     -6.52883     -1.44922        -0.000056     -0.000030     -0.000097
     -2.44962     -0.09764     -7.07056        -0.000133      0.000141      0.000049
     -2.40889     -4.99260     -4.33923         0.000075      0.000284      0.000156
     -2.42332    -11.46552     -4.27603        -0.000199     -0.000178      0.000260
     -2.42491     -8.02535     -4.23050        -0.000075     -0.000284     -0.000156
     -2.41048     -1.55242     -4.29370         0.000199      0.000178     -0.000260
     -4.81366     -6.39256     -2.86266         0.000123     -0.000103     -0.000048
     -0.02018    -12.89639     -5.74811         0.000053     -0.000142     -0.000234
     -0.02014     -6.62538     -5.70708        -0.000123      0.000103      0.000048
     -4.81362     -0.12155     -2.82163        -0.000053      0.000142      0.000234
     -2.47308     -3.24630     -1.42856         0.000122     -0.000110     -0.000200
     -2.36072     -9.77164     -7.14117        -0.000122      0.000110      0.000200
     -4.80889     -3.28563     -5.77395        -0.000043     -0.000736     -0.001979
     -0.02491     -9.73231     -2.79578         0.000043      0.000736      0.001979
 -----------------------------------------------------------------------------------
    total drift:                               -0.000000     -0.000000     -0.000000
```

Strain 3 reversed is ε₃ = −1%, ε₄ = −1.5%.

```
point 1
DAV:  23    -0.522600176197E+03    0.70881E-06   -0.23904E-05 13864   0.295E-02
   1 F= -.52260018E+03 E0= -.52260018E+03  d E =-.633454E-38  mag=    13.9999
  in kB       8.77475     6.90077    39.06572    -0.07371    17.86405    -0.09123
  largest force 276.3 meV/Å
point 2
DAV:  12    -0.522625428656E+03   -0.17818E-05   -0.52910E-06 10016   0.130E-02
   1 F= -.52262543E+03 E0= -.52262543E+03  d E =-.579239E-32  mag=    14.0000
  in kB      11.58282     6.23916    29.79251    -0.07711    12.10291     1.08825
  largest force 50.0 meV/Å
point 3
DAV:  14    -0.522613565046E+03   -0.45324E-06   -0.21331E-06  6720   0.735E-03
   1 F= -.52261357E+03 E0= -.52261357E+03  d E =-.259510E-22  mag=    14.0000
  in kB      10.97812     5.13739    29.30255     0.32028    11.09278    -1.13153
  largest force 155.0 meV/Å
point 4
DAV:  12    -0.522627626317E+03   -0.15368E-05   -0.19270E-05 13248   0.150E-02
   1 F= -.52262763E+03 E0= -.52262763E+03  d E =-.117480E-26  mag=    14.0000
  in kB      10.93156     6.15587    30.26981    -0.06438    12.27883     0.42502
  largest force 11.2 meV/Å
point 5
DAV:  14    -0.522627661351E+03   -0.30228E-07   -0.13900E-07  5328   0.189E-03
   1 F= -.52262766E+03 E0= -.52262766E+03  d E =-.420216E-26  mag=    14.0000
  in kB      10.97989     5.94493    30.21373    -0.03321    12.28185     0.49900
  largest force 7.0 meV/Å
point 6
DAV:  14    -0.522627686643E+03   -0.43474E-08   -0.73184E-08  5184   0.139E-03
   1 F= -.52262769E+03 E0= -.52262769E+03  d E =-.764510E-26  mag=    14.0000
  in kB      10.96700     5.94697    30.23526    -0.03324    12.27692     0.44463
  largest force 3.5 meV/Å
point 7
DAV:  14    -0.522627690110E+03   -0.70904E-08   -0.10038E-07  5184   0.150E-03
   1 F= -.52262769E+03 E0= -.52262769E+03  d E =-.103343E-25  mag=    14.0000
  in kB      10.93962     5.98097    30.27460    -0.03518    12.27268     0.39449
  largest force 3.4 meV/Å
point 8
DAV:  14    -0.522627681491E+03   -0.13784E-07   -0.13911E-07  5232   0.181E-03
   1 F= -.52262768E+03 E0= -.52262768E+03  d E =-.204212E-25  mag=    14.0000
  in kB      10.92255     5.99454    30.30438    -0.03511    12.26999     0.33494
  largest force 2.6 meV/Å
point 9
DAV:  14    -0.522627681580E+03   -0.62464E-08   -0.36469E-08  5088   0.862E-04
   1 F= -.52262768E+03 E0= -.52262768E+03  d E =-.256519E-25  mag=    14.0000
  in kB      10.92286     5.99514    30.30500    -0.03516    12.26998     0.33417
  largest force 3.0 meV/Å
```

The last point's cell, positions and forces are:

```
  volume of cell :      521.41
      direct lattice vectors                 reciprocal lattice vectors
    -4.846993200  0.000005400 -0.000706700    -0.206313425 -0.000002458 -0.000327794
     0.013192900  0.062909800 -8.304090800     0.000017558 -0.000903220 -0.120429390
    -0.000000000-12.955026500  0.097162700    -0.000000001 -0.077194502 -0.000584807

 POSITION                                       TOTAL-FORCE (eV/Angst)
 -----------------------------------------------------------------------------------
     -4.71552     -3.17688     -7.89797        -0.000373      0.000441      0.000307
     -0.11828     -9.71523     -0.30966         0.000373     -0.000441     -0.000307
     -0.81572     -5.39861     -1.38465         0.000188     -0.000299     -0.000217
     -1.64447    -11.90234     -8.16093         0.000129     -0.000463     -0.000209
     -1.64715    -11.93012     -5.44916         0.000036     -0.000147     -0.000036
     -3.18243     -5.47940     -2.71171         0.000149     -0.000024     -0.000248
     -3.18858     -5.48961      0.00657        -0.000146     -0.000203     -0.000350
     -4.02128    -11.82672     -6.77516        -0.000023     -0.000594     -0.000128
     -4.01808     -7.49351     -6.82299        -0.000188      0.000299      0.000217
     -3.18933     -0.98977     -0.04670        -0.000129      0.000463      0.000209
     -3.18665     -0.96199     -2.75848        -0.000036      0.000147      0.000036
     -1.65137     -7.41271     -5.49593        -0.000149      0.000024      0.000248
     -1.64522     -7.40250     -8.21420         0.000146      0.000203      0.000350
     -0.81252     -1.06539     -1.43248         0.000023      0.000594      0.000128
     -2.44486     -3.20601     -4.45989         0.002432      0.000453     -0.001703
     -2.38894     -9.68610     -3.74774        -0.002432     -0.000453      0.001703
     -3.36585     -5.36354     -5.56777        -0.000467      0.000639     -0.000017
     -4.16800    -11.77535     -4.02387        -0.000347     -0.001005     -0.000019
     -3.97144    -11.82521     -1.43240         0.000005      0.000315     -0.000211
     -0.85750     -5.29389     -6.72468        -0.000050      0.000756      0.000163
     -0.66753     -5.29653     -4.12563         0.000186     -0.000276     -0.000190
     -1.47398    -11.86365     -2.59086         0.000367      0.000317     -0.000278
     -1.46795     -7.52857     -2.63987         0.000467     -0.000639      0.000017
     -0.66580     -1.11676     -4.18377         0.000347      0.001005      0.000019
     -0.86236     -1.06690     -6.77523        -0.000005     -0.000315      0.000211
     -3.97630     -7.59823     -1.48295         0.000050     -0.000756     -0.000163
     -4.16627     -7.59559     -4.08200        -0.000186      0.000276      0.000190
     -3.35982     -1.02846     -5.61678        -0.000367     -0.000317      0.000278
     -4.83227     -4.88419     -8.22182        -0.000238     -0.000513     -0.000266
     -0.00150    -11.41894      0.05621         0.000177      0.000486      0.000338
     -0.00153     -8.00792      0.01418         0.000238      0.000513      0.000266
     -4.83230     -1.47318     -8.26384        -0.000177     -0.000486     -0.000338
     -2.45156     -6.37739     -6.87887        -0.000010     -0.000107      0.000209
     -2.38536    -12.90074     -1.27892         0.000037     -0.000213     -0.000049
     -2.38224     -6.51472     -1.32876         0.000010      0.000107     -0.000209
     -2.44844      0.00863     -6.92871        -0.000037      0.000213      0.000049
     -2.39156     -4.92344     -4.16164        -0.000037     -0.001933      0.000136
     -2.44327    -11.40572     -3.99902         0.000058     -0.001359     -0.000435
     -2.44224     -7.96867     -4.04600         0.000037      0.001933     -0.000136
     -2.39054     -1.48639     -4.20861        -0.000058      0.001359      0.000435
     -4.80927     -6.36607     -2.71439         0.000162      0.000222      0.000005
     -0.02444    -12.81682     -5.45157        -0.000118      0.000091      0.000214
     -0.02453     -6.52604     -5.49325        -0.000162     -0.000222     -0.000005
     -4.80936     -0.07529     -2.75607         0.000118     -0.000091     -0.000214
     -2.44712     -3.23158     -1.33255         0.000257      0.000224     -0.000558
     -2.38668     -9.66054     -6.87508        -0.000257     -0.000224      0.000558
     -4.81261     -3.19275     -5.58194         0.000197     -0.000051      0.000749
     -0.02119     -9.69936     -2.62569        -0.000197      0.000051     -0.000749
 -----------------------------------------------------------------------------------
    total drift:                               -0.000000     -0.000000     -0.000000
```

Strain 4 is ε₅ = 1.5%, ε₆ = 1.5%.

```
point 1
DAV:  24    -0.522619327798E+03   -0.33495E-06   -0.44808E-06  7576   0.130E-02
   1 F= -.52261933E+03 E0= -.52261933E+03  d E =-.889221E-18  mag=    14.0000
  in kB      -1.51789    -2.00376    -1.69301   -17.09139     0.28851   -20.75991
  largest force 303.2 meV/Å
point 2
DAV:  12    -0.522649081239E+03   -0.22989E-05   -0.10208E-05 10608   0.125E-02
   1 F= -.52264908E+03 E0= -.52264908E+03  d E =-.331114E-15  mag=    14.0000
  in kB      -1.33715    -2.38396    -2.53818   -11.21616    -0.18210   -13.33488
  largest force 40.2 meV/Å
point 3
DAV:  11    -0.522649712178E+03   -0.69186E-06   -0.78020E-06  9720   0.110E-02
   1 F= -.52264971E+03 E0= -.52264971E+03  d E =-.195707E-12  mag=    14.0000
  in kB      -1.73110    -2.30130    -2.46920   -11.26026    -0.18873   -13.92805
  largest force 21.7 meV/Å
point 4
DAV:   9    -0.522650129019E+03    0.60780E-07   -0.77960E-06 10032   0.108E-02
   1 F= -.52265013E+03 E0= -.52265013E+03  d E =-.786510E-12  mag=    14.0000
  in kB      -1.69101    -2.40309    -2.49392   -11.54282    -0.17374   -14.12641
  largest force 12.1 meV/Å
point 5
DAV:  14    -0.522649958698E+03   -0.60732E-07   -0.36050E-07  5664   0.312E-03
   1 F= -.52264996E+03 E0= -.52264996E+03  d E =-.436233E-12  mag=    14.0000
  in kB      -1.50317    -2.51389    -2.63011   -11.66266    -0.16002   -13.86533
  largest force 18.9 meV/Å
point 6
DAV:  14    -0.522650175728E+03    0.41542E-07   -0.26035E-07  5456   0.276E-03
   1 F= -.52265018E+03 E0= -.52265018E+03  d E =-.181945E-11  mag=    14.0000
  in kB      -1.63388    -2.42502    -2.55117   -11.53586    -0.17161   -13.97001
  largest force 3.9 meV/Å
point 7
DAV:  14    -0.522650168158E+03   -0.12034E-07   -0.13849E-07  5256   0.188E-03
   1 F= -.52265017E+03 E0= -.52265017E+03  d E =-.216162E-11  mag=    14.0000
  in kB      -1.61486    -2.42209    -2.57469   -11.49374    -0.16556   -13.89856
  largest force 2.6 meV/Å
point 8
DAV:  14    -0.522650168239E+03   -0.53551E-08   -0.38464E-08  5184   0.873E-04
   1 F= -.52265017E+03 E0= -.52265017E+03  d E =-.271731E-11  mag=    14.0000
  in kB      -1.61462    -2.42234    -2.57504   -11.49370    -0.16560   -13.89861
  largest force 2.3 meV/Å
```

The last point's cell, positions and forces are:

```
  volume of cell :      526.65
      direct lattice vectors                 reciprocal lattice vectors
    -4.846998600 -0.036352400 -0.037066200    -0.206334202  0.001547507  0.001223010
    -0.049716900  0.000098900 -8.387871600     0.000911796 -0.000006838 -0.119225160
    -0.097162700-12.955026500 -0.000000000     0.000578990 -0.077194459 -0.000004342

 POSITION                                       TOTAL-FORCE (eV/Angst)
 -----------------------------------------------------------------------------------
     -4.81813     -3.27630     -8.05180         0.000624      0.000322      0.000066
     -0.17574     -9.71498     -0.37314        -0.000624     -0.000322     -0.000066
     -0.87260     -5.41796     -1.44980        -0.000036     -0.000047     -0.000514
     -1.79929    -11.98215     -8.36195        -0.000051      0.000055      0.000173
     -1.79021    -11.97890     -5.61222         0.000037     -0.000314      0.000136
     -3.24911     -5.52543     -2.82139         0.000253     -0.000315     -0.000068
     -3.24278     -5.51812     -0.07116         0.000122     -0.000092     -0.000046
     -4.17151    -11.90364     -6.97065         0.000200     -0.000156      0.000206
     -4.12128     -7.57332     -6.97514         0.000036      0.000047      0.000514
     -3.19459     -1.00913     -0.06299         0.000051     -0.000055     -0.000173
     -3.20367     -1.01238     -2.81272        -0.000037      0.000314     -0.000136
     -1.74476     -7.46585     -5.60355        -0.000253      0.000315      0.000068
     -1.75110     -7.47316     -8.35378        -0.000122      0.000092      0.000046
     -0.82237     -1.08764     -1.45429        -0.000200      0.000156     -0.000206
     -2.48873     -3.25680     -4.57834        -0.002149     -0.000161      0.000769
     -2.50515     -9.73448     -3.84659         0.002149      0.000161     -0.000769
     -3.45909     -5.41959     -5.70098         0.000048     -0.000226     -0.000099
     -4.28818    -11.83701     -4.19124         0.000070      0.000096     -0.000074
     -4.09015    -11.87206     -1.57757         0.000178      0.000264      0.000429
     -0.96246     -5.35727     -6.85000         0.000016      0.000172     -0.000088
     -0.75009     -5.34556     -4.22625         0.000062      0.000503     -0.000149
     -1.59305    -11.90815     -2.72489         0.000197      0.000315      0.000068
     -1.53479     -7.57169     -2.72395        -0.000048      0.000226      0.000099
     -0.70569     -1.15427     -4.23369        -0.000070     -0.000096      0.000074
     -0.90373     -1.11922     -6.84737        -0.000178     -0.000264     -0.000429
     -4.03142     -7.63401     -1.57494        -0.000016     -0.000172      0.000088
     -4.24379     -7.64572     -4.19869        -0.000062     -0.000503      0.000149
     -3.40082     -1.08313     -5.70005        -0.000197     -0.000315     -0.000068
     -0.10743     -4.94700     -8.35933         0.000395      0.000054      0.000486
     -0.08903    -11.42477     -0.02951         0.000105      0.000273     -0.000363
     -4.88644     -8.04428     -0.06560        -0.000395     -0.000054     -0.000486
     -4.90485     -1.56651     -8.39543        -0.000105     -0.000273      0.000363
     -2.55040     -6.44518     -7.01881        -0.000100     -0.000041     -0.000075
     -2.49324    -12.93275     -1.40779        -0.000001     -0.000016     -0.000091
     -2.44348     -6.54610     -1.40613         0.000100      0.000041      0.000075
     -2.50064     -0.05853     -7.01715         0.000001      0.000016      0.000091
     -2.47452     -4.97741     -4.28667         0.000155     -0.000033      0.000405
     -2.55865    -11.45371     -4.14074         0.000161     -0.000550     -0.000562
     -2.51936     -8.01387     -4.13827        -0.000155      0.000033     -0.000405
     -2.43522     -1.53757     -4.28420        -0.000161      0.000550      0.000562
     -4.87463     -6.42122     -2.82915        -0.000281     -0.000114     -0.000031
     -0.16215    -12.85321     -5.59813         0.000107      0.000016     -0.000135
     -0.11925     -6.57006     -5.59579         0.000281      0.000114      0.000031
     -4.83173     -0.13807     -2.82681        -0.000107     -0.000016      0.000135
     -2.47708     -3.25916     -1.41492        -0.000224      0.000054     -0.000017
     -2.51679     -9.73212     -7.01002         0.000224     -0.000054      0.000017
     -4.88616     -3.27421     -5.72570         0.002152      0.000125     -0.000136
     -0.10772     -9.71707     -2.69923        -0.002152     -0.000125      0.000136
 -----------------------------------------------------------------------------------
    total drift:                               -0.000000      0.000000      0.000000
```

Strain 4 reversed is ε₅ = −1.5%, ε₆ = −1.5%.

```
point 1
DAV:  24    -0.522620395895E+03   -0.65998E-06   -0.72140E-06  8672   0.160E-02
   1 F= -.52262040E+03 E0= -.52262040E+03  d E =-.677391E-20  mag=    14.0000
  in kB      -1.35572    -1.94110    -1.67436    17.04037     0.16861    20.55360
  largest force 315.3 meV/Å
point 2
DAV:  11    -0.522651668663E+03   -0.76415E-06   -0.75756E-06  9872   0.126E-02
   1 F= -.52265167E+03 E0= -.52265167E+03  d E =-.454684E-13  mag=    14.0000
  in kB      -1.91249    -1.92572    -1.19975    10.96029     0.08035    13.36920
  largest force 33.1 meV/Å
point 3
DAV:   8    -0.522652047731E+03   -0.53094E-06   -0.14430E-05 11544   0.135E-02
   1 F= -.52265205E+03 E0= -.52265205E+03  d E =-.188948E-11  mag=    14.0000
  in kB      -1.87150    -1.99327    -1.34228    11.08137     0.01861    13.53103
  largest force 8.6 meV/Å
point 4
DAV:   6    -0.522652069315E+03   -0.59368E-06   -0.97447E-06  8248   0.115E-02
   1 F= -.52265207E+03 E0= -.52265207E+03  d E =-.297584E-50  mag=    14.0000
  in kB      -1.90201    -2.03700    -1.36615    11.07570     0.03719    13.52204
  largest force 9.4 meV/Å
point 5
DAV:  14    -0.522652061454E+03    0.19645E-09   -0.19066E-07  5280   0.226E-03
   1 F= -.52265206E+03 E0= -.52265206E+03  d E =-.928480E-50  mag=    14.0000
  in kB      -1.87279    -2.00556    -1.33900    11.10149     0.03120    13.53653
  largest force 3.2 meV/Å
point 6
DAV:  14    -0.522652068710E+03   -0.18117E-07   -0.14894E-07  5208   0.193E-03
   1 F= -.52265207E+03 E0= -.52265207E+03  d E =-.297285E-49  mag=    14.0000
  in kB      -1.89111    -1.99988    -1.33429    11.08843     0.02596    13.53058
  largest force 2.5 meV/Å
point 7
DAV:  14    -0.522652068854E+03   -0.48058E-08   -0.45760E-08  5184   0.101E-03
   1 F= -.52265207E+03 E0= -.52265207E+03  d E =-.651612E-49  mag=    14.0000
  in kB      -1.89097    -1.99991    -1.33425    11.08842     0.02590    13.53065
  largest force 2.2 meV/Å
```

The last point's cell, positions and forces are:

```
  volume of cell :      526.65
      direct lattice vectors                 reciprocal lattice vectors
    -4.846987800  0.036352400  0.035638600    -0.206339074 -0.001547543 -0.001872041
     0.076102700 -0.000098900 -8.388069400    -0.000876678 -0.000006575 -0.119224898
     0.097162700-12.955026500 -0.000000000    -0.000578990 -0.077194459 -0.000004343

 POSITION                                       TOTAL-FORCE (eV/Angst)
 -----------------------------------------------------------------------------------
     -4.63866     -3.20104     -7.94960        -0.000019     -0.000878      0.000115
     -0.03506     -9.71773     -0.40283         0.000019      0.000878     -0.000115
     -0.75489     -5.38951     -1.43853        -0.000405      0.000212     -0.000105
     -1.48092    -11.95805     -8.32977         0.000000      0.000284      0.000062
     -1.50627    -11.96332     -5.59055        -0.000174     -0.000100      0.000020
     -3.12180     -5.46240     -2.75339        -0.000480      0.000405      0.000293
     -3.14416     -5.46683     -0.01321        -0.000066     -0.000254      0.000442
     -3.86845    -11.85942     -6.91723        -0.000337      0.000256     -0.000092
     -3.91883     -7.52926     -6.91390         0.000405     -0.000212      0.000105
     -3.19281     -0.96072     -0.02266        -0.000000     -0.000284     -0.000062
     -3.16746     -0.95546     -2.76188         0.000174      0.000100     -0.000020
     -1.55193     -7.45637     -5.59904         0.000480     -0.000405     -0.000293
     -1.52957     -7.45194     -8.33922         0.000066      0.000254     -0.000442
     -0.80528     -1.05936     -1.43520         0.000337     -0.000256      0.000092
     -2.44581     -3.22053     -4.48772        -0.000676     -0.001090     -0.000195
     -2.22792     -9.69824     -3.86471         0.000676      0.001090      0.000195
     -3.26138     -5.40627     -5.64062        -0.000041     -0.000895      0.000344
     -4.03340    -11.77882     -4.13575        -0.000043      0.000598     -0.000283
     -3.86377    -11.79567     -1.51283        -0.000041      0.000265     -0.000352
     -0.75029     -5.35639     -6.83598         0.000165     -0.000661      0.000063
     -0.59575     -5.31393     -4.22146         0.000358      0.000223     -0.000197
     -1.35314    -11.87313     -2.71082         0.000305      0.000417      0.000051
     -1.41234     -7.51250     -2.71182         0.000041      0.000895     -0.000344
     -0.64032     -1.13995     -4.21668         0.000043     -0.000598      0.000283
     -0.80995     -1.12310     -6.83960         0.000041     -0.000265      0.000352
     -3.92344     -7.56238     -1.51645        -0.000165      0.000661     -0.000063
     -4.07797     -7.60484     -4.13097        -0.000358     -0.000223      0.000197
     -3.32058     -1.04564     -5.64161        -0.000305     -0.000417     -0.000051
     -4.72659     -4.91021     -8.30194        -0.000235      0.000564     -0.000228
     -4.74417    -11.38777     -0.01290        -0.000071     -0.000269     -0.000049
      0.05287     -8.00856     -0.05050         0.000235     -0.000564      0.000228
      0.07045     -1.53100     -8.33953         0.000071      0.000269      0.000049
     -2.34729     -6.42123     -6.98018         0.000067     -0.000071      0.000077
     -2.27657    -12.88933     -1.37041        -0.000050     -0.000094      0.000242
     -2.32643     -6.49754     -1.37225        -0.000067      0.000071     -0.000077
     -2.39715     -0.02945     -6.98202         0.000050      0.000094     -0.000242
     -2.32705     -4.93799     -4.21398        -0.000097      0.000631     -0.000122
     -2.30692    -11.41782     -4.13588        -0.000315     -0.000743      0.000343
     -2.34667     -7.98079     -4.13845         0.000097     -0.000631      0.000122
     -2.36680     -1.50095     -4.21655         0.000315      0.000743     -0.000343
     -4.74960     -6.33467     -2.74812         0.000053     -0.000025     -0.000044
      0.11768    -12.86057     -5.60150        -0.000049      0.000159      0.000077
      0.07588     -6.58411     -5.60431        -0.000053      0.000025      0.000044
     -4.79140     -0.05820     -2.75093         0.000049     -0.000159     -0.000077
     -2.44639     -3.21734     -1.34939        -0.000082     -0.000165     -0.000039
     -2.22733     -9.70144     -7.00304         0.000082      0.000165      0.000039
     -4.74677     -3.20413     -5.63198        -0.000028     -0.001804      0.001346
      0.07305     -9.71464     -2.72045         0.000028      0.001804     -0.001346
 -----------------------------------------------------------------------------------
    total drift:                               -0.000000     -0.000000      0.000000
```

### From the stresses to their changes

With a finite basis, VASP's normal stresses carry an offset, which its energies don't, and which falls as one over the volume. It can be read from any strain that changes the volume, provided that both its cells settled and stayed in the same state. Between the two signs, Simpson's rule gives the work per volume as (σ₊ + 4σ₀ + σ₋)·ε/3, and the excess of that over the rise in energy per volume, divided by the change in relative volume, is the offset.

| strain | work (MPa) | rise in energy (MPa) | change in relative volume | offset (GPa) |
| --- | --- | --- | --- | --- |
| 1 | 4.25 | -0.90 | 0.020 | 0.258 |
| 2 | 4.46 | -0.84 | 0.020 | 0.265 |
| 3 | 3.71 | -1.87 | 0.020 | 0.279 |

Their median, 0.265 GPa, times the unstrained volume over the cell's own, is taken off every normal stress from here on. The values span 0.021 GPa. That leaves the unstrained cell with a stress of -0.030 -0.020 -0.045 0.000 0.010 0.000 GPa.

Strain 1. Less the offset, the relaxed stress is 3.046 0.773 1.192 0.000 -0.002 0.000 GPa, and the opposite strain's -3.244 -0.865 -1.372 0.000 0.015 0.000. Half their difference is 3.145 0.819 1.282 0.000 -0.008 0.000 GPa. From the first points, with the atoms clamped, it is 3.834 0.853 1.070 0.000 0.006 0.000 GPa. The atoms relaxed away from where the strain put them. Taking half the difference between the two signs, the root mean square and the largest shift of each element are, in mÅ: O 7.0 and 15.3; Al 7.2 and 10.8; K 15.9 and 15.9; Gd 10.9 and 10.9.

Strain 2. Less the offset, the relaxed stress is 0.763 3.080 0.733 0.000 0.017 0.000 GPa, and the opposite strain's -0.878 -3.254 -0.882 0.000 -0.009 0.000. Half their difference is 0.821 3.167 0.807 0.000 0.013 0.000 GPa. From the first points, with the atoms clamped, it is 0.852 3.846 0.872 0.000 0.003 0.000 GPa. The atoms relaxed away from where the strain put them. Taking half the difference between the two signs, the root mean square and the largest shift of each element are, in mÅ: O 10.3 and 16.5; Al 6.8 and 9.8; K 10.0 and 10.0; Gd 8.3 and 8.3.

Strain 3. Less the offset, the relaxed stress is 1.202 0.743 3.031 1.206 0.047 0.023 GPa, and the opposite strain's -1.360 -0.868 -3.299 -1.227 -0.033 0.004. Half their difference is 1.281 0.805 3.165 1.217 0.040 0.010 GPa. From the first points, with the atoms clamped, it is 1.073 0.876 3.957 1.724 0.001 -0.006 GPa. The atoms relaxed away from where the strain put them. Taking half the difference between the two signs, the root mean square and the largest shift of each element are, in mÅ: O 12.7 and 24.7; Al 10.0 and 15.2; K 16.6 and 16.6; Gd 15.5 and 15.5.

Strain 4. Less the offset, the relaxed stress is -0.104 -0.023 -0.008 0.017 1.390 1.149 GPa, and the opposite strain's -0.076 -0.065 -0.132 -0.003 -1.353 -1.109. Half their difference is -0.014 0.021 0.062 0.010 1.371 1.129 GPa. From the first points, with the atoms clamped, it is 0.008 0.003 0.001 -0.006 2.066 1.707 GPa. The atoms relaxed away from where the strain put them. Taking half the difference between the two signs, the root mean square and the largest shift of each element are, in mÅ: O 18.1 and 45.5; Al 13.2 and 19.0; K 24.2 and 24.2; Gd 11.2 and 11.2.

### Checks

The energies give a second estimate of each strain's stiffness, ε·Cε/|ε|², which owes nothing to the stresses. It can be much noisier, since the number of plane waves changes in steps with the cell, and so is only a check against gross errors. The sag is the work done on a cell, by the trapezoid rule, less its rise in energy, as a mean over the two signs. It is near zero if the response is linear, and large if the atoms or electrons fell into another state.

| strain | stiffness from the stresses (GPa) | from the energies (GPa) | mean sag (meV/atom) | largest shift of an atom (mÅ) | largest stress that the fit misses (GPa) |
| --- | --- | --- | --- | --- | --- |
| 1 | 314.5 | 316.0 | -0.005 | 16.4 | 0.001 |
| 2 | 316.7 | 318.8 | -0.007 | 18.9 | 0.001 |
| 3 | 153.5 | 154.8 | -0.015 | 25.7 | 0.001 |
| 4 | 83.4 | 84.3 | -0.015 | 48.4 | 0.001 |

To test the k-mesh, strain 1's relaxed cells were calculated again on a 5×3×2 mesh, without relaxing further. Less the offset, the stress came out, in GPa, as:

```
strain 1          3.0426 0.7710 1.1951 0.0000 -0.0022 0.0000
strain 1 reversed -3.2464 -0.8669 -1.3682 0.0000 0.0146 0.0000
```

Divided by the strain's smallest component, 1%, the change in half their difference moves a constant by at most 0.04 GPa.

To test the strain's size, strain 4 was repeated at half of it.

For ε₅ = 0.75%, ε₆ = 0.75%, the points were:

```
point 1
DAV:  24    -0.522689698053E+03   -0.12693E-05   -0.86556E-06  9096   0.158E-02
   1 F= -.52268970E+03 E0= -.52268970E+03  d E =-.237177E-27  mag=    14.0000
  in kB      -2.22113    -2.40986    -2.13592    -8.54023     0.08720   -10.42926
  largest force 153.2 meV/Å
point 2
DAV:  14    -0.522682706578E+03   -0.60041E-06   -0.22423E-06  7016   0.760E-03
   1 F= -.52268271E+03 E0= -.52268271E+03  d E =-.102365E-15  mag=    14.0000
  in kB      -0.52133    -2.54532    -3.10485    -4.95405    -0.13646    -5.26082
  largest force 158.7 meV/Å
point 3
DAV:  14    -0.522690511715E+03   -0.62711E-06   -0.34163E-06  7624   0.896E-03
   1 F= -.52269051E+03 E0= -.52269051E+03  d E =-.534178E-13  mag=    14.0000
  in kB      -2.21653    -2.42286    -2.09143    -3.61081    -0.14810    -4.94855
  largest force 126.2 meV/Å
point 4
DAV:  11    -0.522697448274E+03   -0.13306E-05   -0.10267E-05 10096   0.144E-02
   1 F= -.52269745E+03 E0= -.52269745E+03  d E =-.259207E-12  mag=    14.0000
  in kB      -2.15459    -2.36457    -2.48883    -5.67033    -0.06902    -6.96975
  largest force 10.9 meV/Å
point 5
DAV:  14    -0.522697391203E+03   -0.35910E-07   -0.16617E-07  5416   0.219E-03
   1 F= -.52269739E+03 E0= -.52269739E+03  d E =-.471383E-12  mag=    14.0000
  in kB      -2.12342    -2.56838    -2.51923    -5.82093    -0.06336    -6.87478
  largest force 10.6 meV/Å
point 6
DAV:  14    -0.522697476996E+03   -0.11514E-07   -0.10731E-07  5280   0.166E-03
   1 F= -.52269748E+03 E0= -.52269748E+03  d E =-.110594E-11  mag=    14.0000
  in kB      -2.13402    -2.54470    -2.49645    -5.77677    -0.06517    -6.91782
  largest force 5.2 meV/Å
point 7
DAV:  14    -0.522697494659E+03   -0.79708E-08   -0.12824E-07  5240   0.165E-03
   1 F= -.52269749E+03 E0= -.52269749E+03  d E =-.238981E-11  mag=    14.0000
  in kB      -2.16164    -2.49150    -2.47667    -5.69212    -0.06503    -6.96786
  largest force 4.6 meV/Å
point 8
DAV:  14    -0.522697499466E+03   -0.15767E-07   -0.16436E-07  5208   0.196E-03
   1 F= -.52269750E+03 E0= -.52269750E+03  d E =-.447493E-11  mag=    14.0000
  in kB      -2.16157    -2.49327    -2.46425    -5.69703    -0.06634    -6.98936
  largest force 1.1 meV/Å
point 9
DAV:  14    -0.522697499590E+03   -0.34597E-08   -0.51610E-08  5136   0.984E-04
   1 F= -.52269750E+03 E0= -.52269750E+03  d E =-.106729E-10  mag=    14.0000
  in kB      -2.16211    -2.49357    -2.46445    -5.69704    -0.06640    -6.98941
  largest force 0.9 meV/Å
```

For ε₅ = −0.75%, ε₆ = −0.75%, the points were:

```
point 1
DAV:  24    -0.522690116443E+03   -0.11760E-06   -0.64224E-06  8616   0.185E-02
   1 F= -.52269012E+03 E0= -.52269012E+03  d E =-.141727E-18  mag=    14.0000
  in kB      -2.14481    -2.37502    -2.12935     8.52639     0.02767    10.22675
  largest force 156.3 meV/Å
point 2
DAV:  11    -0.522697798464E+03    0.36112E-06   -0.23325E-06  7048   0.885E-03
   1 F= -.52269780E+03 E0= -.52269780E+03  d E =-.337850E-15  mag=    14.0000
  in kB      -2.29374    -2.31311    -1.68926     5.50034     0.05182     6.53298
  largest force 13.5 meV/Å
point 3
DAV:   9    -0.522697847323E+03    0.47013E-06   -0.44774E-06  8896   0.101E-02
   1 F= -.52269785E+03 E0= -.52269785E+03  d E =-.638570E-13  mag=    14.0000
  in kB      -2.27284    -2.22126    -1.93914     5.55957     0.03198     6.82654
  largest force 6.6 meV/Å
point 4
DAV:   7    -0.522697915867E+03    0.73610E-06   -0.10628E-05  9600   0.108E-02
   1 F= -.52269792E+03 E0= -.52269792E+03  d E =-.575556E-12  mag=    14.0000
  in kB      -2.24130    -2.27874    -1.89044     5.62811     0.02456     6.79205
  largest force 14.2 meV/Å
point 5
DAV:  14    -0.522697896678E+03   -0.16138E-07   -0.14327E-07  5280   0.192E-03
   1 F= -.52269790E+03 E0= -.52269790E+03  d E =-.653485E-12  mag=    14.0000
  in kB      -2.31128    -2.30751    -1.89754     5.61632     0.03338     6.82544
  largest force 4.7 meV/Å
point 6
DAV:  14    -0.522697907806E+03   -0.18117E-08   -0.11030E-07  5184   0.173E-03
   1 F= -.52269791E+03 E0= -.52269791E+03  d E =-.817498E-12  mag=    14.0000
  in kB      -2.30251    -2.27821    -1.86883     5.59832     0.03133     6.78341
  largest force 2.7 meV/Å
point 7
DAV:  14    -0.522697907863E+03   -0.61409E-08   -0.31843E-08  5184   0.790E-04
   1 F= -.52269791E+03 E0= -.52269791E+03  d E =-.104449E-11  mag=    14.0000
  in kB      -2.30261    -2.27786    -1.86836     5.59825     0.03134     6.78319
  largest force 2.7 meV/Å
```

Less the offset, the relaxed stress is -0.049 -0.016 -0.019 0.007 0.699 0.570 GPa, and the opposite strain's -0.035 -0.038 -0.079 -0.003 -0.678 -0.560. Half their difference is -0.007 0.011 0.030 0.005 0.689 0.565 GPa. Doubled, that is -0.014 0.022 0.060 0.010 1.377 1.130 GPa, against the whole strain's -0.014 0.021 0.062 0.010 1.371 1.129. The difference has a part of 0.0007 GPa that is common to the three normal stresses, and at most 0.0058 GPa besides. The first is read as noise in the pressure, which any strain would have, and over a normal strain of 1% it is 0.07 GPa in a constant. The second holds noise as well as any curvature, and over the whole strain's smallest component, 1.5%, it is 0.39 GPa.

### The tensor

A least-squares fit of a tensor with the crystal's symmetry to all these stresses has 7 to spare. It leaves at most 0.10 GPa unexplained in a constant, and a standard deviation of 0.08 GPa. With the atoms relaxed it is, in GPa:

```
   314.5     82.0    128.1      0.0     -0.9      0.0
    82.0    316.7     80.6      0.0      1.4      0.0
   128.1     80.6    316.5      0.0      4.1      0.0
     0.0      0.0      0.0     81.1      0.0      0.6
    -0.9      1.4      4.1      0.0     91.4      0.0
     0.0      0.0      0.0      0.6      0.0     75.3
```

With the atoms clamped it is:

```
   383.4     85.3    107.2      0.0      0.6      0.0
    85.3    384.6     87.4      0.0      0.2      0.0
   107.2     87.4    395.7      0.0      0.1      0.0
     0.0      0.0      0.0    114.9      0.0     -0.4
     0.6      0.2      0.1      0.0    137.7      0.0
     0.0      0.0      0.0     -0.4      0.0    113.8
```

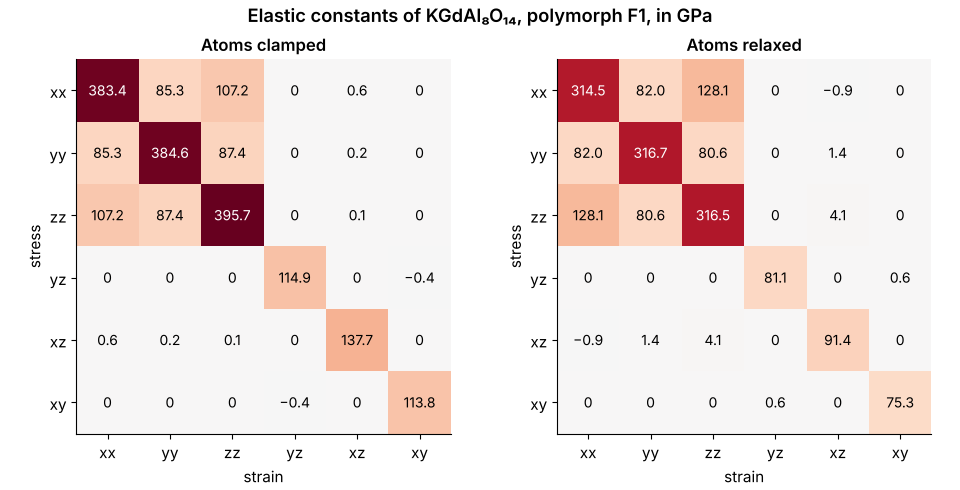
The elastic constants of polymorph F1 in GPa, with the atoms carried along by the strain (left) and after they relax (right). The atoms' own relaxation lowers the six diagonal constants by 18 to 34%.

The error bar of a constant is taken as the root of the summed squares of the fit's scatter, the change with the mesh and the change with the size of the strain, which is √(0.08² + 0.04² + 0.39²) = 0.40 GPa. A constant with an index of 1, 2 or 3 also has the noise in the pressure, which makes √(0.40² + 0.07²) = 0.40 GPa. It covers those alone, as far as the runs here test them. It leaves out the cutoff, the Fourier grids, the limit on forces, the stress left in the unstrained cell, the functional's error and the effect of temperature.

A crystal is mechanically stable if every strain costs energy, which needs all six eigenvalues to be positive in Kelvin's form, where each shear's row and column is multiplied by √2. They are 150.4, 162.3, 179.6, 190.5, 248.8 and 511.5 GPa. It is mechanically stable, since the tensor's least eigenvalue is 150.4 GPa, for a strain in the proportions ε₄ = −0.11, ε₆ = 1. This tests uniform strains only. The atoms relax within each strained cell's own size and symmetry, so an unstable vibration need not show.

### A polycrystal's moduli

The compliance is the tensor's inverse. In 1/TPa it is:

```
    3.93    -0.66    -1.43     0.00     0.11     0.00
   -0.66     3.49    -0.62     0.00    -0.03     0.00
   -1.43    -0.62     3.90     0.00    -0.18     0.00
    0.00     0.00     0.00    12.33     0.00    -0.10
    0.11    -0.03    -0.18     0.00    10.95     0.00
    0.00     0.00     0.00    -0.10     0.00    13.29
```

Voigt's bound gives every grain the same strain. With A = C₁₁ + C₂₂ + C₃₃ = 947.7, B = C₁₂ + C₁₃ + C₂₃ = 290.8 and D = C₄₄ + C₅₅ + C₆₆ = 247.8 GPa, the bulk modulus is (A + 2B)/9 = 169.9 GPa and the shear modulus (A − B + 3D)/15 = 93.4 GPa. Reuss's bound gives every grain the same stress. The same sums of the compliance are A′ = 11.32, B′ = -2.70 and D′ = 36.56 per TPa, so the bulk modulus is 1/(A′ + 2B′) = 169.3 GPa and the shear modulus 15/(4A′ − 4B′ + 3D′) = 90.5 GPa.

Hill's means of the two bounds are K = 169.6 GPa and G = 91.9 GPa. Young's modulus is then 9KG/(3K + G) = 233.6 GPa, and Poisson's ratio (3K − 2G)/(6K + 2G) = 0.270. The universal index of anisotropy comes from the ratios of the bounds, as 5 × 93.355/90.485 + 169.907/169.267 − 6 = 0.16, where an isotropic solid has 0.

Pugh's ratio K/G is 1.84. The larger it is, the more easily the crystal shears for its resistance to compression.

### How it depends on direction

Written with four indices, C_ijkl is the entry of Voigt's matrix, and S_ijkl is that of the compliance above, halved for each of its two pairs of indices that is a shear. Along a unit vector n, Young's modulus is 1/(S_ijkl n_i n_j n_k n_l), and the linear compressibility, by which a pressure shortens that direction, is S_ijkk n_i n_j. The shear modulus and Poisson's ratio also depend on a second direction at right angles, so the table has their ranges. The squares of the three sound speeds are the eigenvalues of C_ijkl n_j n_l over the density. The directions are those of the conventional cell.

| direction | Young's modulus (GPa) | linear compressibility (1/TPa) | shear modulus (GPa) | Poisson's ratio | sound speeds (km/s) |
| --- | --- | --- | --- | --- | --- |
| [1 0 0] | 254.3 | 1.85 | 75.3 to 91.4 | 0.17 to 0.36 | 4.33, 4.77, 8.85 |
| [0 1 0] | 286.9 | 2.21 | 75.2 to 81.2 | 0.18 to 0.19 | 4.33, 4.50, 8.89 |
| [0 0 1] | 256.5 | 1.85 | 81.1 to 91.4 | 0.16 to 0.37 | 4.50, 4.77, 8.88 |
| [1 1 0] | 248.0 | 2.16 | 82.2 to 88.3 | 0.18 to 0.28 | 4.53, 4.76, 8.66 |
| [1 0 1] | 258.8 | 1.81 | 80.1 to 90.9 | 0.17 to 0.37 | 4.47, 4.76, 8.92 |
| [1 0 −1] | 247.0 | 1.89 | 79.0 to 95.3 | 0.15 to 0.38 | 4.44, 4.87, 8.78 |
| [0 1 1] | 228.4 | 2.10 | 79.4 to 108.2 | 0.20 to 0.32 | 4.47, 5.25, 8.46 |
| [1 1 1] | 222.0 | 2.06 | 80.8 to 111.9 | 0.20 to 0.34 | 4.50, 5.34, 8.41 |
| [1 1 −1] | 218.2 | 2.09 | 82.8 to 110.2 | 0.21 to 0.33 | 4.57, 5.30, 8.36 |

Over all directions, given as Cartesian unit vectors, Young's modulus runs from 205.8 GPa along (0.74, 0.67, 0.00) to 286.9 GPa along (0.00, 1.00, 0.00), and the linear compressibility runs from 1.80 per TPa along (0.70, 0.00, 0.71) to 2.21 per TPa along (0.00, 1.00, 0.00). The shear modulus runs from 75.2 to 116.4 GPa, and Poisson's ratio from 0.15 to 0.38.

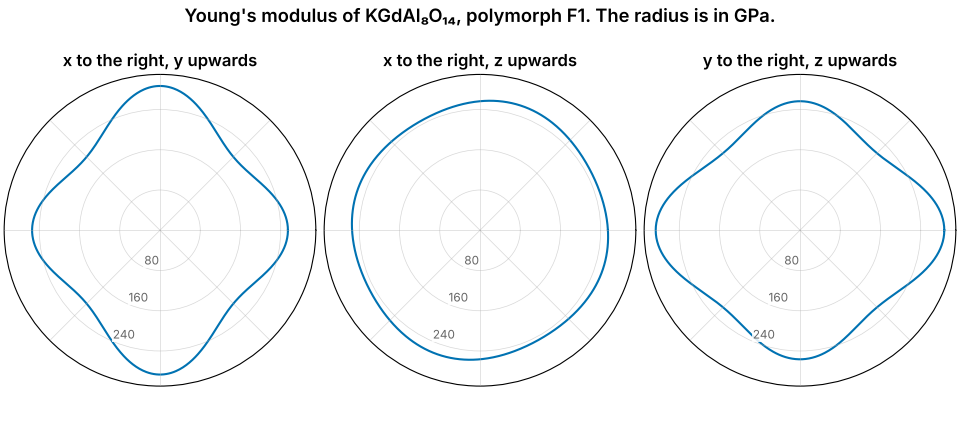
Young's modulus of polymorph F1 along each direction in the three Cartesian planes. An isotropic solid would give three equal circles. Over all directions, in these planes or not, it runs from 205.8 to 286.9 GPa.

### Sound and the Debye temperature

With the standard atomic masses, the cell's 1272.37 u in 526.71 Å³ make a density ρ of 4.011 g/cm³. In a polycrystal the longitudinal speed is √((K + 4G/3)/ρ) = 8.534 km/s and the transverse √(G/ρ) = 4.787 km/s. With these as v_l and v_t, Debye's mean speed is v = [(2/v_t³ + 1/v_l³)/3]^(−1/3) = 5.327 km/s. Averaging the single crystal's own 1/v³ over directions gives 5.311 km/s instead. With 48 atoms in the cell, Debye's wave number is k_D = (6π² N/V)^(1/3) = 1.7540 per Å, and the Debye temperature is ħ k_D v/k_B = 714 K. It governs the lattice's heat capacity at low temperatures, and ignores the optical branches.

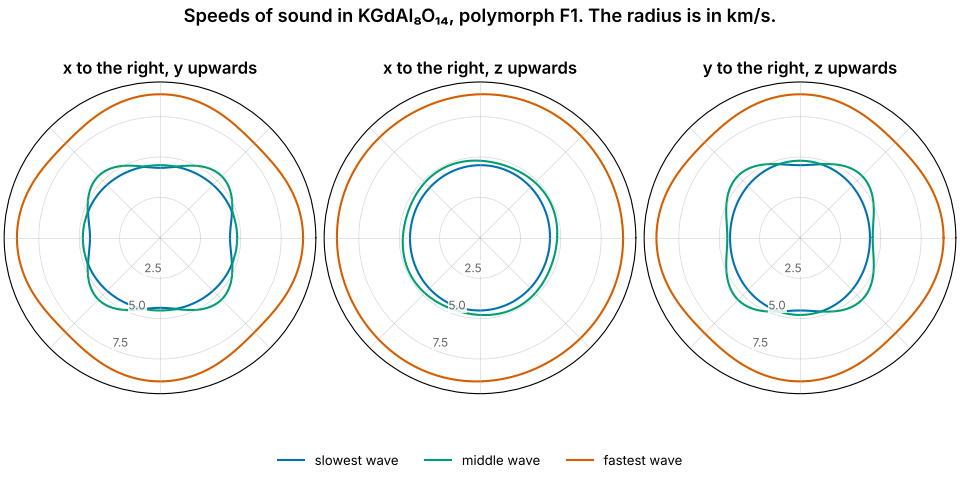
The phase speeds of the three sound waves of polymorph F1 along each direction in the three Cartesian planes. In these planes the slowest falls to 4.33 km/s, and the fastest reaches 8.93 km/s.

For error bars, the working above was repeated on 1,000 tensors. In each, every independent constant was shifted by a Gaussian draw with a standard deviation of 0.40 GPa. The noise in the pressure, 0.07 GPa, was drawn once for all the constants whose indices are both at most 3, and separately for each that has one such index. Half the range that holds the middle 68% of the results gives K = 169.6 ± 0.2 GPa, G = 91.9 ± 0.2 GPa, a Young's modulus of 233.6 ± 0.4 GPa, a Poisson's ratio of 0.2705 ± 0.0004, a longitudinal speed of 8.534 ± 0.004 km/s, a transverse speed of 4.787 ± 0.004 km/s and a Debye temperature of 714 ± 1 K. These leave out the uncertainty of Hill's mean itself, which the bounds put within ±0.3 GPa for K and ±1.4 GPa for G.

### Films

A film that is held to a substrate has an equal strain e in its plane and no stress on its faces. Its energy per volume is M e², where M is the plane's biaxial modulus, and its strain along the normal is proportional to e. The tensor gives these for the low-index planes:

| plane | biaxial modulus (GPa) | normal strain over e | energy at a misfit of 2% (meV/atom) |
| --- | --- | --- | --- |
| (1 0 0) | 326.8 | -0.67 | 9.0 |
| (0 1 0) | 401.9 | -0.51 | 11.0 |
| (0 0 1) | 328.7 | -0.66 | 9.0 |
| (1 1 0) | 308.4 | -0.76 | 8.4 |
| (1 0 1) | 319.3 | -0.68 | 8.7 |
| (1 0 −1) | 330.8 | -0.67 | 9.1 |
| (0 1 1) | 306.5 | -0.79 | 8.4 |
| (1 1 1) | 306.5 | -0.75 | 8.4 |
| (1 1 −1) | 315.5 | -0.74 | 8.6 |

### How far to trust it

These are the constants of a perfect crystal at 0 K without vibrations. Warming usually softens a crystal, and pores soften a polycrystal much more. No error bar here covers the functional's own error.

## Compression and biaxial strain of KGdAl8O14, polymorph F1

The elastic constants hold for small strains. These calculations go further, to see how the crystal stiffens under pressure, which of its bonds give way, and what it would cost to hold it to a substrate. They also follow its gap.

The values are for this polymorph's structure F1-1.

### The set-up

The settings and the unstrained structure are those of the elastic constants: VASP with plane waves up to 600 eV and r²SCAN+rVV10 with a Hubbard U of 4.4 eV on Gd's f shell (from linear response), in a cell of 48 atoms with a 4×2×2 k-mesh. There is no spin–orbit coupling. The spins are in the lowest collinear order that was found for this structure. Normal stresses first have the finite basis's offset taken off, which the strained cells put at 0.265 GPa, with tension positive, times the unstrained volume over the cell's own. The unstrained cell keeps a stress of -0.030 -0.020 -0.045 0.000 0.010 0.000 GPa, with tension positive and in the order xx, yy, zz, yz, xz, xy. All pressures, stresses and energies here are counted from the unstrained cell's. A gap is the least over the k-mesh and the two k-points at which an earlier k-mesh had its band edges, so an edge that moved elsewhere, or to another k-point that was equivalent before the strain, would be missed. That earlier run had no U, so the true gap may be smaller even at rest. The k-points are in the calculated cell's reciprocal vectors. A relaxation starts from a guess in the open learned potential PET-OMat, as far as that stays near the start, and DFT takes it to forces under 10 meV/Å, or 20 after eight points. One that doesn't get there may end by repeating its best geometry. For each point the listings have VASP's last cycle, its energy in eV and its stress, and then the largest force. The stress is in kbar, in the order xx, yy, zz, xy, yz, zx, and is positive in compression, so a tenth of the mean of the first three is a pressure in GPa. The unstrained cell's last point was:

```
DAV:  14    -0.522713472101E+03   -0.49222E-08   -0.47779E-08  5160   0.981E-04
   1 F= -.52271347E+03 E0= -.52271347E+03  d E =-.423356E-11  mag=    14.0000
  in kB      -2.35475    -2.45756    -2.20224    -0.00000    -0.00000    -0.09983
```

The levels, in eV, are:

```
on the mesh  k = 0.5000 0.5000 0.0000  spin 1  highest filled 4.5792  lowest empty 9.5989
on the mesh  k = 0.0000 0.0000 0.0000  spin 1  highest filled 4.4286  lowest empty 9.3515
at an edge   k = 0.3333 0.5000 0.0000  spin 1  highest filled 4.5335  lowest empty 9.7724
at an edge   k = 0.0000 0.0000 0.0000  spin 1  highest filled 4.4286  lowest empty 9.3516
at an edge   k = 0.3333 0.5000 0.0000  spin 2  highest filled 4.5158  lowest empty 9.7554
at an edge   k = 0.0000 0.0000 0.0000  spin 2  highest filled 4.4231  lowest empty 9.4403
```

The gap is 9.3515 − 4.5792 = 4.7723 eV.

### Under pressure

At each pressure the cell and the atoms relax to the least enthalpy, E + PV. The cell keeps its atoms and whatever symmetry it has, so a transition that needs a larger or less symmetric one would not show. Space groups are those found within 0.01 Å.

At a target of 2.00 GPa the points were:

```
point 1
DAV:  24    -0.522675362411E+03   -0.34521E-06   -0.69342E-06  8720   0.123E-02
   1 F= -.52267536E+03 E0= -.52267536E+03  d E =-.140360E-32  mag=    14.0000
  in kB      16.84484    16.92901    17.39361     0.00000     0.00000     0.00389
  largest force 32.1 meV/Å
point 2
DAV:  12    -0.522673709789E+03   -0.11232E-05   -0.66899E-06  9616   0.923E-03
   1 F= -.52267371E+03 E0= -.52267371E+03  d E =-.625071E-28  mag=    14.0000
  in kB      17.80234    17.45833    17.83056     0.00000     0.00000    -0.16007
  largest force 29.0 meV/Å
point 3
DAV:  10    -0.522674449130E+03    0.15283E-05   -0.76769E-06 10264   0.995E-03
   1 F= -.52267445E+03 E0= -.52267445E+03  d E =-.209966E-28  mag=    14.0000
  in kB      17.58350    17.56062    17.74472     0.00000     0.00000    -0.14541
  largest force 8.8 meV/Å
```

The last point's cell, positions and forces are:

```
  volume of cell :      520.66
      direct lattice vectors                 reciprocal lattice vectors
    -4.829511310 -0.000000000 -0.001343345    -0.207060204  0.000000000 -0.000298588
     0.012051865  0.000000000 -8.357548353     0.000033282 -0.000000000 -0.119652266
    -0.000000000-12.899374783  0.000000000     0.000000000 -0.077523137  0.000000000

 POSITION                                       TOTAL-FORCE (eV/Angst)
 -----------------------------------------------------------------------------------
     -4.70954     -3.22484     -7.96957         0.000713     -0.000000      0.001943
     -0.10792     -9.67453     -0.38932        -0.000713     -0.000000     -0.001943
     -0.81287     -5.37386     -1.44264         0.000118      0.000290     -0.000220
     -1.63630    -11.91618     -8.31612         0.000186     -0.000105     -0.000051
     -1.64324    -11.91438     -5.58213         0.000088     -0.000316     -0.000014
     -3.17422     -5.46469     -2.77676        -0.000088     -0.000316      0.000014
     -3.18116     -5.46650     -0.04277        -0.000186     -0.000105      0.000051
     -4.00459    -11.82355     -6.91625        -0.000118      0.000290      0.000220
     -4.00459     -7.52551     -6.91625        -0.000118     -0.000290      0.000220
     -3.18116     -0.98319     -0.04277        -0.000186      0.000105      0.000051
     -3.17422     -0.98500     -2.77676        -0.000088      0.000316      0.000014
     -1.64324     -7.43468     -5.58213         0.000088      0.000316     -0.000014
     -1.63630     -7.43288     -8.31612         0.000186      0.000105     -0.000051
     -0.81287     -1.07582     -1.44264         0.000118     -0.000290     -0.000220
     -2.45041     -3.22484     -4.52535         0.003648     -0.000000     -0.004413
     -2.36705     -9.67453     -3.83354        -0.003648     -0.000000      0.004413
     -3.35073     -5.38856     -5.65305        -0.000544     -0.000580      0.000128
     -4.15142    -11.75371     -4.14986         0.000474     -0.001134      0.000020
     -3.95923    -11.78199     -1.54301         0.000125      0.000260      0.000183
     -0.85822     -5.33230     -6.81588        -0.000125      0.000260     -0.000183
     -0.66604     -5.30402     -4.20903        -0.000474     -0.001134     -0.000020
     -1.46673    -11.83825     -2.70585         0.000544     -0.000580     -0.000128
     -1.46673     -7.51081     -2.70585         0.000544      0.000580     -0.000128
     -0.66604     -1.14567     -4.20903        -0.000474      0.001134     -0.000020
     -0.85822     -1.11738     -6.81588        -0.000125     -0.000260     -0.000183
     -3.95923     -7.56707     -1.54301         0.000125     -0.000260      0.000183
     -4.15142     -7.59536     -4.14986         0.000474      0.001134      0.000020
     -3.35073     -1.06112     -5.65305        -0.000544      0.000580      0.000128
      0.00322     -4.92502     -8.31790        -0.000441     -0.000638     -0.000360
     -4.82068    -11.37470     -0.04099         0.000441     -0.000638      0.000360
     -4.82068     -7.97436     -0.04099         0.000441      0.000638      0.000360
      0.00322     -1.52467     -8.31790        -0.000441      0.000638     -0.000360
     -2.44153     -6.40668     -6.97415        -0.000066     -0.000249      0.000447
     -2.37593    -12.85637     -1.38474         0.000066     -0.000249     -0.000447
     -2.37593     -6.49269     -1.38474         0.000066      0.000249     -0.000447
     -2.44153     -0.04300     -6.97415        -0.000066      0.000249      0.000447
     -2.39032     -4.93718     -4.23734        -0.000810     -0.001109      0.000410
     -2.42714    -11.38687     -4.12156         0.000810     -0.001109     -0.000410
     -2.42714     -7.96220     -4.12156         0.000810      0.001109     -0.000410
     -2.39032     -1.51251     -4.23734        -0.000810      0.001109      0.000410
     -4.79435     -6.34966     -2.77953         0.000124     -0.000137      0.000060
     -0.02311    -12.79935     -5.57936        -0.000124     -0.000137     -0.000060
     -0.02311     -6.54971     -5.57936        -0.000124      0.000137     -0.000060
     -4.79435     -0.10002     -2.77953         0.000124      0.000137      0.000060
     -2.45531     -3.22484     -1.37650         0.000142     -0.000000     -0.000907
     -2.36215     -9.67453     -6.98240        -0.000142     -0.000000      0.000907
     -4.80100     -3.22484     -5.65265         0.008350     -0.000000      0.002910
     -0.01646     -9.67453     -2.70624        -0.008350     -0.000000     -0.002910
 -----------------------------------------------------------------------------------
    total drift:                                0.000000      0.000000     -0.000000
```

The levels, in eV, are:

```
on the mesh  k = 0.5000 0.5000 0.0000  spin 1  highest filled 4.6859  lowest empty 9.7598
on the mesh  k = 0.0000 0.0000 0.0000  spin 1  highest filled 4.5345  lowest empty 9.5338
at an edge   k = 0.3333 0.5000 0.0000  spin 1  highest filled 4.6394  lowest empty 9.9405
at an edge   k = 0.0000 0.0000 0.0000  spin 1  highest filled 4.5345  lowest empty 9.5338
at an edge   k = 0.3333 0.5000 0.0000  spin 2  highest filled 4.6209  lowest empty 9.9347
at an edge   k = 0.0000 0.0000 0.0000  spin 2  highest filled 4.5289  lowest empty 9.6148
```

The gap is 9.5338 − 4.6859 = 4.8479 eV.

At a target of 5.00 GPa the points were:

```
point 1
DAV:  23    -0.522493503261E+03    0.10621E-05   -0.92845E-06 10280   0.192E-02
   1 F= -.52249350E+03 E0= -.52249350E+03  d E =-.563813E-15  mag=    13.9999
  in kB      46.52660    46.67979    46.80775     0.00000     0.00000    -0.07851
  largest force 18.5 meV/Å
point 2
DAV:  12    -0.522475015186E+03   -0.23583E-05   -0.12455E-05 11352   0.127E-02
   1 F= -.52247502E+03 E0= -.52247502E+03  d E =-.233461E-14  mag=    14.0000
  in kB      48.94283    47.54830    47.32535     0.00000     0.00000    -0.71514
  largest force 113.4 meV/Å
point 3
DAV:  12    -0.522487932408E+03    0.16748E-05   -0.11633E-05 11712   0.126E-02
   1 F= -.52248793E+03 E0= -.52248793E+03  d E =-.283925E-13  mag=    14.0000
  in kB      47.63689    47.60275    47.83613     0.00000     0.00000    -0.08446
  largest force 7.3 meV/Å
```

The last point's cell, positions and forces are:

```
  volume of cell :      512.18
      direct lattice vectors                 reciprocal lattice vectors
    -4.804888553  0.000000000 -0.001779197    -0.208121268 -0.000000000 -0.000280951
     0.011223909  0.000000000 -8.314396064     0.000044536  0.000000000 -0.120273258
     0.000000000-12.820618282  0.000000000     0.000000000 -0.077999358 -0.000000000

 POSITION                                       TOTAL-FORCE (eV/Angst)
 -----------------------------------------------------------------------------------
     -4.68120     -3.20515     -7.92462         0.001123     -0.000000      0.003653
     -0.11246     -9.61546     -0.39155        -0.001123      0.000000     -0.003653
     -0.81178     -5.33087     -1.43975         0.000874      0.003199     -0.001774
     -1.62939    -11.84030     -8.27346        -0.000343      0.001064     -0.000820
     -1.63489    -11.83397     -5.55490         0.000996      0.002167     -0.001032
     -3.15878     -5.42366     -2.76127        -0.000996      0.002167      0.001032
     -3.16427     -5.43000     -0.04272         0.000343      0.001064      0.000820
     -3.98188    -11.74118     -6.87642        -0.000874      0.003199      0.001774
     -3.98188     -7.48974     -6.87642        -0.000874     -0.003199      0.001774
     -3.16427     -0.98031     -0.04272         0.000343     -0.001064      0.000820
     -3.15878     -0.98665     -2.76127        -0.000996     -0.002167      0.001032
     -1.63489     -7.39696     -5.55490         0.000996     -0.002167     -0.001032
     -1.62939     -7.39062     -8.27346        -0.000343     -0.001064     -0.000820
     -0.81178     -1.07944     -1.43975         0.000874     -0.003199     -0.001774
     -2.43187     -3.20515     -4.51312         0.005307     -0.000000     -0.005070
     -2.36179     -9.61546     -3.80305        -0.005307      0.000000      0.005070
     -3.33600     -5.35496     -5.62725        -0.000330     -0.001179      0.000377
     -4.13674    -11.67670     -4.12980        -0.001326     -0.000659      0.000550
     -3.93414    -11.70825     -1.53925         0.001343      0.000567      0.000216
     -0.85953     -5.29794     -6.77693        -0.001343      0.000567     -0.000216
     -0.65693     -5.26639     -4.18638         0.001326     -0.000659     -0.000550
     -1.45767    -11.76527     -2.68892         0.000330     -0.001179     -0.000377
     -1.45767     -7.46566     -2.68892         0.000330      0.001179     -0.000377
     -0.65693     -1.14392     -4.18638         0.001326      0.000659     -0.000550
     -0.85953     -1.11237     -6.77693        -0.001343     -0.000567     -0.000216
     -3.93414     -7.52268     -1.53925         0.001343     -0.000567      0.000216
     -4.13674     -7.55423     -4.12980        -0.001326      0.000659      0.000550
     -3.33600     -1.05535     -5.62725        -0.000330      0.001179      0.000377
     -0.00071     -4.89412     -8.27398        -0.001541     -0.002711      0.000053
     -4.79295    -11.30443     -0.04219         0.001541     -0.002711     -0.000053
     -4.79295     -7.92650     -0.04219         0.001541      0.002711     -0.000053
     -0.00071     -1.51619     -8.27398        -0.001541      0.002711      0.000053
     -2.43035     -6.36928     -6.93793        -0.000589     -0.000618      0.000457
     -2.36331    -12.77959     -1.37824         0.000589     -0.000618     -0.000457
     -2.36331     -6.45134     -1.37824         0.000589      0.000618     -0.000457
     -2.43035     -0.04103     -6.93793        -0.000589      0.000618      0.000457
     -2.37573     -4.90762     -4.21812        -0.001278     -0.005014      0.000959
     -2.41793    -11.31793     -4.09805         0.001278     -0.005014     -0.000959
     -2.41793     -7.91300     -4.09805         0.001278      0.005014     -0.000959
     -2.37573     -1.50269     -4.21812        -0.001278      0.005014      0.000959
     -4.76978     -6.30805     -2.76563        -0.000064     -0.001827     -0.000284
     -0.02388    -12.71836     -5.55054         0.000064     -0.001827      0.000284
     -0.02388     -6.51257     -5.55054         0.000064      0.001827      0.000284
     -4.76978     -0.10226     -2.76563        -0.000064      0.001827     -0.000284
     -2.44855     -3.20515     -1.36952        -0.000669     -0.000000     -0.001559
     -2.34511     -9.61546     -6.94665         0.000669     -0.000000      0.001559
     -4.77739     -3.20515     -5.61610         0.006295      0.000000      0.003011
     -0.01627     -9.61546     -2.70007        -0.006295     -0.000000     -0.003011
 -----------------------------------------------------------------------------------
    total drift:                               -0.000000     -0.000000     -0.000000
```

The levels, in eV, are:

```
on the mesh  k = 0.5000 0.5000 0.0000  spin 1  highest filled 4.8430  lowest empty 9.9996
on the mesh  k = 0.0000 0.0000 0.0000  spin 1  highest filled 4.6886  lowest empty 9.7925
at an edge   k = 0.3333 0.5000 0.0000  spin 1  highest filled 4.7951  lowest empty 10.1865
at an edge   k = 0.0000 0.0000 0.0000  spin 1  highest filled 4.6885  lowest empty 9.7925
at an edge   k = 0.3333 0.5000 0.0000  spin 2  highest filled 4.7755  lowest empty 10.1976
at an edge   k = 0.0000 0.0000 0.0000  spin 2  highest filled 4.6828  lowest empty 9.8657
```

The gap is 9.7925 − 4.8430 = 4.9495 eV.

At a target of 10.00 GPa the points were:

```
point 1
DAV:  22    -0.521909826249E+03   -0.12738E-06   -0.15682E-05 12304   0.186E-02
   1 F= -.52190983E+03 E0= -.52190983E+03  d E =-.547528E-24  mag=    13.9999
  in kB      95.20851    95.80724    95.20564     0.00000     0.00000    -0.19054
  largest force 25.6 meV/Å
point 2
DAV:  12    -0.521889342480E+03   -0.14305E-05   -0.24006E-06  6688   0.113E-02
   1 F= -.52188934E+03 E0= -.52188934E+03  d E =-.123322E-16  mag=    14.0000
  in kB      97.42647    97.29204    97.57807     0.00000     0.00000    -0.08874
  largest force 6.4 meV/Å
```

The last point's cell, positions and forces are:

```
  volume of cell :      499.37
      direct lattice vectors                 reciprocal lattice vectors
    -4.767410980  0.000000000 -0.002424780    -0.209757327  0.000000000 -0.000254135
     0.009993946 -0.000000000 -8.248779157     0.000061659  0.000000000 -0.121229986
     0.000000000-12.698436696 -0.000000000    -0.000000000 -0.078749851  0.000000000

 POSITION                                       TOTAL-FORCE (eV/Angst)
 -----------------------------------------------------------------------------------
     -4.63581     -3.17461     -7.85363         0.001947     -0.000000      0.003702
     -0.12161     -9.52383     -0.39757        -0.001947     -0.000000     -0.003702
     -0.80994     -5.26212     -1.43583         0.001108      0.003983     -0.001487
     -1.61806    -11.72337     -8.20944         0.000272      0.000267     -0.001421
     -1.62178    -11.70721     -5.51394         0.001245      0.002740     -0.000457
     -3.13564     -5.35799     -2.73727        -0.001245      0.002740      0.000457
     -3.13936     -5.37415     -0.04176        -0.000272      0.000267      0.001421
     -3.94747    -11.61134     -6.81538        -0.001108      0.003983      0.001487
     -3.94747     -7.43632     -6.81538        -0.001108     -0.003983      0.001487
     -3.13936     -0.97506     -0.04176        -0.000272     -0.000267      0.001421
     -3.13564     -0.99123     -2.73727        -0.001245     -0.002740      0.000457
     -1.62178     -7.34045     -5.51394         0.001245     -0.002740     -0.000457
     -1.61806     -7.32428     -8.20944         0.000272     -0.000267     -0.001421
     -0.80994     -1.08710     -1.43583         0.001108     -0.003983     -0.001487
     -2.40293     -3.17461     -4.49808        -0.001176     -0.000000     -0.001986
     -2.35449     -9.52383     -3.75312         0.001176     -0.000000      0.001986
     -3.31361     -5.30462     -5.58759         0.000896     -0.002352      0.001143
     -4.11434    -11.55769     -4.09908        -0.001913      0.001522      0.001117
     -3.89537    -11.59434     -1.53386         0.000891     -0.000456     -0.000403
     -0.86205     -5.24513     -6.71734        -0.000891     -0.000456      0.000403
     -0.64307     -5.20847     -4.15213         0.001913      0.001522     -0.001117
     -1.44380    -11.65384     -2.66362        -0.000896     -0.002352     -0.001143
     -1.44380     -7.39381     -2.66362        -0.000896      0.002352     -0.001143
     -0.64307     -1.14074     -4.15213         0.001913     -0.001522     -0.001117
     -0.86205     -1.10409     -6.71734        -0.000891      0.000456      0.000403
     -3.89537     -7.45331     -1.53386         0.000891      0.000456     -0.000403
     -4.11434     -7.48996     -4.09908        -0.001913     -0.001522      0.001117
     -3.31361     -1.04459     -5.58759         0.000896      0.002352      0.001143
     -0.00744     -4.84652     -8.20652        -0.001816     -0.002646     -0.000499
     -4.74997    -11.19574     -0.04468         0.001816     -0.002646      0.000499
     -4.74997     -7.85192     -0.04468         0.001816      0.002646      0.000499
     -0.00744     -1.50270     -8.20652        -0.001816      0.002646     -0.000499
     -2.41375     -6.31280     -6.88269        -0.000604      0.000164     -0.000191
     -2.34366    -12.66202     -1.36852         0.000604      0.000164      0.000191
     -2.34366     -6.38564     -1.36852         0.000604     -0.000164      0.000191
     -2.41375     -0.03642     -6.88269        -0.000604     -0.000164     -0.000191
     -2.35334     -4.86202     -4.18915        -0.000444     -0.002359      0.000546
     -2.40408    -11.21124     -4.06206         0.000444     -0.002359     -0.000546
     -2.40408     -7.83642     -4.06206         0.000444      0.002359     -0.000546
     -2.35334     -1.48720     -4.18915        -0.000444      0.002359      0.000546
     -4.73196     -6.24306     -2.74439        -0.000167     -0.001328      0.000179
     -0.02546    -12.59227     -5.50681         0.000167     -0.001328     -0.000179
     -0.02546     -6.45538     -5.50681         0.000167      0.001328     -0.000179
     -4.73196     -0.10616     -2.74439        -0.000167      0.001328      0.000179
     -2.44002     -3.17461     -1.35753        -0.000960     -0.000000     -0.001270
     -2.31740     -9.52383     -6.89368         0.000960     -0.000000      0.001270
     -4.73985     -3.17461     -5.56042         0.004439     -0.000000      0.004621
     -0.01757     -9.52383     -2.69078        -0.004439     -0.000000     -0.004621
 -----------------------------------------------------------------------------------
    total drift:                               -0.000000      0.000000     -0.000000
```

The levels, in eV, are:

```
on the mesh  k = 0.5000 0.5000 0.0000  spin 1  highest filled 5.0922  lowest empty 10.3793
on the mesh  k = 0.0000 0.0000 0.0000  spin 1  highest filled 4.9314  lowest empty 10.1979
at an edge   k = 0.3333 0.5000 0.0000  spin 1  highest filled 5.0422  lowest empty 10.5732
at an edge   k = 0.0000 0.0000 0.0000  spin 1  highest filled 4.9314  lowest empty 10.1980
at an edge   k = 0.3333 0.5000 0.0000  spin 2  highest filled 5.0206  lowest empty 10.6115
at an edge   k = 0.0000 0.0000 0.0000  spin 2  highest filled 4.9254  lowest empty 10.2590
```

The gap is 10.1979 − 5.0922 = 5.1057 eV.

Together, the points are:

| pressure (GPa) | volume (Å³/atom) | energy (meV/atom) | a, b, c (Å) | space group | gap (eV) | cell's moment (μB) | largest atom's moment (μB) | Al–O (Å) | Gd–O (Å) | K–O (Å) |
| --- | --- | --- | --- | --- | --- | --- | --- | --- | --- | --- |
| 0.000 | 10.973 | 0.00 | 4.8470, 12.9550, 8.3880 | P21/m | 4.772 | 14.00 | 6.93 | 1.8455 | 2.5945 | 2.8391 |
| 2.000 | 10.847 | 0.81 | 4.8295, 12.8994, 8.3576 | P21/m | 4.848 | 14.00 | 6.92 | 1.8396 | 2.5820 | 2.8261 |
| 5.011 | 10.670 | 4.70 | 4.8049, 12.8206, 8.3144 | P21/m | 4.949 | 14.00 | 6.92 | 1.8312 | 2.5643 | 2.8081 |
| 9.992 | 10.404 | 17.17 | 4.7674, 12.6984, 8.2488 | P21/m | 5.106 | 14.00 | 6.92 | 1.8186 | 2.5370 | 2.7807 |

By 9.99 GPa the crystal's lengths have changed by -1.76% on average, and its mean bond lengths by -1.46% for Al–O, -2.22% for Gd–O and -2.06% for K–O. The columns of bonds follow the same pairs of atoms at every pressure, those that at rest are within 1.2 times an atom's nearest distance and under 1 Å longer than the sum of the covalent radii, or else under 1.1 times that sum, counting only a cation's distances to anions.

The Birch–Murnaghan equation of third order is P = (3K/2)(x⁷ − x⁵)[1 + (3/4)(K′ − 4)(x² − 1)], with x = (V₀/V)^(1/3). With V₀ held at 10.973 Å³/atom, a fit to 4 points gives K = 170.1 ± 0.5 GPa and K′ = 3.66 ± 0.12, where the error bars are the standard errors of the fit. It returns the pressures 0.000 2.007 5.006 9.992 GPa, and misses none by more than 0.007. A single crystal under pressure has the same stress everywhere, so K should equal Reuss's bound from the elastic tensor, which is 169.3 GPa.

The parabola through the three points nearest to zero pressure gives the gap a slope of +39.4 ± 1.9 meV/GPa. Against the logarithm of the volume the slope, which is the gap's deformation potential, is -6.69 ± 0.23 eV. The error bar is the largest change as further points join the fit.

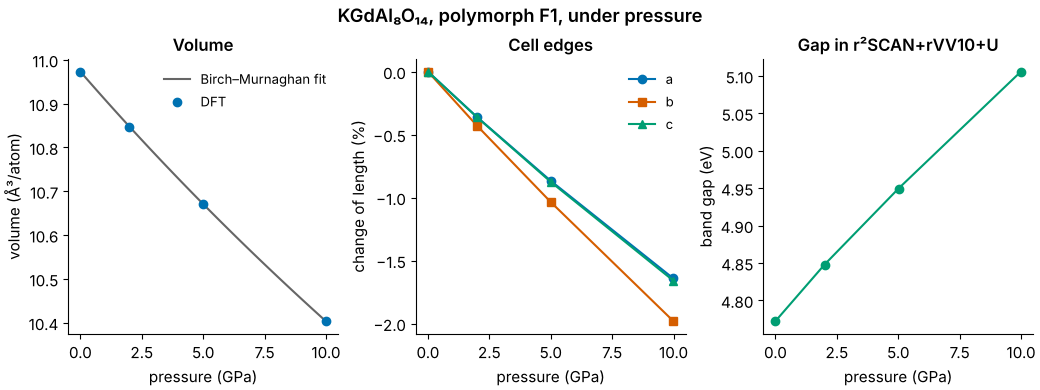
The volume of polymorph F1 against pressure (left), and the change in its cell's edges (middle) and its gap in DFT (right). That is the conventional P21/m cell of these runs, whose a, b and c at rest are 4.85, 12.96 and 8.39 Å. At 9.99 GPa the volume is 5.2% smaller than at rest.

### As a strained film

The (0 1 0) planes are the lattice's most widely spaced, with the normal (0.00, 1.00, 0.00), and are the one orientation tried for a film. That plane is stretched or squeezed equally in all directions, as a substrate would hold it, with a positive misfit for a stretch, while the atoms, the thickness and the tilt of the cell's third axis relax. The cell is bulk crystal, with no surface or interface.

At a misfit of -2.0% the points were:

```
point 1
DAV:  24    -0.522155453188E+03    0.12332E-05   -0.14252E-05 11720   0.147E-02
   1 F= -.52215545E+03 E0= -.52215545E+03  d E =-.728487E-20  mag=    14.0000
  in kB      82.46887    -6.73553    82.00877     0.00000     0.00000     0.70656
  largest force 45.1 meV/Å
point 2
DAV:  11    -0.522157414657E+03   -0.11032E-05   -0.73412E-06 11032   0.123E-02
   1 F= -.52215741E+03 E0= -.52215741E+03  d E =-.406778E-49  mag=    14.0000
  in kB      83.53409    -2.54028    84.42005     0.00000     0.00000     0.05221
  largest force 22.1 meV/Å
point 3
DAV:   9    -0.522157729698E+03   -0.17332E-06   -0.38747E-06  8680   0.101E-02
   1 F= -.52215773E+03 E0= -.52215773E+03  d E =-.585712E-49  mag=    14.0000
  in kB      83.78445    -2.19952    84.41688     0.00000     0.00000     0.18988
  largest force 2.4 meV/Å
```

The last point's cell, positions and forces are:

```
  volume of cell :      511.16
      direct lattice vectors                 reciprocal lattice vectors
    -4.750053300  0.000000000 -0.000699500    -0.210523905 -0.000000000 -0.000331118
     0.012929000 -0.000000000 -8.220211100     0.000017915  0.000000000 -0.121651349
     0.000000000-13.091158338  0.000000000    -0.000000000 -0.076387434  0.000000000

 POSITION                                       TOTAL-FORCE (eV/Angst)
 -----------------------------------------------------------------------------------
     -4.64494     -3.27279     -7.87169        -0.000285      0.000000      0.000436
     -0.09218     -9.81837     -0.34922         0.000285      0.000000     -0.000436
     -0.80629     -5.47219     -1.43058         0.000048      0.000035     -0.000602
     -1.61831    -12.08785     -8.17673        -0.000082      0.000404     -0.000163
     -1.60860    -12.10401     -5.50134         0.000047     -0.000395      0.000437
     -3.12852     -5.55843     -2.71957        -0.000047     -0.000395     -0.000437
     -3.11882     -5.54227     -0.04418         0.000082      0.000404      0.000163
     -3.93084    -12.01777     -6.79033        -0.000048      0.000035      0.000602
     -3.93084     -7.61897     -6.79033        -0.000048     -0.000035      0.000602
     -3.11882     -1.00331     -0.04418         0.000082     -0.000404      0.000163
     -3.12852     -0.98715     -2.71957        -0.000047      0.000395     -0.000437
     -1.60860     -7.53273     -5.50134         0.000047      0.000395      0.000437
     -1.61831     -7.54889     -8.17673        -0.000082     -0.000404     -0.000163
     -0.80629     -1.07339     -1.43058         0.000048     -0.000035     -0.000602
     -2.39945     -3.27279     -4.42183         0.001398      0.000000     -0.001581
     -2.33768     -9.81837     -3.79908        -0.001398      0.000000      0.001581
     -3.29058     -5.45100     -5.56604        -0.000435      0.000311     -0.000516
     -4.08890    -11.93525     -4.08716        -0.000289     -0.000590     -0.000308
     -3.88995    -11.94515     -1.51577         0.000257      0.000384     -0.000091
     -0.84717     -5.39957     -6.70514        -0.000257      0.000384      0.000091
     -0.64822     -5.38967     -4.13375         0.000289     -0.000590      0.000308
     -1.44655    -11.99658     -2.65487         0.000435      0.000311      0.000516
     -1.44655     -7.64016     -2.65487         0.000435     -0.000311      0.000516
     -0.64822     -1.15591     -4.13375         0.000289      0.000590      0.000308
     -0.84717     -1.14601     -6.70514        -0.000257     -0.000384      0.000091
     -3.88995     -7.69159     -1.51577         0.000257     -0.000384     -0.000091
     -4.08890     -7.70149     -4.08716        -0.000289      0.000590     -0.000308
     -3.29058     -1.09458     -5.56604        -0.000435     -0.000311     -0.000516
      0.00521     -4.98698     -8.19286         0.000265      0.000184     -0.000121
     -4.74233    -11.53256     -0.02805        -0.000265      0.000184      0.000121
     -4.74233     -8.10417     -0.02805        -0.000265     -0.000184      0.000121
      0.00521     -1.55860     -8.19286         0.000265     -0.000184     -0.000121
     -2.39824     -6.49764     -6.85934        -0.000089     -0.000671     -0.000119
     -2.33888    -13.04321     -1.36157         0.000089     -0.000671      0.000119
     -2.33888     -6.59352     -1.36157         0.000089      0.000671      0.000119
     -2.39824     -0.04794     -6.85934        -0.000089      0.000671     -0.000119
     -2.35185     -5.00007     -4.15568         0.000306      0.000957      0.000394
     -2.38527    -11.54565     -4.06524        -0.000306      0.000957     -0.000394
     -2.38527     -8.09109     -4.06524        -0.000306     -0.000957     -0.000394
     -2.35185     -1.54551     -4.15568         0.000306     -0.000957      0.000394
     -4.71725     -6.46921     -2.73362         0.000190     -0.000161      0.000083
     -0.01988    -13.01479     -5.48729        -0.000190     -0.000161     -0.000083
     -0.01988     -6.62195     -5.48729        -0.000190      0.000161     -0.000083
     -4.71725     -0.07637     -2.73362         0.000190      0.000161      0.000083
     -2.40048     -3.27279     -1.35845         0.000095      0.000000     -0.000099
     -2.33664     -9.81837     -6.86246        -0.000095      0.000000      0.000099
     -4.72848     -3.27279     -5.55786         0.001365      0.000000      0.002038
     -0.00864     -9.81837     -2.66305        -0.001365      0.000000     -0.002038
 -----------------------------------------------------------------------------------
    total drift:                                0.000000      0.000000     -0.000000
```

The levels, in eV, are:

```
on the mesh  k = 0.5000 0.5000 0.0000  spin 1  highest filled 4.8477  lowest empty 9.8547
on the mesh  k = 0.0000 0.0000 0.0000  spin 1  highest filled 4.8057  lowest empty 9.6791
at an edge   k = 0.3333 0.5000 0.0000  spin 1  highest filled 4.8207  lowest empty 10.0522
at an edge   k = 0.0000 0.0000 0.0000  spin 1  highest filled 4.8057  lowest empty 9.6792
at an edge   k = 0.3333 0.5000 0.0000  spin 2  highest filled 4.8069  lowest empty 10.0400
at an edge   k = 0.0000 0.0000 0.0000  spin 2  highest filled 4.7972  lowest empty 9.7450
```

The gap is 9.6791 − 4.8477 = 4.8314 eV.

At a misfit of +2.0% the points were:

```
point 1
DAV:  24    -0.522208420115E+03   -0.13001E-05   -0.56114E-06  8120   0.163E-02
   1 F= -.52220842E+03 E0= -.52220842E+03  d E =-.133390E-20  mag=    14.0000
  in kB     -74.62159     2.09803   -75.17592     0.00000     0.00000    -1.59777
  largest force 29.9 meV/Å
point 2
DAV:  11    -0.522210740871E+03    0.10134E-05   -0.59246E-06  9432   0.909E-03
   1 F= -.52221074E+03 E0= -.52221074E+03  d E =-.222697E-14  mag=    14.0000
  in kB     -76.22713    -2.42779   -76.83780     0.00000     0.00000    -1.28770
  largest force 5.1 meV/Å
```

The last point's cell, positions and forces are:

```
  volume of cell :      542.61
      direct lattice vectors                 reciprocal lattice vectors
    -4.943933100  0.000000000 -0.000728100    -0.202268062 -0.000000000 -0.000318135
     0.013456800 -0.000000000 -8.555729900     0.000017213  0.000000000 -0.116880708
     0.000000000-12.827961025  0.000000000    -0.000000000 -0.077954711  0.000000000

 POSITION                                       TOTAL-FORCE (eV/Angst)
 -----------------------------------------------------------------------------------
     -4.79632     -3.20699     -8.13618         0.003029     -0.000000      0.001705
     -0.13415     -9.62097     -0.42028        -0.003029     -0.000000     -0.001705
     -0.81991     -5.34329     -1.45851        -0.001332      0.000633     -0.001479
     -1.66396    -11.86097     -8.51311         0.000200     -0.001592     -0.000400
     -1.68998    -11.86034     -5.69946        -0.001043     -0.002800      0.000741
     -3.24050     -5.44636     -2.85700         0.001043     -0.002800     -0.000741
     -3.26652     -5.44699     -0.04335        -0.000200     -0.001592      0.000400
     -4.11056    -11.75727     -7.09795         0.001332      0.000633      0.001479
     -4.11056     -7.48467     -7.09795         0.001332     -0.000633      0.001479
     -3.26652     -0.96699     -0.04335        -0.000200      0.001592      0.000400
     -3.24050     -0.96762     -2.85700         0.001043      0.002800     -0.000741
     -1.68998     -7.38160     -5.69946        -0.001043      0.002800      0.000741
     -1.66396     -7.38098     -8.51311         0.000200      0.001592     -0.000400
     -0.81991     -1.07069     -1.45851        -0.001332     -0.000633     -0.001479
     -2.58113     -3.20699     -4.61837        -0.003923     -0.000000     -0.003065
     -2.34934     -9.62097     -3.93809         0.003923     -0.000000      0.003065
     -3.43044     -5.37075     -5.77947         0.000500     -0.004103      0.002944
     -4.23413    -11.68368     -4.24329         0.000073      0.000140      0.000642
     -4.06723    -11.72594     -1.57288        -0.000402     -0.000804     -0.001244
     -0.86325     -5.31196     -6.98358         0.000402     -0.000804      0.001244
     -0.69634     -5.26970     -4.31317        -0.000073      0.000140     -0.000642
     -1.50004    -11.78473     -2.77699        -0.000500     -0.004103     -0.002944
     -1.50004     -7.45721     -2.77699        -0.000500      0.004103     -0.002944
     -0.69634     -1.14428     -4.31317        -0.000073     -0.000140     -0.000642
     -0.86325     -1.10202     -6.98358         0.000402      0.000804      0.001244
     -4.06723     -7.51600     -1.57288        -0.000402      0.000804     -0.001244
     -4.23413     -7.55826     -4.24329         0.000073     -0.000140      0.000642
     -3.43044     -1.04323     -5.77947         0.000500      0.004103      0.002944
      0.00981     -4.90778     -8.50793        -0.002675     -0.000761      0.001056
     -4.94029    -11.32176     -0.04853         0.002675     -0.000761     -0.001056
     -4.94029     -7.92018     -0.04853         0.002675      0.000761     -0.001056
      0.00981     -1.50620     -8.50793        -0.002675      0.000761      0.001056
     -2.49807     -6.36773     -7.14159         0.000494      0.002362     -0.001025
     -2.43241    -12.78171     -1.41487        -0.000494      0.002362      0.001025
     -2.43241     -6.46024     -1.41487        -0.000494     -0.002362      0.001025
     -2.49807     -0.04625     -7.14159         0.000494     -0.002362     -0.001025
     -2.44976     -4.91911     -4.34226         0.004481      0.000402     -0.000217
     -2.48072    -11.33309     -4.21420        -0.004481      0.000402      0.000217
     -2.48072     -7.90885     -4.21420        -0.004481     -0.000402      0.000217
     -2.44976     -1.49487     -4.34226         0.004481     -0.000402     -0.000217
     -4.90591     -6.29908     -2.84190         0.000366     -0.000682     -0.001306
     -0.02457    -12.71306     -5.71456        -0.000366     -0.000682      0.001306
     -0.02457     -6.52888     -5.71456        -0.000366      0.000682      0.001306
     -4.90591     -0.11490     -2.84190         0.000366      0.000682     -0.001306
     -2.52239     -3.20699     -1.41363        -0.001033     -0.000000      0.000170
     -2.40809     -9.62097     -7.14283         0.001033     -0.000000     -0.000170
     -4.86011     -3.20699     -5.80118        -0.002331     -0.000000     -0.001211
     -0.07037     -9.62097     -2.75528         0.002331     -0.000000      0.001211
 -----------------------------------------------------------------------------------
    total drift:                               -0.000000     -0.000000     -0.000000
```

The levels, in eV, are:

```
on the mesh  k = 0.5000 0.5000 0.0000  spin 1  highest filled 4.3463  lowest empty 9.3433
on the mesh  k = 0.0000 0.0000 0.0000  spin 1  highest filled 4.1279  lowest empty 8.9677
at an edge   k = 0.3333 0.5000 0.0000  spin 1  highest filled 4.2905  lowest empty 9.4611
at an edge   k = 0.0000 0.0000 0.0000  spin 1  highest filled 4.1280  lowest empty 8.9677
at an edge   k = 0.3333 0.5000 0.0000  spin 2  highest filled 4.2696  lowest empty 9.4888
at an edge   k = 0.0000 0.0000 0.0000  spin 2  highest filled 4.1260  lowest empty 9.0989
```

The gap is 8.9677 − 4.3463 = 4.6214 eV.

The stress that the unstrained cell keeps does work on any strain, which would favour one sign. So the strain energy is the energy less V₀ σ₀:ε, where ε is the whole strain of the relaxed cell. Together, the points are:

| misfit (%) | energy (meV/atom) | strain energy (meV/atom) | from the elastic tensor (meV/atom) | mean tension in the plane (GPa) | strain along the normal (%) | space group | gap (eV) | cell's moment (μB) | largest atom's moment (μB) |
| --- | --- | --- | --- | --- | --- | --- | --- | --- | --- |
| -2.0 | 11.58 | 11.49 | 11.01 | -8.646 | 1.05 | P21/m | 4.831 | 14.00 | 6.92 |
| 0.0 | 0.00 | 0.00 | 0.00 | 0.000 | 0.00 | P21/m | 4.772 | 14.00 | 6.93 |
| 2.0 | 10.47 | 10.56 | 11.01 | 7.433 | -0.98 | P21/m | 4.621 | 14.00 | 6.93 |

The elastic tensor gives this plane a biaxial modulus M of 401.9 GPa, an energy of M e² per volume, and a strain along the normal of -0.51 e. The strain energies depart from that as the response stops being linear.

A strain can split a band edge or change which band it is, so the gap's slope is given for each side, from the unstrained point and the nearest other. For each 1% by which the misfit rises it is -30 meV when squeezed and -75 meV when stretched.

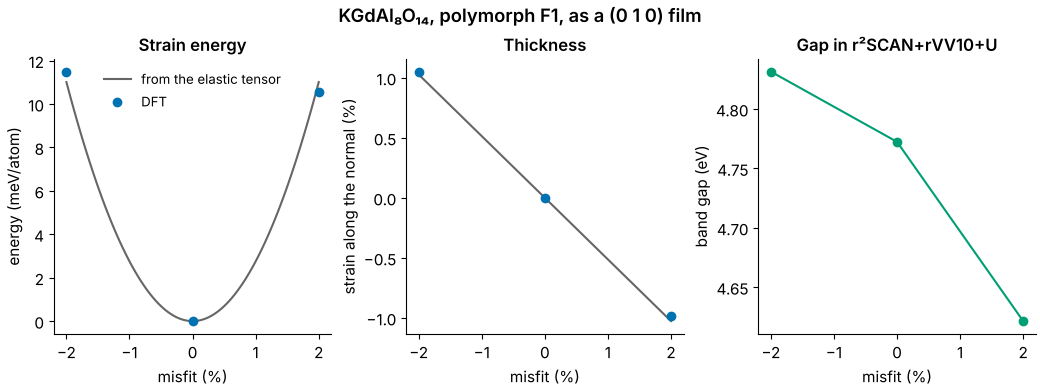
The strain energy of polymorph F1 when its (0 1 0) plane is stretched or squeezed equally in all directions (left), and its strain along the normal (middle) and its gap in DFT (right). The grey lines are what the elastic tensor predicts.

### How far to trust it

The error bars are those of the fits, and leave out the functional's error and the effect of temperature. These runs follow this polymorph alone, in its own cell and symmetry, so they would miss most transitions. These gaps are those of r²SCAN+rVV10+U, which are usually too small, so their changes mean more than their sizes.

## Ideal strength of KGdAl8O14, polymorph F1

The ideal strength is the highest stress that a perfect crystal bears before it gives way. A real one fails at its flaws far sooner, but the ideal strength sets the limit, and shows which bonds go first and whether shear or tension is the easier way to fail.

The values are for this polymorph's structure F1-1.

The settings and the unstrained structure are those of the elastic constants: VASP with plane waves up to 600 eV and r²SCAN+rVV10 with a Hubbard U of 4.4 eV on Gd's f shell (from linear response), in a cell of 48 atoms with a 4×2×2 k-mesh. There is no spin–orbit coupling. The spins are in the lowest collinear order that was found for this structure. A load is applied in steps, each to the last one's relaxed cell. One strain is imposed, and the other five and the atoms relax until those stresses match the unstrained cell's, to forces under 10 meV/Å, or 20 after eight points. A relaxation starts from a guess in the open learned potential PET-OMat, where that stays near the start. That guess could break a bond too soon, so where the stress falls by over 3% straight after its highest, the step is done again without it. A load ends once its stress has fallen by about 2% from its highest, or after twelve steps, or at a step that doesn't settle. So only the first peak is found, which may be a slip or a change of structure rather than a fracture. The first pull is across the most widely spaced planes. The shear slides the most widely spaced planes along their shortest repeat, in one sense only. The cell keeps whatever symmetry the load leaves it, so a weaker way of failing that breaks that symmetry, or needs a larger cell, would be missed. The numbers of k-points and of points in the Fourier grids stay as they were, so along a stretch the k-mesh gets finer and the grids coarser.

For each point the listings have VASP's last cycle, its energy in eV and its stress, and then the largest force. The stress is in kbar, in the order xx, yy, zz, xy, yz, zx, and is positive in compression. In the tables it is multiplied by −0.1 and resolved on the load. It is the true stress, and the strain is the engineering one. Normal stresses first have the finite basis's offset taken off, which is 0.265 GPa, with tension positive, times the unstrained volume over the cell's own. The unstrained cell keeps a stress of -0.030 -0.020 -0.045 0.000 0.010 0.000 GPa, with tension positive and in the order xx, yy, zz, yz, xz, xy. Indices are the conventional cell's, and Cartesian directions refer to the frame that has x along a, y along b and z along c. The unstrained cell's last point was:

```
DAV:  14    -0.522713472101E+03   -0.49222E-08   -0.47779E-08  5160   0.981E-04
   1 F= -.52271347E+03 E0= -.52271347E+03  d E =-.423356E-11  mag=    14.0000
  in kB      -2.35475    -2.45756    -2.20224    -0.00000    -0.00000    -0.09983
```

Gaps are followed on the k-mesh alone, whose points are in the calculated cell's reciprocal vectors, so the true one may be smaller.

The levels, in eV, are:

```
on the mesh  k = 0.5000 0.5000 0.0000  spin 1  highest filled 4.5792  lowest empty 9.5989
on the mesh  k = 0.0000 0.0000 0.0000  spin 1  highest filled 4.4286  lowest empty 9.3515
```

The gap is 9.3515 − 4.5792 = 4.7723 eV.

### The pull along [0 1 0]

In Cartesian axes the pull is along (0.00, 1.00, 0.00). Each step adds a strain of 4% to the last cell. At step 5 the stress fell when the relaxation started from the guess, so that run is set aside, and from that step on the listings are of runs without one.

Step 1:

```
point 1
DAV:  24    -0.521986414259E+03   -0.12307E-05   -0.41115E-06  8232   0.138E-02
   1 F= -.52198641E+03 E0= -.52198641E+03  d E =-.494775E-44  mag=    14.0000
  in kB       0.05880  -108.73270     0.37449     0.00000     0.00000    -0.09653
  largest force 89.2 meV/Å
point 2
DAV:  13    -0.521989915936E+03   -0.16334E-05   -0.11611E-05 11784   0.141E-02
   1 F= -.52198992E+03 E0= -.52198992E+03  d E =-.317549E-38  mag=    14.0000
  in kB      -0.74541  -110.82241    -1.66369     0.00000     0.00000    -0.03219
  largest force 61.8 meV/Å
point 3
DAV:  12    -0.521993626361E+03   -0.37888E-06   -0.69756E-06  9440   0.924E-03
   1 F= -.52199363E+03 E0= -.52199363E+03  d E =-.340798E-34  mag=    14.0000
  in kB      -3.06640  -110.52032    -2.52513     0.00000     0.00000    -0.21534
  largest force 21.6 meV/Å
point 4
DAV:  10    -0.521993898704E+03   -0.17531E-06   -0.28478E-06  6416   0.933E-03
   1 F= -.52199390E+03 E0= -.52199390E+03  d E =-.742240E-30  mag=    14.0000
  in kB      -2.31091  -110.42312    -2.13406     0.00000     0.00000    -0.07099
  largest force 5.9 meV/Å
```

The last point's cell, positions and forces are:

```
  volume of cell :      540.44
      direct lattice vectors                 reciprocal lattice vectors
    -4.813541037  0.000000000 -0.000779077    -0.207747216  0.000000000 -0.000323660
     0.012982730 -0.000000000 -8.333202206     0.000019422  0.000000000 -0.120001858
     0.000000000-13.473227600 -0.000000000    -0.000000000 -0.074221265  0.000000000

 POSITION                                       TOTAL-FORCE (eV/Angst)
 -----------------------------------------------------------------------------------
     -4.71988     -3.36831     -7.99658         0.001319     -0.000000      0.001589
     -0.08068    -10.10492     -0.33740        -0.001319     -0.000000     -0.001589
     -0.80732     -5.67210     -1.43686         0.000114      0.000436     -0.000090
     -1.63746    -12.45657     -8.28892         0.000099     -0.000455     -0.000492
     -1.63146    -12.48614     -5.57300         0.000080     -0.000571     -0.000822
     -3.16909     -5.74953     -2.76099        -0.000080     -0.000571      0.000822
     -3.16309     -5.71995     -0.04506        -0.000099     -0.000455      0.000492
     -3.99324    -12.40871     -6.89712        -0.000114      0.000436      0.000090
     -3.99324     -7.80113     -6.89712        -0.000114     -0.000436      0.000090
     -3.16309     -1.01666     -0.04506        -0.000099      0.000455      0.000492
     -3.16909     -0.98709     -2.76099        -0.000080      0.000571      0.000822
     -1.63146     -7.72370     -5.57300         0.000080      0.000571     -0.000822
     -1.63746     -7.75327     -8.28892         0.000099      0.000455     -0.000492
     -0.80732     -1.06452     -1.43686         0.000114     -0.000436     -0.000090
     -2.44054     -3.36831     -4.45754        -0.005541      0.000000     -0.001928
     -2.36002    -10.10492     -3.87644         0.005541     -0.000000      0.001928
     -3.32816     -5.61417     -5.63294         0.000339     -0.000483     -0.000616
     -4.12126    -12.31213     -4.14278        -0.001440      0.000773      0.000933
     -3.95696    -12.29968     -1.52325        -0.000098      0.000094      0.000203
     -0.84360     -5.56307     -6.81073         0.000098      0.000094     -0.000203
     -0.67930     -5.57552     -4.19120         0.001440      0.000773     -0.000933
     -1.47240    -12.35078     -2.70104        -0.000339     -0.000483      0.000616
     -1.47240     -7.85906     -2.70104        -0.000339      0.000483      0.000616
     -0.67930     -1.16110     -4.19120         0.001440     -0.000773     -0.000933
     -0.84360     -1.17354     -6.81073         0.000098     -0.000094     -0.000203
     -3.95696     -7.91016     -1.52325        -0.000098     -0.000094      0.000203
     -4.12126     -7.89771     -4.14278        -0.001440     -0.000773      0.000933
     -3.32816     -1.12245     -5.63294         0.000339      0.000483     -0.000616
     -4.79875     -5.13695     -8.31151        -0.000782     -0.001534     -0.000174
     -0.00181    -11.87356     -0.02247         0.000782     -0.001534      0.000174
     -0.00181     -8.33628     -0.02247         0.000782      0.001534      0.000174
     -4.79875     -1.59967     -8.31151        -0.000782      0.001534     -0.000174
     -2.42953     -6.68379     -6.95416        -0.000182      0.000313      0.000157
     -2.37103    -13.42041     -1.37983         0.000182      0.000313     -0.000157
     -2.37103     -6.78944     -1.37983         0.000182     -0.000313     -0.000157
     -2.42953     -0.05282     -6.95416        -0.000182     -0.000313      0.000157
     -2.39253     -5.14352     -4.20511         0.001799     -0.003100      0.000828
     -2.40803    -11.88014     -4.12887        -0.001799     -0.003100     -0.000828
     -2.40803     -8.32970     -4.12887        -0.001799      0.003100     -0.000828
     -2.39253     -1.59309     -4.20511         0.001799      0.003100      0.000828
     -4.78044     -6.67310     -2.77207        -0.000284     -0.000400     -0.000968
     -0.02011    -13.40971     -5.56191         0.000284     -0.000400      0.000968
     -0.02011     -6.80013     -5.56191         0.000284      0.000400      0.000968
     -4.78044     -0.06351     -2.77207        -0.000284      0.000400     -0.000968
     -2.41313     -3.36831     -1.37204        -0.000336     -0.000000      0.001259
     -2.38743    -10.10492     -6.96194         0.000336     -0.000000     -0.001259
     -4.79306     -3.36831     -5.66751        -0.005262      0.000000     -0.002411
     -0.00749    -10.10492     -2.66647         0.005262      0.000000      0.002411
 -----------------------------------------------------------------------------------
    total drift:                               -0.000000     -0.000000      0.000000
```

The levels, in eV, are:

```
on the mesh  k = 0.2500 0.5000 0.0000  spin 1  highest filled 4.3495  lowest empty 9.3656
on the mesh  k = 0.0000 0.0000 0.0000  spin 1  highest filled 4.3279  lowest empty 8.7751
```

The gap is 8.7751 − 4.3495 = 4.4256 eV.

Step 2:

```
point 1
DAV:  23    -0.519892895914E+03    0.17676E-05   -0.65319E-06  9104   0.128E-02
   1 F= -.51989290E+03 E0= -.51989290E+03  d E =-.791203E-47  mag=    13.9999
  in kB       0.16090  -202.42309     0.29095     0.00000     0.00000    -0.11231
  largest force 68.8 meV/Å
point 2
DAV:  13    -0.519894476053E+03   -0.33098E-06   -0.11528E-05 10632   0.120E-02
   1 F= -.51989448E+03 E0= -.51989448E+03  d E =-.135340E-39  mag=    14.0000
  in kB      -0.96493  -202.89379    -1.68557     0.00000     0.00000     0.06727
  largest force 53.7 meV/Å
point 3
DAV:  12    -0.519896974854E+03    0.43443E-06   -0.79132E-06  9560   0.105E-02
   1 F= -.51989697E+03 E0= -.51989697E+03  d E =-.115267E-33  mag=    14.0000
  in kB      -3.12488  -202.74067    -2.58863     0.00000     0.00000    -0.20214
  largest force 19.9 meV/Å
point 4
DAV:  10    -0.519897119001E+03   -0.33720E-06   -0.45844E-06  8376   0.110E-02
   1 F= -.51989712E+03 E0= -.51989712E+03  d E =-.190530E-33  mag=    14.0000
  in kB      -2.30562  -202.87973    -2.11398     0.00000     0.00000    -0.08794
  largest force 3.3 meV/Å
```

The last point's cell, positions and forces are:

```
  volume of cell :      555.69
      direct lattice vectors                 reciprocal lattice vectors
    -4.784822799  0.000000000 -0.001418598    -0.208994067 -0.000000000 -0.000297360
     0.011792651 -0.000000000 -8.288238193     0.000035771  0.000000000 -0.120652852
     0.000000000-14.012156700  0.000000000    -0.000000000 -0.071366601  0.000000000

 POSITION                                       TOTAL-FORCE (eV/Angst)
 -----------------------------------------------------------------------------------
     -4.70644     -3.50304     -7.97679        -0.000107      0.000000      0.001377
     -0.06659    -10.50912     -0.31286         0.000107      0.000000     -0.001377
     -0.79993     -5.94295     -1.42763        -0.000487      0.000353     -0.000558
     -1.63305    -12.97047     -8.24366         0.000130     -0.000809     -0.000611
     -1.61755    -13.01616     -5.54652         0.000676      0.000609     -0.001849
     -3.15548     -6.01008     -2.74313        -0.000676      0.000609      0.001849
     -3.13998     -5.96439     -0.04599        -0.000130     -0.000809      0.000611
     -3.97310    -12.94902     -6.86203         0.000487      0.000353      0.000558
     -3.97310     -8.06921     -6.86203         0.000487     -0.000353      0.000558
     -3.13998     -1.04169     -0.04599        -0.000130      0.000809      0.000611
     -3.15548     -0.99600     -2.74313        -0.000676     -0.000609      0.001849
     -1.61755     -8.00208     -5.54652         0.000676     -0.000609     -0.001849
     -1.63305     -8.04777     -8.24366         0.000130      0.000809     -0.000611
     -0.79993     -1.06313     -1.42763        -0.000487     -0.000353     -0.000558
     -2.41528     -3.50304     -4.42147        -0.001510      0.000000     -0.001918
     -2.35775    -10.50912     -3.86819         0.001510      0.000000      0.001918
     -3.29985     -5.84328     -5.60163         0.000305     -0.001550      0.000287
     -4.08593    -12.84064     -4.12741        -0.000011     -0.000066      0.001283
     -3.93799    -12.79390     -1.50665        -0.000185      0.001098     -0.000010
     -0.83504     -5.78782     -6.78301         0.000185      0.001098      0.000010
     -0.68710     -5.83456     -4.16225         0.000011     -0.000066     -0.001283
     -1.47318    -12.84935     -2.68803        -0.000305     -0.001550     -0.000287
     -1.47318     -8.16888     -2.68803        -0.000305      0.001550     -0.000287
     -0.68710     -1.17152     -4.16225         0.000011      0.000066     -0.001283
     -0.83504     -1.21826     -6.78301         0.000185     -0.001098      0.000010
     -3.93799     -8.22433     -1.50665        -0.000185     -0.001098     -0.000010
     -4.08593     -8.17760     -4.12741        -0.000011      0.000066      0.001283
     -3.29985     -1.16280     -5.60163         0.000305      0.001550      0.000287
     -4.76564     -5.34740     -8.27749        -0.000651     -0.002764     -0.000335
     -0.00739    -12.35348     -0.01217         0.000651     -0.002764      0.000335
     -0.00739     -8.66475     -0.01217         0.000651      0.002764      0.000335
     -4.76564     -1.65867     -8.27749        -0.000651      0.002764     -0.000335
     -2.41468     -6.94940     -6.91606        -0.000414      0.000898      0.000670
     -2.35835    -13.95548     -1.37360         0.000414      0.000898     -0.000670
     -2.35835     -7.06276     -1.37360         0.000414     -0.000898     -0.000670
     -2.41468     -0.05668     -6.91606        -0.000414     -0.000898      0.000670
     -2.38468     -5.34871     -4.17253         0.001104     -0.001625     -0.000238
     -2.38835    -12.35479     -4.11712        -0.001104     -0.001625      0.000238
     -2.38835     -8.66345     -4.11712        -0.001104      0.001625      0.000238
     -2.38468     -1.65737     -4.17253         0.001104      0.001625     -0.000238
     -4.75394     -6.96893     -2.75978         0.000104      0.000001     -0.001038
     -0.01909    -13.97501     -5.52987        -0.000104      0.000001      0.001038
     -0.01909     -7.04323     -5.52987        -0.000104     -0.000001      0.001038
     -4.75394     -0.03715     -2.75978         0.000104     -0.000001     -0.001038
     -2.38152     -3.50304     -1.35932        -0.000151      0.000000      0.001047
     -2.39151    -10.50912     -6.93033         0.000151      0.000000     -0.001047
      0.00409     -3.50304     -5.66381        -0.002723      0.000000     -0.001858
     -4.77712    -10.50912     -2.62585         0.002723      0.000000      0.001858
 -----------------------------------------------------------------------------------
    total drift:                               -0.000000      0.000000     -0.000000
```

The levels, in eV, are:

```
on the mesh  k = 0.0000 0.0000 0.0000  spin 1  highest filled 4.2500  lowest empty 8.1957
```

The gap is 8.1957 − 4.2500 = 3.9457 eV.

Step 3:

```
point 1
DAV:  27    -0.516624358147E+03   -0.41629E-07   -0.81856E-07  6064   0.533E-03
   1 F= -.51662436E+03 E0= -.51662436E+03  d E =-.916877E-50  mag=    14.0000
  in kB       1.70766  -267.80581     1.36484     0.00000     0.00000     0.04318
  largest force 76.8 meV/Å
point 2
DAV:  11    -0.516632114615E+03    0.14752E-05   -0.17577E-05 10800   0.128E-02
   1 F= -.51663211E+03 E0= -.51663211E+03  d E =-.311014E-12  mag=    14.0000
  in kB      -2.05601  -266.85650    -1.96505     0.00000     0.00000    -0.38699
  largest force 23.2 meV/Å
point 3
DAV:   9    -0.516633016883E+03   -0.14319E-05   -0.12068E-05 10296   0.105E-02
   1 F= -.51663302E+03 E0= -.51663302E+03  d E =-.151061E-41  mag=    14.0000
  in kB      -2.32939  -266.99736    -2.22248     0.00000     0.00000    -0.20376
  largest force 7.8 meV/Å
```

The last point's cell, positions and forces are:

```
  volume of cell :      573.18
      direct lattice vectors                 reciprocal lattice vectors
    -4.764064942 -0.000000000 -0.004684288    -0.209904627 -0.000000000 -0.000154432
     0.006074179  0.000000000 -8.256066141     0.000119095  0.000000000 -0.121122973
     0.000000000-14.572643000  0.000000000     0.000000000 -0.068621732  0.000000000

 POSITION                                       TOTAL-FORCE (eV/Angst)
 -----------------------------------------------------------------------------------
     -4.71773     -3.64316     -7.94382         0.000387      0.000000     -0.003855
     -0.04026    -10.92948     -0.31693        -0.000387      0.000000      0.003855
     -0.79458     -6.21723     -1.41790        -0.000353     -0.000615     -0.000215
     -1.63237    -13.51418     -8.21589         0.000274      0.000213      0.000409
     -1.60642    -13.55324     -5.52881         0.000210      0.001085      0.000108
     -3.15157     -6.26692     -2.73194        -0.000210      0.001085     -0.000108
     -3.12562     -6.22785     -0.04486        -0.000274      0.000213     -0.000409
     -3.96341    -13.50355     -6.84286         0.000353     -0.000615      0.000215
     -3.96341     -8.35541     -6.84286         0.000353      0.000615      0.000215
     -3.12562     -1.05847     -0.04486        -0.000274     -0.000213     -0.000409
     -3.15157     -1.01941     -2.73194        -0.000210     -0.001085     -0.000108
     -1.60642     -8.30573     -5.52881         0.000210     -0.001085      0.000108
     -1.63237     -8.34479     -8.21589         0.000274     -0.000213      0.000409
     -0.79458     -1.06909     -1.41790        -0.000353      0.000615     -0.000215
     -2.35987     -3.64316     -4.43964        -0.005649      0.000000      0.005303
     -2.39812    -10.92948     -3.82111         0.005649      0.000000     -0.005303
     -3.27741     -6.11874     -5.57895         0.000972      0.001096      0.001068
     -4.06006    -13.39723     -4.11728        -0.000630     -0.001462     -0.000489
     -3.92202    -13.32395     -1.50022        -0.000502     -0.002205      0.000984
     -0.83597     -6.03762     -6.76053         0.000502     -0.002205     -0.000984
     -0.69793     -6.11091     -4.14347         0.000630     -0.001462      0.000489
     -1.48058    -13.40506     -2.68180        -0.000972      0.001096     -0.001068
     -1.48058     -8.45390     -2.68180        -0.000972     -0.001096     -0.001068
     -0.69793     -1.17541     -4.14347         0.000630      0.001462      0.000489
     -0.83597     -1.24870     -6.76053         0.000502      0.002205     -0.000984
     -3.92202     -8.53502     -1.50022        -0.000502      0.002205      0.000984
     -4.06006     -8.46173     -4.11728        -0.000630      0.001462     -0.000489
     -3.27741     -1.16758     -5.57895         0.000972     -0.001096      0.001068
     -4.74871     -5.59023     -8.25012         0.001105      0.003804      0.000377
     -0.00928    -12.87655     -0.01063        -0.001105      0.003804     -0.000377
     -0.00928     -8.98241     -0.01063        -0.001105     -0.003804     -0.000377
     -4.74871     -1.69609     -8.25012         0.001105     -0.003804      0.000377
     -2.40839     -7.23543     -6.88777         0.001098      0.000203     -0.001892
     -2.34960    -14.52175     -1.37298        -0.001098      0.000203      0.001892
     -2.34960     -7.33722     -1.37298        -0.001098     -0.000203      0.001892
     -2.40839     -0.05090     -6.88777         0.001098     -0.000203     -0.001892
     -2.38183     -5.58721     -4.15916        -0.002498     -0.000573      0.002081
     -2.37616    -12.87354     -4.10159         0.002498     -0.000573     -0.002081
     -2.37616     -8.98543     -4.10159         0.002498      0.000573     -0.002081
     -2.38183     -1.69911     -4.15916        -0.002498      0.000573      0.002081
     -4.73811     -7.26160     -2.75602         0.000863      0.001358     -0.000012
     -0.01988    -14.54792     -5.50473        -0.000863      0.001358      0.000012
     -0.01988     -7.31104     -5.50473        -0.000863     -0.001358      0.000012
     -4.73811     -0.02472     -2.75602         0.000863     -0.001358     -0.000012
     -2.36491     -3.64316     -1.34927        -0.000216      0.000000     -0.000506
     -2.39308    -10.92948     -6.91148         0.000216      0.000000      0.000506
     -0.08441     -3.64316     -5.67123         0.006023      0.000000     -0.001809
     -4.67358    -10.92948     -2.58952        -0.006023      0.000000      0.001809
 -----------------------------------------------------------------------------------
    total drift:                                0.000000      0.000000      0.000000
```

The levels, in eV, are:

```
on the mesh  k = 0.0000 0.0000 0.0000  spin 1  highest filled 4.1210  lowest empty 7.6128
```

The gap is 7.6128 − 4.1210 = 3.4918 eV.

Step 4:

```
point 1
DAV:  40    -0.512612521978E+03    0.17304E-05   -0.19791E-06  5944   0.863E-03
   1 F= -.51261252E+03 E0= -.51261252E+03  d E =-.302984E-44  mag=    14.0000
  in kB      -0.44570  -291.21943     0.15576     0.00000     0.00000    -0.05742
  largest force 66.9 meV/Å
point 2
DAV:  13    -0.512617762274E+03    0.21636E-06   -0.17193E-06  7200   0.760E-03
   1 F= -.51261776E+03 E0= -.51261776E+03  d E =-.199695E-42  mag=    14.0000
  in kB      -2.08689  -287.92520    -1.96407     0.00000     0.00000    -0.12964
  largest force 4.8 meV/Å
```

The last point's cell, positions and forces are:

```
  volume of cell :      593.54
      direct lattice vectors                 reciprocal lattice vectors
    -4.751066298  0.000000000 -0.007592673    -0.210479026  0.000000000 -0.000025660
     0.001004940 -0.000000000 -8.243010999     0.000193873  0.000000000 -0.121314870
     0.000000000-15.155548700 -0.000000000    -0.000000000 -0.065982435  0.000000000

 POSITION                                       TOTAL-FORCE (eV/Angst)
 -----------------------------------------------------------------------------------
     -4.74271     -3.78889     -7.89313         0.001352     -0.000000     -0.004625
     -0.00735    -11.36666     -0.35747        -0.001352      0.000000      0.004625
     -0.79411     -6.49691     -1.41101        -0.000691      0.000648     -0.000586
     -1.63382    -14.08521     -8.21127         0.001706     -0.000427     -0.001155
     -1.59787    -14.10801     -5.52252         0.001793      0.001827     -0.001808
     -3.15219     -6.53023     -2.72809        -0.001793      0.001827      0.001808
     -3.11624     -6.50743     -0.03934        -0.001706     -0.000427      0.001155
     -3.95595    -14.07469     -6.83959         0.000691      0.000648      0.000586
     -3.95595     -8.65864     -6.83959         0.000691     -0.000648      0.000586
     -3.11624     -1.07034     -0.03934        -0.001706      0.000427      0.001155
     -3.15219     -1.04754     -2.72809        -0.001793     -0.001827      0.001808
     -1.59787     -8.62531     -5.52252         0.001793     -0.001827     -0.001808
     -1.63382     -8.64812     -8.21127         0.001706      0.000427     -0.001155
     -0.79411     -1.08086     -1.41101        -0.000691     -0.000648     -0.000586
     -2.32569     -3.78889     -4.49984         0.000074     -0.000000      0.002152
     -2.42437    -11.36666     -3.75076        -0.000074      0.000000     -0.002152
     -3.25961     -6.43042     -5.57031         0.000672     -0.003769     -0.000839
     -4.04673    -13.98148     -4.11505         0.002084     -0.000336      0.000730
     -3.90986    -13.91685     -1.49817        -0.000006     -0.000386     -0.000998
     -0.84020     -6.33908     -6.75243         0.000006     -0.000386      0.000998
     -0.70333     -6.40370     -4.13555        -0.002084     -0.000336     -0.000730
     -1.49045    -14.00819     -2.68030        -0.000672     -0.003769      0.000839
     -1.49045     -8.72513     -2.68030        -0.000672      0.003769      0.000839
     -0.70333     -1.17407     -4.13555        -0.002084      0.000336     -0.000730
     -0.84020     -1.23869     -6.75243         0.000006      0.000386      0.000998
     -3.90986     -8.81647     -1.49817        -0.000006      0.000386     -0.000998
     -4.04673     -8.75185     -4.11505         0.002084      0.000336      0.000730
     -3.25961     -1.14736     -5.57031         0.000672      0.003769     -0.000839
     -4.74468     -5.88107     -8.23061         0.002025      0.002940     -0.001397
     -0.00538    -13.45885     -0.01999        -0.002025      0.002940      0.001397
     -0.00538     -9.27448     -0.01999        -0.002025     -0.002940      0.001397
     -4.74468     -1.69670     -8.23061         0.002025     -0.002940     -0.001397
     -2.40248     -7.54124     -6.87612         0.000398      0.002880      0.001196
     -2.34758    -15.11901     -1.37448        -0.000398      0.002880     -0.001196
     -2.34758     -7.61431     -1.37448        -0.000398     -0.002880     -0.001196
     -2.40248     -0.03654     -6.87612         0.000398     -0.002880      0.001196
     -2.37857     -5.87438     -4.16264        -0.000320      0.002121      0.001911
     -2.37149    -13.45215     -4.08796         0.000320      0.002121     -0.001911
     -2.37149     -9.28117     -4.08796         0.000320     -0.002121     -0.001911
     -2.37857     -1.70340     -4.16264        -0.000320     -0.002121      0.001911
     -4.72964     -7.55209     -2.75655        -0.001286     -0.000141      0.001754
     -0.02042    -15.12986     -5.49405         0.001286     -0.000141     -0.001754
     -0.02042     -7.60346     -5.49405         0.001286      0.000141     -0.001754
     -4.72964     -0.02569     -2.75655        -0.001286      0.000141      0.001754
     -2.36501     -3.78889     -1.33286        -0.000099      0.000000      0.001979
     -2.38506    -11.36666     -6.91774         0.000099      0.000000     -0.001979
     -0.14672     -3.78889     -5.67646        -0.000382     -0.000000     -0.001199
     -4.60334    -11.36666     -2.57414         0.000382     -0.000000      0.001199
 -----------------------------------------------------------------------------------
    total drift:                                0.000000      0.000000     -0.000000
```

The levels, in eV, are:

```
on the mesh  k = 0.0000 0.0000 0.0000  spin 1  highest filled 3.8804  lowest empty 7.0351
```

The gap is 7.0351 − 3.8804 = 3.1547 eV.

Step 5:

```
point 1
DAV:  32    -0.507890365718E+03    0.15079E-06   -0.15857E-05 12544   0.193E-02
   1 F= -.50789037E+03 E0= -.50789037E+03  d E =-.236982E-15  mag=    14.0000
  in kB     -22.92733  -347.59686   -23.37206     0.00000     0.00000     0.92129
  largest force 673.4 meV/Å
point 2
DAV:  19    -0.508543751741E+03    0.11340E-06   -0.53742E-07  5696   0.435E-03
   1 F= -.50854375E+03 E0= -.50854375E+03  d E =-.342368E-42  mag=    14.0000
  in kB       1.86855  -251.45116     2.49399     0.00000     0.00000    -0.54556
  largest force 195.3 meV/Å
point 3
DAV:  20    -0.508550170962E+03    0.18948E-05   -0.29633E-07  5416   0.346E-03
   1 F= -.50855017E+03 E0= -.50855017E+03  d E =-.402456E-35  mag=    14.0000
  in kB      -0.30028  -257.43223    -0.58925     0.00000     0.00000    -0.41315
  largest force 138.2 meV/Å
point 4
DAV:  14    -0.508529781710E+03   -0.13592E-05   -0.12563E-05 10584   0.118E-02
   1 F= -.50852978E+03 E0= -.50852978E+03  d E =-.842456E-24  mag=    14.0000
  in kB      -5.45181  -261.32789    -4.36246     0.00000     0.00000    -0.03627
  largest force 124.5 meV/Å
point 5
DAV:  14    -0.508540143016E+03   -0.23056E-05   -0.11207E-06  6280   0.781E-03
   1 F= -.50854014E+03 E0= -.50854014E+03  d E =-.184665E-31  mag=    14.0000
  in kB      -2.48727  -255.70041    -2.67175     0.00000     0.00000     0.08115
  largest force 77.6 meV/Å
point 6
DAV:  14    -0.508553747061E+03   -0.20879E-05   -0.31670E-06  8424   0.971E-03
   1 F= -.50855375E+03 E0= -.50855375E+03  d E =-.132272E-30  mag=    14.0000
  in kB      -1.79640  -255.32117    -0.96177     0.00000     0.00000     0.01803
  largest force 47.7 meV/Å
point 7
DAV:  16    -0.508559711571E+03    0.23953E-05   -0.76993E-07  5464   0.500E-03
   1 F= -.50855971E+03 E0= -.50855971E+03  d E =-.485213E-26  mag=    14.0000
  in kB      -1.41400  -256.10782    -1.57849     0.00000     0.00000    -0.18344
  largest force 32.0 meV/Å
point 8
DAV:  13    -0.508557055835E+03    0.83338E-06   -0.31530E-06  7168   0.782E-03
   1 F= -.50855706E+03 E0= -.50855706E+03  d E =-.868029E-27  mag=    14.0000
  in kB      -2.35624  -256.30727    -2.12585     0.00000     0.00000    -0.01622
  largest force 13.1 meV/Å
point 9
DAV:  10    -0.508558527691E+03   -0.18218E-05   -0.27723E-06  6384   0.674E-03
   1 F= -.50855853E+03 E0= -.50855853E+03  d E =-.927800E-28  mag=    14.0000
  in kB      -1.91269  -255.77906    -1.72305     0.00000     0.00000    -0.13092
  largest force 9.5 meV/Å
```

The last point's cell, positions and forces are:

```
  volume of cell :      617.71
      direct lattice vectors                 reciprocal lattice vectors
    -4.746702206  0.000000000 -0.009390766    -0.210672686  0.000000000  0.000053442
    -0.002094390 -0.000000000 -8.256304284     0.000239620 -0.000000000 -0.121119628
    -0.000000000-15.761770600  0.000000000    -0.000000000 -0.063444649  0.000000000

 POSITION                                       TOTAL-FORCE (eV/Angst)
 -----------------------------------------------------------------------------------
     -0.02931     -3.94044     -7.80489        -0.001509      0.000000     -0.006460
     -4.71949    -11.82133     -0.46080         0.001509      0.000000      0.006460
     -0.80198     -6.77439     -1.40960        -0.000014      0.005061     -0.000404
     -1.64032    -14.68152     -8.24179         0.001345     -0.000818     -0.000535
     -1.58857    -14.67091     -5.53579        -0.000034      0.000562      0.000543
     -3.16023     -6.79003     -2.72991         0.000034      0.000562     -0.000543
     -3.10848     -6.80064     -0.02391        -0.001345     -0.000818      0.000535
     -3.94682    -14.65527     -6.85610         0.000014      0.005061      0.000404
     -3.94682     -8.98738     -6.85610         0.000014     -0.005061      0.000404
     -3.10848     -1.08025     -0.02391        -0.001345      0.000818      0.000535
     -3.16023     -1.09086     -2.72991         0.000034     -0.000562     -0.000543
     -1.58857     -8.97174     -5.53579        -0.000034     -0.000562      0.000543
     -1.64032     -8.96113     -8.24179         0.001345      0.000818     -0.000535
     -0.80198     -1.10650     -1.40960        -0.000014     -0.005061     -0.000404
     -2.30836     -3.94044     -4.61484        -0.000186      0.000000      0.000843
     -2.44044    -11.82133     -3.65085         0.000186      0.000000     -0.000843
     -3.24743     -6.77906     -5.58027         0.000350     -0.004079      0.000058
     -4.04063    -14.61078     -4.11940         0.000400     -0.000988      0.000005
     -3.90469    -14.59823     -1.49804        -0.002680      0.006720      0.002275
     -0.84410     -6.71735     -6.76765         0.002680      0.006720     -0.002275
     -0.70817     -6.72990     -4.14630        -0.000400     -0.000988     -0.000005
     -1.50137    -14.65994     -2.68542        -0.000350     -0.004079     -0.000058
     -1.50137     -8.98271     -2.68542        -0.000350      0.004079     -0.000058
     -0.70817     -1.15099     -4.14630        -0.000400      0.000988     -0.000005
     -0.84410     -1.16354     -6.76765         0.002680     -0.006720     -0.002275
     -3.90469     -9.04443     -1.49804        -0.002680     -0.006720      0.002275
     -4.04063     -9.03188     -4.11940         0.000400      0.000988      0.000005
     -3.24743     -1.10183     -5.58027         0.000350      0.004079      0.000058
     -0.00513     -6.23395     -8.21489         0.002846     -0.001693     -0.000870
     -4.74367    -14.11483     -0.05080        -0.002846     -0.001693      0.000870
     -4.74367     -9.52782     -0.05080        -0.002846      0.001693      0.000870
     -0.00513     -1.64694     -8.21489         0.002846      0.001693     -0.000870
     -2.39554     -7.87451     -6.88600        -0.003656     -0.003293     -0.000202
     -2.35325    -15.75540     -1.37969         0.003656     -0.003293      0.000202
     -2.35325     -7.88726     -1.37969         0.003656      0.003293      0.000202
     -2.39554     -0.00637     -6.88600        -0.003656      0.003293     -0.000202
     -2.37617     -6.21601     -4.18324         0.000507     -0.000938      0.000660
     -2.37263    -14.09689     -4.08246        -0.000507     -0.000938     -0.000660
     -2.37263     -9.54576     -4.08246        -0.000507      0.000938     -0.000660
     -2.37617     -1.66488     -4.18324         0.000507      0.000938      0.000660
     -4.72950     -7.83426     -2.76293        -0.001535      0.003984     -0.003053
     -0.01930    -15.71514     -5.50277         0.001535      0.003984      0.003053
     -0.01930     -7.92751     -5.50277         0.001535     -0.003984      0.003053
     -4.72950     -0.04663     -2.76293        -0.001535     -0.003984     -0.003053
     -2.37869     -3.94044     -1.25455         0.000326      0.000000      0.000638
     -2.37010    -11.82133     -7.01115        -0.000326      0.000000     -0.000638
     -0.14813     -3.94044     -5.66223         0.005533      0.000000      0.007734
     -4.60067    -11.82133     -2.60346        -0.005533      0.000000     -0.007734
 -----------------------------------------------------------------------------------
    total drift:                                0.000000      0.000000     -0.000000
```

The levels, in eV, are:

```
on the mesh  k = 0.0000 0.0000 0.0000  spin 1  highest filled 3.4701  lowest empty 6.4388
```

The gap is 6.4388 − 3.4701 = 2.9687 eV.

The table follows the longest of each kind of bond that the unstrained crystal has, which are the contacts within 1.2 times an atom's nearest distance and under 1 Å longer than the sum of the covalent radii, or else under 1.1 times that sum, counting only a cation's distances to anions. Together, the steps are:

| strain (%) | stress (GPa) | energy (meV/atom) | volume (Å³/atom) | space group | gap on the mesh (eV) | cell's moment (μB) | largest atom's moment (μB) | longest Al–O (Å) | longest Gd–O (Å) | longest K–O (Å) |
| --- | --- | --- | --- | --- | --- | --- | --- | --- | --- | --- |
| 0.00 | -0.020 | 0.00 | 10.973 | P21/m | 4.772 | 14.00 | 6.93 | 1.966 | 2.755 | 3.151 |
| 4.00 | 10.784 | 14.99 | 11.259 | P21/m | 4.426 | 14.00 | 6.93 | 1.953 | 2.746 | 3.086 |
| 8.16 | 20.036 | 58.67 | 11.577 | P21/m | 3.946 | 14.00 | 6.93 | 1.965 | 2.858 | 3.062 |
| 12.49 | 26.456 | 126.68 | 11.941 | P21/m | 3.492 | 14.00 | 6.92 | 1.981 | 2.967 | 3.090 |
| 16.99 | 28.557 | 210.33 | 12.365 | P21/m | 3.155 | 14.00 | 6.90 | 2.119 | 3.110 | 3.175 |
| 21.67 | 25.352 | 294.89 | 12.869 | P21/m | 2.969 | 14.00 | 6.87 | 2.330 | 3.283 | 3.361 |

In the relaxed steps the other five stresses stay within 0.024 GPa of the unstrained cell's. The first step's rise in stress over its strain is 270.1 GPa, where the elastic tensor, calculated separately, gives 286.9 for a very small one. The work of a step is the mean of stress times volume at its two ends, times its logarithmic strain, summed over the components. Up to step 4 that comes to 207.1 meV per atom, against a rise in energy of 210.3.

The highest stress is 28.56 GPa, at step 4, so the peak lies at a strain between 12.5 and 21.7%. If the curve bends downwards, no step rises by more than the one before it, so the peak is at most 2 × 26.456 − 20.036 = 32.88 GPa. The strength is then 28.56 to 32.88 GPa. At step 5 the bond that has stretched most in proportion, which need not be the longest, is Al–O, from 1.75 Å at rest to 2.33.

### The shear on (0 1 0) along [−1 0 0]

In Cartesian axes the plane's normal is (0.00, 1.00, 0.00), and the side that it faces slides along (-1.00, 0.00, 0.00). Each step adds a strain of 5.3% to the last cell. At step 4 the stress fell when the relaxation started from the guess, so that run is set aside, and from that step on the listings are of runs without one.

Step 1:

```
point 1
DAV:  23    -0.522363014691E+03    0.68409E-07   -0.72292E-06  9624   0.134E-02
   1 F= -.52236301E+03 E0= -.52236301E+03  d E =-.225567E-15  mag=    14.0000
  in kB      -2.42186    -2.37034    -1.94746    38.47355     0.09017     0.18406
  largest force 43.4 meV/Å
point 2
DAV:  10    -0.522364608585E+03    0.11215E-05   -0.23046E-05 13808   0.171E-02
   1 F= -.52236461E+03 E0= -.52236461E+03  d E =-.171918E-12  mag=    14.0000
  in kB      -2.27284    -2.54377    -2.17321    39.39329    -0.00836    -0.20697
  largest force 20.5 meV/Å
point 3
DAV:   7    -0.522364698571E+03    0.92117E-06   -0.88871E-06 10328   0.105E-02
   1 F= -.52236470E+03 E0= -.52236470E+03  d E =-.218018E-11  mag=    14.0000
  in kB      -2.39064    -2.48167    -2.19759    39.34005    -0.01236    -0.27560
  largest force 18.1 meV/Å
point 4
DAV:   7    -0.522364803977E+03   -0.18908E-05   -0.12634E-05 11696   0.131E-02
   1 F= -.52236480E+03 E0= -.52236480E+03  d E =-.467266E-50  mag=    14.0000
  in kB      -2.41937    -2.40548    -2.28286    39.28766     0.00426     0.01609
  largest force 13.9 meV/Å
point 5
DAV:   9    -0.522364719083E+03    0.55446E-06   -0.12477E-05 11720   0.157E-02
   1 F= -.52236472E+03 E0= -.52236472E+03  d E =-.367546E-47  mag=    14.0000
  in kB      -2.43342    -2.39727    -2.19376    39.21786     0.02041    -0.02497
  largest force 12.8 meV/Å
point 6
DAV:   6    -0.522364775061E+03   -0.60678E-06   -0.23687E-05 12704   0.151E-02
   1 F= -.52236478E+03 E0= -.52236478E+03  d E =-.848960E-47  mag=    14.0000
  in kB      -2.34218    -2.47322    -2.19399    39.29480     0.01340    -0.04055
  largest force 9.7 meV/Å
```

The last point's cell, positions and forces are:

```
  volume of cell :      527.03
      direct lattice vectors                 reciprocal lattice vectors
    -4.842706314 -0.000000026  0.002618425    -0.206496358 -0.010997514 -0.000464474
     0.018949073 -0.001194072 -8.396126861    -0.000064398  0.000016950 -0.119102684
     0.690324149-12.961874022 -0.002217965     0.000000006 -0.077149340  0.000010972

 POSITION                                       TOTAL-FORCE (eV/Angst)
 -----------------------------------------------------------------------------------
     -4.56342     -3.23448     -8.00199        -0.000422     -0.000235     -0.001328
      0.42999     -9.72859     -0.39374         0.000422      0.000235      0.001328
     -0.49341     -5.37534     -1.45050        -0.001648     -0.000479      0.000155
     -0.96846    -11.98014     -8.34239        -0.000356      0.001179     -0.000245
     -0.97988    -11.99265     -5.59656         0.001149      0.002201     -0.001997
     -2.87261     -5.46753     -2.76971        -0.003187      0.002580      0.002251
     -2.87233     -5.49075     -0.02268         0.000230      0.001238      0.001405
     -3.34576    -11.91520     -6.95862        -0.000649     -0.001966     -0.000395
     -3.64002     -7.58772     -6.94522         0.001648      0.000479     -0.000155
     -3.16497     -0.98292     -0.05334         0.000356     -0.001179      0.000245
     -3.15356     -0.97042     -2.79917        -0.001149     -0.002201      0.001997
     -1.26082     -7.49554     -5.62602         0.003187     -0.002580     -0.002251
     -1.26111     -7.47232     -8.37305        -0.000230     -0.001238     -0.001405
     -0.78768     -1.04787     -1.43711         0.000649      0.001966      0.000395
     -2.29912     -3.24316     -4.54263         0.001957      0.001999      0.009129
     -1.83431     -9.71991     -3.85310        -0.001957     -0.001999     -0.009129
     -3.00952     -5.47335     -5.66952         0.001479      0.001135      0.000701
     -3.49737    -11.83579     -4.17744         0.003889     -0.004471     -0.000895
     -3.29501    -11.81824     -1.54152         0.000373     -0.000896      0.000269
     -0.51343     -5.38966     -6.84335         0.001705     -0.002224     -0.002343
     -0.36532     -5.30699     -4.24011         0.000268      0.000374     -0.000474
     -0.79496    -11.86176     -2.72271         0.000554      0.004985      0.000707
     -1.12391     -7.48972     -2.72620        -0.001479     -0.001135     -0.000701
     -0.63607     -1.12728     -4.21829        -0.003889      0.004471      0.000895
     -0.83843     -1.14483     -6.85420        -0.000373      0.000896     -0.000269
     -3.62000     -7.57341     -1.55237        -0.001705      0.002224      0.002343
     -3.76812     -7.65608     -4.15562        -0.000268     -0.000374      0.000474
     -3.33848     -1.10131     -5.67302        -0.000554     -0.004985     -0.000707
     -4.52626     -4.94901     -8.34872        -0.000485      0.000648     -0.000813
     -4.18170    -11.42858     -0.03862        -0.001202     -0.000736     -0.000187
      0.39283     -8.01406     -0.04700         0.000485     -0.000648      0.000813
      0.04827     -1.53449     -8.35711         0.001202      0.000736      0.000187
     -2.09314     -6.46069     -7.00263         0.000031     -0.000353      0.000495
     -1.69162    -12.90370     -1.38813        -0.000015      0.000011      0.000244
     -2.04029     -6.50238     -1.39310        -0.000031      0.000353     -0.000495
     -2.44181     -0.05937     -7.00760         0.000015     -0.000011     -0.000244
     -2.11293     -4.95568     -4.24501        -0.002394     -0.002947      0.001996
     -1.78760    -11.44232     -4.14233         0.001378      0.005073      0.001388
     -2.02050     -8.00739     -4.15071         0.002394      0.002947     -0.001996
     -2.34584     -1.52075     -4.25340        -0.001378     -0.005073     -0.001388
     -4.47804     -6.35807     -2.78320        -0.000459      0.000067      0.000359
      0.66096    -12.87953     -5.60388        -0.000444     -0.000568      0.000234
      0.34461     -6.60500     -5.61253         0.000459     -0.000067     -0.000359
     -4.79440     -0.08353     -2.79184         0.000444      0.000568     -0.000234
     -2.29896     -3.23175     -1.38653        -0.001928      0.000084      0.000171
     -1.83447     -9.73132     -7.00920         0.001928     -0.000084     -0.000171
      0.18286     -3.24223     -5.68763        -0.009033      0.002547     -0.002564
     -4.31629     -9.72083     -2.70810         0.009033     -0.002547      0.002564
 -----------------------------------------------------------------------------------
    total drift:                               -0.000000     -0.000000      0.000000
```

The levels, in eV, are:

```
on the mesh  k = 0.5000 0.5000 0.0000  spin 1  highest filled 4.5782  lowest empty 9.5671
on the mesh  k = 0.0000 0.0000 0.0000  spin 1  highest filled 4.4414  lowest empty 9.3166
```

The gap is 9.3166 − 4.5782 = 4.7384 eV.

Step 2:

```
point 1
DAV:  23    -0.521360917337E+03    0.22439E-05   -0.86275E-06 10400   0.178E-02
   1 F= -.52136092E+03 E0= -.52136092E+03  d E =-.141077E-12  mag=    14.0000
  in kB      -2.01275    -2.02561    -2.65730    71.91393     0.16841    -0.02331
  largest force 63.8 meV/Å
point 2
DAV:  13    -0.521368269529E+03   -0.23037E-05   -0.92110E-06 11400   0.143E-02
   1 F= -.52136827E+03 E0= -.52136827E+03  d E =-.145458E-39  mag=    14.0000
  in kB      -1.70199    -2.81986    -1.79449    72.61152    -0.19678    -0.33538
  largest force 68.0 meV/Å
point 3
DAV:  11    -0.521369880108E+03   -0.56400E-06   -0.81269E-06 10128   0.122E-02
   1 F= -.52136988E+03 E0= -.52136988E+03  d E =-.348906E-38  mag=    14.0000
  in kB      -2.58206    -2.45467    -2.13899    72.81295    -0.03072    -0.13817
  largest force 17.1 meV/Å
point 4
DAV:   9    -0.521370092542E+03    0.13858E-05   -0.20323E-05 11960   0.181E-02
   1 F= -.52137009E+03 E0= -.52137009E+03  d E =-.289640E-38  mag=    14.0000
  in kB      -2.35365    -2.41999    -2.13365    72.77227    -0.00346    -0.13110
  largest force 6.4 meV/Å
```

The last point's cell, positions and forces are:

```
  volume of cell :      527.83
      direct lattice vectors                 reciprocal lattice vectors
    -4.832440353  0.000003625  0.016920723    -0.206938588 -0.021994280 -0.001081839
     0.043788219  0.002193939 -8.420590576    -0.000415832 -0.000035459 -0.118758688
     1.378689586-12.971693074 -0.000954331    -0.000000128 -0.077090951 -0.000020086

 POSITION                                       TOTAL-FORCE (eV/Angst)
 -----------------------------------------------------------------------------------
     -4.41185     -3.22874     -7.99259         0.000009      0.002467     -0.001143
      1.00189     -9.74076     -0.41203        -0.000009     -0.002467      0.001143
     -0.17654     -5.33705     -1.43954         0.000539      0.000149      0.000572
     -0.27318    -11.98715     -8.35280        -0.000002     -0.001420      0.000059
     -0.28784    -11.99509     -5.60399         0.000069     -0.000473     -0.000600
     -2.56901     -5.42260     -2.73771         0.001421     -0.000987      0.000057
     -2.50506     -5.48408     -8.40441         0.000687      0.001144     -0.001123
     -2.64880    -11.94060     -6.97523        -0.000253     -0.000809     -0.000794
     -3.23342     -7.63244     -6.96509        -0.000539     -0.000149     -0.000572
     -3.13678     -0.98235     -0.05183         0.000002      0.001420     -0.000059
     -3.12212     -0.97440     -2.80063        -0.000069      0.000473      0.000600
     -0.84095     -7.54690     -5.66691        -0.001421      0.000987     -0.000057
     -0.90490     -7.48541     -0.00022        -0.000687     -0.001144      0.001123
     -0.76117     -1.02890     -1.42939         0.000253      0.000809      0.000794
     -2.14821     -3.25166     -4.56480        -0.002110      0.002176      0.001114
     -1.26176     -9.71783     -3.83983         0.002110     -0.002176     -0.001114
     -2.61251     -5.56965     -5.65427        -0.001655      0.003170     -0.000924
     -2.80706    -11.86123     -4.18107        -0.001235     -0.001115      0.000348
     -2.60559    -11.81329     -1.52894         0.000710     -0.001531      0.000924
     -0.14026     -5.42988     -6.84278        -0.000994      0.001735      0.000389
     -0.05646     -5.25361     -4.24694        -0.000266      0.000827      0.001557
     -0.11383    -11.85296     -2.73181        -0.000856     -0.000754      0.000359
     -0.79745     -7.39985     -2.75035         0.001655     -0.003170      0.000924
     -0.60290     -1.10827     -4.22355         0.001235      0.001115     -0.000348
     -0.80437     -1.15621     -6.87568        -0.000710      0.001531     -0.000924
     -3.26970     -7.53961     -1.56185         0.000994     -0.001735     -0.000389
     -3.35350     -7.71588     -4.15768         0.000266     -0.000827     -0.001557
     -3.29614     -1.11653     -5.67282         0.000856      0.000754     -0.000359
     -4.19192     -4.94223     -8.33375         0.000141     -0.002014      0.001083
     -3.51239    -11.43222     -0.02877        -0.000116      0.001198      0.000243
      0.78196     -8.02727     -0.07087        -0.000141      0.002014     -0.001083
      0.10243     -1.53728     -8.37586         0.000116     -0.001198     -0.000243
     -1.70715     -6.49804     -7.01287        -0.000302     -0.000129      0.000026
     -0.99468    -12.90763     -1.38158         0.000315      0.000188     -0.000442
     -1.70281     -6.47145     -1.39175         0.000302      0.000129     -0.000026
     -2.41528     -0.06187     -7.02304        -0.000315     -0.000188      0.000442
     -1.82702     -4.95083     -4.22563         0.001219     -0.001238     -0.001772
     -1.11425    -11.43866     -4.15342         0.000618     -0.000658      0.000017
     -1.58294     -8.01867     -4.17899        -0.001219      0.001238      0.001772
     -2.29572     -1.53084     -4.25121        -0.000618      0.000658     -0.000017
      0.67900     -6.31168     -2.77800        -0.000155      0.000025     -0.000037
      1.35884    -12.89212     -5.61674         0.000355     -0.000086      0.000835
     -4.08897     -6.65781     -5.62662         0.000155     -0.000025      0.000037
     -4.76880     -0.07737     -2.78789        -0.000355      0.000086     -0.000835
     -2.17207     -3.21977     -1.39135         0.000027     -0.000021      0.000536
     -1.23790     -9.74973     -7.01328        -0.000027      0.000021     -0.000536
      0.27827     -3.22656     -5.70840        -0.005170      0.001003     -0.003689
     -3.68823     -9.74293     -2.69622         0.005170     -0.001003      0.003689
 -----------------------------------------------------------------------------------
    total drift:                               -0.000000     -0.000000     -0.000000
```

The levels, in eV, are:

```
on the mesh  k = 0.5000 0.5000 0.0000  spin 1  highest filled 4.5781  lowest empty 9.5006
on the mesh  k = 0.0000 0.0000 0.0000  spin 1  highest filled 4.4796  lowest empty 9.2324
```

The gap is 9.2324 − 4.5781 = 4.6543 eV.

Step 3:

```
point 1
DAV:  24    -0.519558713338E+03    0.14164E-05   -0.78445E-06  8992   0.137E-02
   1 F= -.51955871E+03 E0= -.51955871E+03  d E =-.265362E-42  mag=    14.0000
  in kB       2.89572     6.34911     2.33884   133.59964    -0.87817    -0.45730
  largest force 692.4 meV/Å
point 2
DAV:  16    -0.519861742537E+03    0.60368E-06   -0.27837E-06  6816   0.121E-02
   1 F= -.51986174E+03 E0= -.51986174E+03  d E =-.924851E-11  mag=    14.0000
  in kB      -1.53995    -0.81734    -0.57058   101.00707     0.35106    -2.29930
  largest force 249.5 meV/Å
point 3
DAV:  20    -0.519951887601E+03    0.20795E-05   -0.44724E-06  9152   0.165E-02
   1 F= -.51995189E+03 E0= -.51995189E+03  d E =-.485554E-27  mag=    14.0000
  in kB      -0.34747     0.89042    -0.50440    92.22618    -0.40570    -2.28685
  largest force 423.8 meV/Å
point 4
DAV:  14    -0.520050564170E+03   -0.59902E-06   -0.79335E-06 10856   0.245E-02
   1 F= -.52005056E+03 E0= -.52005056E+03  d E =-.221794E-32  mag=    14.0000
  in kB      -2.80285     0.09820    -3.27398    84.68158    -2.47730    -0.36211
  largest force 409.1 meV/Å
point 5
DAV:  14    -0.520160258573E+03   -0.23166E-05   -0.11007E-05 11240   0.119E-02
   1 F= -.52016026E+03 E0= -.52016026E+03  d E =-.103797E-30  mag=    14.0000
  in kB      -7.61726    -4.73504   -11.39364    83.76517    -2.01931     0.60127
  largest force 300.2 meV/Å
point 6
DAV:  20    -0.520174573088E+03    0.21494E-05   -0.27057E-06  7096   0.992E-03
   1 F= -.52017457E+03 E0= -.52017457E+03  d E =-.824983E-35  mag=    14.0000
  in kB      -5.43513    -4.53742    -9.72911    80.84756    -6.44391    -0.46113
  largest force 477.6 meV/Å
point 7
DAV:  18    -0.520199814280E+03    0.61184E-06   -0.16131E-05 11848   0.151E-02
   1 F= -.52019981E+03 E0= -.52019981E+03  d E =-.295444E-38  mag=    14.0000
  in kB       0.04107     0.20313    -2.21945    85.23676    -0.09444    -1.49496
  largest force 181.5 meV/Å
point 8
DAV:  14    -0.520235517273E+03   -0.25572E-06   -0.66156E-06  9456   0.122E-02
   1 F= -.52023552E+03 E0= -.52023552E+03  d E =-.158181E-37  mag=    14.0000
  in kB      -1.18234    -1.59247    -3.70264    84.59882    -0.97208    -0.34640
  largest force 95.2 meV/Å
point 9
DAV:  12    -0.520240426085E+03    0.19241E-06   -0.20094E-05 14448   0.252E-02
   1 F= -.52024043E+03 E0= -.52024043E+03  d E =-.193263E-40  mag=    14.0000
  in kB      -3.45284    -2.90097    -1.95877    83.34038    -0.96869    -0.34802
  largest force 138.1 meV/Å
point 10
DAV:  11    -0.520242786531E+03   -0.18159E-05   -0.79963E-06 10584   0.125E-02
   1 F= -.52024279E+03 E0= -.52024279E+03  d E =-.138340E-39  mag=    14.0000
  in kB      -2.18674    -3.00230    -2.68993    84.14180    -0.76842    -0.13356
  largest force 44.3 meV/Å
point 11
DAV:   9    -0.520243092024E+03   -0.23782E-05   -0.64744E-06  9256   0.111E-02
   1 F= -.52024309E+03 E0= -.52024309E+03  d E =-.656126E-40  mag=    14.0000
  in kB      -2.24903    -2.13945    -1.94406    84.12866    -0.70533    -0.07292
  largest force 16.0 meV/Å
```

The last point's cell, positions and forces are:

```
  volume of cell :      531.26
      direct lattice vectors                 reciprocal lattice vectors
    -4.852861038 -0.000019643  0.100876651    -0.206161669 -0.032966287 -0.004704555
     0.190133934  0.013302158 -8.425206870    -0.002468409 -0.000214690 -0.118747492
     2.079148910-12.999584889 -0.019716647    -0.000002214 -0.076925703 -0.000121504

 POSITION                                       TOTAL-FORCE (eV/Angst)
 -----------------------------------------------------------------------------------
      0.67168     -3.21937     -7.86818         0.001041     -0.003506     -0.001541
     -3.25526     -9.76693     -0.47587        -0.001041      0.003506      0.001541
      0.04815     -5.21534     -1.24621         0.003309     -0.000631     -0.008131
      0.54932    -11.99843     -8.35596        -0.000028      0.002850     -0.000275
      0.50937    -11.95897     -5.60614         0.001601      0.003116     -0.000713
     -2.36596     -5.24452     -2.61392        -0.003304     -0.001438     -0.001498
     -2.06907     -5.47915     -8.25358        -0.000433     -0.001079      0.002075
     -1.86230    -11.93644     -6.96088        -0.000594      0.000058      0.001172
     -2.63173     -7.77096     -7.09784        -0.003309      0.000631      0.008131
     -3.13290     -0.98787      0.01191         0.000028     -0.002850      0.000275
     -3.09295     -1.02734     -2.73790        -0.001601     -0.003116      0.000713
     -0.21762     -7.74178     -5.73013         0.003304      0.001438      0.001498
     -0.51451     -7.50716     -0.09047         0.000433      0.001079     -0.002075
     -0.72128     -1.04986     -1.38316         0.000594     -0.000058     -0.001172
     -2.17290     -3.25870     -4.64933        -0.004929     -0.000658     -0.003525
     -0.41068     -9.72760     -3.69472         0.004929      0.000658      0.003525
     -2.07683     -5.91671     -5.44248         0.000321     -0.006894      0.000142
     -2.04536    -11.86799     -4.11856         0.001302     -0.000241     -0.000632
     -1.89626    -11.86883     -1.47865        -0.001489      0.001696     -0.000247
      0.39960     -5.56451     -6.69018         0.002056      0.004555      0.001797
      0.13868     -4.72950     -3.98517         0.001832     -0.000811      0.004430
      0.62765    -11.96352     -2.75181         0.003055     -0.003669      0.000267
     -0.50675     -7.06959     -2.90156        -0.000321      0.006894     -0.000142
     -0.53822     -1.11831     -4.22549        -0.001302      0.000241      0.000632
     -0.68732     -1.11747     -6.86540         0.001489     -0.001696      0.000247
     -2.98318     -7.42179     -1.65387        -0.002056     -0.004555     -0.001797
     -2.72226     -8.25681     -4.35888        -0.001832      0.000811     -0.004430
     -3.21123     -1.02278     -5.59223        -0.003055      0.003669     -0.000267
     -3.76723     -4.92327     -8.06461        -0.002026      0.000931      0.002394
     -2.87156    -11.44314     -0.02272        -0.000842      0.001226      0.001478
      1.18365     -8.06303     -0.27944         0.002026     -0.000931     -0.002394
      0.28798     -1.54316     -8.32133         0.000842     -0.001226     -0.001478
     -1.13482     -6.59038     -6.97955        -0.000003     -0.002681     -0.001361
     -0.27724    -12.96501     -1.35824         0.000402     -0.001345      0.000785
     -1.44876     -6.39592     -1.36450         0.000003      0.002681      0.001361
     -2.30634     -0.02129     -6.98581        -0.000402      0.001345     -0.000785
     -1.61740     -4.87966     -4.12948        -0.005376      0.006405      0.003987
     -0.35038    -11.44541     -4.14630         0.002763      0.001435     -0.002848
     -0.96617     -8.10664     -4.21457         0.005376     -0.006405     -0.003987
     -2.23320     -1.54090     -4.19775        -0.002763     -0.001435      0.002848
      0.83914     -5.89395     -2.67840         0.000465      0.007065      0.009163
      2.15912    -12.86727     -5.65490        -0.001564     -0.001158     -0.000428
     -3.42272     -7.09235     -5.66564        -0.000465     -0.007065     -0.009163
     -4.74269     -0.11904     -2.68914         0.001564      0.001158      0.000428
     -2.12235     -3.17343     -1.21915        -0.001322      0.004845      0.001704
     -0.46123     -9.81287     -7.12490         0.001322     -0.004845     -0.001704
      0.36324     -3.11606     -5.60305         0.000591      0.015749     -0.002758
     -2.94682     -9.87024     -2.74100        -0.000591     -0.015749      0.002758
 -----------------------------------------------------------------------------------
    total drift:                                0.000000     -0.000000     -0.000000
```

The levels, in eV, are:

```
on the mesh  k = 0.5000 0.5000 0.0000  spin 1  highest filled 4.4866  lowest empty 9.7238
on the mesh  k = 0.0000 0.0000 0.0000  spin 1  highest filled 4.3976  lowest empty 9.2029
```

The gap is 9.2029 − 4.4866 = 4.7163 eV.

Step 4:

```
point 1
DAV:  24    -0.518209469834E+03    0.12246E-05   -0.32261E-06  8128   0.139E-02
   1 F= -.51820947E+03 E0= -.51820947E+03  d E =-.146241E-41  mag=    14.0000
  in kB       8.34718     7.60455    -0.13448   146.10268    -2.94227    -0.61374
  largest force 698.0 meV/Å
point 2
DAV:  19    -0.518518794501E+03    0.55039E-06   -0.41380E-06  7680   0.104E-02
   1 F= -.51851879E+03 E0= -.51851879E+03  d E =-.212532E-18  mag=    14.0000
  in kB      -2.31425     1.13196    -1.55427   112.42650    -3.12004    -0.00730
  largest force 220.4 meV/Å
point 3
DAV:  21    -0.518661323754E+03    0.11664E-05   -0.33460E-06  7328   0.122E-02
   1 F= -.51866132E+03 E0= -.51866132E+03  d E =-.177609E-36  mag=    14.0000
  in kB      -6.20641     1.51014    -2.63546    98.67074    -5.15727     2.30247
  largest force 478.2 meV/Å
point 4
DAV:  20    -0.518904727787E+03    0.10686E-05   -0.14294E-05 10616   0.137E-02
   1 F= -.51890473E+03 E0= -.51890473E+03  d E =-.123075E-11  mag=    14.0000
  in kB      -8.91496    -1.33750    -4.14083    89.34466    -3.64029     3.47812
  largest force 392.3 meV/Å
point 5
DAV:  16    -0.518763765414E+03    0.20327E-05   -0.18028E-05 13512   0.250E-02
   1 F= -.51876377E+03 E0= -.51876377E+03  d E =-.807633E-13  mag=    14.0000
  in kB       3.47817    -9.29787    -2.35146   101.61810     6.75498    -2.01908
  largest force 1602.4 meV/Å
point 6
DAV:  16    -0.518995370018E+03   -0.86324E-06   -0.41830E-06  9192   0.147E-02
   1 F= -.51899537E+03 E0= -.51899537E+03  d E =-.351457E-11  mag=    14.0000
  in kB      -4.43797    -0.54915    -3.97319    93.65807    -1.82677     2.97296
  largest force 227.0 meV/Å
point 7
DAV:  13    -0.519095735709E+03    0.14300E-05   -0.87142E-06 10176   0.136E-02
   1 F= -.51909574E+03 E0= -.51909574E+03  d E =-.344184E-15  mag=    14.0000
  in kB      -2.37124    -0.94687    -2.90390    94.79519    -1.15630     2.00411
  largest force 184.3 meV/Å
point 8
DAV:  15    -0.519205800996E+03    0.16071E-05   -0.39396E-06  8056   0.103E-02
   1 F= -.51920580E+03 E0= -.51920580E+03  d E =-.211747E-25  mag=    14.0000
  in kB      -1.14500    -3.68680    -4.02265    97.83988     0.46455    -1.18975
  largest force 171.5 meV/Å
point 9
DAV:  11    -0.519214099657E+03   -0.17405E-05   -0.21771E-05 14248   0.170E-02
   1 F= -.51921410E+03 E0= -.51921410E+03  d E =-.323949E-32  mag=    14.0000
  in kB      -1.61678    -4.70494    -2.64199    96.88415    -1.30746    -0.39811
  largest force 329.9 meV/Å
point 10
DAV:  12    -0.519204356794E+03    0.20769E-05   -0.90611E-06 11184   0.155E-02
   1 F= -.51920436E+03 E0= -.51920436E+03  d E =-.317608E-30  mag=    14.0000
  in kB       1.28492     1.49836     0.75233    99.82147     1.18861    -2.32526
  largest force 158.2 meV/Å
point 11
DAV:  12    -0.519220501630E+03   -0.15346E-05   -0.20003E-06  7096   0.756E-03
   1 F= -.51922050E+03 E0= -.51922050E+03  d E =-.326465E-31  mag=    14.0000
  in kB      -1.77498    -3.95468    -2.77161    97.72710     0.05911    -1.02822
  largest force 74.7 meV/Å
point 12
DAV:  12    -0.519221432206E+03   -0.12065E-05   -0.26856E-06  6744   0.905E-03
   1 F= -.51922143E+03 E0= -.51922143E+03  d E =-.104147E-30  mag=    14.0000
  in kB      -1.98655    -1.60697    -2.11127    97.39627     0.84822    -1.32617
  largest force 80.1 meV/Å
point 13
DAV:  12    -0.519222638167E+03    0.11085E-05   -0.67245E-06  9448   0.115E-02
   1 F= -.51922264E+03 E0= -.51922264E+03  d E =-.337689E-30  mag=    14.0000
  in kB      -1.66413    -1.82993    -1.15548    97.81267     0.39523    -1.39287
  largest force 60.6 meV/Å
point 14
DAV:  11    -0.519223035773E+03   -0.17575E-06   -0.52824E-06  9328   0.122E-02
   1 F= -.51922304E+03 E0= -.51922304E+03  d E =-.246862E-31  mag=    14.0000
  in kB      -2.84261    -2.59377    -2.06419    96.34064     0.00049    -0.79599
  largest force 157.7 meV/Å
point 15
DAV:   8    -0.519224710191E+03   -0.13649E-05   -0.75921E-06  9520   0.119E-02
   1 F= -.51922471E+03 E0= -.51922471E+03  d E =-.249485E-31  mag=    14.0000
  in kB      -2.64298    -2.57495    -2.50216    96.97490     0.09250    -1.04485
  largest force 58.9 meV/Å
point 16
DAV:   8    -0.519225880995E+03   -0.19563E-05   -0.19441E-05 12952   0.187E-02
   1 F= -.51922588E+03 E0= -.51922588E+03  d E =-.739375E-31  mag=    14.0000
  in kB      -2.38027    -2.43952    -2.00202    97.10130     0.46235    -1.42588
  largest force 52.4 meV/Å
point 17
DAV:   9    -0.519228144960E+03    0.79161E-06   -0.26385E-06  7528   0.929E-03
   1 F= -.51922814E+03 E0= -.51922814E+03  d E =-.784384E-33  mag=    14.0000
  in kB      -2.01484    -2.23485    -1.58491    96.57235     0.25628    -1.53774
  largest force 84.3 meV/Å
point 18
DAV:  14    -0.519255028037E+03    0.77453E-06   -0.11143E-05 11736   0.147E-02
   1 F= -.51925503E+03 E0= -.51925503E+03  d E =-.117007E-40  mag=    14.0000
  in kB       0.92646    -0.93867     2.66430    90.85368    -0.97454     0.36111
  largest force 219.1 meV/Å
```

The last point's cell, positions and forces are:

```
  volume of cell :      540.07
      direct lattice vectors                 reciprocal lattice vectors
    -4.856422844 -0.002283442  0.061490411    -0.205942590 -0.043552755 -0.003964024
     0.120376559  0.201181584 -8.464296201    -0.001495662 -0.002948116 -0.118234656
     2.774765248-13.147335798  0.292720961     0.000012882 -0.076098585 -0.001808548

 POSITION                                       TOTAL-FORCE (eV/Angst)
 -----------------------------------------------------------------------------------
      0.76172     -3.03634     -7.99034         0.000600      0.008290     -0.013674
     -2.72300     -9.91209     -0.11975        -0.000600     -0.008290      0.013674
     -0.00379     -5.07103     -1.20064         0.051876     -0.033505      0.030699
      1.16404    -11.98229     -8.07703        -0.009477      0.002146      0.002909
      1.17425    -11.96531     -5.33380        -0.000174      0.008625      0.003406
     -2.37458     -5.32387     -2.65726        -0.092617      0.079057     -0.117927
     -2.28656     -5.78176      0.11602        -0.147830      0.144317     -0.072892
     -1.23496    -11.90577     -6.69217         0.009821      0.004613      0.000451
     -1.95749     -7.87741     -6.90945        -0.051876      0.033505     -0.030699
     -3.12532     -0.96615     -0.03306         0.009477     -0.002146     -0.002909
     -3.13553     -0.98313     -2.77629         0.000174     -0.008625     -0.003406
      0.41330     -7.62456     -5.45283         0.092617     -0.079057      0.117927
      0.32528     -7.16667     -8.22611         0.147830     -0.144317      0.072892
     -0.72632     -1.04267     -1.41791        -0.009821     -0.004613     -0.000451
     -2.31401     -3.17876     -4.73023         0.009705     -0.017130      0.006688
      0.35273     -9.76968     -3.37986        -0.009705      0.017130     -0.006688
     -1.84839     -6.00411     -5.32445        -0.009404      0.039645      0.043669
     -1.35944    -11.93618     -3.82528         0.009123     -0.001816     -0.007113
     -1.24013    -11.97074     -1.16590        -0.004870      0.015617     -0.009875
      0.28620     -5.07419     -6.60331        -0.020933     -0.117147     -0.009660
      0.01116     -4.33386     -3.88944         0.027851     -0.038699      0.053609
      1.28163    -12.07538     -2.44757         0.001489      0.007579      0.001504
     -0.11289     -6.94433     -2.78563         0.009404     -0.039645     -0.043669
     -0.60184     -1.01226     -4.28481        -0.009123      0.001816      0.007113
     -0.72115     -0.97769     -6.94419         0.004870     -0.015617      0.009875
     -2.24748     -7.87425     -1.50678         0.020933      0.117147      0.009660
     -1.97244     -8.61458     -4.22065        -0.027851      0.038699     -0.053609
     -3.24291     -0.87305     -5.66251        -0.001489     -0.007579     -0.001504
      1.05267     -4.85706     -8.15641        -0.047435      0.007030      0.032758
     -2.21577    -11.56766      0.30677         0.015297      0.002818      0.000260
     -3.01395     -8.09138      0.04632         0.047435     -0.007030     -0.032758
      0.25449     -1.38078     -8.41685        -0.015297     -0.002818     -0.000260
     -0.63938     -6.58206     -6.74185         0.040081      0.183772      0.102222
      0.39911    -13.08754     -1.06959         0.000149     -0.000193      0.004375
     -1.32190     -6.36638     -1.36824        -0.040081     -0.183772     -0.102222
     -2.36039      0.13911     -7.04050        -0.000149      0.000193     -0.004375
     -1.67503     -4.73127     -4.17153         0.046346      0.032244     -0.030959
      0.33717    -11.49578     -3.85145        -0.001791     -0.005456     -0.005367
     -0.28625     -8.21717     -3.93855        -0.046346     -0.032244      0.030959
     -2.29845     -1.45266     -4.25864         0.001791      0.005456      0.005367
      0.74154     -5.42592     -2.73852        -0.098467      0.146515     -0.074173
      2.81491    -12.86996     -5.36747        -0.003957     -0.009572      0.004712
     -2.70282     -7.52252     -5.37156         0.098467     -0.146515      0.074173
     -4.77619     -0.07848     -2.74261         0.003957      0.009572     -0.004712
     -2.08632     -3.17612     -1.16172        -0.007326      0.001702     -0.006512
      0.12504     -9.77232     -6.94837         0.007326     -0.001702      0.006512
      0.29801     -2.93039     -5.74330        -0.006477      0.028389      0.003459
     -2.25929    -10.01804     -2.36679         0.006477     -0.028389     -0.003459
 -----------------------------------------------------------------------------------
    total drift:                                0.000000      0.000000     -0.000000
```

The levels, in eV, are:

```
on the mesh  k = 0.5000 0.5000 0.5000  spin 1  highest filled 4.5853  lowest empty 9.9954
on the mesh  k = 0.0000 0.0000 0.0000  spin 1  highest filled 4.4755  lowest empty 8.9739
```

The gap is 8.9739 − 4.5853 = 4.3886 eV.

The table follows the longest of each kind of bond that the unstrained crystal has, which are the contacts within 1.2 times an atom's nearest distance and under 1 Å longer than the sum of the covalent radii, or else under 1.1 times that sum, counting only a cation's distances to anions. Together, the steps are:

| strain (%) | stress (GPa) | energy (meV/atom) | volume (Å³/atom) | space group | gap on the mesh (eV) | cell's moment (μB) | largest atom's moment (μB) | longest Al–O (Å) | longest Gd–O (Å) | longest K–O (Å) |
| --- | --- | --- | --- | --- | --- | --- | --- | --- | --- | --- |
| 0.00 | 0.000 | 0.00 | 10.973 | P21/m | 4.772 | 14.00 | 6.93 | 1.966 | 2.755 | 3.151 |
| 5.33 | 3.929 | 7.26 | 10.980 | P-1 | 4.738 | 14.00 | 6.93 | 2.018 | 2.775 | 3.156 |
| 10.64 | 7.277 | 27.99 | 10.997 | P-1 | 4.654 | 14.00 | 6.92 | 2.136 | 3.043 | 3.174 |
| 16.05 | 8.413 | 51.47 | 11.068 | P-1 | 4.716 | 14.00 | 6.91 | 3.229 | 3.697 | 3.432 |
| 21.42 | 9.085 | 72.05 | 11.252 | P-1 | 4.389 | 14.00 | 6.91 | 4.138 | 4.112 | 3.576 |

At step 4 the atoms were still moving when the relaxation stopped, with a force of 219 meV/Å, so that row is no relaxed state. In the relaxed steps the other five stresses stay within 0.072 GPa of the unstrained cell's. The first step's rise in stress over its strain is 73.7 GPa, where the elastic tensor, calculated separately, gives 75.3 for a very small one. The work of a step is the mean of stress times volume at its two ends, times its logarithmic strain, summed over the components. Up to step 3 that comes to 56.4 meV per atom, against a rise in energy of 51.5.

The stress was at its highest in the last relaxed step, and the next step did not settle, so that stress, 8.41 GPa at a strain of 16.0%, is only a lower bound on this path's strength.

### All the loads

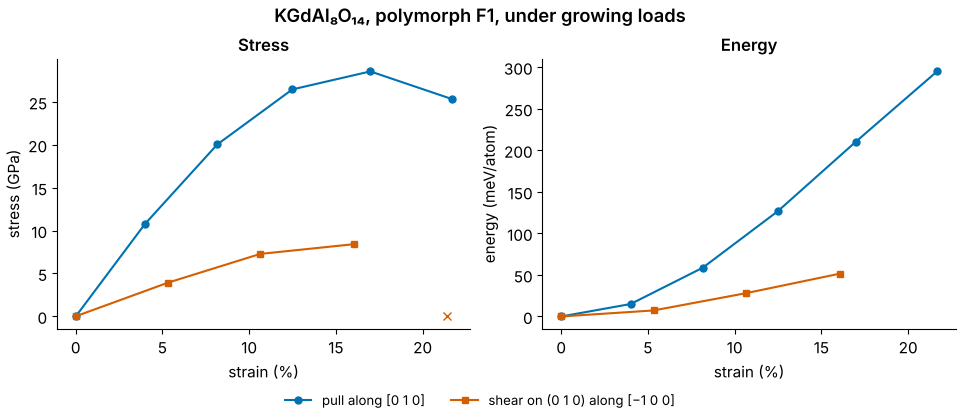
The stress (left) and the energy (right) of polymorph F1 along each load, with the other strains and the atoms relaxed at every step. A curve's peak, which lies near its highest point, is its ideal strength. A curve that ends without a peak gives only a lower bound on its strength. A cross at zero stress marks the strain of a further step, which isn't drawn since its atoms didn't settle.

In the shear on (0 1 0) along [−1 0 0], the atoms were still moving when the last step stopped, with a force of 219 meV/Å. These strengths are for a perfect crystal at 0 K, with its symmetry kept, and along these loads alone. The weakest direction may be another, and vibrations and flaws would lower them all. Their ranges come from the steps' size alone, and leave out the k-mesh and the functional's error.

## Vibrations at the zone centre, in DFT: polymorph F1 of KGdAl8O14

The state of this polymorph that was run is F1-1.

### The relaxed cell

A calculation with spin can converge on a state that isn't the lowest. With a U, here 3.2 eV on Gd, several fillings of a partly filled shell can each be self-consistent too. So a single point in r²SCAN+rVV10+U came before the relaxation, on a coarse k-mesh and with scf.lower_state_search set to standard. At that setting our DFT code can try other magnetic orders of the same cell and keep a lower one. It doesn't always try any, and no setting proves that a state is the lowest.

That run ended at an energy of -46406.2225 eV, with a net moment of 14.00 μB in its cell. The magnetic atoms kept the relative signs that they started with. The relaxed cell has a net moment of 14.00 μB, with parallel moments on 2 Gd. The table has each atom that was given a starting moment or ended either run with at least 0.3 μB. These moments needn't add up to the cell's.

| Atom | Start (μB) | After the single point (μB) | Relaxed (μB) |
|---|---:|---:|---:|
| Gd1 | 6.91 | 6.91 | 6.91 |
| Gd2 | 6.91 | 6.91 | 6.91 |

Frequencies are curvatures of the energy at its minimum, and a low one moves a lot with a small error in the structure. So the cell and the atoms were relaxed again with the settings that give the forces: r²SCAN+rVV10 with a Hubbard U of 3.2 eV on Gd in our DFT code, with projector-augmented waves up to 500 eV and a mesh of 5×3×2 k-points through Γ. All the runs here are without spin–orbit coupling. Our DFT code's steps follow, between which the energy can also shift slightly as the basis follows the cell. The aim was forces under 0.004 eV/Å and stresses under 0.01 GPa.

| Step | Energy above the lowest (meV/atom) | Largest force component (eV/Å) | Pressure (GPa) |
| --- | --- | --- | --- |
| 1 | 0.053 | 0.0673 | 0.136 |
| 2 | 0.021 | 0.0505 | 0.056 |
| 3 | 0.007 | 0.0180 | -0.006 |
| 4 | 0.005 | 0.0129 | -0.004 |
| 5 | 0.004 | 0.0056 | 0.000 |
| 6 | 0.004 | 0.0032 | 0.004 |
| 7 | 0.000 | 0.0032 | 0.004 |
| 8 | 0.000 | 0.0022 | 0.000 |
| 9 | 0.000 | 0.0022 | 0.000 |

The volume went from 10.975 to 10.983 Å³ per atom. The total energy at rest is -966.7964 eV per atom, which compares only with runs of the same build and settings and the same U. The space group is P2_1/m and the point group 2/m. The gap on this mesh is 4.75 eV. The primitive cell that it returned, averaged over that symmetry, has these vectors, as rows in Å. They fix the Cartesian axes x, y and z of every tensor below:

```
 -4.8491    0.0000    0.0000
  0.0129    0.0000   -8.3919
  0.0000  -12.9553    0.0000
```

The conventional cell, to whose axes a, b and c the modes' labels refer, is:

```
 4.8491   0.0000   0.0000
 0.0000  12.9553   0.0000
-0.0129   0.0000   8.3919
```

| Atom | Fractional coordinates in the primitive cell | Moment (μB) |
| --- | --- | --- |
| O1 | 0.47709 0.95349 0.75000 | -0.01 |
| O2 | 0.52291 0.04651 0.25000 | -0.01 |
| O3 | 0.66805 0.17210 0.91710 | 0.00 |
| O4 | 0.84108 0.99492 0.42400 | 0.00 |
| O5 | 0.84216 0.66759 0.42417 | 0.00 |
| O6 | 0.15784 0.33241 0.92417 | 0.00 |
| O7 | 0.15892 0.00508 0.92400 | 0.00 |
| O8 | 0.33195 0.82790 0.41710 | 0.00 |
| O9 | 0.33195 0.82790 0.08290 | 0.00 |
| O10 | 0.15892 0.00508 0.57600 | 0.00 |
| O11 | 0.15784 0.33241 0.57583 | 0.00 |
| O12 | 0.84216 0.66759 0.07583 | 0.00 |
| O13 | 0.84108 0.99492 0.07600 | 0.00 |
| O14 | 0.66805 0.17210 0.58290 | 0.00 |
| O15 | 0.01162 0.54039 0.75000 | -0.01 |
| O16 | 0.98838 0.45961 0.25000 | -0.01 |
| O17 | 0.19537 0.67606 0.91777 | -0.01 |
| O18 | 0.35984 0.49639 0.41129 | -0.01 |
| O19 | 0.32101 0.18416 0.41336 | -0.01 |
| O20 | 0.67899 0.81584 0.91336 | -0.01 |
| O21 | 0.64016 0.50361 0.91129 | -0.01 |
| O22 | 0.80463 0.32394 0.41777 | -0.01 |
| O23 | 0.80463 0.32394 0.08223 | -0.01 |
| O24 | 0.64016 0.50361 0.58871 | -0.01 |
| O25 | 0.67899 0.81584 0.58664 | -0.01 |
| O26 | 0.32101 0.18416 0.08664 | -0.01 |
| O27 | 0.35984 0.49639 0.08871 | -0.01 |
| O28 | 0.19537 0.67606 0.58223 | -0.01 |
| Al1 | 0.50122 0.99524 0.88182 | 0.00 |
| Al2 | 0.49878 0.00476 0.38182 | 0.00 |
| Al3 | 0.49878 0.00476 0.11818 | 0.00 |
| Al4 | 0.50122 0.99524 0.61818 | 0.00 |
| Al5 | 0.00761 0.83447 0.99654 | 0.00 |
| Al6 | 0.99239 0.16553 0.49654 | 0.00 |
| Al7 | 0.99239 0.16553 0.00346 | 0.00 |
| Al8 | 0.00761 0.83447 0.50346 | 0.00 |
| Al9 | 0.99670 0.50678 0.88270 | 0.00 |
| Al10 | 0.00330 0.49322 0.38270 | 0.00 |
| Al11 | 0.00330 0.49322 0.11730 | 0.00 |
| Al12 | 0.99670 0.50678 0.61730 | 0.00 |
| Al13 | 0.49351 0.33236 0.99236 | 0.00 |
| Al14 | 0.50649 0.66764 0.49236 | 0.00 |
| Al15 | 0.50649 0.66764 0.00764 | 0.00 |
| Al16 | 0.49351 0.33236 0.50764 | 0.00 |
| K1 | 0.00817 0.16480 0.75000 | 0.00 |
| K2 | 0.99183 0.83520 0.25000 | 0.00 |
| Gd1 | 0.49448 0.67683 0.75000 | 6.91 |
| Gd2 | 0.50552 0.32317 0.25000 | 6.91 |

The spins are collinear and parallel, with 14.0 μB in the cell: parallel moments on 2 Gd; started from the lowest order of the magnetic calculations.

The U is the same as in the magnetic calculations, where it is matched to HSE06. A U belongs to its program's projectors, so this one is our DFT code's alone.

### Displaced cells and force constants

Each atom that symmetry doesn't relate to an earlier one was moved by 0.015 Å, in as many directions as its site's symmetry needs, and in both senses unless symmetry turns one into the other. That takes 76 cells, where there would be 288 without symmetry. Our DFT code returned these energies in eV (at zero smearing) and forces along x, y and z in eV/Å, with the shifts in Å:

```
at rest; energy -46406.226692
O1 -0.00025 0.00000 0.00220
O2 0.00025 0.00000 -0.00220
O3 -0.00033 -0.00016 0.00026
O4 -0.00048 -0.00065 0.00009
O5 0.00035 0.00027 -0.00038
O6 -0.00035 0.00027 0.00038
O7 0.00048 -0.00065 -0.00009
O8 0.00033 -0.00016 -0.00026
O9 0.00033 0.00016 -0.00026
O10 0.00048 0.00065 -0.00009
O11 -0.00035 -0.00027 0.00038
O12 0.00035 -0.00027 -0.00038
O13 -0.00048 0.00065 0.00009
O14 -0.00033 0.00016 0.00026
O15 -0.00007 0.00000 0.00117
O16 0.00007 0.00000 -0.00117
O17 -0.00002 0.00012 -0.00096
O18 0.00038 -0.00046 -0.00023
O19 0.00022 -0.00004 0.00087
O20 -0.00022 -0.00004 -0.00087
O21 -0.00038 -0.00046 0.00023
O22 0.00002 0.00012 0.00096
O23 0.00002 -0.00012 0.00096
O24 -0.00038 0.00046 0.00023
O25 -0.00022 0.00004 -0.00087
O26 0.00022 0.00004 0.00087
O27 0.00038 0.00046 -0.00023
O28 -0.00002 -0.00012 -0.00096
Al1 -0.00025 0.00009 0.00021
Al2 0.00025 0.00009 -0.00021
Al3 0.00025 -0.00009 -0.00021
Al4 -0.00025 -0.00009 0.00021
Al5 0.00018 -0.00009 0.00037
Al6 -0.00018 -0.00009 -0.00037
Al7 -0.00018 0.00009 -0.00037
Al8 0.00018 0.00009 0.00037
Al9 0.00050 -0.00037 0.00035
Al10 -0.00050 -0.00037 -0.00035
Al11 -0.00050 0.00037 -0.00035
Al12 0.00050 0.00037 0.00035
Al13 -0.00040 0.00011 -0.00116
Al14 0.00040 0.00011 0.00116
Al15 0.00040 -0.00011 0.00116
Al16 -0.00040 -0.00011 -0.00116
K1 -0.00007 0.00000 -0.00036
K2 0.00007 0.00000 0.00036
Gd1 0.00042 0.00000 -0.00145
Gd2 -0.00042 0.00000 0.00145

O1 moved by -0.00526 -0.01405 0.00000; energy -46406.222403
O1 0.02672 0.60148 0.00168
O2 0.00022 -0.01032 -0.00218
O3 -0.00470 -0.01451 -0.01595
O4 -0.00449 -0.01080 0.00059
O5 0.00207 -0.00663 -0.00518
O6 0.00003 0.00168 -0.00331
O7 0.01291 -0.01763 -0.00594
O8 0.00032 -0.00732 -0.00193
O9 0.00133 -0.00689 0.00051
O10 -0.01855 -0.03125 0.00880
O11 -0.00078 0.00101 0.00460
O12 -0.00223 -0.00834 0.00528
O13 0.00162 -0.00877 -0.00084
O14 0.00456 -0.00908 0.01285
O15 0.00020 0.01084 0.00109
O16 0.00000 -0.00872 -0.00110
O17 -0.00032 0.00311 0.00563
O18 0.00026 -0.00480 -0.00163
O19 0.00177 -0.00824 0.00418
O20 -0.01614 -0.04245 0.03016
O21 -0.00015 0.00373 0.00140
O22 0.00017 -0.00614 0.00402
O23 -0.00041 -0.00701 -0.00231
O24 -0.00049 0.00432 -0.00053
O25 0.01648 -0.02727 -0.02309
O26 -0.00058 -0.00757 -0.00161
O27 0.00062 -0.00373 0.00123
O28 0.00036 0.00159 -0.00882
Al1 -0.02287 -0.23190 -0.03716
Al2 0.00066 0.01315 -0.00218
Al3 -0.00067 0.01289 0.00197
Al4 0.00202 -0.20319 0.03023
Al5 0.00714 0.01156 -0.00529
Al6 -0.00018 0.01033 -0.01198
Al7 0.00312 0.00958 0.00814
Al8 -0.00227 0.01248 0.00936
Al9 0.00095 -0.00930 -0.00162
Al10 -0.00119 0.00746 0.00119
Al11 0.00055 0.00805 -0.00213
Al12 0.00117 -0.00841 0.00228
Al13 -0.00379 0.00628 0.00621
Al14 0.00353 0.00746 0.01039
Al15 -0.00545 0.00858 -0.01001
Al16 0.00146 0.00536 -0.00786
K1 0.00111 -0.01498 -0.00012
K2 0.00008 0.00620 0.00043
Gd1 -0.00566 -0.04789 -0.00070
Gd2 -0.00053 0.01602 0.00127

O1 moved by 0.00526 0.01405 0.00000; energy -46406.222417
O1 -0.02404 -0.59899 0.01151
O2 0.00029 0.01033 -0.00223
O3 0.00402 0.01405 0.01628
O4 0.00357 0.00953 -0.00040
O5 -0.00136 0.00716 0.00443
O6 -0.00074 -0.00110 0.00404
O7 -0.01187 0.01633 0.00572
O8 0.00033 0.00700 0.00145
O9 -0.00065 0.00721 -0.00101
O10 0.01997 0.03327 -0.00917
O11 0.00007 -0.00158 -0.00389
O12 0.00292 0.00777 -0.00600
O13 -0.00259 0.01007 0.00102
O14 -0.00527 0.00935 -0.01237
O15 -0.00036 -0.01084 0.00123
O16 0.00014 0.00871 -0.00125
O17 0.00026 -0.00279 -0.00753
O18 0.00049 0.00387 0.00116
O19 -0.00134 0.00818 -0.00248
O20 0.01524 0.04138 -0.03116
O21 -0.00059 -0.00457 -0.00093
O22 -0.00013 0.00635 -0.00211
O23 0.00044 0.00678 0.00422
O24 -0.00025 -0.00348 0.00098
O25 -0.01733 0.02754 0.02160
O26 0.00104 0.00765 0.00334
O27 0.00013 0.00467 -0.00169
O28 -0.00041 -0.00186 0.00696
Al1 0.02207 0.21191 0.03291
Al2 -0.00016 -0.01299 0.00177
Al3 0.00116 -0.01305 -0.00238
Al4 -0.00504 0.22091 -0.03401
Al5 -0.00671 -0.01174 0.00603
Al6 -0.00024 -0.01053 0.01133
Al7 -0.00345 -0.00939 -0.00887
Al8 0.00258 -0.01232 -0.00872
Al9 0.00006 0.00846 0.00234
Al10 0.00018 -0.00819 -0.00189
Al11 -0.00155 -0.00731 0.00142
Al12 -0.00019 0.00924 -0.00156
Al13 0.00298 -0.00607 -0.00848
Al14 -0.00271 -0.00720 -0.00809
Al15 0.00619 -0.00880 0.01226
Al16 -0.00223 -0.00555 0.00559
K1 -0.00125 0.01497 -0.00061
K2 0.00005 -0.00620 0.00028
Gd1 0.00656 0.04787 -0.00268
Gd2 -0.00030 -0.01602 0.00165

O1 moved by 0.00002 0.00000 -0.01500; energy -46406.225643
O1 -0.01419 0.00000 0.13649
O2 0.00032 0.00000 -0.00136
O3 -0.00711 -0.02281 -0.00933
O4 0.00059 0.00128 0.00461
O5 0.00088 -0.00423 -0.00202
O6 -0.00018 -0.00054 -0.00725
O7 0.00529 -0.01053 0.01168
O8 -0.00070 -0.00176 0.00316
O9 -0.00070 0.00176 0.00316
O10 0.00529 0.01053 0.01168
O11 -0.00018 0.00054 -0.00725
O12 0.00088 0.00423 -0.00202
O13 0.00059 -0.00128 0.00461
O14 -0.00711 0.02281 -0.00933
O15 -0.00169 0.00000 -0.00701
O16 -0.00032 0.00000 -0.00286
O17 -0.00239 0.00807 -0.00211
O18 -0.00013 -0.00215 -0.00285
O19 0.00117 0.00269 0.00024
O20 0.01100 0.02598 0.00155
O21 0.00082 0.00754 -0.00778
O22 -0.00050 0.00312 -0.00341
O23 -0.00050 -0.00312 -0.00341
O24 0.00082 -0.00754 -0.00778
O25 0.01100 -0.02598 0.00155
O26 0.00117 -0.00269 0.00024
O27 -0.00013 0.00215 -0.00285
O28 -0.00239 -0.00807 -0.00211
Al1 -0.00303 -0.01887 -0.04556
Al2 -0.00001 -0.00156 -0.00364
Al3 -0.00001 0.00156 -0.00364
Al4 -0.00303 0.01887 -0.04556
Al5 -0.00464 -0.00403 -0.01049
Al6 0.00489 -0.00755 0.00092
Al7 0.00489 0.00755 0.00092
Al8 -0.00464 0.00403 -0.01049
Al9 -0.00055 -0.00605 0.01118
Al10 -0.00045 0.00063 0.00345
Al11 -0.00045 -0.00063 0.00345
Al12 -0.00055 0.00605 0.01118
Al13 -0.00243 0.00334 0.01133
Al14 0.00187 0.00752 0.00326
Al15 0.00187 -0.00752 0.00326
Al16 -0.00243 -0.00334 0.01133
K1 0.00327 0.00000 0.00115
K2 0.00005 0.00000 -0.00030
Gd1 0.00428 0.00000 -0.04344
Gd2 -0.00052 0.00000 0.00342

O1 moved by -0.00002 0.00000 0.01500; energy -46406.225675
O1 0.01413 0.00000 -0.13885
O2 0.00018 0.00000 -0.00304
O3 0.00637 0.02238 0.00995
O4 -0.00160 -0.00264 -0.00443
O5 -0.00016 0.00479 0.00120
O6 -0.00053 0.00103 0.00812
O7 -0.00447 0.00952 -0.01178
O8 0.00136 0.00143 -0.00372
O9 0.00136 -0.00143 -0.00372
O10 -0.00447 -0.00952 -0.01178
O11 -0.00053 -0.00103 0.00812
O12 -0.00016 -0.00479 0.00120
O13 -0.00160 0.00264 -0.00443
O14 0.00637 -0.02238 0.00995
O15 0.00159 0.00000 0.00943
O16 0.00047 0.00000 0.00051
O17 0.00241 -0.00801 0.00011
O18 0.00090 0.00128 0.00239
O19 -0.00072 -0.00279 0.00154
O20 -0.01158 -0.02613 -0.00364
O21 -0.00160 -0.00868 0.00830
O22 0.00054 -0.00286 0.00538
O23 0.00054 0.00286 0.00538
O24 -0.00160 0.00868 0.00830
O25 -0.01158 0.02613 -0.00364
O26 -0.00072 0.00279 0.00154
O27 0.00090 -0.00128 0.00239
O28 0.00241 0.00801 0.00011
Al1 0.00260 0.01921 0.04671
Al2 0.00050 0.00177 0.00322
Al3 0.00050 -0.00177 0.00322
Al4 0.00260 -0.01921 0.04671
Al5 0.00499 0.00380 0.01141
Al6 -0.00525 0.00743 -0.00182
Al7 -0.00525 -0.00743 -0.00182
Al8 0.00499 -0.00380 0.01141
Al9 0.00157 0.00549 -0.01053
Al10 -0.00056 -0.00141 -0.00416
Al11 -0.00056 0.00141 -0.00416
Al12 0.00157 -0.00549 -0.01053
Al13 0.00163 -0.00306 -0.01379
Al14 -0.00103 -0.00736 -0.00080
Al15 -0.00103 0.00736 -0.00080
Al16 0.00163 0.00306 -0.01379
K1 -0.00327 0.00000 -0.00220
K2 0.00008 0.00000 0.00102
Gd1 -0.00362 0.00000 0.04637
Gd2 -0.00032 0.00000 -0.00055

O3 moved by -0.01500 0.00000 0.00000; energy -46406.224855
O1 0.00049 -0.00498 -0.00457
O2 0.00166 0.00053 -0.00323
O3 0.24598 0.03709 0.05680
O4 -0.00039 -0.00078 0.00009
O5 0.00045 -0.00016 -0.00051
O6 -0.05242 -0.00115 -0.00136
O7 -0.05252 0.00286 -0.00215
O8 0.00021 -0.00035 -0.00022
O9 0.00069 0.00004 -0.00042
O10 0.00003 0.00081 0.00061
O11 -0.00054 0.00019 -0.00006
O12 0.00026 0.00043 -0.00025
O13 -0.00048 -0.01114 0.01053
O14 0.00016 -0.00004 0.00051
O15 -0.00022 0.00005 0.00060
O16 -0.00079 -0.00158 -0.00141
O17 0.00031 0.00053 -0.00144
O18 0.00018 -0.00066 -0.00029
O19 0.00023 -0.00007 0.00097
O20 0.00077 0.00075 0.00094
O21 0.00104 0.00012 0.00027
O22 0.00021 0.00007 0.00103
O23 0.00033 -0.01640 -0.01042
O24 -0.00031 0.00016 0.00004
O25 0.00022 -0.00103 -0.00120
O26 -0.01171 0.01923 0.00253
O27 0.00059 0.00042 0.00060
O28 -0.00012 -0.00038 -0.00113
Al1 -0.06782 -0.02707 -0.07309
Al2 0.00037 0.00005 -0.00018
Al3 -0.00599 -0.00368 0.00547
Al4 -0.00018 0.00245 -0.00081
Al5 0.00215 -0.00351 -0.00047
Al6 -0.00040 -0.00036 -0.00050
Al7 -0.02214 -0.01187 0.00065
Al8 -0.00012 0.00049 0.00021
Al9 0.00040 -0.00022 0.00362
Al10 -0.00063 0.00010 -0.00035
Al11 0.00261 0.00037 0.00113
Al12 0.00039 0.00035 0.00094
Al13 -0.03750 0.01473 0.01521
Al14 0.00052 0.00063 0.00138
Al15 -0.00015 -0.00071 0.00096
Al16 -0.00011 0.00006 -0.00113
K1 -0.00328 0.00425 -0.00014
K2 0.00025 0.00040 0.00047
Gd1 0.00036 -0.00040 0.00028
Gd2 -0.00308 -0.00061 -0.00050

O3 moved by 0.01500 0.00000 0.00000; energy -46406.224868
O1 -0.00110 0.00492 0.00891
O2 -0.00116 -0.00053 -0.00117
O3 -0.24199 -0.03336 -0.05822
O4 -0.00057 -0.00053 0.00009
O5 0.00025 0.00071 -0.00025
O6 0.05155 0.00157 0.00125
O7 0.05340 -0.00429 0.00285
O8 0.00045 0.00003 -0.00029
O9 -0.00003 0.00023 -0.00008
O10 0.00092 0.00050 -0.00078
O11 -0.00017 -0.00072 0.00081
O12 0.00045 -0.00098 -0.00051
O13 -0.00027 0.01250 -0.01044
O14 -0.00081 0.00036 0.00000
O15 0.00009 -0.00003 0.00173
O16 0.00095 0.00161 -0.00093
O17 -0.00036 -0.00029 -0.00048
O18 0.00057 -0.00026 -0.00017
O19 0.00022 0.00000 0.00076
O20 -0.00121 -0.00084 -0.00272
O21 -0.00178 -0.00102 0.00032
O22 -0.00017 0.00016 0.00090
O23 -0.00009 0.01624 0.01248
O24 -0.00044 0.00076 0.00043
O25 -0.00067 0.00110 -0.00054
O26 0.01215 -0.01946 -0.00082
O27 0.00014 0.00047 -0.00107
O28 0.00008 0.00015 -0.00080
Al1 0.06750 0.02826 0.07692
Al2 0.00012 0.00013 -0.00024
Al3 0.00658 0.00347 -0.00585
Al4 -0.00031 -0.00261 0.00120
Al5 -0.00190 0.00346 0.00114
Al6 0.00002 0.00017 -0.00024
Al7 0.01676 0.00834 -0.00119
Al8 0.00049 -0.00032 0.00053
Al9 0.00049 -0.00056 -0.00280
Al10 -0.00037 -0.00086 -0.00035
Al11 -0.00367 0.00042 -0.00186
Al12 0.00061 0.00039 -0.00023
Al13 0.03713 -0.01572 -0.01932
Al14 0.00027 -0.00041 0.00094
Al15 0.00100 0.00047 0.00136
Al16 -0.00068 -0.00028 -0.00119
K1 0.00289 -0.00398 -0.00057
K2 -0.00012 -0.00041 0.00024
Gd1 0.00050 0.00040 -0.00317
Gd2 0.00227 0.00060 0.00340

O3 moved by 0.00002 0.00000 -0.01500; energy -46406.223976
O1 -0.00521 -0.01526 -0.00744
O2 -0.00107 0.00133 0.00123
O3 0.05083 0.10515 0.36061
O4 -0.00076 -0.00120 0.00049
O5 0.00054 -0.00065 -0.00168
O6 -0.00533 -0.00331 -0.00899
O7 0.00417 0.00324 -0.00634
O8 0.00036 -0.00046 -0.00069
O9 0.00017 0.00333 -0.00507
O10 -0.00041 -0.00167 0.00079
O11 -0.00034 -0.00033 0.00128
O12 0.00043 0.00076 -0.00986
O13 0.00777 0.02714 -0.00682
O14 -0.00008 -0.00130 0.00216
O15 -0.00152 0.00447 -0.00273
O16 -0.00084 -0.00524 -0.00365
O17 0.00039 0.00010 -0.01219
O18 0.00014 -0.00191 -0.00083
O19 0.00038 -0.00113 0.00219
O20 -0.00176 0.00187 -0.03280
O21 0.00027 -0.00004 -0.04544
O22 0.00008 -0.00141 0.00170
O23 -0.00901 -0.03537 -0.01136
O24 -0.00008 0.00071 -0.00047
O25 0.00050 -0.00239 -0.00277
O26 0.00223 -0.00269 0.01424
O27 0.00200 -0.00402 -0.00513
O28 -0.00044 -0.00010 -0.00235
Al1 -0.07944 -0.04347 -0.17091
Al2 0.00042 0.00032 -0.00097
Al3 0.00695 -0.01157 -0.00634
Al4 -0.00087 0.00739 -0.00209
Al5 -0.00452 -0.00721 0.01769
Al6 -0.00034 0.00134 -0.00222
Al7 0.00438 -0.00145 -0.05045
Al8 -0.00006 0.00148 0.00147
Al9 0.00790 -0.00614 0.01943
Al10 -0.00073 0.00228 0.00051
Al11 0.00220 0.00455 0.00980
Al12 0.00066 -0.00206 0.00090
Al13 0.02164 -0.02221 -0.06411
Al14 0.00068 0.00122 0.00308
Al15 0.00027 -0.00002 0.02117
Al16 -0.00020 0.00089 -0.00222
K1 -0.00034 0.00024 -0.00667
K2 -0.00013 -0.00116 0.00123
Gd1 0.00077 -0.00108 0.01473
Gd2 -0.00266 0.00707 -0.00211

O3 moved by -0.00002 0.00000 0.01500; energy -46406.223945
O1 0.00478 0.01539 0.01184
O2 0.00159 -0.00129 -0.00565
O3 -0.06360 -0.10639 -0.36785
O4 -0.00020 -0.00009 -0.00032
O5 0.00017 0.00122 0.00093
O6 0.00452 0.00378 0.00990
O7 -0.00318 -0.00459 0.00599
O8 0.00030 0.00015 0.00016
O9 0.00051 -0.00305 0.00451
O10 0.00138 0.00299 -0.00099
O11 -0.00037 -0.00021 -0.00050
O12 0.00025 -0.00139 0.00911
O13 -0.00886 -0.02607 0.00682
O14 -0.00059 0.00163 -0.00165
O15 0.00136 -0.00444 0.00511
O16 0.00098 0.00526 0.00132
O17 -0.00040 0.00010 0.01027
O18 0.00061 0.00101 0.00037
O19 0.00006 0.00107 -0.00045
O20 0.00133 -0.00196 0.03156
O21 -0.00095 -0.00090 0.04503
O22 -0.00004 0.00166 0.00023
O23 0.00899 0.03481 0.01345
O24 -0.00068 0.00024 0.00096
O25 -0.00096 0.00250 0.00103
O26 -0.00197 0.00304 -0.01249
O27 -0.00123 0.00490 0.00472
O28 0.00042 -0.00010 0.00042
Al1 0.08763 0.04870 0.18405
Al2 0.00007 -0.00017 0.00057
Al3 -0.00644 0.01143 0.00607
Al4 0.00038 -0.00761 0.00253
Al5 0.00496 0.00718 -0.01686
Al6 -0.00003 -0.00153 0.00149
Al7 -0.00465 0.00175 0.04959
Al8 0.00043 -0.00133 -0.00071
Al9 -0.00677 0.00541 -0.01881
Al10 -0.00027 -0.00305 -0.00123
Al11 -0.00323 -0.00378 -0.01060
Al12 0.00034 0.00278 -0.00022
Al13 -0.01900 0.01847 0.05726
Al14 0.00011 -0.00104 -0.00077
Al15 0.00046 -0.00002 -0.01888
Al16 -0.00060 -0.00112 -0.00011
K1 0.00028 -0.00029 0.00598
K2 0.00026 0.00115 -0.00051
Gd1 0.00003 0.00094 -0.01767
Gd2 0.00181 -0.00715 0.00497

O3 moved by 0.00000 -0.01500 0.00000; energy -46406.225167
O1 -0.00740 -0.01249 -0.02021
O2 0.00041 -0.00757 -0.00060
O3 0.03567 0.20421 0.10715
O4 -0.00139 -0.00585 0.00003
O5 0.00101 -0.00410 -0.00152
O6 -0.00329 0.01756 0.00143
O7 -0.00066 0.01845 -0.00324
O8 0.00052 -0.00462 0.00005
O9 0.00023 0.00530 0.00293
O10 -0.00054 -0.00598 -0.00082
O11 -0.00004 -0.00530 0.00174
O12 0.00094 0.00489 -0.00154
O13 -0.01424 -0.01793 0.02708
O14 -0.00013 -0.00700 0.00172
O15 0.00021 0.00167 0.00254
O16 -0.00158 -0.00828 -0.00440
O17 -0.00047 0.00601 -0.00132
O18 -0.00005 -0.00578 -0.00113
O19 0.00099 -0.00643 0.00141
O20 0.00107 0.01162 -0.00593
O21 -0.00106 0.01153 0.00121
O22 -0.00035 -0.00586 0.00208
O23 -0.01399 -0.03297 -0.03246
O24 -0.00053 -0.00302 0.00059
O25 0.00097 -0.00524 -0.00301
O26 0.01753 -0.01797 -0.00067
O27 0.00122 0.00417 -0.00471
O28 -0.00016 -0.00323 -0.00156
Al1 -0.02185 -0.04961 -0.03723
Al2 0.00040 0.00849 -0.00130
Al3 -0.00605 0.00796 -0.01116
Al4 -0.00085 0.01262 0.00105
Al5 0.00284 -0.01726 -0.00427
Al6 -0.00103 0.00844 -0.00163
Al7 -0.01267 -0.05561 -0.00328
Al8 0.00005 0.00668 0.00179
Al9 -0.00087 -0.00942 -0.00202
Al10 -0.00071 0.00713 0.00036
Al11 0.00456 -0.00061 0.01015
Al12 0.00043 0.00354 -0.00122
Al13 0.01404 -0.06223 -0.02827
Al14 0.00101 0.00626 0.00233
Al15 0.00130 -0.01168 0.00246
Al16 -0.00007 0.00784 -0.00271
K1 0.00556 -0.00405 -0.00172
K2 0.00022 0.00319 -0.00051
Gd1 0.00037 -0.00331 0.00607
Gd2 -0.00156 0.01586 0.00426

O3 moved by 0.00000 0.01500 0.00000; energy -46406.225184
O1 0.00704 0.01260 0.02500
O2 0.00010 0.00760 -0.00380
O3 -0.03470 -0.20015 -0.10429
O4 0.00043 0.00456 0.00016
O5 -0.00031 0.00466 0.00075
O6 0.00257 -0.01698 -0.00040
O7 0.00166 -0.01980 0.00281
O8 0.00014 0.00430 -0.00056
O9 0.00042 -0.00491 -0.00345
O10 0.00150 0.00731 0.00066
O11 -0.00066 0.00477 -0.00101
O12 -0.00022 -0.00538 0.00075
O13 0.01294 0.01892 -0.02635
O14 -0.00053 0.00736 -0.00121
O15 -0.00036 -0.00176 -0.00020
O16 0.00171 0.00827 0.00202
O17 0.00044 -0.00579 -0.00061
O18 0.00080 0.00487 0.00066
O19 -0.00054 0.00637 0.00033
O20 -0.00153 -0.01175 0.00409
O21 0.00031 -0.01247 -0.00057
O22 0.00039 0.00611 -0.00016
O23 0.01366 0.03195 0.03361
O24 -0.00022 0.00393 -0.00014
O25 -0.00142 0.00532 0.00129
O26 -0.01661 0.01773 0.00236
O27 -0.00047 -0.00317 0.00422
O28 0.00013 0.00298 -0.00036
Al1 0.02141 0.04927 0.03791
Al2 0.00009 -0.00833 0.00088
Al3 0.00652 -0.00821 0.01068
Al4 0.00036 -0.01285 -0.00068
Al5 -0.00245 0.01690 0.00512
Al6 0.00067 -0.00866 0.00089
Al7 0.00967 0.05409 0.00250
Al8 0.00031 -0.00652 -0.00106
Al9 0.00188 0.00878 0.00265
Al10 -0.00029 -0.00789 -0.00106
Al11 -0.00554 0.00126 -0.01082
Al12 0.00057 -0.00276 0.00196
Al13 -0.01334 0.06120 0.02326
Al14 -0.00022 -0.00605 -0.00001
Al15 -0.00048 0.01134 -0.00012
Al16 -0.00072 -0.00808 0.00041
K1 -0.00619 0.00463 0.00104
K2 -0.00008 -0.00321 0.00122
Gd1 0.00048 0.00348 -0.00902
Gd2 0.00071 -0.01587 -0.00134

O4 moved by -0.01500 0.00000 0.00000; energy -46406.223902
O1 -0.00301 -0.00326 0.00330
O2 -0.00954 -0.01677 0.00262
O3 -0.00024 -0.00106 -0.00002
O4 0.36954 0.14017 -0.00947
O5 0.00151 0.00118 0.00083
O6 -0.00053 -0.00050 0.00054
O7 0.00066 -0.00171 -0.00020
O8 -0.05266 0.00098 0.00376
O9 -0.00011 -0.00085 -0.00115
O10 -0.03349 -0.04221 -0.00199
O11 -0.00035 -0.00038 -0.00189
O12 0.00048 -0.00013 -0.00020
O13 0.00027 -0.00046 -0.00037
O14 -0.00058 0.01380 0.00861
O15 0.00015 -0.00051 0.00114
O16 0.00016 0.00034 -0.00077
O17 -0.00015 -0.00029 -0.00094
O18 0.00082 0.00049 -0.00042
O19 -0.03823 0.00118 -0.00656
O20 -0.00035 -0.00099 -0.00063
O21 -0.00028 -0.00079 0.00038
O22 0.00140 0.00116 0.00297
O23 0.00009 -0.00050 0.00134
O24 -0.00071 0.00011 0.00058
O25 0.00023 0.01056 -0.00724
O26 -0.00050 -0.00235 0.00209
O27 0.00034 0.00015 0.00004
O28 -0.00055 0.00003 0.00123
Al1 -0.00034 0.00202 0.00056
Al2 -0.18316 -0.06406 0.00696
Al3 -0.00011 0.00494 0.00147
Al4 0.01432 -0.00890 0.00060
Al5 0.00045 0.00071 0.00070
Al6 -0.03469 -0.01894 -0.01179
Al7 0.00023 0.00138 -0.00036
Al8 -0.03102 -0.01881 0.00806
Al9 0.00057 0.00014 0.00026
Al10 -0.00042 -0.00103 -0.00080
Al11 -0.00039 0.00031 -0.00089
Al12 -0.00099 0.00086 0.00028
Al13 -0.00071 0.00115 -0.00158
Al14 0.00113 0.00002 0.00327
Al15 0.00001 0.00058 0.00121
Al16 0.00233 0.00128 -0.00253
K1 -0.00072 0.00125 0.00058
K2 -0.00247 0.00100 0.00242
Gd1 0.00144 0.00013 -0.00279
Gd2 0.00016 -0.00142 -0.00322

O4 moved by 0.01500 0.00000 0.00000; energy -46406.223799
O1 0.00247 0.00328 0.00112
O2 0.01006 0.01702 -0.00711
O3 -0.00042 0.00076 0.00054
O4 -0.38827 -0.14681 0.01050
O5 -0.00081 -0.00068 -0.00183
O6 -0.00017 0.00106 0.00022
O7 0.00029 0.00042 0.00002
O8 0.05326 -0.00133 -0.00342
O9 0.00078 0.00119 0.00065
O10 0.03435 0.04264 0.00176
O11 -0.00034 -0.00020 0.00265
O12 0.00023 -0.00041 -0.00056
O13 -0.00124 0.00179 0.00056
O14 -0.00037 -0.01337 -0.00802
O15 -0.00029 0.00051 0.00121
O16 0.00000 -0.00037 -0.00159
O17 0.00011 0.00055 -0.00098
O18 -0.00009 -0.00144 -0.00004
O19 0.03857 -0.00124 0.00761
O20 -0.00009 0.00093 -0.00111
O21 -0.00047 -0.00011 0.00008
O22 -0.00143 -0.00098 -0.00083
O23 -0.00006 0.00029 0.00058
O24 -0.00006 0.00081 -0.00011
O25 -0.00092 -0.01032 0.00538
O26 0.00095 0.00246 -0.00036
O27 0.00041 0.00078 -0.00051
O28 0.00053 -0.00031 -0.00314
Al1 -0.00015 -0.00187 -0.00015
Al2 0.20304 0.07185 -0.00844
Al3 0.00060 -0.00518 -0.00189
Al4 -0.01469 0.00891 -0.00017
Al5 -0.00008 -0.00091 0.00003
Al6 0.03394 0.01782 0.00955
Al7 -0.00061 -0.00123 -0.00038
Al8 0.03068 0.01778 -0.00566
Al9 0.00044 -0.00091 0.00045
Al10 -0.00070 0.00033 0.00010
Al11 -0.00062 0.00043 0.00020
Al12 0.00197 -0.00012 0.00042
Al13 -0.00008 -0.00096 -0.00073
Al14 -0.00018 0.00036 -0.00105
Al15 0.00079 -0.00082 0.00111
Al16 -0.00299 -0.00135 0.00026
K1 0.00057 -0.00127 -0.00129
K2 0.00263 -0.00099 -0.00172
Gd1 -0.00059 -0.00018 -0.00010
Gd2 -0.00095 0.00137 0.00622

O4 moved by 0.00002 0.00000 -0.01500; energy -46406.224778
O1 -0.00085 0.00078 0.00671
O2 0.00469 0.00782 0.00962
O3 -0.00033 -0.00023 0.00066
O4 -0.00697 0.00915 0.25519
O5 0.00210 0.00061 -0.04647
O6 -0.00033 0.00060 -0.00023
O7 0.00037 -0.00067 0.00069
O8 -0.00210 0.00286 -0.00648
O9 0.00102 -0.00058 0.00063
O10 -0.00115 -0.00021 0.01595
O11 -0.00101 -0.00463 -0.00605
O12 0.00019 -0.00091 -0.00155
O13 -0.00094 0.00053 0.00153
O14 0.01022 -0.02671 -0.00650
O15 -0.00025 0.00054 -0.00114
O16 -0.00041 0.00153 -0.00663
O17 -0.00025 0.00077 -0.00109
O18 0.00138 -0.00109 -0.01169
O19 -0.00341 0.00035 -0.00706
O20 -0.00008 0.00026 -0.00036
O21 -0.00038 0.00024 -0.00069
O22 0.00081 0.00094 -0.04404
O23 -0.00033 0.00106 0.00066
O24 -0.00084 0.00042 -0.00866
O25 -0.00949 0.02608 -0.00881
O26 0.00040 0.00151 0.00122
O27 0.00039 0.00152 -0.00157
O28 0.00125 0.00496 -0.00609
Al1 -0.00021 0.00005 -0.00100
Al2 0.01027 0.00393 -0.05011
Al3 0.00083 -0.00191 -0.00275
Al4 -0.00053 -0.00070 -0.01887
Al5 0.00018 0.00045 -0.00044
Al6 -0.01959 -0.02279 -0.07281
Al7 -0.00047 -0.00047 -0.00121
Al8 0.01506 0.01131 -0.05495
Al9 0.00041 -0.00085 0.00150
Al10 0.00028 0.00056 0.02308
Al11 -0.00071 -0.00043 0.00182
Al12 0.00022 -0.00036 0.01087
Al13 -0.00027 -0.00082 -0.00034
Al14 0.00649 -0.00749 0.01832
Al15 0.00073 -0.00027 0.00212
Al16 -0.00614 0.00649 0.01446
K1 0.00018 0.00176 -0.00097
K2 0.00076 0.00142 -0.00525
Gd1 0.00139 -0.00580 0.00083
Gd2 -0.00253 -0.01156 0.00796

O4 moved by -0.00002 0.00000 0.01500; energy -46406.224786
O1 0.00037 -0.00075 -0.00232
O2 -0.00433 -0.00804 -0.01384
O3 -0.00033 -0.00009 -0.00014
O4 0.01410 -0.00156 -0.25401
O5 -0.00142 -0.00010 0.04667
O6 -0.00038 -0.00006 0.00100
O7 0.00059 -0.00064 -0.00087
O8 0.00274 -0.00320 0.00587
O9 -0.00036 0.00090 -0.00116
O10 0.00249 0.00186 -0.01609
O11 0.00028 0.00404 0.00685
O12 0.00052 0.00038 0.00078
O13 -0.00001 0.00076 -0.00135
O14 -0.01075 0.02675 0.00713
O15 0.00010 -0.00055 0.00349
O16 0.00054 -0.00145 0.00429
O17 0.00022 -0.00054 -0.00085
O18 -0.00061 0.00018 0.01122
O19 0.00381 -0.00043 0.00883
O20 -0.00036 -0.00034 -0.00139
O21 -0.00037 -0.00116 0.00116
O22 -0.00069 -0.00071 0.04502
O23 0.00037 -0.00128 0.00128
O24 0.00011 0.00042 0.00912
O25 0.00914 -0.02623 0.00700
O26 0.00004 -0.00146 0.00055
O27 0.00036 -0.00058 0.00111
O28 -0.00131 -0.00522 0.00411
Al1 -0.00029 0.00012 0.00141
Al2 -0.01179 -0.00444 0.04990
Al3 -0.00034 0.00181 0.00237
Al4 0.00002 0.00035 0.01929
Al5 0.00020 -0.00063 0.00120
Al6 0.01585 0.01838 0.06667
Al7 0.00011 0.00065 0.00045
Al8 -0.01762 -0.01476 0.05961
Al9 0.00060 0.00011 -0.00080
Al10 -0.00117 -0.00139 -0.02376
Al11 -0.00029 0.00113 -0.00252
Al12 0.00080 0.00119 -0.01016
Al13 -0.00053 0.00104 -0.00200
Al14 -0.00580 0.00780 -0.01591
Al15 0.00007 0.00006 0.00022
Al16 0.00527 -0.00659 -0.01686
K1 -0.00031 -0.00177 0.00024
K2 -0.00071 -0.00122 0.00607
Gd1 -0.00055 0.00581 -0.00369
Gd2 0.00164 0.01144 -0.00516

O4 moved by 0.00000 -0.01500 0.00000; energy -46406.224931
O1 -0.00132 -0.01046 0.00417
O2 -0.02127 -0.02606 0.00769
O3 -0.00046 -0.00536 -0.00030
O4 0.14401 0.23594 0.00554
O5 -0.00007 0.01111 -0.00336
O6 -0.00097 -0.00412 0.00121
O7 0.00154 -0.00630 -0.00008
O8 -0.00323 0.01894 -0.00425
O9 0.00048 -0.00647 -0.00258
O10 -0.04248 -0.03194 -0.00122
O11 -0.00041 0.00472 -0.00383
O12 -0.00025 -0.00469 -0.00151
O13 0.00065 -0.00620 0.00021
O14 0.01162 -0.01843 -0.02663
O15 -0.00014 -0.00357 0.00160
O16 0.00021 0.00156 -0.00102
O17 0.00047 -0.00510 -0.00173
O18 0.00053 0.00530 0.00058
O19 -0.00113 0.01777 0.00556
O20 -0.00110 -0.00624 -0.00078
O21 -0.00033 -0.00499 0.00096
O22 0.00022 0.01187 0.00659
O23 0.00017 -0.00332 0.00188
O24 -0.00067 0.00503 0.00033
O25 0.01147 -0.02027 0.02397
O26 -0.00084 -0.00721 0.00407
O27 0.00047 -0.00248 0.00006
O28 0.00022 0.00400 0.00297
Al1 -0.00029 0.00977 0.00107
Al2 -0.05678 -0.05702 0.00245
Al3 -0.00025 0.01439 0.00127
Al4 -0.00267 0.00966 -0.00318
Al5 0.00077 0.00801 0.00167
Al6 -0.01671 -0.06420 -0.02571
Al7 0.00046 0.00752 -0.00152
Al8 -0.01557 -0.06115 0.01915
Al9 0.00060 0.00538 -0.00005
Al10 -0.00129 -0.00604 -0.00063
Al11 -0.00060 0.00298 0.00029
Al12 0.00100 -0.00057 0.00048
Al13 -0.00121 0.00651 -0.00253
Al14 -0.00206 -0.01613 -0.00220
Al15 -0.00001 0.00676 0.00239
Al16 -0.00330 -0.01833 0.00473
K1 -0.00003 0.00514 0.00093
K2 0.00084 -0.00535 -0.00062
Gd1 -0.00104 0.01122 -0.00636
Gd2 0.00075 -0.00160 -0.01172

O4 moved by 0.00000 0.01500 0.00000; energy -46406.224930
O1 0.00080 0.01046 0.00025
O2 0.02231 0.02651 -0.01230
O3 -0.00021 0.00505 0.00081
O4 -0.14274 -0.23352 -0.00559
O5 0.00079 -0.01058 0.00237
O6 0.00026 0.00467 -0.00046
O7 -0.00058 0.00500 -0.00011
O8 0.00391 -0.01930 0.00359
O9 0.00017 0.00682 0.00209
O10 0.04239 0.03248 0.00098
O11 -0.00029 -0.00520 0.00459
O12 0.00096 0.00416 0.00077
O13 -0.00161 0.00753 -0.00003
O14 -0.01202 0.01842 0.02656
O15 -0.00001 0.00361 0.00075
O16 -0.00006 -0.00164 -0.00132
O17 -0.00051 0.00534 -0.00019
O18 0.00021 -0.00623 -0.00104
O19 0.00165 -0.01792 -0.00368
O20 0.00066 0.00618 -0.00095
O21 -0.00042 0.00408 -0.00049
O22 -0.00019 -0.01170 -0.00444
O23 -0.00013 0.00307 0.00003
O24 -0.00008 -0.00404 0.00015
O25 -0.01168 0.01998 -0.02519
O26 0.00129 0.00732 -0.00238
O27 0.00029 0.00338 -0.00052
O28 -0.00024 -0.00416 -0.00489
Al1 -0.00020 -0.00961 -0.00065
Al2 0.05838 0.05666 -0.00291
Al3 0.00075 -0.01463 -0.00168
Al4 0.00211 -0.00990 0.00360
Al5 -0.00040 -0.00822 -0.00094
Al6 0.01492 0.06295 0.02241
Al7 -0.00083 -0.00736 0.00080
Al8 0.01427 0.05990 -0.01579
Al9 0.00041 -0.00614 0.00076
Al10 0.00023 0.00538 -0.00008
Al11 -0.00040 -0.00219 -0.00102
Al12 0.00002 0.00125 0.00022
Al13 0.00042 -0.00630 0.00022
Al14 0.00287 0.01618 0.00459
Al15 0.00080 -0.00699 -0.00009
Al16 0.00251 0.01793 -0.00710
K1 -0.00011 -0.00515 -0.00163
K2 -0.00091 0.00599 0.00174
Gd1 0.00187 -0.01125 0.00344
Gd2 -0.00160 0.00177 0.01474

O5 moved by -0.01500 0.00000 0.00000; energy -46406.224566
O1 -0.00148 0.00230 0.00272
O2 0.00019 -0.00042 -0.00204
O3 -0.00023 0.00050 0.00044
O4 0.00066 -0.00108 0.00193
O5 0.28164 -0.07649 -0.06464
O6 -0.00038 0.00068 0.00041
O7 0.00030 -0.00004 -0.00007
O8 -0.05168 0.00276 -0.00568
O9 0.00015 0.00047 -0.00024
O10 0.00049 0.00058 -0.00074
O11 -0.00066 -0.00037 0.00111
O12 0.00059 0.00031 -0.00056
O13 -0.00036 0.00126 -0.00008
O14 -0.00043 -0.00041 0.00034
O15 0.00143 -0.00032 0.00218
O16 0.00236 0.00384 0.00340
O17 -0.00012 0.00059 -0.00097
O18 -0.04893 -0.00259 -0.00236
O19 0.00080 -0.00062 0.00084
O20 -0.00012 0.00039 -0.00118
O21 -0.00030 -0.00009 0.00030
O22 0.00109 -0.00081 -0.00093
O23 0.00038 0.00092 0.00129
O24 -0.00247 0.01435 -0.00822
O25 -0.00398 0.01929 0.01115
O26 0.00020 0.00035 0.00102
O27 0.00013 0.00089 -0.00033
O28 -0.02005 -0.02620 -0.00242
Al1 -0.00043 -0.00115 0.00016
Al2 0.00070 0.00082 -0.00267
Al3 0.00020 -0.00007 -0.00027
Al4 0.00318 -0.00005 -0.00226
Al5 0.00032 -0.00084 0.00041
Al6 -0.00118 0.00015 -0.00090
Al7 -0.00005 -0.00068 -0.00054
Al8 -0.03003 -0.00925 -0.00739
Al9 0.00063 -0.00087 0.00037
Al10 -0.06484 0.03251 0.07806
Al11 -0.00040 -0.00165 0.00010
Al12 -0.00698 0.00632 -0.00531
Al13 -0.00055 -0.00060 -0.00125
Al14 -0.06265 0.03224 0.00184
Al15 0.00032 -0.00062 0.00128
Al16 0.00157 0.00289 0.00088
K1 -0.00022 -0.00040 -0.00043
K2 -0.00226 0.00071 0.00013
Gd1 0.00380 -0.00077 -0.00084
Gd2 -0.00036 0.00128 0.00197

O5 moved by 0.01500 0.00000 0.00000; energy -46406.224532
O1 0.00096 -0.00228 0.00169
O2 0.00030 0.00044 -0.00239
O3 -0.00043 -0.00082 0.00007
O4 -0.00167 -0.00022 -0.00160
O5 -0.28982 0.08291 0.06199
O6 -0.00033 -0.00013 0.00036
O7 0.00066 -0.00127 -0.00011
O8 0.05230 -0.00311 0.00433
O9 0.00051 -0.00015 -0.00027
O10 0.00050 0.00070 0.00055
O11 -0.00003 -0.00022 -0.00034
O12 0.00012 -0.00086 -0.00020
O13 -0.00061 0.00005 0.00026
O14 -0.00024 0.00074 0.00017
O15 -0.00157 0.00032 0.00018
O16 -0.00210 -0.00392 -0.00583
O17 0.00008 -0.00036 -0.00096
O18 0.04984 0.00171 0.00276
O19 -0.00036 0.00054 0.00091
O20 -0.00033 -0.00047 -0.00056
O21 -0.00046 -0.00083 0.00017
O22 -0.00110 0.00102 0.00276
O23 -0.00035 -0.00116 0.00063
O24 0.00155 -0.01342 0.00866
O25 0.00332 -0.01920 -0.01279
O26 0.00025 -0.00026 0.00072
O27 0.00063 0.00003 -0.00013
O28 0.01995 0.02552 0.00047
Al1 -0.00006 0.00132 0.00025
Al2 -0.00011 -0.00065 0.00238
Al3 0.00029 -0.00013 -0.00014
Al4 -0.00363 -0.00010 0.00264
Al5 0.00005 0.00066 0.00034
Al6 0.00074 -0.00035 0.00016
Al7 -0.00032 0.00086 -0.00020
Al8 0.03015 0.00859 0.00689
Al9 0.00037 0.00012 0.00034
Al10 0.06386 -0.03209 -0.07564
Al11 -0.00061 0.00243 -0.00081
Al12 0.00789 -0.00565 0.00606
Al13 -0.00024 0.00082 -0.00107
Al14 0.07271 -0.03762 0.00042
Al15 0.00048 0.00040 0.00105
Al16 -0.00227 -0.00300 -0.00328
K1 0.00008 0.00040 -0.00028
K2 0.00241 -0.00070 0.00058
Gd1 -0.00295 0.00075 -0.00206
Gd2 -0.00044 -0.00135 0.00089

O5 moved by 0.00002 0.00000 -0.01500; energy -46406.224079
O1 0.00094 -0.00557 0.00061
O2 0.00108 0.00425 -0.00987
O3 -0.00046 -0.00129 -0.00105
O4 0.00085 -0.00355 -0.04696
O5 -0.05774 0.10710 0.34737
O6 -0.00033 -0.00063 0.00003
O7 0.00064 -0.00149 -0.00071
O8 -0.00090 -0.00109 -0.00963
O9 -0.00010 0.00154 0.00064
O10 -0.00181 -0.00358 -0.00652
O11 0.00035 0.00357 -0.00397
O12 0.00018 -0.00137 0.00234
O13 -0.00030 0.00180 -0.00107
O14 -0.00019 0.00126 -0.00923
O15 0.00127 0.00090 0.00324
O16 0.00474 -0.01664 -0.00687
O17 0.00028 -0.00052 -0.00014
O18 -0.00700 0.00003 -0.00706
O19 -0.00063 0.00102 -0.01116
O20 -0.00052 -0.00097 -0.00011
O21 -0.00029 -0.00159 0.00100
O22 -0.00142 0.00244 -0.03530
O23 -0.00065 -0.00365 -0.00069
O24 -0.00872 0.02369 -0.00062
O25 0.01427 -0.03554 -0.01042
O26 0.00020 -0.00081 -0.00157
O27 0.00143 -0.00284 0.00105
O28 -0.00125 -0.00266 0.01381
Al1 -0.00004 0.00238 0.00106
Al2 -0.00706 -0.00698 0.01935
Al3 -0.00017 -0.00241 0.00179
Al4 -0.00254 0.00489 0.01048
Al5 -0.00007 -0.00019 -0.00070
Al6 0.00000 -0.00142 0.02277
Al7 -0.00008 0.00138 0.00212
Al8 -0.00720 -0.00661 -0.04316
Al9 0.00048 -0.00005 -0.00030
Al10 0.07646 -0.05415 -0.17520
Al11 -0.00012 0.00857 -0.00360
Al12 -0.00520 -0.01283 -0.00516
Al13 -0.00019 0.00231 -0.00017
Al14 -0.00286 -0.00180 -0.04723
Al15 0.00037 0.00109 -0.00146
Al16 0.00440 -0.00952 0.01260
K1 -0.00010 0.00035 0.00114
K2 -0.00127 -0.00156 -0.00547
Gd1 -0.00063 0.00370 -0.00984
Gd2 0.00190 0.00902 0.01383

O5 moved by -0.00002 0.00000 0.01500; energy -46406.224026
O1 -0.00145 0.00558 0.00383
O2 -0.00055 -0.00421 0.00550
O3 -0.00020 0.00098 0.00156
O4 -0.00180 0.00218 0.04619
O5 0.06993 -0.10974 -0.35634
O6 -0.00038 0.00119 0.00072
O7 0.00032 0.00019 0.00053
O8 0.00156 0.00075 0.00925
O9 0.00076 -0.00121 -0.00114
O10 0.00274 0.00485 0.00639
O11 -0.00109 -0.00418 0.00470
O12 0.00053 0.00084 -0.00311
O13 -0.00066 -0.00048 0.00126
O14 -0.00045 -0.00103 0.00975
O15 -0.00142 -0.00086 -0.00092
O16 -0.00465 0.01677 0.00449
O17 -0.00032 0.00077 -0.00179
O18 0.00774 -0.00095 0.00644
O19 0.00108 -0.00112 0.01290
O20 0.00008 0.00091 -0.00161
O21 -0.00047 0.00069 -0.00054
O22 0.00151 -0.00217 0.03793
O23 0.00068 0.00344 0.00262
O24 0.00805 -0.02286 0.00089
O25 -0.01462 0.03528 0.00887
O26 0.00025 0.00092 0.00331
O27 -0.00069 0.00378 -0.00153
O28 0.00147 0.00274 -0.01576
Al1 -0.00045 -0.00222 -0.00066
Al2 0.00743 0.00715 -0.01988
Al3 0.00066 0.00220 -0.00222
Al4 0.00207 -0.00505 -0.01017
Al5 0.00044 -0.00001 0.00143
Al6 -0.00029 0.00140 -0.02356
Al7 -0.00029 -0.00122 -0.00287
Al8 0.00505 0.00356 0.03999
Al9 0.00052 -0.00073 0.00102
Al10 -0.08593 0.05922 0.18706
Al11 -0.00089 -0.00784 0.00291
Al12 0.00618 0.01368 0.00604
Al13 -0.00060 -0.00212 -0.00214
Al14 0.00302 0.00236 0.04944
Al15 0.00043 -0.00133 0.00378
Al16 -0.00528 0.00944 -0.01481
K1 -0.00003 -0.00034 -0.00185
K2 0.00133 0.00175 0.00608
Gd1 0.00145 -0.00380 0.00692
Gd2 -0.00278 -0.00913 -0.01091

O5 moved by 0.00000 -0.01500 0.00000; energy -46406.225115
O1 0.00140 -0.00799 -0.00232
O2 0.00012 0.00139 -0.00143
O3 -0.00077 -0.00454 -0.00068
O4 0.00045 0.01021 0.00055
O5 -0.07969 0.21058 0.10876
O6 -0.00076 -0.00418 0.00129
O7 0.00126 -0.00504 -0.00043
O8 0.00172 0.01708 0.00340
O9 0.00078 -0.00486 -0.00032
O10 0.00040 0.00565 -0.00443
O11 -0.00042 0.00622 0.00427
O12 -0.00023 -0.00694 0.00073
O13 -0.00062 -0.00376 0.00073
O14 -0.00104 0.00533 -0.00083
O15 -0.00043 -0.00708 0.00297
O16 0.00814 -0.01669 -0.01956
O17 0.00068 -0.00624 -0.00155
O18 -0.00039 0.01777 -0.00608
O19 -0.00045 0.00611 -0.00067
O20 -0.00130 -0.00643 -0.00131
O21 0.00005 -0.00694 0.00159
O22 0.00007 0.01227 -0.00525
O23 -0.00119 -0.00622 -0.00067
O24 0.01294 -0.01856 0.02173
O25 0.01847 -0.03174 -0.03223
O26 0.00007 -0.00353 0.00024
O27 0.00188 -0.00561 0.00007
O28 -0.02519 -0.02123 -0.00155
Al1 -0.00022 0.00766 0.00168
Al2 0.00029 -0.00847 -0.00298
Al3 0.00017 0.00381 -0.00118
Al4 -0.00460 -0.00189 0.01170
Al5 0.00042 0.00771 0.00031
Al6 -0.00104 -0.01113 0.00167
Al7 -0.00053 0.00628 0.00020
Al8 -0.00475 -0.05266 -0.01307
Al9 0.00061 0.00787 -0.00092
Al10 0.02689 -0.05333 -0.04879
Al11 -0.00055 0.01348 -0.00110
Al12 0.00649 0.01043 -0.01363
Al13 -0.00046 0.00720 -0.00122
Al14 0.04049 -0.06909 -0.00394
Al15 0.00069 0.00846 0.00060
Al16 -0.00267 -0.01856 -0.00491
K1 0.00009 0.00211 -0.00017
K2 0.00210 -0.00376 0.00048
Gd1 0.00001 0.01914 -0.00147
Gd2 0.00063 -0.00029 0.00974

O5 moved by 0.00000 0.01500 0.00000; energy -46406.225141
O1 -0.00190 0.00798 0.00669
O2 0.00039 -0.00148 -0.00299
O3 0.00011 0.00422 0.00119
O4 -0.00142 -0.01149 -0.00017
O5 0.07956 -0.20635 -0.10762
O6 0.00005 0.00473 -0.00053
O7 -0.00030 0.00374 0.00024
O8 -0.00100 -0.01746 -0.00369
O9 -0.00012 0.00520 -0.00020
O10 0.00058 -0.00427 0.00424
O11 -0.00028 -0.00670 -0.00349
O12 0.00094 0.00642 -0.00148
O13 -0.00033 0.00508 -0.00056
O14 0.00037 -0.00494 0.00133
O15 0.00028 0.00710 -0.00061
O16 -0.00817 0.01689 0.01760
O17 -0.00071 0.00649 -0.00037
O18 0.00104 -0.01886 0.00543
O19 0.00090 -0.00620 0.00239
O20 0.00085 0.00636 -0.00043
O21 -0.00080 0.00602 -0.00111
O22 -0.00005 -0.01210 0.00702
O23 0.00124 0.00599 0.00261
O24 -0.01335 0.01911 -0.02080
O25 -0.01847 0.03108 0.02976
O26 0.00036 0.00359 0.00149
O27 -0.00113 0.00654 -0.00052
O28 0.02453 0.02063 -0.00042
Al1 -0.00027 -0.00750 -0.00126
Al2 0.00021 0.00877 0.00251
Al3 0.00032 -0.00396 0.00080
Al4 0.00410 0.00162 -0.01124
Al5 -0.00005 -0.00791 0.00044
Al6 0.00062 0.01083 -0.00240
Al7 0.00017 -0.00611 -0.00094
Al8 0.00391 0.05156 0.01150
Al9 0.00040 -0.00864 0.00162
Al10 -0.02836 0.05205 0.04898
Al11 -0.00045 -0.01278 0.00037
Al12 -0.00544 -0.00971 0.01423
Al13 -0.00033 -0.00698 -0.00111
Al14 -0.03694 0.06847 0.00615
Al15 0.00010 -0.00869 0.00172
Al16 0.00189 0.01817 0.00264
K1 -0.00022 -0.00213 -0.00054
K2 -0.00217 0.00431 -0.00011
Gd1 0.00082 -0.01913 -0.00143
Gd2 -0.00148 0.00046 -0.00690

O15 moved by -0.00526 -0.01405 0.00000; energy -46406.222267
O1 0.00003 0.01084 0.00165
O2 0.00018 -0.00872 -0.00234
O3 -0.00035 0.00156 0.00393
O4 -0.00088 -0.00404 0.00054
O5 0.00057 -0.00649 0.00091
O6 -0.00320 -0.01839 0.01776
O7 0.00018 0.00081 -0.00166
O8 0.00152 -0.00734 0.00434
O9 -0.00148 -0.00818 -0.00551
O10 0.00084 0.00219 0.00114
O11 0.00404 -0.01315 -0.01359
O12 0.00119 -0.00678 -0.00073
O13 0.00007 -0.00268 -0.00048
O14 -0.00042 0.00166 -0.00441
O15 0.01784 0.62311 0.00390
O16 -0.00006 -0.01007 -0.00118
O17 -0.01781 -0.04236 -0.02818
O18 -0.00184 -0.01191 -0.00238
O19 0.00210 -0.00705 -0.00134
O20 0.00084 0.00326 -0.00585
O21 0.01018 -0.01052 0.00275
O22 -0.00067 -0.00742 -0.00061
O23 0.00150 -0.00738 0.00183
O24 -0.02294 -0.02725 -0.00321
O25 -0.00204 0.00327 0.00529
O26 -0.00209 -0.00755 0.00310
O27 0.00091 -0.00972 0.00199
O28 0.01713 -0.02932 0.01914
Al1 0.00047 -0.00878 0.00152
Al2 -0.00054 0.00802 -0.00176
Al3 0.00132 0.00775 0.00161
Al4 0.00004 -0.00943 -0.00073
Al5 -0.00615 0.00811 0.01043
Al6 0.00218 0.00580 0.00555
Al7 -0.00400 0.00663 -0.00695
Al8 0.00421 0.00733 -0.00844
Al9 -0.00174 -0.23450 0.03214
Al10 0.00035 0.01190 0.00129
Al11 -0.00160 0.01297 -0.00203
Al12 -0.01759 -0.21713 -0.02783
Al13 0.00500 0.00983 -0.00788
Al14 -0.00326 0.01277 -0.00653
Al15 0.00789 0.01136 0.00463
Al16 -0.00246 0.01088 0.00952
K1 -0.00095 -0.00980 -0.00034
K2 0.00005 0.00545 0.00031
Gd1 0.01183 -0.05756 -0.00307
Gd2 -0.00037 0.01800 0.00177

O15 moved by 0.00526 0.01405 0.00000; energy -46406.222258
O1 -0.00053 -0.01084 0.00280
O2 0.00033 0.00871 -0.00206
O3 -0.00031 -0.00186 -0.00341
O4 -0.00008 0.00273 -0.00036
O5 0.00012 0.00704 -0.00169
O6 0.00250 0.01877 -0.01682
O7 0.00078 -0.00209 0.00147
O8 -0.00086 0.00701 -0.00486
O9 0.00212 0.00847 0.00497
O10 0.00012 -0.00090 -0.00132
O11 -0.00480 0.01258 0.01440
O12 -0.00046 0.00624 -0.00003
O13 -0.00103 0.00400 0.00066
O14 -0.00024 -0.00135 0.00495
O15 -0.01959 -0.62436 -0.00839
O16 0.00021 0.01008 -0.00116
O17 0.01742 0.04161 0.02558
O18 0.00262 0.01103 0.00191
O19 -0.00165 0.00696 0.00307
O20 -0.00131 -0.00326 0.00413
O21 -0.01099 0.00979 -0.00226
O22 0.00070 0.00767 0.00255
O23 -0.00145 0.00716 0.00009
O24 0.02273 0.02877 0.00380
O25 0.00160 -0.00323 -0.00707
O26 0.00254 0.00763 -0.00136
O27 -0.00018 0.01065 -0.00245
O28 -0.01748 0.02931 -0.02132
Al1 -0.00094 0.00892 -0.00112
Al2 0.00103 -0.00783 0.00134
Al3 -0.00082 -0.00795 -0.00202
Al4 -0.00054 0.00931 0.00113
Al5 0.00645 -0.00830 -0.00965
Al6 -0.00253 -0.00597 -0.00630
Al7 0.00361 -0.00645 0.00619
Al8 -0.00383 -0.00714 0.00919
Al9 0.00485 0.21434 -0.02785
Al10 -0.00135 -0.01266 -0.00200
Al11 0.00059 -0.01221 0.00133
Al12 0.01839 0.23864 0.03237
Al13 -0.00575 -0.00963 0.00559
Al14 0.00401 -0.01258 0.00892
Al15 -0.00702 -0.01160 -0.00234
Al16 0.00163 -0.01113 -0.01191
K1 0.00081 0.00980 -0.00036
K2 0.00008 -0.00545 0.00040
Gd1 -0.01107 0.05761 0.00012
Gd2 -0.00046 -0.01801 0.00113

O15 moved by 0.00002 0.00000 -0.01500; energy -46406.226057
O1 -0.00047 0.00000 -0.00600
O2 0.00047 0.00000 -0.00388
O3 -0.00090 0.00119 -0.00367
O4 -0.00051 -0.00022 -0.00222
O5 0.00135 0.00206 0.00171
O6 0.00422 0.01877 -0.00530
O7 0.00089 -0.00083 -0.00554
O8 0.00010 0.00304 -0.00273
O9 0.00010 -0.00304 -0.00273
O10 0.00089 0.00083 -0.00554
O11 0.00422 -0.01877 -0.00530
O12 0.00135 -0.00206 0.00171
O13 -0.00051 0.00022 -0.00222
O14 -0.00090 -0.00119 -0.00367
O15 0.01765 0.00000 0.08366
O16 0.00004 0.00000 -0.00024
O17 -0.01133 -0.02655 -0.00128
O18 0.00026 -0.00081 0.00313
O19 0.00107 -0.00284 -0.00166
O20 0.00075 -0.00544 -0.00423
O21 -0.00373 0.00343 0.01273
O22 -0.00129 -0.00189 0.00150
O23 -0.00129 0.00189 0.00150
O24 -0.00373 -0.00343 0.01273
O25 0.00075 0.00544 -0.00423
O26 0.00107 0.00284 -0.00166
O27 0.00026 0.00081 0.00313
O28 -0.01133 0.02655 -0.00128
Al1 -0.00074 0.00174 0.00911
Al2 0.00018 -0.00024 0.00298
Al3 0.00018 0.00024 0.00298
Al4 -0.00074 -0.00174 0.00911
Al5 -0.00067 0.00525 0.00573
Al6 0.00188 0.00376 0.00661
Al7 0.00188 -0.00376 0.00661
Al8 -0.00067 -0.00525 0.00573
Al9 0.00084 0.02571 -0.03771
Al10 -0.00033 0.00035 -0.00372
Al11 -0.00033 -0.00035 -0.00372
Al12 0.00084 -0.02571 -0.03771
Al13 -0.00499 -0.00436 -0.00273
Al14 0.00479 -0.00394 -0.00489
Al15 0.00479 0.00394 -0.00489
Al16 -0.00499 0.00436 -0.00273
K1 0.00033 0.00000 0.00868
K2 0.00005 0.00000 0.00054
Gd1 -0.00141 0.00000 -0.01941
Gd2 -0.00040 0.00000 0.00107

O15 moved by -0.00002 0.00000 0.01500; energy -46406.226100
O1 -0.00005 0.00000 0.01043
O2 0.00004 0.00000 -0.00052
O3 0.00024 -0.00155 0.00416
O4 -0.00045 -0.00107 0.00241
O5 -0.00065 -0.00152 -0.00245
O6 -0.00500 -0.01842 0.00606
O7 0.00007 -0.00052 0.00537
O8 0.00057 -0.00337 0.00224
O9 0.00057 0.00337 0.00224
O10 0.00007 0.00052 0.00537
O11 -0.00500 0.01842 0.00606
O12 -0.00065 0.00152 -0.00245
O13 -0.00045 0.00107 0.00241
O14 0.00024 0.00155 0.00416
O15 -0.01719 0.00000 -0.07982
O16 0.00010 0.00000 -0.00211
O17 0.01121 0.02667 -0.00050
O18 0.00047 -0.00012 -0.00361
O19 -0.00063 0.00277 0.00339
O20 -0.00117 0.00529 0.00251
O21 0.00291 -0.00423 -0.01230
O22 0.00133 0.00213 0.00041
O23 0.00133 -0.00213 0.00041
O24 0.00291 0.00423 -0.01230
O25 -0.00117 -0.00529 0.00251
O26 -0.00063 -0.00277 0.00339
O27 0.00047 0.00012 -0.00361
O28 0.01121 -0.02667 -0.00050
Al1 0.00024 -0.00151 -0.00871
Al2 0.00030 0.00040 -0.00340
Al3 0.00030 -0.00040 -0.00340
Al4 0.00024 0.00151 -0.00871
Al5 0.00107 -0.00541 -0.00504
Al6 -0.00225 -0.00397 -0.00734
Al7 -0.00225 0.00397 -0.00734
Al8 0.00107 0.00541 -0.00504
Al9 0.00016 -0.02543 0.03773
Al10 -0.00067 -0.00110 0.00303
Al11 -0.00067 0.00110 0.00303
Al12 0.00016 0.02543 0.03773
Al13 0.00421 0.00457 0.00049
Al14 -0.00403 0.00419 0.00716
Al15 -0.00403 -0.00419 0.00716
Al16 0.00421 -0.00457 0.00049
K1 -0.00047 0.00000 -0.00927
K2 0.00009 0.00000 0.00017
Gd1 0.00204 0.00000 0.01599
Gd2 -0.00043 0.00000 0.00185

O17 moved by -0.01500 0.00000 0.00000; energy -46406.224630
O1 -0.00010 -0.00035 -0.00021
O2 -0.00013 -0.00029 -0.00272
O3 0.00000 -0.00063 0.00065
O4 -0.00061 -0.00016 -0.00015
O5 0.00025 0.00097 -0.00008
O6 0.00071 0.00021 -0.00114
O7 0.00188 -0.00085 0.00073
O8 0.00052 0.00021 -0.00020
O9 0.00066 -0.01356 -0.00914
O10 0.00056 0.00081 -0.00044
O11 0.00001 -0.00148 -0.00028
O12 -0.01958 0.02431 -0.00177
O13 -0.00103 0.00040 0.00137
O14 -0.00043 0.00031 -0.00018
O15 -0.00065 -0.01870 -0.01010
O16 0.00119 0.00115 -0.00248
O17 0.27561 0.06082 0.06021
O18 0.00055 -0.00022 -0.00011
O19 0.00034 -0.00012 0.00062
O20 -0.07000 -0.00424 -0.00630
O21 -0.05269 0.00148 0.01670
O22 -0.00024 0.00040 0.00089
O23 -0.00049 -0.00089 0.00012
O24 -0.00139 0.00117 0.00183
O25 -0.00117 0.00246 -0.00222
O26 0.00039 0.00066 0.00075
O27 0.00120 -0.00737 0.00436
O28 0.00097 -0.00021 -0.00004
Al1 -0.00136 0.00131 0.00396
Al2 0.00009 -0.00013 -0.00014
Al3 0.00260 -0.00038 0.00121
Al4 -0.00071 -0.00070 0.00134
Al5 -0.02677 0.01104 0.00334
Al6 0.00009 -0.00003 0.00024
Al7 0.00036 -0.00018 -0.00015
Al8 0.00103 -0.00059 0.00028
Al9 -0.06494 -0.02573 -0.06691
Al10 -0.00038 -0.00118 -0.00051
Al11 -0.00580 -0.00408 0.00761
Al12 0.00128 0.00437 -0.00073
Al13 -0.00197 0.00053 -0.00382
Al14 -0.00008 -0.00094 0.00053
Al15 -0.03744 -0.02046 0.00235
Al16 -0.00105 -0.00026 -0.00132
K1 0.00010 0.00016 0.00013
K2 -0.00033 -0.00081 -0.00029
Gd1 -0.00117 -0.00841 0.00034
Gd2 0.00010 0.00013 0.00189

O17 moved by 0.01500 0.00000 0.00000; energy -46406.224652
O1 -0.00037 0.00037 0.00458
O2 0.00065 0.00032 -0.00167
O3 -0.00067 0.00028 -0.00014
O4 -0.00035 -0.00114 0.00032
O5 0.00046 -0.00041 -0.00068
O6 -0.00148 0.00033 0.00179
O7 -0.00094 -0.00045 -0.00077
O8 0.00014 -0.00052 -0.00032
O9 0.00025 0.01408 0.00886
O10 0.00040 0.00051 0.00026
O11 -0.00072 0.00094 0.00105
O12 0.02042 -0.02541 0.00101
O13 0.00006 0.00086 -0.00119
O14 -0.00024 0.00002 0.00068
O15 0.00023 0.01859 0.01243
O16 -0.00106 -0.00115 0.00014
O17 -0.27127 -0.05661 -0.06537
O18 0.00020 -0.00069 -0.00035
O19 0.00010 0.00006 0.00111
O20 0.06920 0.00413 0.00351
O21 0.05139 -0.00239 -0.01525
O22 0.00027 -0.00015 0.00104
O23 0.00053 0.00062 0.00182
O24 0.00062 -0.00025 -0.00134
O25 0.00070 -0.00234 0.00046
O26 0.00006 -0.00058 0.00099
O27 -0.00032 0.00841 -0.00494
O28 -0.00100 -0.00002 -0.00188
Al1 0.00074 -0.00113 -0.00345
Al2 0.00040 0.00028 -0.00026
Al3 -0.00217 0.00022 -0.00169
Al4 0.00021 0.00050 -0.00091
Al5 0.02789 -0.01239 -0.00418
Al6 -0.00046 -0.00016 -0.00098
Al7 -0.00065 0.00034 -0.00060
Al8 -0.00065 0.00075 0.00047
Al9 0.06751 0.02643 0.07213
Al10 -0.00062 0.00042 -0.00020
Al11 0.00490 0.00484 -0.00832
Al12 -0.00029 -0.00358 0.00143
Al13 0.00104 -0.00019 0.00144
Al14 0.00087 0.00113 0.00178
Al15 0.03292 0.01593 0.00021
Al16 0.00025 0.00002 -0.00100
K1 -0.00023 -0.00016 -0.00084
K2 0.00047 0.00079 0.00101
Gd1 0.00155 0.00869 -0.00322
Gd2 -0.00095 -0.00017 0.00102

O17 moved by 0.00002 0.00000 -0.01500; energy -46406.224347
O1 -0.00214 0.00775 0.00112
O2 -0.00003 -0.00338 -0.00659
O3 -0.00081 -0.00052 -0.01097
O4 -0.00046 -0.00142 -0.00002
O5 0.00035 -0.00032 0.00044
O6 -0.00216 0.00638 -0.03588
O7 0.00243 -0.00623 -0.04509
O8 0.00040 -0.00128 0.00048
O9 -0.01115 -0.03299 -0.01257
O10 0.00086 0.00158 -0.00039
O11 -0.00002 -0.00190 -0.00128
O12 -0.00115 0.00035 0.01436
O13 0.00172 -0.00329 -0.00498
O14 -0.00050 0.00077 -0.00113
O15 -0.00949 -0.02506 0.00071
O16 -0.00094 0.00131 -0.00064
O17 0.05718 0.09745 0.31278
O18 0.00030 -0.00089 -0.00007
O19 0.00036 -0.00056 -0.00027
O20 -0.01067 -0.00030 -0.00672
O21 0.02106 0.00060 -0.00738
O22 -0.00006 0.00014 0.00043
O23 -0.00081 0.00305 -0.00291
O24 -0.00194 -0.00166 0.00079
O25 -0.00019 0.00013 0.00118
O26 0.00018 0.00038 -0.00791
O27 0.00517 0.01982 -0.00522
O28 0.00089 -0.00209 0.00097
Al1 0.00902 -0.00616 0.01804
Al2 0.00009 0.00210 0.00013
Al3 0.00272 0.00462 0.01090
Al4 0.00005 -0.00422 0.00069
Al5 0.01014 -0.00739 -0.04650
Al6 0.00009 0.00027 0.00126
Al7 -0.00033 -0.00052 0.02154
Al8 0.00018 0.00078 -0.00101
Al9 -0.06909 -0.03643 -0.13768
Al10 -0.00039 -0.00046 -0.00083
Al11 0.00441 -0.00796 -0.00336
Al12 -0.00004 0.00773 0.00088
Al13 -0.00688 -0.00852 0.01395
Al14 0.00019 0.00133 -0.00037
Al15 0.00383 0.00012 -0.04295
Al16 -0.00076 0.00082 0.00025
K1 -0.00024 -0.00053 0.00379
K2 -0.00020 0.00214 -0.00033
Gd1 -0.00060 -0.00292 -0.02773
Gd2 -0.00056 -0.00261 0.00608

O17 moved by -0.00002 0.00000 0.01500; energy -46406.224291
O1 0.00159 -0.00770 0.00333
O2 0.00054 0.00337 0.00220
O3 0.00015 0.00019 0.01150
O4 -0.00050 0.00011 0.00021
O5 0.00036 0.00086 -0.00121
O6 0.00154 -0.00589 0.03736
O7 -0.00137 0.00480 0.04397
O8 0.00027 0.00096 -0.00099
O9 0.01175 0.03302 0.01225
O10 0.00010 -0.00026 0.00022
O11 -0.00068 0.00137 0.00203
O12 0.00168 -0.00070 -0.01521
O13 -0.00266 0.00456 0.00521
O14 -0.00016 -0.00043 0.00164
O15 0.00946 0.02518 0.00149
O16 0.00109 -0.00130 -0.00173
O17 -0.06766 -0.09820 -0.32015
O18 0.00046 -0.00003 -0.00041
O19 0.00009 0.00048 0.00200
O20 0.01009 0.00019 0.00516
O21 -0.02204 -0.00154 0.00774
O22 0.00009 0.00009 0.00149
O23 0.00088 -0.00334 0.00480
O24 0.00119 0.00257 -0.00034
O25 -0.00024 -0.00008 -0.00288
O26 0.00024 -0.00040 0.00965
O27 -0.00451 -0.01906 0.00466
O28 -0.00094 0.00185 -0.00290
Al1 -0.00936 0.00632 -0.01768
Al2 0.00041 -0.00191 -0.00055
Al3 -0.00225 -0.00478 -0.01141
Al4 -0.00054 0.00401 -0.00030
Al5 -0.00709 0.00429 0.04399
Al6 -0.00046 -0.00045 -0.00200
Al7 -0.00013 0.00087 -0.02233
Al8 0.00018 -0.00060 0.00174
Al9 0.07781 0.03945 0.14740
Al10 -0.00061 -0.00029 0.00013
Al11 -0.00544 0.00881 0.00279
Al12 0.00104 -0.00698 -0.00016
Al13 0.00622 0.00887 -0.01621
Al14 0.00061 -0.00110 0.00269
Al15 -0.00277 -0.00011 0.04519
Al16 -0.00003 -0.00104 -0.00256
K1 0.00009 0.00048 -0.00451
K2 0.00033 -0.00216 0.00103
Gd1 0.00147 0.00300 0.02482
Gd2 -0.00028 0.00263 -0.00315

O17 moved by 0.00000 -0.01500 0.00000; energy -46406.225089
O1 0.00147 0.00244 0.01019
O2 -0.00068 -0.00700 -0.00521
O3 0.00008 0.00573 0.00025
O4 -0.00090 -0.00586 0.00074
O5 0.00083 -0.00607 -0.00102
O6 0.00055 0.01246 -0.00203
O7 -0.00058 0.01115 -0.00080
O8 0.00038 -0.00614 0.00127
O9 -0.01618 -0.03269 -0.03575
O10 0.00008 -0.00254 0.00107
O11 0.00068 -0.00636 -0.00314
O12 0.02652 -0.02136 0.00237
O13 -0.00067 0.00478 -0.00500
O14 -0.00007 -0.00295 0.00026
O15 -0.01788 -0.03768 -0.02510
O16 0.00047 -0.00788 0.00084
O17 0.05951 0.21420 0.09769
O18 -0.00053 -0.00742 -0.00146
O19 0.00146 -0.00592 0.00060
O20 -0.00170 0.02234 0.00220
O21 0.00211 0.02099 -0.00402
O22 -0.00026 -0.00621 0.00094
O23 -0.00075 0.00394 0.00416
O24 -0.00255 -0.00937 -0.00264
O25 0.00084 -0.00741 0.00295
O26 0.00054 0.00328 0.00021
O27 -0.00735 -0.01711 0.02193
O28 0.00008 -0.00836 0.00100
Al1 -0.00051 -0.01322 -0.00383
Al2 0.00031 0.00864 -0.00130
Al3 0.00489 0.00069 0.01248
Al4 0.00073 0.00365 -0.00288
Al5 0.00551 -0.05203 -0.00934
Al6 -0.00008 0.00638 0.00012
Al7 0.00003 -0.00903 0.00180
Al8 -0.00072 0.00842 -0.00201
Al9 -0.02412 -0.05343 -0.03353
Al10 -0.00051 0.00899 0.00074
Al11 -0.00432 0.00840 -0.01451
Al12 -0.00105 0.01546 0.00278
Al13 0.00259 -0.01502 -0.00407
Al14 0.00067 0.01027 0.00080
Al15 -0.01823 -0.06106 -0.00132
Al16 -0.00004 0.00828 0.00175
K1 -0.00007 -0.00203 0.00057
K2 -0.00029 0.00609 0.00136
Gd1 -0.01072 0.00544 -0.01054
Gd2 0.00041 0.01211 -0.00155

O17 moved by 0.00000 0.01500 0.00000; energy -46406.225111
O1 -0.00202 -0.00256 -0.00590
O2 0.00117 0.00703 0.00077
O3 -0.00074 -0.00606 0.00024
O4 -0.00006 0.00457 -0.00057
O5 -0.00012 0.00665 0.00026
O6 -0.00128 -0.01191 0.00257
O7 0.00156 -0.01241 0.00085
O8 0.00029 0.00584 -0.00180
O9 0.01646 0.03224 0.03448
O10 0.00087 0.00384 -0.00127
O11 -0.00140 0.00585 0.00394
O12 -0.02520 0.02049 -0.00312
O13 -0.00032 -0.00338 0.00518
O14 -0.00059 0.00327 0.00026
O15 0.01826 0.03844 0.02819
O16 -0.00032 0.00794 -0.00318
O17 -0.05783 -0.21026 -0.09800
O18 0.00129 0.00654 0.00100
O19 -0.00102 0.00587 0.00113
O20 0.00114 -0.02252 -0.00364
O21 -0.00269 -0.02209 0.00424
O22 0.00029 0.00647 0.00099
O23 0.00076 -0.00409 -0.00222
O24 0.00182 0.01038 0.00314
O25 -0.00130 0.00756 -0.00476
O26 -0.00007 -0.00310 0.00151
O27 0.00791 0.01775 -0.02202
O28 -0.00011 0.00817 -0.00294
Al1 0.00001 0.01357 0.00417
Al2 0.00018 -0.00849 0.00090
Al3 -0.00439 -0.00098 -0.01288
Al4 -0.00123 -0.00380 0.00333
Al5 -0.00378 0.05040 0.00777
Al6 -0.00029 -0.00658 -0.00087
Al7 -0.00034 0.00904 -0.00252
Al8 0.00110 -0.00828 0.00278
Al9 0.02522 0.05234 0.03452
Al10 -0.00049 -0.00979 -0.00145
Al11 0.00328 -0.00776 0.01378
Al12 0.00208 -0.01477 -0.00209
Al13 -0.00343 0.01504 0.00183
Al14 0.00012 -0.01012 0.00153
Al15 0.01580 0.05875 0.00364
Al16 -0.00076 -0.00854 -0.00411
K1 -0.00006 0.00211 -0.00129
K2 0.00042 -0.00611 -0.00065
Gd1 0.01104 -0.00437 0.00778
Gd2 -0.00124 -0.01220 0.00444

O18 moved by -0.01500 0.00000 0.00000; energy -46406.224055
O1 -0.00007 -0.00019 0.00169
O2 0.00040 -0.00019 -0.00100
O3 -0.00053 -0.00058 0.00002
O4 -0.00003 -0.00050 0.00109
O5 -0.04910 -0.00053 -0.00824
O6 -0.00027 -0.00015 0.00047
O7 0.00058 -0.00069 -0.00010
O8 0.00172 0.00052 0.00046
O9 0.00039 0.00001 0.00004
O10 0.00015 0.00037 -0.00056
O11 -0.00248 0.01286 -0.00801
O12 0.00010 -0.00176 0.00067
O13 -0.00052 0.00056 0.00010
O14 -0.00010 -0.00070 0.00187
O15 -0.00248 -0.00146 0.00107
O16 -0.01731 -0.01765 -0.00449
O17 0.00016 -0.00079 -0.00104
O18 0.34819 0.08151 0.00958
O19 0.00306 0.00064 -0.00313
O20 -0.00044 -0.00069 -0.00087
O21 -0.00033 -0.00144 0.00039
O22 -0.05229 -0.00235 0.02295
O23 -0.00098 -0.00229 -0.00059
O24 -0.01378 -0.02594 -0.00180
O25 -0.00020 0.00013 -0.00241
O26 0.00101 0.00099 0.00096
O27 0.00120 -0.00045 -0.00035
O28 0.00066 0.00753 0.00390
Al1 -0.00016 0.00045 0.00044
Al2 -0.00068 0.00054 -0.00031
Al3 0.00043 -0.00055 -0.00054
Al4 -0.00154 -0.00007 0.00029
Al5 -0.00005 0.00063 0.00005
Al6 0.00388 0.00399 -0.00006
Al7 -0.00091 0.00055 0.00018
Al8 0.00172 0.00123 -0.00032
Al9 0.00035 0.00096 0.00007
Al10 -0.17038 -0.04432 -0.00010
Al11 -0.00184 0.00639 -0.00132
Al12 0.01105 -0.00489 -0.00144
Al13 0.00014 0.00084 -0.00084
Al14 -0.02615 -0.00901 -0.00251
Al15 0.00079 0.00089 0.00082
Al16 -0.02470 -0.00175 -0.00714
K1 0.00014 -0.00009 -0.00048
K2 0.00059 0.00012 -0.00086
Gd1 -0.00134 0.00222 0.00123
Gd2 -0.00802 -0.00491 0.00017

O18 moved by 0.01500 0.00000 0.00000; energy -46406.223976
O1 -0.00044 0.00020 0.00272
O2 0.00012 0.00018 -0.00342
O3 -0.00013 0.00026 0.00049
O4 -0.00094 -0.00082 -0.00091
O5 0.04967 0.00090 0.00666
O6 -0.00043 0.00070 0.00029
O7 0.00038 -0.00061 -0.00009
O8 -0.00110 -0.00085 -0.00077
O9 0.00027 0.00032 -0.00056
O10 0.00080 0.00095 0.00038
O11 0.00153 -0.01342 0.00877
O12 0.00061 0.00125 -0.00145
O13 -0.00044 0.00075 0.00008
O14 -0.00054 0.00099 -0.00136
O15 0.00234 0.00150 0.00128
O16 0.01763 0.01803 0.00220
O17 -0.00019 0.00104 -0.00088
O18 -0.36564 -0.08642 -0.01029
O19 -0.00270 -0.00077 0.00456
O20 0.00000 0.00062 -0.00086
O21 -0.00042 0.00053 0.00008
O22 0.05178 0.00246 -0.02000
O23 0.00104 0.00207 0.00255
O24 0.01317 0.02659 0.00226
O25 -0.00023 -0.00009 0.00067
O26 -0.00057 -0.00091 0.00078
O27 -0.00046 0.00138 -0.00012
O28 -0.00085 -0.00772 -0.00578
Al1 -0.00033 -0.00028 -0.00002
Al2 0.00105 -0.00033 -0.00010
Al3 0.00006 0.00038 0.00013
Al4 0.00102 -0.00013 0.00012
Al5 0.00043 -0.00083 0.00070
Al6 -0.00414 -0.00404 -0.00077
Al7 0.00054 -0.00038 -0.00093
Al8 -0.00122 -0.00093 0.00116
Al9 0.00066 -0.00174 0.00063
Al10 0.18907 0.04870 -0.00031
Al11 0.00084 -0.00573 0.00062
Al12 -0.01002 0.00579 0.00213
Al13 -0.00094 -0.00064 -0.00149
Al14 0.02663 0.00852 0.00379
Al15 0.00000 -0.00113 0.00151
Al16 0.02354 0.00094 0.00556
K1 -0.00028 0.00008 -0.00023
K2 -0.00045 -0.00014 0.00160
Gd1 0.00217 -0.00226 -0.00415
Gd2 0.00713 0.00502 0.00276

O18 moved by 0.00002 0.00000 -0.01500; energy -46406.225076
O1 -0.00017 -0.00153 -0.00041
O2 0.00083 -0.00098 -0.01026
O3 -0.00039 -0.00105 -0.00035
O4 -0.00067 0.00015 -0.01137
O5 -0.00216 -0.00551 -0.00709
O6 -0.00029 -0.00107 0.00114
O7 0.00063 -0.00137 -0.00102
O8 0.00033 -0.00110 -0.04593
O9 0.00014 0.00054 -0.00097
O10 0.00084 0.00070 -0.00899
O11 -0.00877 0.02092 -0.00045
O12 0.00025 -0.00057 0.00092
O13 -0.00021 0.00037 -0.00125
O14 0.00049 0.00461 -0.00469
O15 0.00005 -0.00231 0.00455
O16 -0.00145 -0.00330 0.01130
O17 0.00011 -0.00111 -0.00079
O18 0.01260 0.01469 0.21578
O19 0.00123 0.00080 -0.05573
O20 -0.00052 -0.00118 -0.00133
O21 -0.00022 -0.00209 0.00126
O22 0.01594 0.00424 -0.00663
O23 0.00159 -0.00301 0.00151
O24 -0.00228 -0.00252 0.01214
O25 -0.00081 -0.00519 -0.00575
O26 -0.00084 -0.00270 -0.00059
O27 0.00027 -0.00124 0.00188
O28 0.00466 -0.02220 -0.00588
Al1 -0.00036 0.00146 0.00149
Al2 -0.00074 -0.00193 0.02463
Al3 0.00005 0.00087 0.00275
Al4 0.00000 0.00070 0.00954
Al5 0.00013 0.00040 0.00106
Al6 0.00569 -0.00922 0.01395
Al7 0.00026 0.00189 0.00102
Al8 -0.00513 0.00758 0.01658
Al9 0.00066 0.00154 -0.00087
Al10 -0.00824 -0.00633 -0.04986
Al11 -0.00107 0.00119 -0.00293
Al12 0.00054 0.00284 -0.01629
Al13 -0.00030 0.00252 -0.00216
Al14 -0.00684 -0.00468 -0.04271
Al15 0.00016 0.00086 0.00000
Al16 -0.00213 -0.00588 -0.03319
K1 0.00001 -0.00066 0.00029
K2 -0.00095 -0.00442 0.00371
Gd1 0.00197 0.00711 -0.00233
Gd2 -0.00486 0.01717 -0.00568

O18 moved by -0.00002 0.00000 0.01500; energy -46406.225072
O1 -0.00035 0.00152 0.00483
O2 -0.00035 0.00107 0.00582
O3 -0.00027 0.00073 0.00086
O4 -0.00029 -0.00147 0.01154
O5 0.00280 0.00601 0.00639
O6 -0.00042 0.00162 -0.00039
O7 0.00033 0.00007 0.00084
O8 0.00039 0.00069 0.04454
O9 0.00053 -0.00020 0.00047
O10 0.00015 0.00052 0.00879
O11 0.00811 -0.02156 0.00106
O12 0.00045 0.00001 -0.00166
O13 -0.00076 0.00095 0.00143
O14 -0.00117 -0.00432 0.00515
O15 -0.00017 0.00234 -0.00219
O16 0.00135 0.00306 -0.01373
O17 -0.00014 0.00135 -0.00113
O18 -0.00618 -0.00926 -0.21559
O19 -0.00069 -0.00091 0.05892
O20 0.00008 0.00110 -0.00039
O21 -0.00053 0.00118 -0.00079
O22 -0.01616 -0.00402 0.00851
O23 -0.00158 0.00277 0.00038
O24 0.00174 0.00370 -0.01162
O25 0.00035 0.00523 0.00406
O26 0.00130 0.00280 0.00231
O27 0.00050 0.00214 -0.00235
O28 -0.00463 0.02176 0.00401
Al1 -0.00013 -0.00127 -0.00108
Al2 0.00133 0.00205 -0.02501
Al3 0.00044 -0.00110 -0.00317
Al4 -0.00047 -0.00080 -0.00911
Al5 0.00023 -0.00059 -0.00033
Al6 -0.00612 0.00915 -0.01455
Al7 -0.00063 -0.00172 -0.00174
Al8 0.00541 -0.00731 -0.01591
Al9 0.00034 -0.00231 0.00157
Al10 0.00548 0.00509 0.04902
Al11 0.00006 -0.00034 0.00221
Al12 0.00043 -0.00214 0.01694
Al13 -0.00049 -0.00231 -0.00014
Al14 0.00541 0.00165 0.04110
Al15 0.00064 -0.00108 0.00230
Al16 -0.00005 0.00316 0.03342
K1 -0.00014 0.00066 -0.00099
K2 0.00107 0.00438 -0.00301
Gd1 -0.00113 -0.00712 -0.00063
Gd2 0.00394 -0.01691 0.00906

O18 moved by 0.00000 -0.01500 0.00000; energy -46406.225416
O1 -0.00045 -0.00453 0.00049
O2 -0.00010 0.00422 -0.01023
O3 -0.00053 -0.00547 -0.00120
O4 0.00048 0.00511 -0.00054
O5 -0.00183 0.01863 0.00020
O6 -0.00072 -0.00619 0.00152
O7 0.00082 -0.00517 -0.00078
O8 -0.00023 0.01182 -0.00050
O9 0.00003 -0.00332 -0.00003
O10 0.00012 0.00523 -0.00009
O11 0.01368 -0.01926 0.02392
O12 -0.00008 -0.00633 0.00291
O13 -0.00016 -0.00228 -0.00095
O14 -0.00030 0.00387 0.00472
O15 -0.00192 -0.01155 0.00083
O16 -0.02510 -0.02024 -0.00500
O17 0.00022 -0.00685 -0.00140
O18 0.08552 0.17118 0.01158
O19 -0.00071 0.01592 -0.00377
O20 -0.00127 -0.00583 -0.00127
O21 0.00061 -0.00799 0.00186
O22 -0.00185 0.02165 -0.00022
O23 0.00071 -0.00995 -0.00115
O24 -0.02697 -0.02951 -0.00294
O25 -0.00052 0.00262 -0.00560
O26 -0.00133 -0.00593 -0.00189
O27 0.00129 -0.00826 0.00145
O28 0.00797 -0.01768 -0.02060
Al1 -0.00041 0.00708 0.00166
Al2 -0.00044 -0.00905 0.00171
Al3 -0.00035 0.00327 0.00211
Al4 -0.00033 0.00008 0.00054
Al5 0.00015 0.00653 0.00019
Al6 -0.00225 -0.01600 -0.00640
Al7 -0.00003 0.00779 0.00222
Al8 -0.00222 -0.01306 0.00671
Al9 0.00048 0.01060 -0.00141
Al10 -0.03645 -0.05591 -0.00335
Al11 -0.00143 0.01532 -0.00385
Al12 -0.00048 0.00766 0.00322
Al13 -0.00012 0.00995 -0.00111
Al14 -0.00351 -0.04806 -0.00645
Al15 0.00029 0.00885 -0.00130
Al16 0.00308 -0.04092 -0.00912
K1 -0.00006 0.00400 -0.00146
K2 0.00090 -0.00117 -0.00259
Gd1 0.00143 0.01656 0.00375
Gd2 -0.00562 0.00255 0.02362

O18 moved by 0.00000 0.01500 0.00000; energy -46406.225424
O1 -0.00007 0.00459 0.00391
O2 0.00063 -0.00437 0.00599
O3 -0.00013 0.00518 0.00173
O4 -0.00145 -0.00642 0.00074
O5 0.00247 -0.01800 -0.00077
O6 0.00002 0.00677 -0.00076
O7 0.00014 0.00389 0.00061
O8 0.00091 -0.01217 0.00037
O9 0.00064 0.00364 -0.00049
O10 0.00083 -0.00384 -0.00008
O11 -0.01410 0.01841 -0.02268
O12 0.00078 0.00581 -0.00371
O13 -0.00080 0.00358 0.00115
O14 -0.00036 -0.00347 -0.00420
O15 0.00174 0.01157 0.00152
O16 0.02582 0.02051 0.00274
O17 -0.00026 0.00711 -0.00053
O18 -0.08226 -0.16790 -0.01260
O19 0.00119 -0.01613 0.00512
O20 0.00083 0.00578 -0.00047
O21 -0.00136 0.00711 -0.00141
O22 0.00202 -0.02143 0.00192
O23 -0.00071 0.00980 0.00308
O24 0.02558 0.02973 0.00336
O25 0.00007 -0.00242 0.00386
O26 0.00180 0.00605 0.00367
O27 -0.00054 0.00924 -0.00193
O28 -0.00782 0.01718 0.01826
Al1 -0.00008 -0.00695 -0.00126
Al2 0.00085 0.00941 -0.00217
Al3 0.00085 -0.00343 -0.00255
Al4 -0.00016 -0.00036 -0.00013
Al5 0.00022 -0.00673 0.00057
Al6 0.00189 0.01563 0.00571
Al7 -0.00034 -0.00765 -0.00300
Al8 0.00260 0.01301 -0.00606
Al9 0.00052 -0.01139 0.00212
Al10 0.03510 0.05485 0.00279
Al11 0.00043 -0.01463 0.00318
Al12 0.00149 -0.00703 -0.00251
Al13 -0.00068 -0.00979 -0.00122
Al14 0.00305 0.04673 0.00647
Al15 0.00051 -0.00911 0.00365
Al16 -0.00503 0.03870 0.00903
K1 -0.00007 -0.00403 0.00074
K2 -0.00077 0.00125 0.00333
Gd1 -0.00059 -0.01662 -0.00662
Gd2 0.00461 -0.00166 -0.02046

O19 moved by -0.01500 0.00000 0.00000; energy -46406.224930
O1 0.00081 0.00126 0.00315
O2 0.00211 0.01738 0.00908
O3 -0.00033 0.00060 0.00041
O4 -0.03879 -0.00211 -0.00323
O5 0.00093 -0.00040 -0.00124
O6 -0.00025 0.00135 0.00008
O7 0.00035 0.00023 0.00005
O8 0.00133 -0.00146 -0.00183
O9 0.00077 0.00136 0.00047
O10 0.00098 0.01225 -0.00944
O11 -0.00413 0.01820 0.01488
O12 0.00033 -0.00012 -0.00040
O13 -0.00120 0.00171 0.00027
O14 -0.01226 -0.01706 0.00234
O15 -0.00071 0.00224 0.00203
O16 -0.00099 -0.00151 -0.00024
O17 0.00011 0.00136 -0.00082
O18 0.00326 -0.00140 0.00084
O19 0.23396 -0.05347 -0.05833
O20 -0.00015 0.00091 -0.00072
O21 -0.00060 0.00059 -0.00006
O22 -0.06969 0.00148 -0.01008
O23 -0.00091 0.00095 0.00099
O24 -0.00035 0.00015 -0.00035
O25 -0.00039 0.00084 -0.00115
O26 0.00093 0.00144 0.00056
O27 0.00116 0.00203 -0.00130
O28 0.00014 -0.00042 -0.00099
Al1 -0.00014 -0.00119 -0.00015
Al2 -0.06172 0.02597 0.06374
Al3 -0.00002 -0.00330 -0.00040
Al4 -0.00658 0.00028 -0.00491
Al5 -0.00010 -0.00118 -0.00003
Al6 -0.01713 0.00730 -0.00323
Al7 -0.00034 -0.00107 -0.00047
Al8 0.00145 0.00254 0.00333
Al9 0.00040 -0.00218 0.00074
Al10 0.00211 0.00032 -0.00546
Al11 -0.00090 0.00139 0.00006
Al12 0.00371 -0.00003 -0.00253
Al13 -0.00020 -0.00148 -0.00099
Al14 -0.00005 0.00078 0.00163
Al15 0.00091 -0.00145 0.00136
Al16 -0.02927 -0.00867 -0.00484
K1 0.00035 -0.00104 -0.00030
K2 0.00044 0.00141 0.00102
Gd1 0.00015 -0.00224 -0.00162
Gd2 -0.00953 -0.00453 0.00811

O19 moved by 0.01500 0.00000 0.00000; energy -46406.224917
O1 -0.00131 -0.00126 0.00126
O2 -0.00136 -0.01742 -0.01350
O3 -0.00034 -0.00093 0.00010
O4 0.03801 0.00068 0.00411
O5 -0.00023 0.00094 0.00047
O6 -0.00046 -0.00081 0.00068
O7 0.00061 -0.00153 -0.00023
O8 -0.00065 0.00114 0.00126
O9 -0.00012 -0.00103 -0.00099
O10 -0.00017 -0.01090 0.00918
O11 0.00317 -0.01872 -0.01400
O12 0.00038 -0.00041 -0.00036
O13 0.00025 -0.00041 -0.00009
O14 0.01160 0.01708 -0.00182
O15 0.00056 -0.00223 0.00033
O16 0.00113 0.00158 -0.00215
O17 -0.00014 -0.00112 -0.00110
O18 -0.00251 0.00050 -0.00109
O19 -0.23746 0.05748 0.05751
O20 -0.00030 -0.00098 -0.00101
O21 -0.00016 -0.00150 0.00053
O22 0.06950 -0.00137 0.01091
O23 0.00096 -0.00120 0.00094
O24 -0.00038 0.00074 0.00081
O25 -0.00005 -0.00080 -0.00057
O26 -0.00049 -0.00136 0.00118
O27 -0.00041 -0.00110 0.00083
O28 -0.00019 0.00019 -0.00093
Al1 -0.00035 0.00137 0.00056
Al2 0.06160 -0.02489 -0.06079
Al3 0.00054 0.00316 0.00000
Al4 0.00601 -0.00047 0.00533
Al5 0.00047 0.00100 0.00078
Al6 0.02199 -0.01114 0.00306
Al7 -0.00004 0.00125 -0.00027
Al8 -0.00097 -0.00224 -0.00264
Al9 0.00060 0.00143 -0.00004
Al10 -0.00302 -0.00110 0.00492
Al11 -0.00010 -0.00067 -0.00077
Al12 -0.00267 0.00081 0.00320
Al13 -0.00059 0.00169 -0.00133
Al14 0.00077 -0.00059 0.00068
Al15 -0.00011 0.00122 0.00096
Al16 0.02803 0.00745 0.00141
K1 -0.00048 0.00103 -0.00041
K2 -0.00030 -0.00143 -0.00033
Gd1 0.00068 0.00225 -0.00129
Gd2 0.00851 0.00466 -0.00528

O19 moved by 0.00002 0.00000 -0.01500; energy -46406.224302
O1 0.00096 0.00311 0.00154
O2 0.01205 -0.02827 0.00031
O3 -0.00023 0.00038 0.00158
O4 -0.00748 0.00394 -0.00791
O5 0.00032 -0.00127 -0.01240
O6 -0.00066 0.00072 0.00113
O7 0.00072 -0.00074 0.00042
O8 0.00213 0.00481 -0.03217
O9 0.00000 -0.00199 -0.00216
O10 -0.00575 0.02506 -0.00803
O11 0.01163 -0.03137 -0.00913
O12 0.00051 0.00036 -0.00282
O13 0.00074 -0.00257 0.00043
O14 0.00145 0.00182 0.01356
O15 -0.00004 -0.00237 -0.00134
O16 0.00179 0.00597 -0.00453
O17 -0.00026 -0.00014 -0.00210
O18 -0.00356 -0.00494 -0.05832
O19 -0.05323 0.07999 0.31646
O20 -0.00008 0.00004 -0.00190
O21 -0.00038 -0.00006 -0.00024
O22 -0.00480 -0.00285 -0.00486
O23 -0.00132 0.00375 0.00299
O24 -0.00192 -0.00428 -0.00464
O25 -0.00052 0.00363 -0.00668
O26 -0.00009 -0.00058 0.00471
O27 0.00047 0.00324 -0.00168
O28 -0.00013 0.00049 -0.00973
Al1 -0.00033 -0.00097 -0.00037
Al2 0.06208 -0.02874 -0.13694
Al3 0.00197 0.00841 -0.00067
Al4 -0.00645 -0.01029 -0.00120
Al5 0.00037 0.00095 0.00219
Al6 0.00017 -0.00028 -0.04852
Al7 -0.00009 -0.00002 -0.00367
Al8 0.00526 -0.00669 0.01819
Al9 0.00053 0.00033 0.00070
Al10 -0.01119 -0.00353 0.01738
Al11 -0.00050 -0.00403 0.00177
Al12 -0.00138 0.00401 0.00997
Al13 -0.00094 -0.00135 -0.00275
Al14 0.00062 0.00259 0.02377
Al15 0.00042 -0.00041 0.00400
Al16 -0.00523 -0.00388 -0.04156
K1 0.00004 -0.00037 -0.00230
K2 0.00053 0.00348 0.00467
Gd1 0.00061 -0.00052 0.00357
Gd2 0.00120 -0.01456 -0.02072

O19 moved by -0.00002 0.00000 0.01500; energy -46406.224292
O1 -0.00147 -0.00309 0.00284
O2 -0.01165 0.02838 -0.00488
O3 -0.00044 -0.00069 -0.00106
O4 0.00657 -0.00530 0.00799
O5 0.00038 0.00179 0.01167
O6 -0.00004 -0.00016 -0.00037
O7 0.00024 -0.00056 -0.00061
O8 -0.00152 -0.00521 0.03217
O9 0.00066 0.00232 0.00164
O10 0.00687 -0.02407 0.00777
O11 -0.01233 0.03067 0.01017
O12 0.00020 -0.00089 0.00206
O13 -0.00171 0.00389 -0.00025
O14 -0.00193 -0.00126 -0.01317
O15 -0.00011 0.00238 0.00372
O16 -0.00161 -0.00596 0.00222
O17 0.00023 0.00039 0.00017
O18 0.00415 0.00395 0.05635
O19 0.06351 -0.08148 -0.32197
O20 -0.00037 -0.00011 0.00016
O21 -0.00037 -0.00085 0.00071
O22 0.00479 0.00300 0.00699
O23 0.00135 -0.00395 -0.00107
O24 0.00115 0.00517 0.00517
O25 0.00006 -0.00360 0.00491
O26 0.00054 0.00067 -0.00297
O27 0.00029 -0.00231 0.00121
O28 0.00011 -0.00082 0.00784
Al1 -0.00016 0.00113 0.00078
Al2 -0.06911 0.03262 0.14732
Al3 -0.00147 -0.00859 0.00026
Al4 0.00599 0.01019 0.00176
Al5 0.00000 -0.00114 -0.00144
Al6 -0.00065 0.00023 0.04785
Al7 -0.00028 0.00018 0.00293
Al8 -0.00499 0.00702 -0.01741
Al9 0.00047 -0.00109 0.00000
Al10 0.01004 0.00280 -0.01819
Al11 -0.00050 0.00476 -0.00248
Al12 0.00240 -0.00326 -0.00939
Al13 0.00014 0.00155 0.00043
Al14 0.00027 -0.00218 -0.02151
Al15 0.00037 0.00018 -0.00169
Al16 0.00252 0.00101 0.03679
K1 -0.00017 0.00034 0.00160
K2 -0.00042 -0.00353 -0.00396
Gd1 0.00023 0.00053 -0.00648
Gd2 -0.00223 0.01495 0.02341

O19 moved by 0.00000 -0.01500 0.00000; energy -46406.225151
O1 -0.00112 -0.00841 0.00495
O2 0.02065 -0.03666 -0.02786
O3 -0.00037 -0.00655 -0.00084
O4 0.00065 0.01720 0.00035
O5 -0.00022 0.00643 0.00067
O6 -0.00078 -0.00610 0.00131
O7 0.00144 -0.00685 -0.00038
O8 -0.00046 0.01153 -0.00228
O9 -0.00073 -0.00511 -0.00269
O10 0.01106 -0.01963 0.02634
O11 0.01912 -0.03206 -0.03537
O12 0.00005 -0.00383 0.00048
O13 0.00191 -0.00659 -0.00138
O14 -0.01991 -0.01783 0.00312
O15 0.00076 -0.00778 -0.00164
O16 0.00005 0.00341 0.00415
O17 -0.00011 -0.00576 -0.00148
O18 0.00108 0.01556 0.00075
O19 -0.05531 0.20611 0.08271
O20 -0.00116 -0.00607 -0.00094
O21 0.00028 -0.00625 0.00137
O22 0.00428 0.02251 0.00140
O23 0.00240 -0.00757 0.00108
O24 -0.00026 0.00302 -0.00498
O25 0.00060 0.00301 0.00274
O26 -0.00117 -0.00800 0.00150
O27 -0.00056 -0.00550 0.00249
O28 -0.00064 0.00311 -0.00138
Al1 -0.00030 0.00978 0.00116
Al2 0.01750 -0.05270 -0.02847
Al3 0.00194 0.01464 0.00314
Al4 0.00474 0.00822 -0.01281
Al5 0.00045 0.00724 0.00186
Al6 0.00964 -0.05248 0.00110
Al7 0.00039 0.00942 0.00037
Al8 -0.00315 -0.01472 -0.00753
Al9 0.00067 0.00821 -0.00058
Al10 0.00026 -0.01540 -0.00357
Al11 -0.00043 0.00441 -0.00315
Al12 -0.00368 0.00226 0.01236
Al13 -0.00059 0.00943 -0.00233
Al14 -0.00029 -0.00986 0.00129
Al15 -0.00058 0.00731 0.00051
Al16 -0.00128 -0.04861 -0.00113
K1 -0.00040 0.00699 -0.00051
K2 0.00047 -0.00182 0.00373
Gd1 0.00071 0.00987 -0.00221
Gd2 -0.00759 0.00245 -0.01737

O19 moved by 0.00000 0.01500 0.00000; energy -46406.225168
O1 0.00061 0.00847 -0.00053
O2 -0.02073 0.03736 0.02420
O3 -0.00030 0.00626 0.00136
O4 -0.00176 -0.01849 -0.00044
O5 0.00094 -0.00588 -0.00147
O6 0.00008 0.00668 -0.00056
O7 -0.00048 0.00557 0.00021
O8 0.00113 -0.01184 0.00154
O9 0.00140 0.00545 0.00220
O10 -0.00982 0.02063 -0.02601
O11 -0.01937 0.03077 0.03540
O12 0.00066 0.00329 -0.00125
O13 -0.00289 0.00794 0.00158
O14 0.01878 0.01787 -0.00256
O15 -0.00090 0.00781 0.00396
O16 0.00008 -0.00354 -0.00658
O17 0.00007 0.00603 -0.00045
O18 -0.00034 -0.01650 -0.00097
O19 0.05556 -0.20244 -0.07847
O20 0.00073 0.00602 -0.00079
O21 -0.00104 0.00536 -0.00092
O22 -0.00409 -0.02235 0.00089
O23 -0.00240 0.00741 0.00086
O24 -0.00048 -0.00203 0.00544
O25 -0.00105 -0.00283 -0.00449
O26 0.00163 0.00812 0.00025
O27 0.00134 0.00648 -0.00300
O28 0.00060 -0.00326 -0.00059
Al1 -0.00019 -0.00965 -0.00076
Al2 -0.01704 0.05262 0.02804
Al3 -0.00145 -0.01487 -0.00358
Al4 -0.00523 -0.00853 0.01319
Al5 -0.00008 -0.00745 -0.00113
Al6 -0.00750 0.05066 -0.00182
Al7 -0.00076 -0.00930 -0.00113
Al8 0.00352 0.01467 0.00841
Al9 0.00033 -0.00900 0.00130
Al10 -0.00127 0.01483 0.00281
Al11 -0.00058 -0.00366 0.00249
Al12 0.00468 -0.00160 -0.01163
Al13 -0.00021 -0.00928 0.00002
Al14 0.00104 0.00992 0.00109
Al15 0.00139 -0.00757 0.00183
Al16 -0.00103 0.04621 -0.00381
K1 0.00026 -0.00701 -0.00021
K2 -0.00034 0.00191 -0.00303
Gd1 0.00014 -0.00998 -0.00068
Gd2 0.00637 -0.00130 0.01980

Al1 moved by -0.01500 0.00000 0.00000; energy -46406.223660
O1 -0.02746 -0.01489 -0.00082
O2 -0.00047 -0.00069 -0.00246
O3 -0.06805 -0.02240 -0.08515
O4 -0.00057 -0.00069 0.00013
O5 0.00017 0.00031 -0.00017
O6 0.00004 0.00024 -0.00679
O7 -0.18243 0.05331 0.01008
O8 0.00045 -0.00031 -0.00009
O9 -0.00590 -0.00608 0.00639
O10 0.00015 0.00016 0.00048
O11 -0.00039 -0.00035 -0.00003
O12 0.00374 0.00405 -0.00267
O13 0.01400 0.00304 -0.00015
O14 -0.00028 0.00078 -0.00038
O15 0.00134 0.00021 0.00069
O16 0.00047 0.00099 -0.00123
O17 -0.00107 -0.00014 0.00813
O18 0.00046 -0.00062 -0.00035
O19 0.00033 -0.00009 0.00079
O20 -0.06224 -0.01784 0.06639
O21 -0.00123 0.00017 -0.00080
O22 -0.00014 0.00005 0.00080
O23 0.00238 0.00448 0.00344
O24 -0.00020 -0.00014 0.00005
O25 -0.00052 0.00176 0.00086
O26 -0.00603 -0.00489 -0.00532
O27 -0.00090 0.00055 0.00000
O28 -0.00047 -0.00109 -0.00067
Al1 0.40131 -0.00210 0.01203
Al2 0.00019 0.00032 -0.00026
Al3 0.01284 0.00136 0.00131
Al4 -0.00099 -0.00095 -0.00005
Al5 -0.04727 0.00765 -0.01412
Al6 -0.00006 -0.00025 -0.00029
Al7 -0.04231 0.00668 0.01096
Al8 0.00047 0.00020 -0.00006
Al9 -0.00774 -0.00199 0.00061
Al10 -0.00047 -0.00052 -0.00027
Al11 -0.00285 0.00065 -0.00035
Al12 0.00056 0.00104 0.00080
Al13 0.01336 -0.00714 -0.00473
Al14 0.00012 0.00044 0.00078
Al15 0.01447 -0.00918 0.00423
Al16 -0.00041 0.00005 -0.00067
K1 -0.01832 -0.00121 0.00057
K2 -0.00024 0.00007 0.00034
Gd1 0.01158 0.00466 -0.00414
Gd2 0.00060 0.00033 0.00216

Al1 moved by 0.01500 0.00000 0.00000; energy -46406.223554
O1 0.02677 0.01281 0.00490
O2 0.00098 0.00072 -0.00194
O3 0.06726 0.02088 0.08193
O4 -0.00038 -0.00060 0.00005
O5 0.00053 0.00026 -0.00058
O6 -0.00076 0.00033 0.00770
O7 0.20377 -0.06210 -0.01143
O8 0.00021 0.00000 -0.00043
O9 0.00667 0.00650 -0.00698
O10 0.00085 0.00116 -0.00068
O11 -0.00031 -0.00021 0.00080
O12 -0.00307 -0.00466 0.00192
O13 -0.01501 -0.00173 0.00036
O14 -0.00042 -0.00044 0.00087
O15 -0.00150 -0.00023 0.00167
O16 -0.00032 -0.00099 -0.00112
O17 0.00103 0.00038 -0.01025
O18 0.00029 -0.00029 -0.00012
O19 0.00012 0.00002 0.00095
O20 0.06107 0.01672 -0.06445
O21 0.00050 -0.00112 0.00128
O22 0.00017 0.00019 0.00112
O23 -0.00238 -0.00480 -0.00154
O24 -0.00056 0.00107 0.00043
O25 0.00004 -0.00163 -0.00258
O26 0.00657 0.00508 0.00715
O27 0.00167 0.00038 -0.00047
O28 0.00045 0.00087 -0.00125
Al1 -0.42150 0.01427 -0.00963
Al2 0.00030 -0.00016 -0.00015
Al3 -0.01240 -0.00134 -0.00173
Al4 0.00050 0.00069 0.00048
Al5 0.04790 -0.00837 0.01538
Al6 -0.00030 0.00007 -0.00044
Al7 0.04225 -0.00693 -0.01211
Al8 -0.00008 -0.00004 0.00081
Al9 0.00887 0.00127 0.00008
Al10 -0.00053 -0.00024 -0.00044
Al11 0.00188 0.00008 -0.00035
Al12 0.00045 -0.00029 -0.00012
Al13 -0.01435 0.00749 0.00252
Al14 0.00067 -0.00025 0.00154
Al15 -0.01383 0.00909 -0.00200
Al16 -0.00040 -0.00028 -0.00166
K1 0.01819 0.00156 -0.00158
K2 0.00038 -0.00009 0.00038
Gd1 -0.01079 -0.00477 0.00099
Gd2 -0.00145 -0.00035 0.00072

Al1 moved by 0.00002 0.00000 -0.01500; energy -46406.223225
O1 -0.00442 -0.03633 -0.04426
O2 0.00054 0.00221 -0.00564
O3 -0.07972 -0.04035 -0.18388
O4 -0.00012 0.00021 -0.00112
O5 0.00031 0.00174 0.00049
O6 -0.00298 0.00307 0.02001
O7 0.00755 -0.00312 -0.05001
O8 0.00036 0.00093 -0.00102
O9 0.00598 -0.01072 -0.00638
O10 0.00217 0.00216 -0.00266
O11 -0.00042 -0.00127 0.00237
O12 -0.00211 -0.01175 0.00997
O13 -0.00010 0.00399 -0.01898
O14 -0.00134 -0.00069 -0.00208
O15 0.00048 0.00116 0.01009
O16 0.00045 0.00180 0.00202
O17 0.00356 -0.00385 0.01682
O18 0.00060 0.00100 0.00105
O19 -0.00013 0.00092 0.00029
O20 0.05842 0.02651 -0.13742
O21 -0.00046 -0.00238 0.02506
O22 0.00008 0.00122 0.00129
O23 0.00145 0.01254 0.01208
O24 -0.00071 0.00277 0.00319
O25 -0.00043 0.00342 -0.00130
O26 -0.00491 0.01307 -0.00066
O27 0.00047 0.00016 0.00909
O28 0.00110 0.00298 -0.00045
Al1 0.01947 0.07620 0.46254
Al2 0.00019 -0.00143 0.00144
Al3 0.00172 -0.00501 0.02105
Al4 -0.00051 -0.00288 0.00506
Al5 0.01119 0.02539 0.01625
Al6 -0.00039 0.00016 0.00105
Al7 -0.01721 -0.02718 0.00584
Al8 0.00077 -0.00230 0.00179
Al9 0.00021 0.00168 -0.03066
Al10 -0.00031 -0.00192 -0.00186
Al11 -0.00072 -0.00043 -0.01364
Al12 0.00074 -0.00098 -0.00386
Al13 0.00511 -0.02534 -0.04627
Al14 0.00028 -0.00269 -0.00015
Al15 -0.00326 0.02488 -0.03425
Al16 -0.00112 -0.00054 -0.00302
K1 0.00087 0.01585 0.00054
K2 0.00003 0.00079 0.00121
Gd1 -0.00223 -0.03838 -0.04003
Gd2 -0.00052 -0.00726 -0.00098

Al1 moved by -0.00002 0.00000 0.01500; energy -46406.223241
O1 0.00376 0.03517 0.04801
O2 -0.00002 -0.00222 0.00122
O3 0.07030 0.03488 0.17106
O4 -0.00083 -0.00151 0.00130
O5 0.00040 -0.00119 -0.00123
O6 0.00207 -0.00242 -0.01923
O7 -0.00840 0.00241 0.05001
O8 0.00030 -0.00125 0.00052
O9 -0.00536 0.01110 0.00603
O10 -0.00119 -0.00079 0.00246
O11 -0.00029 0.00071 -0.00163
O12 0.00280 0.01121 -0.01069
O13 -0.00082 -0.00278 0.01917
O14 0.00067 0.00104 0.00254
O15 -0.00063 -0.00125 -0.00773
O16 -0.00031 -0.00179 -0.00437
O17 -0.00385 0.00416 -0.01889
O18 0.00015 -0.00192 -0.00152
O19 0.00058 -0.00100 0.00144
O20 -0.06648 -0.03016 0.14686
O21 -0.00025 0.00150 -0.02458
O22 -0.00004 -0.00099 0.00062
O23 -0.00144 -0.01281 -0.01022
O24 -0.00004 -0.00189 -0.00273
O25 -0.00003 -0.00329 -0.00036
O26 0.00531 -0.01294 0.00229
O27 0.00029 0.00083 -0.00957
O28 -0.00114 -0.00324 -0.00145
Al1 -0.00101 -0.06719 -0.45997
Al2 0.00030 0.00161 -0.00185
Al3 -0.00127 0.00516 -0.02145
Al4 0.00002 0.00259 -0.00461
Al5 -0.01076 -0.02563 -0.01587
Al6 0.00002 -0.00035 -0.00176
Al7 0.01689 0.02732 -0.00631
Al8 -0.00040 0.00246 -0.00107
Al9 0.00089 -0.00235 0.03136
Al10 -0.00070 0.00117 0.00115
Al11 -0.00026 0.00111 0.01295
Al12 0.00025 0.00179 0.00456
Al13 -0.00609 0.02518 0.04366
Al14 0.00051 0.00291 0.00244
Al15 0.00392 -0.02546 0.03682
Al16 0.00033 0.00033 0.00073
K1 -0.00096 -0.01581 -0.00107
K2 0.00011 -0.00079 -0.00050
Gd1 0.00302 0.03914 0.03758
Gd2 -0.00032 0.00723 0.00391

Al1 moved by 0.00000 -0.01500 0.00000; energy -46406.223516
O1 -0.01341 -0.22049 -0.01438
O2 0.00011 0.01395 -0.00052
O3 -0.02800 -0.04912 -0.04594
O4 0.00147 0.00906 0.00005
O5 -0.00088 0.00788 0.00192
O6 -0.00110 -0.00841 0.00740
O7 0.06881 -0.05704 -0.00419
O8 0.00037 0.00828 -0.00051
O9 -0.00332 0.00827 -0.01191
O10 0.00555 0.01518 -0.00196
O11 -0.00033 0.00363 -0.00191
O12 0.00031 -0.00211 -0.00538
O13 0.00860 0.01044 0.00065
O14 -0.00285 0.01288 -0.00723
O15 0.00067 -0.00969 0.00281
O16 -0.00004 0.00842 -0.00085
O17 0.00120 -0.01336 -0.00716
O18 0.00074 0.00657 0.00114
O19 -0.00106 0.00969 -0.00018
O20 -0.02559 -0.05225 0.02969
O21 -0.00080 -0.00973 0.00223
O22 0.00023 0.00870 -0.00103
O23 -0.00029 0.00064 0.00569
O24 -0.00084 0.00385 0.00123
O25 -0.00349 0.01484 0.00762
O26 -0.00018 0.00839 0.01122
O27 0.00035 0.00062 -0.00099
O28 0.00059 0.00365 0.00315
Al1 -0.00976 0.41906 0.06950
Al2 0.00001 -0.01505 0.00132
Al3 0.00161 -0.05049 -0.00536
Al4 0.00060 -0.04228 0.00306
Al5 0.00451 0.00306 0.02490
Al6 0.00144 -0.01261 0.00423
Al7 -0.00066 -0.00138 -0.02319
Al8 0.00177 -0.01296 -0.00318
Al9 -0.00001 0.01439 -0.00056
Al10 -0.00010 -0.01045 -0.00131
Al11 -0.00017 -0.00477 0.00032
Al12 0.00061 0.00147 -0.00040
Al13 -0.00172 0.00223 -0.02033
Al14 -0.00135 -0.01048 -0.00317
Al15 -0.00230 0.00499 0.02158
Al16 -0.00222 -0.01054 0.00244
K1 -0.00074 0.00248 0.01294
K2 0.00021 -0.00787 0.00141
Gd1 0.00299 0.01731 -0.05237
Gd2 -0.00152 -0.01886 -0.00249

Al1 moved by 0.00000 0.01500 0.00000; energy -46406.223389
O1 0.01463 0.24297 0.02393
O2 0.00039 -0.01385 -0.00384
O3 0.02731 0.04976 0.04617
O4 -0.00242 -0.01032 0.00012
O5 0.00158 -0.00728 -0.00268
O6 0.00037 0.00883 -0.00672
O7 -0.06685 0.05664 0.00397
O8 0.00029 -0.00855 -0.00003
O9 0.00384 -0.00791 0.01110
O10 -0.00457 -0.01385 0.00174
O11 -0.00039 -0.00413 0.00270
O12 0.00037 0.00140 0.00455
O13 -0.00921 -0.00912 -0.00043
O14 0.00221 -0.01259 0.00777
O15 -0.00082 0.00976 -0.00044
O16 0.00018 -0.00842 -0.00149
O17 -0.00124 0.01344 0.00532
O18 0.00001 -0.00745 -0.00159
O19 0.00149 -0.00973 0.00193
O20 0.02525 0.05307 -0.03148
O21 0.00006 0.00872 -0.00175
O22 -0.00018 -0.00844 0.00298
O23 0.00032 -0.00102 -0.00371
O24 0.00009 -0.00285 -0.00073
O25 0.00296 -0.01466 -0.00937
O26 0.00058 -0.00836 -0.00927
O27 0.00041 0.00018 0.00051
O28 -0.00061 -0.00381 -0.00509
Al1 0.00633 -0.44488 -0.07402
Al2 0.00049 0.01515 -0.00172
Al3 -0.00109 0.04928 0.00481
Al4 -0.00104 0.04247 -0.00241
Al5 -0.00404 -0.00246 -0.02403
Al6 -0.00183 0.01240 -0.00499
Al7 0.00033 0.00225 0.02229
Al8 -0.00139 0.01306 0.00397
Al9 0.00104 -0.01512 0.00124
Al10 -0.00090 0.00966 0.00060
Al11 -0.00081 0.00560 -0.00101
Al12 0.00039 -0.00082 0.00106
Al13 0.00083 -0.00154 0.01795
Al14 0.00214 0.01061 0.00550
Al15 0.00298 -0.00472 -0.01906
Al16 0.00144 0.01028 -0.00482
K1 0.00059 -0.00263 -0.01375
K2 -0.00006 0.00781 -0.00067
Gd1 -0.00215 -0.01759 0.04956
Gd2 0.00066 0.01879 0.00530

Al5 moved by -0.01500 0.00000 0.00000; energy -46406.224436
O1 0.00612 0.00498 -0.00259
O2 0.00501 0.00173 0.00288
O3 0.00168 0.00250 -0.00445
O4 -0.00021 -0.00007 0.00008
O5 0.00049 0.00051 -0.00064
O6 -0.00131 0.00110 0.00052
O7 -0.03401 0.01549 -0.01830
O8 0.00012 0.00068 -0.00041
O9 -0.02161 -0.01267 0.00431
O10 0.00090 0.00130 -0.00038
O11 -0.00022 -0.00062 0.00048
O12 -0.02952 0.00379 -0.00612
O13 -0.03103 0.01509 0.01575
O14 -0.00064 0.00029 0.00001
O15 -0.00332 -0.00551 0.00029
O16 -0.00200 -0.00329 0.00089
O17 -0.02776 0.00522 0.00820
O18 0.00013 -0.00049 -0.00029
O19 -0.00006 0.00023 0.00105
O20 -0.01718 -0.00701 -0.00028
O21 0.00362 0.00161 0.00611
O22 0.00030 0.00001 0.00124
O23 0.00053 0.00008 0.00086
O24 -0.00110 0.00062 0.00068
O25 -0.00037 0.00061 -0.00078
O26 0.00145 0.00337 0.00601
O27 0.00185 0.00287 -0.00553
O28 0.00082 0.00079 -0.00097
Al1 -0.04774 0.00463 0.01084
Al2 0.00037 -0.00154 -0.00041
Al3 -0.04215 -0.00080 -0.01754
Al4 0.00003 -0.00167 0.00079
Al5 0.30054 -0.02866 0.00344
Al6 -0.00008 -0.00018 -0.00033
Al7 0.02296 -0.01378 0.00132
Al8 0.00043 -0.00066 0.00075
Al9 0.01724 -0.00198 0.00238
Al10 -0.00039 0.00068 -0.00008
Al11 0.01236 0.00033 -0.00474
Al12 0.00034 0.00147 -0.00024
Al13 -0.00840 0.00110 -0.00151
Al14 0.00029 -0.00068 0.00128
Al15 -0.09898 0.01267 0.00454
Al16 -0.00071 -0.00025 -0.00138
K1 0.00087 0.00118 0.00004
K2 0.00375 -0.00002 0.00039
Gd1 -0.01104 -0.00504 -0.00862
Gd2 -0.00237 -0.00001 0.00041

Al5 moved by 0.01500 0.00000 0.00000; energy -46406.224441
O1 -0.00671 -0.00501 0.00701
O2 -0.00444 -0.00174 -0.00727
O3 -0.00237 -0.00280 0.00502
O4 -0.00075 -0.00124 0.00010
O5 0.00022 0.00003 -0.00013
O6 0.00061 -0.00056 0.00023
O7 0.03461 -0.01612 0.01716
O8 0.00054 -0.00101 -0.00010
O9 0.01729 0.00973 -0.00467
O10 0.00006 0.00000 0.00020
O11 -0.00049 0.00008 0.00028
O12 0.03066 -0.00485 0.00616
O13 0.03067 -0.01473 -0.01678
O14 -0.00003 0.00003 0.00050
O15 0.00319 0.00551 0.00204
O16 0.00213 0.00328 -0.00323
O17 0.02691 -0.00407 -0.00890
O18 0.00062 -0.00043 -0.00018
O19 0.00050 -0.00031 0.00068
O20 0.02194 0.01019 -0.00101
O21 -0.00440 -0.00253 -0.00571
O22 -0.00026 0.00022 0.00069
O23 -0.00048 -0.00029 0.00106
O24 0.00035 0.00031 -0.00021
O25 -0.00007 -0.00053 -0.00096
O26 -0.00098 -0.00330 -0.00423
O27 -0.00109 -0.00195 0.00500
O28 -0.00086 -0.00103 -0.00096
Al1 0.04744 -0.00391 -0.01096
Al2 0.00013 0.00172 0.00000
Al3 0.04241 0.00020 0.01669
Al4 -0.00052 0.00150 -0.00038
Al5 -0.30023 0.02832 -0.00417
Al6 -0.00029 0.00000 -0.00042
Al7 -0.02336 0.01395 -0.00174
Al8 -0.00006 0.00084 -0.00001
Al9 -0.01634 0.00114 -0.00179
Al10 -0.00061 -0.00143 -0.00062
Al11 -0.01327 0.00048 0.00395
Al12 0.00067 -0.00072 0.00094
Al13 0.00761 -0.00089 -0.00081
Al14 0.00051 0.00089 0.00104
Al15 0.09975 -0.01306 -0.00040
Al16 -0.00009 0.00003 -0.00094
K1 -0.00101 -0.00119 -0.00075
K2 -0.00360 0.00012 0.00032
Gd1 0.01199 0.00509 0.00577
Gd2 0.00151 0.00001 0.00250

Al5 moved by 0.00002 0.00000 -0.01500; energy -46406.223907
O1 0.00457 -0.00785 -0.00875
O2 -0.00424 0.01076 -0.00088
O3 -0.00119 -0.00489 0.01754
O4 -0.00014 0.00065 -0.00073
O5 0.00039 0.00021 -0.00144
O6 -0.00088 -0.00179 0.02355
O7 -0.01164 0.02531 -0.07255
O8 0.00020 0.00109 -0.00211
O9 0.00151 -0.00254 -0.05029
O10 0.00049 -0.00050 -0.00093
O11 -0.00052 0.00030 0.00288
O12 -0.00573 0.01060 -0.04003
O13 0.00767 -0.01841 -0.05920
O14 -0.00049 -0.00126 0.00135
O15 0.00169 0.01006 0.00657
O16 -0.00086 -0.00665 0.00580
O17 0.00273 -0.00718 -0.04457
O18 0.00005 -0.00064 0.00047
O19 -0.00019 0.00146 0.00268
O20 -0.00354 -0.00163 -0.04906
O21 -0.00007 0.00556 0.01449
O22 0.00063 -0.00037 0.00259
O23 0.00024 0.00207 0.02291
O24 0.00018 0.00307 0.00162
O25 -0.00032 0.00080 -0.00417
O26 0.00325 0.00805 0.01866
O27 -0.00033 -0.00589 0.01602
O28 -0.00011 0.00228 -0.00233
Al1 -0.01490 0.02459 0.01636
Al2 0.00032 -0.00451 0.00121
Al3 0.01183 -0.02288 0.00603
Al4 -0.00068 0.00348 0.00164
Al5 0.00380 -0.00174 0.37153
Al6 -0.00014 0.00007 -0.00192
Al7 0.00135 -0.00386 -0.08502
Al8 0.00056 -0.00079 0.00319
Al9 -0.00376 -0.02026 -0.04055
Al10 -0.00049 0.00270 -0.00069
Al11 0.00489 0.01679 -0.03978
Al12 0.00098 -0.00448 -0.00173
Al13 -0.00002 -0.00067 -0.03181
Al14 0.00026 -0.00122 0.00266
Al15 -0.00207 0.00419 0.00302
Al16 -0.00073 -0.00063 -0.00414
K1 0.00068 0.00592 -0.00392
K2 -0.00028 -0.00041 0.00785
Gd1 0.00617 -0.01672 0.00904
Gd2 -0.00110 -0.00222 -0.01304

Al5 moved by -0.00002 0.00000 0.01500; energy -46406.223935
O1 -0.00505 0.00786 0.01311
O2 0.00476 -0.01076 -0.00358
O3 0.00043 0.00451 -0.01703
O4 -0.00082 -0.00196 0.00090
O5 0.00032 0.00034 0.00069
O6 0.00018 0.00229 -0.02278
O7 0.00966 -0.02282 0.06691
O8 0.00046 -0.00142 0.00160
O9 -0.00038 0.00321 0.04976
O10 0.00048 0.00181 0.00074
O11 -0.00019 -0.00085 -0.00211
O12 0.00851 -0.01399 0.04313
O13 -0.00619 0.01662 0.05538
O14 -0.00018 0.00159 -0.00084
O15 -0.00181 -0.01010 -0.00421
O16 0.00098 0.00668 -0.00814
O17 -0.00491 0.00998 0.04594
O18 0.00070 -0.00026 -0.00093
O19 0.00063 -0.00154 -0.00095
O20 0.00267 0.00127 0.04733
O21 -0.00077 -0.00655 -0.01399
O22 -0.00059 0.00062 -0.00067
O23 -0.00021 -0.00225 -0.02097
O24 -0.00093 -0.00214 -0.00114
O25 -0.00012 -0.00071 0.00243
O26 -0.00272 -0.00789 -0.01693
O27 0.00116 0.00688 -0.01649
O28 0.00008 -0.00251 0.00041
Al1 0.01445 -0.02433 -0.01568
Al2 0.00017 0.00470 -0.00161
Al3 -0.01137 0.02260 -0.00622
Al4 0.00019 -0.00367 -0.00122
Al5 -0.00292 0.00105 -0.36739
Al6 -0.00023 -0.00025 0.00119
Al7 -0.00165 0.00394 0.08264
Al8 -0.00019 0.00097 -0.00245
Al9 0.00468 0.01996 0.04162
Al10 -0.00051 -0.00347 -0.00002
Al11 -0.00579 -0.01636 0.03935
Al12 0.00003 0.00523 0.00242
Al13 -0.00079 0.00088 0.02948
Al14 0.00054 0.00143 -0.00035
Al15 0.00281 -0.00444 -0.00119
Al16 -0.00007 0.00040 0.00182
K1 -0.00082 -0.00588 0.00322
K2 0.00042 0.00053 -0.00714
Gd1 -0.00535 0.01668 -0.01204
Gd2 0.00025 0.00213 0.01597

Al5 moved by 0.00000 -0.01500 0.00000; energy -46406.224640
O1 -0.00132 0.01286 -0.00171
O2 -0.00108 0.01060 0.00530
O3 -0.00384 -0.01723 -0.00695
O4 0.00033 0.00748 0.00064
O5 -0.00040 0.00809 -0.00048
O6 -0.00060 -0.01071 0.00179
O7 0.01824 -0.06365 0.01937
O8 0.00060 0.00840 -0.00169
O9 -0.01088 -0.05554 -0.00187
O10 0.00179 0.00810 -0.00064
O11 -0.00113 0.00592 0.00168
O12 0.00978 -0.05305 0.00566
O13 0.01857 -0.06064 -0.01405
O14 -0.00074 0.00676 -0.00114
O15 0.00133 0.00826 0.00648
O16 0.00100 0.00661 -0.00505
O17 0.01110 -0.05040 -0.00583
O18 0.00111 0.00617 0.00026
O19 -0.00086 0.00730 0.00191
O20 -0.00834 -0.05084 -0.00054
O21 -0.00440 -0.01627 0.00941
O22 -0.00005 0.00659 0.00060
O23 -0.00024 -0.00916 0.00027
O24 0.00009 0.00819 0.00204
O25 -0.00138 0.00941 -0.00098
O26 -0.00215 -0.01468 0.00771
O27 -0.00069 -0.01260 -0.00769
O28 0.00065 0.00824 -0.00166
Al1 0.00778 0.00273 0.02567
Al2 0.00041 -0.01241 -0.00047
Al3 0.00702 -0.00182 -0.02750
Al4 -0.00036 -0.01310 0.00258
Al5 -0.02835 0.27381 -0.00077
Al6 -0.00009 -0.00964 -0.00054
Al7 -0.01405 0.05064 -0.00413
Al8 0.00094 -0.01160 0.00125
Al9 -0.00775 0.00506 -0.02520
Al10 -0.00053 -0.00968 0.00012
Al11 -0.00773 0.00080 0.02311
Al12 0.00059 -0.00977 -0.00131
Al13 0.00121 0.02620 -0.00123
Al14 0.00019 -0.01114 0.00135
Al15 0.01258 0.07911 0.00671
Al16 -0.00103 -0.00953 -0.00207
K1 -0.00049 -0.00489 0.00336
K2 0.00028 -0.02537 0.00037
Gd1 0.00251 -0.02608 -0.01263
Gd2 0.00038 -0.00753 -0.00149

Al5 moved by 0.00000 0.01500 0.00000; energy -46406.224642
O1 0.00081 -0.01282 0.00612
O2 0.00161 -0.01066 -0.00967
O3 0.00313 0.01693 0.00746
O4 -0.00130 -0.00876 -0.00044
O5 0.00110 -0.00753 -0.00030
O6 -0.00010 0.01126 -0.00103
O7 -0.01853 0.06350 -0.02178
O8 0.00007 -0.00870 0.00118
O9 0.00926 0.05416 0.00136
O10 -0.00082 -0.00679 0.00047
O11 0.00042 -0.00646 -0.00091
O12 -0.00808 0.05117 -0.00450
O13 -0.01803 0.06042 0.01192
O14 0.00007 -0.00643 0.00167
O15 -0.00145 -0.00823 -0.00417
O16 -0.00087 -0.00666 0.00268
O17 -0.01234 0.05204 0.00578
O18 -0.00036 -0.00709 -0.00074
O19 0.00131 -0.00739 -0.00017
O20 0.01003 0.05231 -0.00101
O21 0.00363 0.01536 -0.00895
O22 0.00008 -0.00637 0.00133
O23 0.00028 0.00891 0.00166
O24 -0.00084 -0.00725 -0.00157
O25 0.00093 -0.00931 -0.00077
O26 0.00263 0.01471 -0.00598
O27 0.00146 0.01348 0.00721
O28 -0.00068 -0.00846 -0.00028
Al1 -0.00823 -0.00278 -0.02538
Al2 0.00009 0.01260 0.00003
Al3 -0.00659 0.00182 0.02697
Al4 -0.00013 0.01292 -0.00218
Al5 0.02882 -0.27307 0.00207
Al6 -0.00028 0.00946 -0.00022
Al7 0.01368 -0.05042 0.00371
Al8 -0.00057 0.01176 -0.00050
Al9 0.00870 -0.00595 0.02601
Al10 -0.00047 0.00895 -0.00080
Al11 0.00679 0.00006 -0.02371
Al12 0.00041 0.01050 0.00202
Al13 -0.00201 -0.02597 -0.00108
Al14 0.00061 0.01134 0.00100
Al15 -0.01180 -0.07925 -0.00468
Al16 0.00024 0.00931 -0.00025
K1 0.00035 0.00488 -0.00411
K2 -0.00013 0.02486 0.00034
Gd1 -0.00166 0.02604 0.00983
Gd2 -0.00123 0.00761 0.00438

Al9 moved by -0.01500 0.00000 0.00000; energy -46406.223527
O1 0.00133 -0.00013 0.00116
O2 0.00077 0.00092 -0.00215
O3 -0.00037 -0.00153 0.00751
O4 -0.00042 -0.00056 0.00000
O5 0.00048 0.00038 -0.00040
O6 -0.06468 -0.02803 0.08311
O7 0.00062 0.00010 0.00064
O8 0.00020 0.00005 -0.00049
O9 0.00346 0.00518 0.00246
O10 0.00059 0.00056 -0.00030
O11 -0.00026 -0.00030 0.00078
O12 -0.00701 -0.00619 -0.00606
O13 -0.00195 0.00017 -0.00020
O14 -0.00044 0.00023 0.00042
O15 -0.03035 0.00669 0.00162
O16 -0.00028 -0.00102 -0.00100
O17 -0.06702 -0.02534 -0.07683
O18 0.00022 -0.00047 -0.00007
O19 0.00012 0.00014 0.00090
O20 0.00232 -0.00080 -0.01137
O21 -0.16974 0.03293 -0.00667
O22 0.00014 0.00014 0.00107
O23 -0.00529 -0.00387 0.00585
O24 -0.00170 -0.00046 -0.00033
O25 -0.00062 0.00011 -0.00087
O26 0.00339 0.00418 -0.00101
O27 0.01087 0.00146 -0.00018
O28 0.00074 0.00147 -0.00152
Al1 -0.00849 -0.00042 -0.00014
Al2 0.00027 -0.00031 -0.00001
Al3 -0.00211 0.00022 -0.00044
Al4 -0.00019 -0.00019 0.00045
Al5 0.01690 -0.00826 -0.00376
Al6 -0.00008 -0.00007 -0.00036
Al7 0.01254 -0.00712 0.00494
Al8 0.00001 -0.00001 0.00085
Al9 0.41818 0.01707 -0.00138
Al10 -0.00045 -0.00014 -0.00053
Al11 0.01049 -0.00206 -0.00216
Al12 -0.00125 0.00057 0.00044
Al13 -0.04464 0.00775 -0.01302
Al14 0.00062 -0.00011 0.00109
Al15 -0.04112 0.00921 0.01492
Al16 -0.00051 -0.00026 -0.00121
K1 0.00332 0.00085 -0.00079
K2 0.00025 -0.00001 0.00057
Gd1 -0.03728 -0.00221 0.00324
Gd2 -0.00162 -0.00051 0.00127

Al9 moved by 0.01500 0.00000 0.00000; energy -46406.223442
O1 -0.00186 0.00011 0.00328
O2 -0.00027 -0.00093 -0.00226
O3 -0.00029 0.00123 -0.00716
O4 -0.00054 -0.00075 0.00019
O5 0.00023 0.00017 -0.00036
O6 0.06402 0.02723 -0.07889
O7 0.00035 -0.00142 -0.00081
O8 0.00046 -0.00037 -0.00002
O9 -0.00282 -0.00492 -0.00298
O10 0.00037 0.00075 0.00012
O11 -0.00047 -0.00020 0.00001
O12 0.00786 0.00574 0.00534
O13 0.00101 0.00115 0.00038
O14 -0.00022 0.00009 0.00010
O15 0.03058 -0.00898 0.00102
O16 0.00042 0.00105 -0.00135
O17 0.06543 0.02403 0.07014
O18 0.00053 -0.00043 -0.00039
O19 0.00032 -0.00020 0.00084
O20 -0.00281 0.00073 0.00985
O21 0.18972 -0.03880 0.00762
O22 -0.00010 0.00011 0.00085
O23 0.00541 0.00373 -0.00399
O24 0.00098 0.00140 0.00080
O25 0.00018 -0.00004 -0.00087
O26 -0.00299 -0.00418 0.00276
O27 -0.01020 -0.00051 -0.00032
O28 -0.00082 -0.00167 -0.00043
Al1 0.00812 0.00063 0.00057
Al2 0.00022 0.00049 -0.00040
Al3 0.00262 -0.00042 0.00003
Al4 -0.00030 0.00003 -0.00004
Al5 -0.01668 0.00820 0.00463
Al6 -0.00030 -0.00013 -0.00039
Al7 -0.01309 0.00740 -0.00579
Al8 0.00035 0.00017 -0.00010
Al9 -0.43725 -0.00807 0.00323
Al10 -0.00055 -0.00063 -0.00017
Al11 -0.01152 0.00306 0.00146
Al12 0.00226 0.00010 0.00028
Al13 0.04417 -0.00802 0.01121
Al14 0.00019 0.00032 0.00124
Al15 0.04219 -0.00989 -0.01307
Al16 -0.00027 0.00003 -0.00111
K1 -0.00347 -0.00089 0.00000
K2 -0.00011 0.00001 0.00014
Gd1 0.03818 0.00299 -0.00683
Gd2 0.00079 0.00048 0.00166

Al9 moved by 0.00002 0.00000 -0.01500; energy -46406.223477
O1 -0.00035 -0.00213 0.01302
O2 -0.00009 -0.00176 0.00161
O3 0.00278 -0.00244 0.01934
O4 -0.00057 -0.00106 0.00124
O5 0.00037 -0.00099 -0.00105
O6 0.07237 0.04628 -0.17419
O7 0.00004 -0.00035 0.02334
O8 0.00033 -0.00087 0.00061
O9 0.00182 0.01065 0.00992
O10 -0.00007 0.00129 0.00207
O11 0.00010 -0.00100 -0.00284
O12 -0.00533 0.01371 -0.00608
O13 -0.00055 0.00057 0.01061
O14 0.00025 0.00173 0.00083
O15 -0.00020 0.03123 -0.03620
O16 0.00003 -0.00177 -0.00455
O17 -0.07353 -0.03583 -0.14826
O18 0.00010 -0.00221 -0.00145
O19 0.00061 -0.00098 0.00122
O20 -0.00561 0.00319 0.01699
O21 -0.00076 0.00271 -0.04920
O22 -0.00014 -0.00098 0.00049
O23 0.00797 -0.01422 -0.00205
O24 -0.00133 -0.00302 -0.00233
O25 0.00019 -0.00278 0.00123
O26 -0.00266 -0.01199 0.01059
O27 -0.00141 -0.00244 -0.01684
O28 -0.00111 -0.00252 -0.00047
Al1 0.00008 -0.00076 -0.03081
Al2 0.00033 0.00105 -0.00171
Al3 0.00027 0.00053 -0.01351
Al4 0.00021 0.00067 -0.00399
Al5 0.00216 -0.02591 -0.04086
Al6 0.00008 -0.00054 -0.00072
Al7 -0.00463 0.02335 -0.03987
Al8 -0.00041 0.00175 -0.00169
Al9 0.00699 -0.06349 0.42756
Al10 -0.00068 0.00129 0.00108
Al11 -0.00235 0.00660 0.02371
Al12 0.00058 0.00283 0.00328
Al13 0.01447 0.02458 0.00562
Al14 0.00050 0.00280 0.00174
Al15 -0.00773 -0.02221 0.01454
Al16 -0.00010 0.00068 0.00114
K1 0.00035 -0.01342 -0.01449
K2 0.00000 -0.00122 -0.00051
Gd1 -0.00227 0.03168 -0.00104
Gd2 -0.00110 0.00773 0.00293

Al9 moved by -0.00002 0.00000 0.01500; energy -46406.223464
O1 -0.00017 0.00203 -0.00869
O2 0.00059 0.00178 -0.00600
O3 -0.00365 0.00223 -0.01888
O4 -0.00039 -0.00025 -0.00107
O5 0.00034 0.00155 0.00028
O6 -0.08175 -0.05175 0.18809
O7 0.00094 -0.00090 -0.02350
O8 0.00033 0.00055 -0.00114
O9 -0.00117 -0.01031 -0.01048
O10 0.00103 -0.00002 -0.00227
O11 -0.00081 0.00047 0.00367
O12 0.00602 -0.01418 0.00513
O13 -0.00041 0.00082 -0.01042
O14 -0.00092 -0.00144 -0.00029
O15 -0.00001 -0.03277 0.03924
O16 0.00013 0.00178 0.00221
O17 0.06546 0.03227 0.13681
O18 0.00066 0.00131 0.00099
O19 -0.00017 0.00090 0.00052
O20 0.00478 -0.00319 -0.01860
O21 -0.00154 -0.00332 0.04965
O22 0.00018 0.00121 0.00145
O23 -0.00798 0.01405 0.00408
O24 0.00061 0.00401 0.00281
O25 -0.00064 0.00286 -0.00301
O26 0.00307 0.01202 -0.00877
O27 0.00220 0.00329 0.01639
O28 0.00106 0.00236 -0.00151
Al1 -0.00048 0.00104 0.03121
Al2 0.00016 -0.00087 0.00130
Al3 0.00025 -0.00080 0.01308
Al4 -0.00071 -0.00079 0.00442
Al5 -0.00195 0.02528 0.04129
Al6 -0.00046 0.00038 -0.00005
Al7 0.00409 -0.02350 0.03929
Al8 0.00077 -0.00158 0.00247
Al9 0.01300 0.07364 -0.43159
Al10 -0.00032 -0.00205 -0.00179
Al11 0.00131 -0.00553 -0.02444
Al12 0.00042 -0.00219 -0.00261
Al13 -0.01514 -0.02441 -0.00824
Al14 0.00030 -0.00262 0.00061
Al15 0.00860 0.02199 -0.01190
Al16 -0.00069 -0.00091 -0.00351
K1 -0.00052 0.01365 0.01395
K2 0.00013 0.00121 0.00122
Gd1 0.00317 -0.03155 -0.00136
Gd2 0.00028 -0.00774 -0.00006

Al9 moved by 0.00000 -0.01500 0.00000; energy -46406.223476
O1 -0.00033 -0.00942 -0.00358
O2 0.00005 0.00828 -0.00323
O3 -0.00018 -0.00933 -0.00547
O4 0.00004 0.00513 -0.00039
O5 -0.00014 0.00856 -0.00003
O6 -0.03288 -0.05198 0.05739
O7 0.00117 -0.00641 -0.00106
O8 -0.00015 0.00737 -0.00293
O9 0.00029 -0.00085 0.00394
O10 0.00043 0.00327 -0.00088
O11 -0.00239 0.01286 0.00858
O12 -0.00573 0.00987 0.01307
O13 -0.00097 -0.00032 0.00088
O14 -0.00032 0.00334 0.00267
O15 0.00434 -0.22972 0.02473
O16 0.00052 0.01333 -0.00191
O17 -0.02610 -0.05230 -0.03899
O18 0.00173 0.01056 0.00170
O19 -0.00159 0.00858 0.00156
O20 -0.00096 -0.01523 0.00224
O21 0.04580 -0.05536 0.00601
O22 0.00081 0.00954 0.00104
O23 -0.00449 0.00796 -0.00755
O24 0.00568 0.01545 0.00104
O25 0.00080 0.00411 -0.00526
O26 0.00062 0.00189 -0.00279
O27 0.00579 0.00778 -0.00275
O28 -0.00401 0.01506 -0.00834
Al1 -0.00186 0.01485 0.00222
Al2 0.00039 -0.00999 0.00135
Al3 0.00054 -0.00524 -0.00099
Al4 -0.00091 0.00101 0.00161
Al5 -0.00145 0.00569 -0.01983
Al6 -0.00124 -0.00943 -0.00344
Al7 -0.00032 0.00069 0.01623
Al8 -0.00091 -0.01009 0.00523
Al9 0.01423 0.42476 -0.06646
Al10 -0.00074 -0.01479 -0.00203
Al11 -0.00311 -0.05008 0.00580
Al12 0.00025 -0.04240 -0.00225
Al13 -0.00272 0.00113 0.01289
Al14 0.00149 -0.01318 0.00395
Al15 0.00587 0.00438 -0.01379
Al16 0.00098 -0.01318 -0.00632
K1 0.00043 0.00401 -0.01190
K2 -0.00016 -0.00637 -0.00063
Gd1 0.00060 0.01818 0.03390
Gd2 0.00081 -0.02193 0.00478

Al9 moved by 0.00000 0.01500 0.00000; energy -46406.223329
O1 -0.00018 0.00948 0.00796
O2 0.00046 -0.00827 -0.00119
O3 -0.00052 0.00888 0.00608
O4 -0.00100 -0.00639 0.00056
O5 0.00085 -0.00795 -0.00071
O6 0.03171 0.05340 -0.05571
O7 -0.00019 0.00500 0.00089
O8 0.00082 -0.00764 0.00241
O9 0.00035 0.00102 -0.00439
O10 0.00054 -0.00191 0.00068
O11 0.00169 -0.01340 -0.00782
O12 0.00624 -0.01027 -0.01343
O13 0.00002 0.00151 -0.00066
O14 -0.00035 -0.00297 -0.00218
O15 -0.00550 0.25333 -0.02657
O16 -0.00036 -0.01322 -0.00046
O17 0.02603 0.05346 0.03686
O18 -0.00097 -0.01143 -0.00215
O19 0.00203 -0.00862 0.00015
O20 0.00046 0.01500 -0.00408
O21 -0.04705 0.05541 -0.00555
O22 -0.00078 -0.00925 0.00087
O23 0.00444 -0.00820 0.00923
O24 -0.00644 -0.01450 -0.00051
O25 -0.00126 -0.00396 0.00352
O26 -0.00021 -0.00197 0.00447
O27 -0.00489 -0.00691 0.00222
O28 0.00394 -0.01516 0.00638
Al1 0.00139 -0.01466 -0.00180
Al2 0.00010 0.01012 -0.00175
Al3 -0.00002 0.00514 0.00056
Al4 0.00042 -0.00128 -0.00116
Al5 0.00167 -0.00532 0.02039
Al6 0.00088 0.00920 0.00273
Al7 -0.00017 -0.00005 -0.01691
Al8 0.00128 0.01019 -0.00448
Al9 -0.01100 -0.45255 0.07075
Al10 -0.00026 0.01395 0.00131
Al11 0.00201 0.04976 -0.00632
Al12 0.00072 0.04348 0.00276
Al13 0.00206 -0.00020 -0.01512
Al14 -0.00069 0.01332 -0.00166
Al15 -0.00485 -0.00389 0.01600
Al16 -0.00179 0.01291 0.00400
K1 -0.00056 -0.00410 0.01127
K2 0.00029 0.00633 0.00132
Gd1 0.00027 -0.01857 -0.03694
Gd2 -0.00161 0.02180 -0.00180

Al13 moved by -0.01500 0.00000 0.00000; energy -46406.224128
O1 -0.00243 -0.00279 0.00017
O2 -0.00361 -0.00477 -0.00076
O3 -0.03793 0.01398 0.02120
O4 -0.00079 -0.00147 0.00022
O5 0.00020 0.00021 -0.00018
O6 -0.06337 -0.03587 -0.00272
O7 0.00114 0.00181 0.00600
O8 0.00046 -0.00078 0.00003
O9 -0.00024 0.00106 -0.00035
O10 0.00009 0.00025 0.00024
O11 -0.00044 0.00002 0.00035
O12 0.00228 0.00200 0.00449
O13 0.00217 0.00356 -0.00563
O14 -0.00005 -0.00016 0.00045
O15 0.00464 0.00395 -0.00340
O16 0.00555 0.00592 0.00324
O17 -0.00152 0.00313 -0.00747
O18 0.00092 -0.00018 -0.00013
O19 0.00042 -0.00023 0.00033
O20 -0.00063 0.00062 -0.00070
O21 -0.02690 0.00306 -0.00623
O22 -0.00046 -0.00016 0.00075
O23 -0.03776 -0.01905 0.00432
O24 0.00001 0.00035 0.00000
O25 0.00029 -0.00095 -0.00084
O26 -0.02813 -0.00017 -0.00268
O27 -0.02358 -0.00373 -0.00144
O28 -0.00067 -0.00048 -0.00133
Al1 0.01355 -0.00121 0.00577
Al2 -0.00003 0.00184 -0.00032
Al3 0.01444 -0.00269 -0.00383
Al4 -0.00025 0.00174 -0.00052
Al5 -0.00781 0.00152 0.00074
Al6 -0.00029 0.00012 -0.00051
Al7 -0.09954 0.01216 -0.00209
Al8 -0.00012 0.00072 0.00004
Al9 -0.04378 -0.00251 0.01484
Al10 -0.00029 -0.00146 -0.00025
Al11 -0.04224 0.00547 -0.00876
Al12 0.00038 -0.00100 0.00065
Al13 0.34148 0.02413 -0.01387
Al14 0.00060 0.00071 0.00115
Al15 0.02001 -0.01140 0.00096
Al16 -0.00013 0.00008 -0.00098
K1 -0.00249 -0.00117 -0.00191
K2 -0.00048 0.00027 0.00018
Gd1 0.00392 0.00391 -0.00195
Gd2 0.01343 -0.00033 0.00274

Al13 moved by 0.01500 0.00000 0.00000; energy -46406.224094
O1 0.00194 0.00279 0.00424
O2 0.00410 0.00478 -0.00365
O3 0.03670 -0.01339 -0.01927
O4 -0.00017 0.00016 -0.00004
O5 0.00051 0.00034 -0.00058
O6 0.07200 0.04170 0.00337
O7 -0.00017 -0.00312 -0.00628
O8 0.00021 0.00046 -0.00054
O9 0.00091 -0.00072 -0.00017
O10 0.00087 0.00106 -0.00042
O11 -0.00027 -0.00057 0.00041
O12 -0.00156 -0.00256 -0.00520
O13 -0.00314 -0.00225 0.00577
O14 -0.00061 0.00049 0.00006
O15 -0.00486 -0.00397 0.00579
O16 -0.00534 -0.00592 -0.00560
O17 0.00149 -0.00289 0.00563
O18 -0.00017 -0.00074 -0.00033
O19 0.00003 0.00015 0.00140
O20 0.00019 -0.00072 -0.00105
O21 0.02588 -0.00348 0.00605
O22 0.00049 0.00039 0.00118
O23 0.03260 0.01503 -0.00218
O24 -0.00077 0.00057 0.00047
O25 -0.00074 0.00103 -0.00089
O26 0.02916 -0.00039 0.00512
O27 0.02466 0.00440 0.00074
O28 0.00064 0.00025 -0.00060
Al1 -0.01416 0.00134 -0.00548
Al2 0.00052 -0.00165 -0.00009
Al3 -0.01387 0.00259 0.00331
Al4 -0.00024 -0.00192 0.00093
Al5 0.00820 -0.00171 -0.00001
Al6 -0.00007 -0.00029 -0.00023
Al7 0.09919 -0.01222 0.00310
Al8 0.00049 -0.00054 0.00071
Al9 0.04503 0.00227 -0.01463
Al10 -0.00071 0.00072 -0.00046
Al11 0.04108 -0.00526 0.00769
Al12 0.00062 0.00176 0.00005
Al13 -0.34666 -0.02583 0.00920
Al14 0.00020 -0.00049 0.00117
Al15 -0.01920 0.01121 0.00168
Al16 -0.00067 -0.00030 -0.00134
K1 0.00237 0.00121 0.00122
K2 0.00061 -0.00027 0.00053
Gd1 -0.00312 -0.00394 -0.00094
Gd2 -0.01418 0.00045 0.00016

Al13 moved by 0.00002 0.00000 -0.01500; energy -46406.224336
O1 0.00065 0.00749 0.01478
O2 -0.00246 -0.01086 -0.00016
O3 0.01552 -0.02418 -0.05816
O4 -0.00091 -0.00203 0.00093
O5 0.00027 0.00022 0.00060
O6 -0.00003 0.00512 -0.04794
O7 0.00258 0.00272 0.01700
O8 0.00055 -0.00133 0.00167
O9 0.00014 0.00148 0.01977
O10 0.00053 0.00189 0.00086
O11 -0.00024 -0.00083 -0.00224
O12 0.00247 0.00354 0.01331
O13 -0.00185 -0.00523 0.01576
O14 -0.00030 0.00172 -0.00079
O15 0.00560 -0.00932 -0.00044
O16 -0.00600 0.00597 -0.00724
O17 -0.00269 -0.00288 0.01412
O18 0.00070 -0.00041 -0.00125
O19 0.00039 -0.00122 -0.00071
O20 0.00025 -0.00017 0.02177
O21 -0.00448 0.00748 -0.04368
O22 -0.00061 0.00048 -0.00057
O23 0.00146 -0.00237 -0.04311
O24 -0.00072 -0.00202 -0.00092
O25 -0.00002 -0.00062 0.00198
O26 -0.00215 -0.00241 -0.03709
O27 -0.00539 0.00851 -0.03488
O28 -0.00018 -0.00304 0.00044
Al1 -0.00397 -0.01885 -0.04461
Al2 -0.00013 0.00442 -0.00151
Al3 0.00338 0.02003 -0.03561
Al4 0.00025 -0.00371 -0.00167
Al5 -0.00014 -0.00018 -0.03027
Al6 -0.00006 -0.00026 0.00113
Al7 0.00245 0.00573 0.00148
Al8 -0.00003 0.00100 -0.00261
Al9 -0.01153 0.01369 0.00738
Al10 -0.00058 -0.00317 0.00021
Al11 0.01355 -0.01456 0.01304
Al12 0.00045 0.00554 0.00268
Al13 -0.01097 0.00275 0.31541
Al14 0.00039 0.00145 -0.00029
Al15 -0.00002 -0.00611 -0.07649
Al16 -0.00022 0.00041 0.00190
K1 0.00002 -0.00575 0.00168
K2 0.00027 0.00012 -0.00375
Gd1 0.00211 0.01516 -0.01908
Gd2 0.00171 0.00460 0.02716

Al13 moved by -0.00002 0.00000 0.01500; energy -46406.224305
O1 -0.00113 -0.00754 -0.01036
O2 0.00294 0.01088 -0.00420
O3 -0.01917 0.02744 0.06322
O4 -0.00005 0.00072 -0.00074
O5 0.00044 0.00032 -0.00137
O6 -0.00166 -0.00509 0.04872
O7 -0.00174 -0.00406 -0.01722
O8 0.00011 0.00101 -0.00218
O9 0.00053 -0.00109 -0.02027
O10 0.00043 -0.00059 -0.00104
O11 -0.00047 0.00029 0.00300
O12 -0.00168 -0.00401 -0.01409
O13 0.00094 0.00660 -0.01557
O14 -0.00036 -0.00140 0.00132
O15 -0.00574 0.00932 0.00275
O16 0.00613 -0.00598 0.00484
O17 0.00257 0.00304 -0.01605
O18 0.00005 -0.00052 0.00077
O19 0.00005 0.00113 0.00246
O20 -0.00070 0.00002 -0.02351
O21 0.00179 -0.00547 0.04013
O22 0.00064 -0.00026 0.00250
O23 -0.00079 0.00255 0.04503
O24 -0.00003 0.00293 0.00138
O25 -0.00042 0.00069 -0.00371
O26 0.00403 0.00028 0.04127
O27 0.00721 -0.00965 0.03175
O28 0.00014 0.00281 -0.00237
Al1 0.00332 0.01943 0.04535
Al2 0.00063 -0.00425 0.00108
Al3 -0.00280 -0.02063 0.03543
Al4 -0.00074 0.00356 0.00207
Al5 0.00054 -0.00003 0.03103
Al6 -0.00031 0.00009 -0.00189
Al7 -0.00279 -0.00562 -0.00275
Al8 0.00040 -0.00082 0.00335
Al9 0.01258 -0.01433 -0.00640
Al10 -0.00043 0.00243 -0.00091
Al11 -0.01456 0.01525 -0.01347
Al12 0.00055 -0.00478 -0.00197
Al13 0.01316 -0.00467 -0.31700
Al14 0.00041 -0.00123 0.00262
Al15 0.00076 0.00572 0.07724
Al16 -0.00058 -0.00061 -0.00422
K1 -0.00016 0.00575 -0.00242
K2 -0.00014 -0.00015 0.00446
Gd1 -0.00132 -0.01507 0.01619
Gd2 -0.00258 -0.00440 -0.02426

Al13 moved by 0.00000 -0.01500 0.00000; energy -46406.224576
O1 0.00079 0.00623 0.00539
O2 0.00218 0.00854 -0.00966
O3 0.01423 -0.06121 -0.01885
O4 0.00057 0.00575 -0.00084
O5 -0.00035 0.00736 0.00184
O6 -0.03407 -0.06812 0.00237
O7 0.00064 -0.01681 0.00755
O8 -0.00019 0.00599 -0.00139
O9 -0.00026 -0.01135 -0.00025
O10 0.00118 0.00754 -0.00026
O11 -0.00087 0.00830 0.00160
O12 -0.00258 -0.01865 0.00910
O13 -0.00180 -0.01748 -0.00646
O14 -0.00050 0.00812 -0.00076
O15 -0.00191 0.01110 -0.00328
O16 -0.00162 0.01288 0.00290
O17 0.00033 -0.01491 -0.00966
O18 0.00111 0.00941 0.00219
O19 -0.00136 0.00932 -0.00059
O20 -0.00090 -0.00993 -0.00325
O21 0.00790 -0.04709 0.00239
O22 0.00105 0.01031 -0.00025
O23 -0.01953 -0.06102 0.00108
O24 0.00063 0.00944 0.00121
O25 -0.00156 0.00749 -0.00116
O26 0.00897 -0.04847 0.00442
O27 0.00220 -0.04035 0.00339
O28 0.00013 0.00831 -0.00189
Al1 -0.00760 0.00191 -0.02502
Al2 -0.00010 -0.01045 0.00260
Al3 -0.00886 0.00481 0.02499
Al4 -0.00041 -0.01051 0.00066
Al5 0.00118 0.02601 -0.00041
Al6 0.00060 -0.01133 0.00096
Al7 0.01269 0.07934 0.00381
Al8 0.00033 -0.00933 0.00089
Al9 0.00842 0.00018 0.02481
Al10 -0.00029 -0.01362 -0.00307
Al11 0.00903 0.00457 -0.02247
Al12 0.00064 -0.01268 -0.00046
Al13 0.02472 0.28250 0.00223
Al14 -0.00020 -0.01090 -0.00019
Al15 -0.01091 0.05284 -0.00462
Al16 -0.00059 -0.01290 -0.00167
K1 0.00034 -0.00927 -0.00404
K2 0.00055 -0.00228 0.00032
Gd1 -0.00167 -0.01608 0.00905
Gd2 -0.00228 -0.05352 0.00476

Al13 moved by 0.00000 0.01500 0.00000; energy -46406.224595
O1 -0.00128 -0.00619 -0.00101
O2 -0.00170 -0.00857 0.00522
O3 -0.01623 0.06222 0.02173
O4 -0.00153 -0.00706 0.00102
O5 0.00106 -0.00682 -0.00259
O6 0.03566 0.06943 -0.00169
O7 0.00031 0.01550 -0.00774
O8 0.00085 -0.00632 0.00087
O9 0.00092 0.01167 -0.00025
O10 -0.00022 -0.00622 0.00007
O11 0.00016 -0.00885 -0.00083
O12 0.00331 0.01809 -0.00985
O13 0.00084 0.01877 0.00662
O14 -0.00016 -0.00780 0.00125
O15 0.00174 -0.01105 0.00566
O16 0.00179 -0.01292 -0.00523
O17 -0.00039 0.01515 0.00773
O18 -0.00036 -0.01033 -0.00265
O19 0.00181 -0.00940 0.00231
O20 0.00047 0.00984 0.00152
O21 -0.00965 0.04770 -0.00392
O22 -0.00101 -0.01008 0.00218
O23 0.01680 0.05878 0.00090
O24 -0.00138 -0.00852 -0.00073
O25 0.00111 -0.00740 -0.00057
O26 -0.00718 0.04635 -0.00050
O27 -0.00052 0.03927 -0.00568
O28 -0.00016 -0.00852 -0.00003
Al1 0.00703 -0.00186 0.02552
Al2 0.00059 0.01064 -0.00300
Al3 0.00941 -0.00490 -0.02532
Al4 -0.00008 0.01031 -0.00022
Al5 -0.00081 -0.02616 0.00114
Al6 -0.00097 0.01115 -0.00169
Al7 -0.01305 -0.07902 -0.00487
Al8 0.00004 0.00950 -0.00014
Al9 -0.00735 -0.00114 -0.02421
Al10 -0.00072 0.01288 0.00235
Al11 -0.01007 -0.00369 0.02170
Al12 0.00036 0.01342 0.00114
Al13 -0.02496 -0.27902 -0.00524
Al14 0.00100 0.01111 0.00249
Al15 0.01171 -0.05297 0.00723
Al16 -0.00021 0.01268 -0.00065
K1 -0.00046 0.00929 0.00337
K2 -0.00042 0.00230 0.00039
Gd1 0.00248 0.01602 -0.01203
Gd2 0.00144 0.05268 -0.00182

K1 moved by -0.00526 -0.01405 0.00000; energy -46406.226015
O1 0.00093 -0.01497 0.00339
O2 0.00027 0.00620 -0.00221
O3 0.00253 -0.00228 0.00040
O4 0.00047 0.00417 0.00183
O5 -0.00007 0.00231 -0.00007
O6 -0.00191 -0.00457 0.00130
O7 -0.00144 -0.00663 -0.00088
O8 0.00001 0.00279 0.00076
O9 0.00078 0.00320 -0.00141
O10 0.00046 -0.00413 0.00150
O11 -0.00056 -0.00312 -0.00171
O12 0.00068 0.00165 -0.00072
O13 -0.00189 0.00546 -0.00148
O14 -0.00498 -0.00553 -0.00012
O15 -0.00096 -0.00980 0.00129
O16 0.00006 0.00545 -0.00118
O17 0.00019 -0.00184 -0.00149
O18 0.00036 0.00331 -0.00082
O19 -0.00059 0.00640 0.00057
O20 -0.00143 -0.00195 -0.00399
O21 -0.00031 -0.00190 0.00401
O22 0.00063 0.00594 -0.00113
O23 -0.00088 0.00547 0.00289
O24 -0.00008 -0.00037 -0.00423
O25 0.00123 -0.00155 0.00257
O26 0.00134 0.00672 0.00124
O27 0.00053 0.00421 0.00041
O28 -0.00011 -0.00204 -0.00055
Al1 -0.00807 0.00230 0.01541
Al2 0.00007 -0.00730 -0.00095
Al3 0.00021 -0.00738 0.00052
Al4 -0.00523 0.00248 -0.01426
Al5 0.00162 -0.00482 0.00618
Al6 0.00114 -0.02345 -0.00005
Al7 0.00107 -0.02358 -0.00094
Al8 -0.00061 -0.00434 -0.00488
Al9 0.00253 0.00364 -0.01220
Al10 -0.00043 -0.00624 0.00076
Al11 -0.00045 -0.00565 -0.00152
Al12 0.00086 0.00396 0.01315
Al13 -0.00238 -0.00846 -0.00654
Al14 -0.00004 -0.00221 0.00110
Al15 0.00046 -0.00208 0.00136
Al16 -0.00012 -0.00891 0.00425
K1 0.01451 0.09091 -0.00195
K2 0.00007 -0.00314 0.00036
Gd1 -0.00002 0.01296 -0.00140
Gd2 -0.00046 -0.01132 0.00141

K1 moved by 0.00526 0.01405 0.00000; energy -46406.226013
O1 -0.00143 0.01498 0.00110
O2 0.00024 -0.00620 -0.00220
O3 -0.00301 0.00173 0.00010
O4 -0.00143 -0.00549 -0.00166
O5 0.00078 -0.00177 -0.00069
O6 0.00104 0.00448 -0.00087
O7 0.00221 0.00460 0.00108
O8 0.00065 -0.00310 -0.00127
O9 -0.00012 -0.00289 0.00089
O10 0.00039 0.00588 -0.00149
O11 -0.00024 0.00293 0.00231
O12 0.00003 -0.00221 -0.00005
O13 0.00092 -0.00415 0.00165
O14 0.00490 0.00674 0.00061
O15 0.00080 0.00980 0.00102
O16 0.00009 -0.00545 -0.00117
O17 -0.00023 0.00205 -0.00044
O18 0.00038 -0.00422 0.00036
O19 0.00105 -0.00648 0.00117
O20 0.00097 0.00183 0.00225
O21 -0.00043 0.00095 -0.00353
O22 -0.00059 -0.00573 0.00307
O23 0.00091 -0.00570 -0.00095
O24 -0.00068 0.00131 0.00473
O25 -0.00169 0.00166 -0.00433
O26 -0.00088 -0.00662 0.00049
O27 0.00022 -0.00331 -0.00088
O28 0.00007 0.00183 -0.00138
Al1 0.00733 -0.00202 -0.01486
Al2 0.00043 0.00748 0.00055
Al3 0.00028 0.00720 -0.00092
Al4 0.00498 -0.00277 0.01478
Al5 -0.00126 0.00462 -0.00540
Al6 -0.00157 0.02373 -0.00069
Al7 -0.00137 0.02332 0.00019
Al8 0.00096 0.00452 0.00565
Al9 -0.00149 -0.00431 0.01284
Al10 -0.00058 0.00549 -0.00147
Al11 -0.00056 0.00640 0.00081
Al12 0.00011 -0.00329 -0.01251
Al13 0.00155 0.00864 0.00417
Al14 0.00085 0.00242 0.00122
Al15 0.00033 0.00187 0.00096
Al16 -0.00064 0.00874 -0.00659
K1 -0.01482 -0.09101 0.00104
K2 0.00006 0.00314 0.00035
Gd1 0.00086 -0.01296 -0.00155
Gd2 -0.00038 0.01132 0.00149

K1 moved by 0.00002 0.00000 -0.01500; energy -46406.226388
O1 0.00042 0.00000 0.00401
O2 0.00046 0.00000 -0.00286
O3 -0.00013 -0.00155 -0.00607
O4 0.00046 0.00063 -0.00050
O5 0.00028 0.00045 0.00112
O6 -0.00061 -0.00011 -0.00548
O7 0.00250 0.00041 -0.00568
O8 0.00045 0.00070 0.00063
O9 0.00045 -0.00070 0.00063
O10 0.00250 -0.00041 -0.00568
O11 -0.00061 0.00011 -0.00548
O12 0.00028 -0.00045 0.00112
O13 0.00046 -0.00063 -0.00050
O14 -0.00013 0.00155 -0.00607
O15 -0.00005 0.00000 0.01006
O16 -0.00006 0.00000 -0.00099
O17 0.00047 0.00106 0.00319
O18 0.00024 -0.00156 0.00040
O19 0.00028 -0.00018 -0.00109
O20 0.00044 -0.00340 0.00345
O21 -0.00162 0.00253 0.00359
O22 -0.00063 -0.00088 0.00028
O23 -0.00063 0.00088 0.00028
O24 -0.00162 -0.00253 0.00359
O25 0.00044 0.00340 0.00345
O26 0.00028 0.00018 -0.00109
O27 0.00024 0.00156 0.00040
O28 0.00047 -0.00106 0.00319
Al1 0.00086 0.01342 0.00092
Al2 0.00023 -0.00095 0.00064
Al3 0.00023 0.00095 0.00064
Al4 0.00086 -0.01342 0.00092
Al5 0.00057 0.00362 -0.00322
Al6 -0.00014 -0.00016 0.00713
Al7 -0.00014 0.00016 0.00713
Al8 0.00057 -0.00362 -0.00322
Al9 0.00010 -0.01209 -0.01396
Al10 -0.00029 0.00060 -0.00121
Al11 -0.00029 -0.00060 -0.00121
Al12 0.00010 0.01209 -0.01396
Al13 -0.00196 -0.00360 0.00092
Al14 0.00023 0.00016 -0.00295
Al15 0.00023 -0.00016 -0.00295
Al16 -0.00196 0.00360 0.00092
K1 -0.00411 0.00000 0.04087
K2 0.00009 0.00000 0.00020
Gd1 0.00009 0.00000 -0.01770
Gd2 -0.00028 0.00000 0.00217

K1 moved by -0.00002 0.00000 0.01500; energy -46406.226380
O1 -0.00098 0.00000 0.00068
O2 0.00004 0.00000 -0.00154
O3 -0.00057 0.00122 0.00658
O4 -0.00142 -0.00193 0.00071
O5 0.00043 0.00008 -0.00188
O6 -0.00016 0.00047 0.00608
O7 -0.00165 -0.00195 0.00563
O8 0.00021 -0.00103 -0.00112
O9 0.00021 0.00103 -0.00112
O10 -0.00165 0.00195 0.00563
O11 -0.00016 -0.00047 0.00608
O12 0.00043 -0.00008 -0.00188
O13 -0.00142 0.00193 0.00071
O14 -0.00057 -0.00122 0.00658
O15 -0.00011 0.00000 -0.00788
O16 0.00021 0.00000 -0.00136
O17 -0.00050 -0.00079 -0.00511
O18 0.00050 0.00064 -0.00088
O19 0.00017 0.00011 0.00282
O20 -0.00091 0.00336 -0.00518
O21 0.00085 -0.00339 -0.00313
O22 0.00067 0.00112 0.00163
O23 0.00067 -0.00112 0.00163
O24 0.00085 0.00339 -0.00313
O25 -0.00091 -0.00336 -0.00518
O26 0.00017 -0.00011 0.00282
O27 0.00050 -0.00064 -0.00088
O28 -0.00050 0.00079 -0.00511
Al1 -0.00136 -0.01328 -0.00069
Al2 0.00027 0.00112 -0.00107
Al3 0.00027 -0.00112 -0.00107
Al4 -0.00136 0.01328 -0.00069
Al5 -0.00021 -0.00385 0.00392
Al6 -0.00021 -0.00013 -0.00787
Al7 -0.00021 0.00013 -0.00787
Al8 -0.00021 0.00385 0.00392
Al9 0.00090 0.01109 0.01448
Al10 -0.00072 -0.00135 0.00052
Al11 -0.00072 0.00135 0.00052
Al12 0.00090 -0.01109 0.01448
Al13 0.00117 0.00382 -0.00318
Al14 0.00057 0.00010 0.00526
Al15 0.00057 -0.00010 0.00526
Al16 0.00117 -0.00382 -0.00318
K1 0.00456 0.00000 -0.04105
K2 0.00004 0.00000 0.00051
Gd1 0.00075 0.00000 0.01476
Gd2 -0.00055 0.00000 0.00074

Gd1 moved by -0.00526 -0.01405 0.00000; energy -46406.225675
O1 -0.00643 -0.04793 0.00351
O2 0.00014 0.01602 -0.00223
O3 -0.00075 -0.00341 -0.00059
O4 0.00001 0.00938 -0.00500
O5 0.00082 0.01805 0.00276
O6 -0.00158 -0.00048 -0.00731
O7 0.00201 -0.00270 0.00998
O8 -0.00002 0.01507 -0.00766
O9 -0.00119 0.01464 0.00563
O10 -0.00062 -0.00048 -0.01154
O11 0.00088 -0.00022 0.00967
O12 0.00228 0.01782 -0.00427
O13 -0.00027 0.01167 0.00588
O14 0.00001 -0.00294 0.00131
O15 0.01143 -0.05757 0.00066
O16 0.00012 0.01801 -0.00118
O17 -0.00839 0.00053 -0.00412
O18 0.00186 0.01541 0.00695
O19 -0.00197 0.00937 0.00044
O20 0.00062 0.00341 0.01329
O21 0.00147 0.00281 -0.01709
O22 0.00006 0.01124 0.00336
O23 0.00035 0.01154 -0.00154
O24 -0.00772 0.00105 0.01476
O25 -0.00777 -0.00017 -0.01422
O26 0.00223 0.00923 0.00143
O27 -0.00235 0.01565 -0.00637
O28 0.00787 0.00897 0.00147
Al1 0.00817 0.01757 -0.03715
Al2 0.00027 -0.01717 0.00652
Al3 0.00092 -0.01811 -0.00705
Al4 -0.00081 0.01515 0.03546
Al5 -0.00865 -0.02382 -0.01331
Al6 -0.00083 -0.00748 0.00143
Al7 -0.00087 -0.00669 -0.00265
Al8 0.00097 -0.02497 0.01795
Al9 -0.01544 0.01703 0.02911
Al10 -0.00045 -0.02127 -0.00782
Al11 -0.00139 -0.01969 0.00667
Al12 -0.01001 0.01738 -0.03007
Al13 0.00452 -0.01568 0.01367
Al14 0.00549 -0.04861 -0.00228
Al15 0.00495 -0.05088 0.00615
Al16 -0.00287 -0.01443 -0.01469
K1 -0.00050 0.01296 -0.00046
K2 0.00003 -0.01132 0.00040
Gd1 0.02371 0.13570 -0.00116
Gd2 -0.00031 -0.02966 0.00129

Gd1 moved by 0.00526 0.01405 0.00000; energy -46406.225681
O1 0.00580 0.04784 0.00077
O2 0.00037 -0.01602 -0.00216
O3 0.00006 0.00298 0.00105
O4 -0.00099 -0.01064 0.00519
O5 -0.00012 -0.01751 -0.00354
O6 0.00086 0.00095 0.00805
O7 -0.00100 0.00128 -0.01011
O8 0.00071 -0.01545 0.00722
O9 0.00183 -0.01429 -0.00611
O10 0.00160 0.00186 0.01147
O11 -0.00161 -0.00027 -0.00898
O12 -0.00151 -0.01831 0.00349
O13 -0.00069 -0.01039 -0.00568
O14 -0.00070 0.00338 -0.00084
O15 -0.01146 0.05761 0.00183
O16 0.00002 -0.01801 -0.00119
O17 0.00857 -0.00103 0.00218
O18 -0.00110 -0.01637 -0.00747
O19 0.00242 -0.00943 0.00130
O20 -0.00164 -0.00497 -0.01554
O21 -0.00252 -0.00472 0.01790
O22 -0.00003 -0.01096 -0.00144
O23 -0.00031 -0.01180 0.00345
O24 0.00689 0.00069 -0.01405
O25 0.00715 0.00122 0.01224
O26 -0.00179 -0.00917 0.00030
O27 0.00308 -0.01471 0.00588
O28 -0.00717 -0.00782 -0.00338
Al1 -0.00850 -0.01693 0.03727
Al2 0.00019 0.01734 -0.00698
Al3 -0.00044 0.01792 0.00660
Al4 0.00018 -0.01575 -0.03530
Al5 0.00891 0.02354 0.01396
Al6 0.00051 0.00727 -0.00217
Al7 0.00050 0.00692 0.00191
Al8 -0.00044 0.02531 -0.01738
Al9 0.01589 -0.01751 -0.02815
Al10 -0.00053 0.02054 0.00716
Al11 0.00038 0.02043 -0.00734
Al12 0.01157 -0.01693 0.03109
Al13 -0.00530 0.01584 -0.01586
Al14 -0.00493 0.04954 0.00463
Al15 -0.00399 0.04988 -0.00380
Al16 0.00201 0.01418 0.01243
K1 0.00037 -0.01296 -0.00023
K2 0.00011 0.01132 0.00030
Gd1 -0.02270 -0.13551 -0.00162
Gd2 -0.00053 0.02965 0.00163

Gd1 moved by 0.00002 0.00000 -0.01500; energy -46406.225242
O1 0.00270 0.00000 -0.04575
O2 -0.00029 0.00000 -0.00023
O3 0.00140 0.00746 0.01650
O4 -0.00184 -0.00557 0.00232
O5 0.00098 0.00028 -0.00877
O6 0.00016 -0.00801 0.01281
O7 -0.00429 0.01269 0.00645
O8 -0.00162 -0.00295 -0.00383
O9 -0.00162 0.00295 -0.00383
O10 -0.00429 -0.01269 0.00645
O11 0.00016 0.00801 0.01281
O12 0.00098 -0.00028 -0.00877
O13 -0.00184 0.00557 0.00232
O14 0.00140 -0.00746 0.01650
O15 -0.00451 0.00000 -0.01622
O16 0.00099 0.00000 -0.00155
O17 0.00181 -0.00918 -0.02723
O18 0.00308 0.00474 -0.00105
O19 0.00006 -0.00084 0.00590
O20 0.00644 0.01846 -0.02321
O21 -0.00172 -0.02275 -0.00686
O22 0.00044 0.00310 0.00561
O23 0.00044 -0.00310 0.00561
O24 -0.00172 0.02275 -0.00686
O25 0.00644 -0.01846 -0.02321
O26 0.00006 0.00084 0.00590
O27 0.00308 -0.00474 -0.00105
O28 0.00181 0.00918 -0.02723
Al1 -0.00286 -0.05141 -0.03887
Al2 0.00097 0.00400 -0.00263
Al3 0.00097 -0.00400 -0.00263
Al4 -0.00286 0.05141 -0.03887
Al5 -0.00701 -0.01132 0.01102
Al6 -0.00123 0.00292 -0.01491
Al7 -0.00123 -0.00292 -0.01491
Al8 -0.00701 0.01132 0.01102
Al9 0.00560 0.03506 0.00029
Al10 -0.00069 -0.00368 0.00112
Al11 -0.00069 0.00368 0.00112
Al12 0.00560 -0.03506 0.00029
Al13 -0.00092 0.01060 -0.01888
Al14 0.00173 -0.00330 0.02689
Al15 0.00173 0.00330 0.02689
Al16 -0.00092 -0.01060 -0.01888
K1 0.00015 0.00000 -0.01663
K2 -0.00005 0.00000 0.00108
Gd1 0.00096 0.00000 0.19593
Gd2 -0.00091 0.00000 -0.00198

Gd1 moved by -0.00002 0.00000 0.01500; energy -46406.225234
O1 -0.00301 0.00000 0.04407
O2 0.00080 0.00000 -0.00419
O3 -0.00205 -0.00763 -0.01591
O4 0.00085 0.00423 -0.00219
O5 -0.00022 0.00032 0.00798
O6 -0.00092 0.00863 -0.01194
O7 0.00515 -0.01377 -0.00666
O8 0.00227 0.00265 0.00324
O9 0.00227 -0.00265 0.00324
O10 0.00515 0.01377 -0.00666
O11 -0.00092 -0.00863 -0.01194
O12 -0.00022 -0.00032 0.00798
O13 0.00085 -0.00423 -0.00219
O14 -0.00205 0.00763 -0.01591
O15 0.00469 0.00000 0.01919
O16 -0.00083 0.00000 -0.00078
O17 -0.00175 0.00911 0.02532
O18 -0.00232 -0.00562 0.00064
O19 0.00039 0.00070 -0.00415
O20 -0.00698 -0.01871 0.02090
O21 0.00083 0.02135 0.00787
O22 -0.00042 -0.00289 -0.00362
O23 -0.00042 0.00289 -0.00362
O24 0.00083 -0.02135 0.00787
O25 -0.00698 0.01871 0.02090
O26 0.00039 -0.00070 -0.00415
O27 -0.00232 0.00562 0.00064
O28 -0.00175 -0.00911 0.02532
Al1 0.00230 0.05053 0.03874
Al2 -0.00047 -0.00378 0.00226
Al3 -0.00047 0.00378 0.00226
Al4 0.00230 -0.05053 0.03874
Al5 0.00734 0.01115 -0.01002
Al6 0.00085 -0.00296 0.01411
Al7 0.00085 0.00296 0.01411
Al8 0.00734 -0.01115 -0.01002
Al9 -0.00458 -0.03578 -0.00006
Al10 -0.00031 0.00290 -0.00188
Al11 -0.00031 -0.00290 -0.00188
Al12 -0.00458 0.03578 -0.00006
Al13 0.00009 -0.01049 0.01640
Al14 -0.00081 0.00328 -0.02453
Al15 -0.00081 -0.00328 -0.02453
Al16 0.00009 0.01049 0.01640
K1 -0.00028 0.00000 0.01582
K2 0.00018 0.00000 -0.00036
Gd1 -0.00015 0.00000 -0.19163
Gd2 0.00007 0.00000 0.00486
```

The force constants are Φ(iα, jβ) = −ΔF(jβ)/Δu(iα), with the forces at rest taken off. In the first cell the force on O1 changes by -0.57277 eV/Å along its shift, so its spring that way is 0.57277/0.015 = 38.185 eV/Å² from this one sense. The two senses are averaged, and symmetry supplies the other atoms.

An exact Φ is symmetric, and each row sums to zero over the atoms, since moving the whole crystal costs nothing. The raw one is asymmetric by 0.00082 eV/Å² in root mean square and 0.0093 at most, and its sums miss zero by up to 0.0019. Both faults were taken out. That repair, weighted by the masses and applied to a mode's eigenvector, measures the mode's noise, which is taken as no less than the root-mean-square asymmetry divided by the mode's mean mass, weighted by the squared displacements. For the lowest mode its size is 8.9e-05 eV/Å²/amu, which is worth 521.47 × √8.9e-05 = 4.9 cm⁻¹. A mode whose frequency is under its own noise can't be told from zero.

Each site's own block of Φ gives the springs that hold it when all other atoms stand still, and the frequencies at which it would rattle alone:

| Site | Atoms | Principal springs (eV/Å²) | Lone frequencies (cm⁻¹) |
| --- | --- | --- | --- |
| O1 | 2 | 4.63 9.37 42.73 | 281 399 852 |
| O3 | 4 | 9.97 14.76 29.31 | 412 501 706 |
| O4 | 4 | 9.69 17.02 31.17 | 406 538 728 |
| O5 | 4 | 9.10 16.54 30.75 | 393 530 723 |
| O15 | 2 | 3.00 6.01 44.40 | 226 320 869 |
| O17 | 4 | 10.00 15.29 28.20 | 412 510 692 |
| O18 | 4 | 9.11 14.36 26.00 | 394 494 665 |
| O19 | 4 | 10.21 13.88 26.51 | 417 486 671 |
| Al1 | 4 | 24.62 27.69 34.66 | 498 528 591 |
| Al5 | 4 | 17.02 21.21 24.65 | 414 462 498 |
| Al9 | 4 | 24.31 28.46 33.62 | 495 536 582 |
| Al13 | 4 | 18.06 21.00 23.68 | 427 460 488 |
| K1 | 2 | 2.47 3.05 6.47 | 131 146 212 |
| Gd1 | 2 | 4.41 9.65 12.92 | 87 129 149 |

### The modes

Dividing Φ by the square roots of the two masses gives the dynamical matrix, whose eigenvalues are the squared frequencies. Three are the crystal's rigid translations, which leaves 141 optical modes. The matrix was first split by the point group's representations, so that each mode has a label however close two frequencies lie. By symmetry the optical modes are 38Ag + 34Bg, allowed in Raman spectra alone; 33Au + 36Bu, allowed in infrared spectra alone.

For the highest mode the eigenvalue is 3.5702 eV/Å²/amu, and 521.47 × √3.5702 = 985.3 cm⁻¹. These are transverse frequencies, without the field of a long polar wave. The number of atoms that take part is the inverse of the sum of the squares of their shares of the kinetic energy.

| Mode | cm⁻¹ | THz | Symmetry | Allowed in | Atoms taking part | Kinetic energy and motion |
| --- | --- | --- | --- | --- | --- | --- |
| 1 | 56.4 | 1.69 | Ag | Raman | 2.4 | Gd 91% |
| 2 | 58.1 | 1.74 | Bu | infrared | 4.9 | Gd 59%, O 30% |
| 3 | 81.9 | 2.45 | Au | infrared | 5.7 | Gd 58%, O 22%, Al 16% |
| 4 | 91.5 | 2.74 | Au | infrared | 38.1 | O 51%, Al 49% |
| 5 | 95.6 | 2.87 | Au | infrared | 35.5 | O 44%, Al 42% |
| 6 | 101.0 | 3.03 | Ag | Raman | 3.8 | Gd 71% |
| 7 | 111.6 | 3.34 | Bg | Raman | 2.7 | Gd 86% |
| 8 | 116.2 | 3.48 | Ag | Raman | 2.6 | K 88% |
| 9 | 119.4 | 3.58 | Bu | infrared | 4.6 | K 59%, Gd 28% |
| 10 | 123.5 | 3.70 | Bu | infrared | 9.1 | K 37%, O 29%, Gd 23% |
| 11 | 127.1 | 3.81 | Ag | Raman | 4.1 | K 68% |
| 12 | 140.4 | 4.21 | Bu | infrared | 7.6 | K 46%, O 22%, Gd 20% |
| 13 | 151.5 | 4.54 | Ag | Raman | 8.7 | O 68%, Al 22% |
| 14 | 157.7 | 4.73 | Bu | infrared | 10.3 | O 41%, K 37% |
| 15 | 160.2 | 4.80 | Ag | Raman | 10.3 | O 71%, Al 17% |
| 16 | 172.4 | 5.17 | Bg | Raman | 23.7 | O 55%, Al 20% |
| 17 | 184.9 | 5.54 | Au | infrared | 14.5 | O 39%, K 32%, Al 28% |
| 18 | 198.9 | 5.96 | Bu | infrared | 29.2 | O 63%, Al 36% |
| 19 | 203.2 | 6.09 | Ag | Raman | 28.7 | O 61%, Al 33% |
| 20 | 209.9 | 6.29 | Bu | infrared | 10.1 | O 77%, Al 23% |
| 21 | 212.2 | 6.36 | Bg | Raman | 3.8 | K 72%, O 17% |
| 22 | 219.4 | 6.58 | Ag | Raman | 6.8 | O 76%, Al 20% |
| 23 | 220.8 | 6.62 | Au | infrared | 7.0 | K 52%, O 26%, Al 22% |
| 24 | 229.3 | 6.87 | Bg | Raman | 24.2 | O 61%, Al 39% |
| 25 | 229.7 | 6.89 | Bu | infrared | 8.2 | O 86% |
| 26 | 234.9 | 7.04 | Bg | Raman | 33.1 | Al 50%, O 49% |
| 27 | 241.5 | 7.24 | Ag | Raman | 16.5 | O 81% |
| 28 | 248.3 | 7.44 | Bg | Raman | 30.6 | Al 49%, O 49% |
| 29 | 252.5 | 7.57 | Ag | Raman | 32.5 | O 64%, Al 33% |
| 30 | 253.6 | 7.60 | Bu | infrared | 25.3 | O 74%, Al 25% |
| 31 | 266.2 | 7.98 | Au | infrared | 31.0 | O 53%, Al 45% |
| 32 | 279.3 | 8.37 | Bg | Raman | 24.5 | O 71%, Al 28% |
| 33 | 280.9 | 8.42 | Ag | Raman | 17.1 | O 86% |
| 34 | 283.2 | 8.49 | Au | infrared | 23.3 | Al 66%, O 34% |
| 35 | 285.6 | 8.56 | Ag | Raman | 28.3 | O 63%, Al 33% |
| 36 | 286.2 | 8.58 | Bg | Raman | 25.7 | Al 56%, O 43% |
| 37 | 286.3 | 8.58 | Bu | infrared | 35.0 | O 52%, Al 45% |
| 38 | 293.6 | 8.80 | Au | infrared | 22.3 | Al 59%, O 41% |
| 39 | 295.4 | 8.86 | Ag | Raman | 25.6 | Al 59%, O 40% |
| 40 | 296.9 | 8.90 | Bg | Raman | 26.5 | Al 61%, O 37% |
| 41 | 302.0 | 9.05 | Bu | infrared | 26.8 | O 64%, Al 34% |
| 42 | 310.6 | 9.31 | Au | infrared | 33.0 | Al 60%, O 38% |
| 43 | 323.0 | 9.68 | Bg | Raman | 15.4 | Al 83%, O 16% |
| 44 | 325.2 | 9.75 | Ag | Raman | 12.0 | Al 84%, O 16% |
| 45 | 334.0 | 10.01 | Bg | Raman | 22.9 | Al 68%, O 31% |
| 46 | 335.6 | 10.06 | Bu | infrared | 13.4 | O 72%, Al 27% |
| 47 | 356.3 | 10.68 | Au | infrared | 28.8 | O 54%, Al 45% |
| 48 | 358.7 | 10.75 | Bu | infrared | 35.0 | O 55%, Al 45% |
| 49 | 360.0 | 10.79 | Ag | Raman | 11.7 | O 70%, Al 28% |
| 50 | 360.8 | 10.82 | Au | infrared | 26.0 | O 52%, Al 47% |
| 51 | 368.3 | 11.04 | Bu | infrared | 27.3 | O 56%, Al 42% |
| 52 | 378.3 | 11.34 | Bg | Raman | 30.4 | O 75%, Al 25% |
| 53 | 381.7 | 11.44 | Bg | Raman | 32.2 | O 77%, Al 23% |
| 54 | 382.3 | 11.46 | Au | infrared | 22.8 | O 79%, Al 20% |
| 55 | 394.4 | 11.82 | Au | infrared | 24.9 | O 79%, Al 21% |
| 56 | 394.9 | 11.84 | Ag | Raman | 37.1 | O 74%, Al 25% |
| 57 | 398.7 | 11.95 | Ag | Raman | 30.9 | O 75%, Al 25% |
| 58 | 400.6 | 12.01 | Bg | Raman | 33.8 | O 57%, Al 43% |
| 59 | 404.0 | 12.11 | Bu | infrared | 28.1 | O 71%, Al 29% |
| 60 | 409.7 | 12.28 | Ag | Raman | 20.6 | Al 57%, O 43% |
| 61 | 413.1 | 12.38 | Bu | infrared | 27.2 | O 69%, Al 31% |
| 62 | 428.6 | 12.85 | Au | infrared | 22.3 | O 56%, Al 44%; stretches Al–O |
| 63 | 430.7 | 12.91 | Ag | Raman | 34.4 | O 74%, Al 25% |
| 64 | 438.6 | 13.15 | Bg | Raman | 27.9 | O 61%, Al 39% |
| 65 | 438.7 | 13.15 | Bu | infrared | 26.1 | O 54%, Al 45% |
| 66 | 448.5 | 13.44 | Bg | Raman | 28.2 | O 59%, Al 41%; stretches Al–O |
| 67 | 451.7 | 13.54 | Ag | Raman | 32.3 | O 68%, Al 32%; stretches Al–O |
| 68 | 453.7 | 13.60 | Au | infrared | 23.2 | O 77%, Al 23% |
| 69 | 459.2 | 13.77 | Bu | infrared | 28.9 | O 73%, Al 27% |
| 70 | 465.1 | 13.94 | Bu | infrared | 28.9 | Al 54%, O 45% |
| 71 | 466.7 | 13.99 | Au | infrared | 27.1 | Al 66%, O 34% |
| 72 | 467.5 | 14.02 | Ag | Raman | 27.0 | O 67%, Al 32% |
| 73 | 474.0 | 14.21 | Bu | infrared | 17.2 | Al 58%, O 42% |
| 74 | 474.5 | 14.23 | Bg | Raman | 23.7 | O 51%, Al 49% |
| 75 | 478.1 | 14.33 | Ag | Raman | 23.4 | O 52%, Al 48% |
| 76 | 478.8 | 14.35 | Au | infrared | 25.2 | Al 71%, O 29% |
| 77 | 486.6 | 14.59 | Ag | Raman | 33.7 | O 62%, Al 38% |
| 78 | 486.7 | 14.59 | Bg | Raman | 30.2 | O 53%, Al 47% |
| 79 | 490.1 | 14.69 | Bu | infrared | 27.1 | Al 65%, O 35% |
| 80 | 490.6 | 14.71 | Au | infrared | 25.1 | O 73%, Al 27% |
| 81 | 491.1 | 14.72 | Ag | Raman | 31.2 | O 56%, Al 44% |
| 82 | 507.0 | 15.20 | Bu | infrared | 22.2 | O 53%, Al 47%; stretches Al–O |
| 83 | 508.1 | 15.23 | Bg | Raman | 23.9 | Al 58%, O 42%; stretches Al–O |
| 84 | 513.7 | 15.40 | Bg | Raman | 25.3 | O 94% |
| 85 | 516.7 | 15.49 | Au | infrared | 26.5 | O 80%, Al 20%; stretches Al–O |
| 86 | 517.7 | 15.52 | Bu | infrared | 23.9 | O 65%, Al 35% |
| 87 | 519.7 | 15.58 | Ag | Raman | 29.4 | O 59%, Al 41%; stretches Al–O |
| 88 | 526.3 | 15.78 | Bg | Raman | 35.2 | O 72%, Al 28% |
| 89 | 530.9 | 15.92 | Bu | infrared | 28.1 | O 81%, Al 18% |
| 90 | 532.0 | 15.95 | Au | infrared | 22.8 | O 68%, Al 32%; stretches Al–O |
| 91 | 544.2 | 16.31 | Ag | Raman | 34.6 | O 69%, Al 31%; stretches Al–O |
| 92 | 548.1 | 16.43 | Bu | infrared | 30.4 | O 70%, Al 30%; stretches Al–O |
| 93 | 549.3 | 16.47 | Bg | Raman | 27.2 | Al 59%, O 40%; stretches Al–O |
| 94 | 551.2 | 16.53 | Ag | Raman | 25.6 | Al 54%, O 46%; stretches Al–O |
| 95 | 553.3 | 16.59 | Au | infrared | 24.1 | O 60%, Al 39%; stretches Al–O |
| 96 | 553.9 | 16.61 | Bg | Raman | 26.2 | O 75%, Al 25%; stretches Al–O |
| 97 | 557.3 | 16.71 | Ag | Raman | 19.8 | Al 62%, O 38%; stretches Al–O |
| 98 | 563.1 | 16.88 | Bg | Raman | 21.8 | O 59%, Al 41%; stretches Al–O |
| 99 | 568.9 | 17.06 | Au | infrared | 30.3 | O 75%, Al 25% |
| 100 | 579.5 | 17.37 | Bu | infrared | 13.7 | O 72%, Al 28%; stretches Al–O |
| 101 | 580.8 | 17.41 | Ag | Raman | 29.0 | O 66%, Al 34% |
| 102 | 584.9 | 17.53 | Au | infrared | 26.8 | O 80%, Al 20%; stretches Al–O |
| 103 | 592.5 | 17.76 | Bu | infrared | 31.3 | O 75%, Al 25% |
| 104 | 599.1 | 17.96 | Ag | Raman | 31.1 | O 70%, Al 30%; stretches Al–O |
| 105 | 599.1 | 17.96 | Bg | Raman | 22.8 | O 61%, Al 39%; stretches Al–O |
| 106 | 610.7 | 18.31 | Au | infrared | 19.9 | Al 71%, O 29%; stretches Al–O |
| 107 | 616.6 | 18.49 | Bu | infrared | 23.5 | Al 62%, O 38%; stretches Al–O |
| 108 | 622.0 | 18.65 | Au | infrared | 17.5 | O 78%, Al 22%; stretches Al–O |
| 109 | 625.4 | 18.75 | Bu | infrared | 32.1 | O 65%, Al 35% |
| 110 | 630.9 | 18.91 | Ag | Raman | 28.9 | Al 53%, O 47%; stretches Al–O |
| 111 | 632.6 | 18.96 | Bg | Raman | 28.3 | O 62%, Al 38%; stretches Al–O |
| 112 | 637.0 | 19.10 | Bu | infrared | 22.3 | O 76%, Al 24%; stretches Al–O |
| 113 | 659.4 | 19.77 | Ag | Raman | 30.5 | O 51%, Al 49%; stretches Al–O |
| 114 | 700.8 | 21.01 | Au | infrared | 29.6 | O 75%, Al 25%; stretches Al–O |
| 115 | 719.0 | 21.55 | Au | infrared | 20.8 | O 79%, Al 21%; stretches Al–O |
| 116 | 731.2 | 21.92 | Bu | infrared | 17.3 | O 76%, Al 24%; stretches Al–O |
| 117 | 732.1 | 21.95 | Bg | Raman | 16.9 | O 80%, Al 20%; stretches Al–O |
| 118 | 739.6 | 22.17 | Au | infrared | 21.1 | O 71%, Al 29%; stretches Al–O |
| 119 | 742.1 | 22.25 | Bg | Raman | 19.6 | O 72%, Al 28%; stretches Al–O |
| 120 | 742.8 | 22.27 | Bu | infrared | 23.7 | O 67%, Al 33%; stretches Al–O |
| 121 | 749.0 | 22.45 | Ag | Raman | 21.3 | O 68%, Al 32%; stretches Al–O |
| 122 | 754.2 | 22.61 | Bu | infrared | 14.0 | O 70%, Al 30%; stretches Al–O |
| 123 | 756.0 | 22.66 | Au | infrared | 8.3 | O 72%, Al 28%; stretches Al–O |
| 124 | 768.4 | 23.03 | Ag | Raman | 13.8 | O 82%, Al 18%; stretches Al–O |
| 125 | 778.0 | 23.32 | Bg | Raman | 14.6 | O 78%, Al 22%; stretches Al–O |
| 126 | 793.8 | 23.80 | Ag | Raman | 20.6 | O 73%, Al 27%; stretches Al–O |
| 127 | 801.4 | 24.02 | Bg | Raman | 12.8 | O 84%, Al 16%; stretches Al–O |
| 128 | 808.9 | 24.25 | Au | infrared | 18.7 | O 79%, Al 21%; stretches Al–O |
| 129 | 816.1 | 24.46 | Ag | Raman | 10.6 | O 73%, Al 27%; stretches Al–O |
| 130 | 816.8 | 24.49 | Bg | Raman | 12.0 | O 78%, Al 22%; stretches Al–O |
| 131 | 823.1 | 24.68 | Bu | infrared | 25.3 | O 75%, Al 24%; stretches Al–O |
| 132 | 829.2 | 24.86 | Ag | Raman | 11.0 | O 75%, Al 25%; stretches Al–O |
| 133 | 834.0 | 25.00 | Bu | infrared | 24.3 | O 67%, Al 33%; stretches Al–O |
| 134 | 843.3 | 25.28 | Bg | Raman | 6.5 | O 83%, Al 17%; stretches Al–O |
| 135 | 848.3 | 25.43 | Ag | Raman | 7.1 | O 81%, Al 19%; stretches Al–O |
| 136 | 866.4 | 25.97 | Au | infrared | 27.1 | O 70%, Al 30%; stretches Al–O |
| 137 | 895.1 | 26.83 | Bu | infrared | 23.9 | O 63%, Al 37%; stretches Al–O |
| 138 | 928.1 | 27.82 | Au | infrared | 3.8 | O 84%, Al 16%; stretches Al–O |
| 139 | 946.5 | 28.38 | Au | infrared | 3.7 | O 83%, Al 17%; stretches Al–O |
| 140 | 951.9 | 28.54 | Bg | Raman | 6.3 | O 79%, Al 21%; stretches Al–O |
| 141 | 985.3 | 29.54 | Bg | Raman | 5.9 | O 76%, Al 24%; stretches Al–O |

The eigenvectors of the lowest and highest modes follow, weighted by mass and of unit length, with one partner of any degenerate set:

| Atom | 56 cm⁻¹ (Ag) | 58 cm⁻¹ (Bu) | 82 cm⁻¹ (Au) | 952 cm⁻¹ (Bg) | 985 cm⁻¹ (Bg) |
| --- | --- | --- | --- | --- | --- |
| O1 | -0.059 0.000 0.015 | -0.016 0.000 0.000 | 0.000 0.043 0.000 | 0.000 -0.504 0.000 | 0.000 0.331 0.000 |
| O2 | 0.059 0.000 -0.015 | -0.016 0.000 0.000 | 0.000 0.043 0.000 | 0.000 0.504 0.000 | 0.000 -0.331 0.000 |
| O3 | 0.002 0.004 0.006 | 0.046 0.005 0.002 | 0.001 0.072 -0.076 | -0.008 -0.006 0.018 | 0.009 0.022 0.026 |
| O4 | 0.002 0.001 -0.005 | 0.050 -0.023 0.012 | -0.007 0.074 0.058 | -0.001 -0.003 0.007 | -0.010 -0.014 0.000 |
| O5 | 0.012 0.038 -0.008 | 0.046 -0.014 -0.007 | 0.020 0.065 0.043 | 0.000 0.008 0.032 | 0.014 -0.020 -0.018 |
| O6 | -0.012 0.038 0.008 | 0.046 0.014 -0.007 | -0.020 0.065 -0.043 | 0.000 -0.008 0.032 | 0.014 0.020 -0.018 |
| O7 | -0.002 0.001 0.005 | 0.050 0.023 0.012 | 0.007 0.074 -0.058 | -0.001 0.003 0.007 | -0.010 0.014 0.000 |
| O8 | -0.002 0.004 -0.006 | 0.046 -0.005 0.002 | -0.001 0.072 0.076 | -0.008 0.006 0.018 | 0.009 -0.022 0.026 |
| O9 | -0.002 -0.004 -0.006 | 0.046 0.005 0.002 | 0.001 0.072 -0.076 | 0.008 0.006 -0.018 | -0.009 -0.022 -0.026 |
| O10 | -0.002 -0.001 0.005 | 0.050 -0.023 0.012 | -0.007 0.074 0.058 | 0.001 0.003 -0.007 | 0.010 0.014 0.000 |
| O11 | -0.012 -0.038 0.008 | 0.046 -0.014 -0.007 | 0.020 0.065 0.043 | 0.000 -0.008 -0.032 | -0.014 0.020 0.018 |
| O12 | 0.012 -0.038 -0.008 | 0.046 0.014 -0.007 | -0.020 0.065 -0.043 | 0.000 0.008 -0.032 | -0.014 -0.020 0.018 |
| O13 | 0.002 -0.001 -0.005 | 0.050 0.023 0.012 | 0.007 0.074 -0.058 | 0.001 -0.003 -0.007 | 0.010 -0.014 0.000 |
| O14 | 0.002 -0.004 0.006 | 0.046 -0.005 0.002 | -0.001 0.072 0.076 | 0.008 -0.006 -0.018 | -0.009 0.022 -0.026 |
| O15 | 0.153 0.000 -0.079 | 0.326 0.000 -0.083 | 0.000 0.036 0.000 | 0.000 0.333 0.000 | 0.000 0.513 0.000 |
| O16 | -0.153 0.000 0.079 | 0.326 0.000 -0.083 | 0.000 0.036 0.000 | 0.000 -0.333 0.000 | 0.000 -0.513 0.000 |
| O17 | -0.008 -0.020 0.006 | 0.036 -0.005 0.020 | -0.006 0.085 -0.058 | -0.029 -0.038 -0.066 | -0.021 -0.003 -0.020 |
| O18 | 0.016 -0.017 0.007 | 0.052 0.068 0.012 | -0.008 0.071 0.078 | 0.000 0.004 0.006 | 0.002 -0.015 -0.006 |
| O19 | 0.013 -0.006 -0.007 | 0.042 -0.021 0.018 | -0.010 0.053 0.058 | 0.030 -0.030 -0.071 | 0.001 -0.012 0.008 |
| O20 | -0.013 -0.006 0.007 | 0.042 0.021 0.018 | 0.010 0.053 -0.058 | 0.030 0.030 -0.071 | 0.001 0.012 0.008 |
| O21 | -0.016 -0.017 -0.007 | 0.052 -0.068 0.012 | 0.008 0.071 -0.078 | 0.000 -0.004 0.006 | 0.002 0.015 -0.006 |
| O22 | 0.008 -0.020 -0.006 | 0.036 0.005 0.020 | 0.006 0.085 0.058 | -0.029 0.038 -0.066 | -0.021 0.003 -0.020 |
| O23 | 0.008 0.020 -0.006 | 0.036 -0.005 0.020 | -0.006 0.085 -0.058 | 0.029 0.038 0.066 | 0.021 0.003 0.020 |
| O24 | -0.016 0.017 -0.007 | 0.052 0.068 0.012 | -0.008 0.071 0.078 | 0.000 -0.004 -0.006 | -0.002 0.015 0.006 |
| O25 | -0.013 0.006 0.007 | 0.042 -0.021 0.018 | -0.010 0.053 0.058 | -0.030 0.030 0.071 | -0.001 0.012 -0.008 |
| O26 | 0.013 0.006 -0.007 | 0.042 0.021 0.018 | 0.010 0.053 -0.058 | -0.030 -0.030 0.071 | -0.001 -0.012 -0.008 |
| O27 | 0.016 0.017 0.007 | 0.052 -0.068 0.012 | 0.008 0.071 -0.078 | 0.000 0.004 -0.006 | -0.002 -0.015 0.006 |
| O28 | -0.008 0.020 0.006 | 0.036 0.005 0.020 | 0.006 0.085 0.058 | 0.029 -0.038 0.066 | 0.021 -0.003 0.020 |
| Al1 | -0.002 -0.004 0.012 | 0.056 -0.003 0.007 | 0.001 0.075 -0.102 | -0.004 0.177 0.057 | -0.005 -0.134 -0.037 |
| Al2 | 0.002 -0.004 -0.012 | 0.056 0.003 0.007 | -0.001 0.075 0.102 | -0.004 -0.177 0.057 | -0.005 0.134 -0.037 |
| Al3 | 0.002 0.004 -0.012 | 0.056 -0.003 0.007 | 0.001 0.075 -0.102 | 0.004 -0.177 -0.057 | 0.005 0.134 0.037 |
| Al4 | -0.002 0.004 0.012 | 0.056 0.003 0.007 | -0.001 0.075 0.102 | 0.004 0.177 -0.057 | 0.005 -0.134 0.037 |
| Al5 | -0.008 -0.014 0.006 | 0.056 0.017 0.015 | -0.002 0.083 -0.086 | -0.001 0.001 0.056 | 0.000 -0.002 0.007 |
| Al6 | 0.008 -0.014 -0.006 | 0.056 -0.017 0.015 | 0.002 0.083 0.086 | -0.001 -0.001 0.056 | 0.000 0.002 0.007 |
| Al7 | 0.008 0.014 -0.006 | 0.056 0.017 0.015 | -0.002 0.083 -0.086 | 0.001 -0.001 -0.056 | 0.000 0.002 -0.007 |
| Al8 | -0.008 0.014 0.006 | 0.056 -0.017 0.015 | 0.002 0.083 0.086 | 0.001 0.001 -0.056 | 0.000 -0.002 -0.007 |
| Al9 | -0.022 0.004 -0.009 | 0.080 -0.003 -0.008 | -0.001 0.043 -0.036 | 0.019 -0.106 0.032 | 0.003 -0.193 0.048 |
| Al10 | 0.022 0.004 0.009 | 0.080 0.003 -0.008 | 0.001 0.043 0.036 | 0.019 0.106 0.032 | 0.003 0.193 0.048 |
| Al11 | 0.022 -0.004 0.009 | 0.080 -0.003 -0.008 | -0.001 0.043 -0.036 | -0.019 0.106 -0.032 | -0.003 0.193 -0.048 |
| Al12 | -0.022 -0.004 -0.009 | 0.080 0.003 -0.008 | 0.001 0.043 0.036 | -0.019 -0.106 -0.032 | -0.003 -0.193 -0.048 |
| Al13 | -0.003 0.015 -0.006 | 0.068 -0.016 0.021 | 0.004 0.018 -0.077 | 0.001 -0.002 -0.050 | 0.000 -0.001 -0.005 |
| Al14 | 0.003 0.015 0.006 | 0.068 0.016 0.021 | -0.004 0.018 0.077 | 0.001 0.002 -0.050 | 0.000 0.001 -0.005 |
| Al15 | 0.003 -0.015 0.006 | 0.068 -0.016 0.021 | 0.004 0.018 -0.077 | -0.001 0.002 0.050 | 0.000 0.001 0.005 |
| Al16 | -0.003 -0.015 -0.006 | 0.068 0.016 0.021 | -0.004 0.018 0.077 | -0.001 -0.002 0.050 | 0.000 -0.001 0.005 |
| K1 | 0.021 0.000 0.050 | 0.110 0.000 0.036 | 0.000 0.133 0.000 | 0.000 0.008 0.000 | 0.000 -0.019 0.000 |
| K2 | -0.021 0.000 -0.050 | 0.110 0.000 0.036 | 0.000 0.133 0.000 | 0.000 -0.008 0.000 | 0.000 0.019 0.000 |
| Gd1 | -0.674 0.000 0.009 | -0.542 0.000 -0.057 | 0.000 -0.540 0.000 | 0.000 0.002 0.000 | 0.000 -0.031 0.000 |
| Gd2 | 0.674 0.000 -0.009 | -0.542 0.000 -0.057 | 0.000 -0.540 0.000 | 0.000 -0.002 0.000 | 0.000 0.031 0.000 |

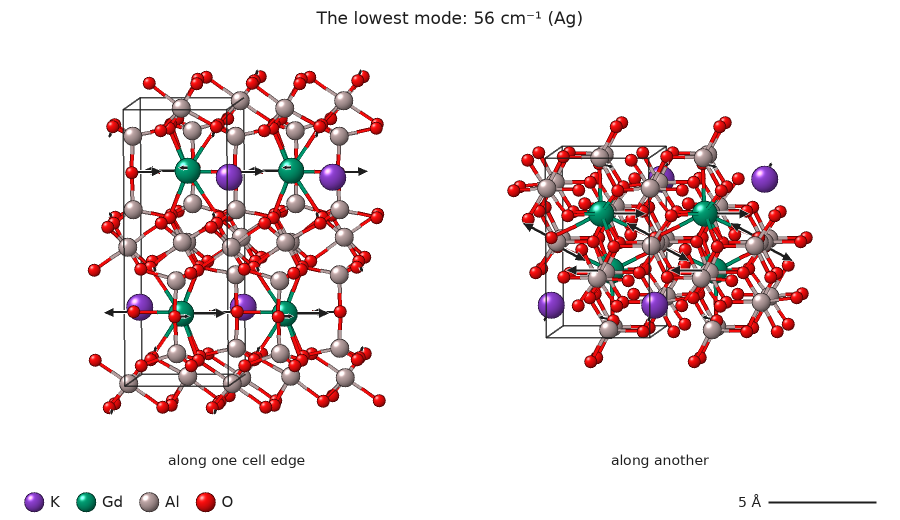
The lowest mode of polymorph F1 of KGdAl8O14, at 56 cm⁻¹ (Ag). Its kinetic energy and motion: Gd 91%. The arrows give the atoms' displacements, much enlarged and seen along two edges of the cell. Those under 15% of the largest are left out.

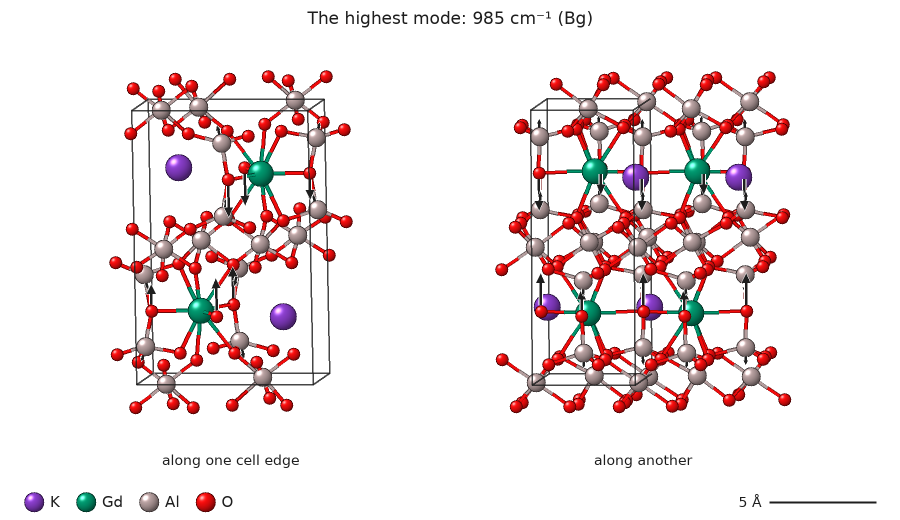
The highest mode of polymorph F1 of KGdAl8O14, at 985 cm⁻¹ (Bg). Its kinetic energy and motion: O 76%, Al 24%; stretches Al–O. The arrows give the atoms' displacements, much enlarged and seen along two edges of the cell. Those under 15% of the largest are left out.

### Convergence and error bars

To test the settings, a mode was frozen in, by 0.03 Å for the atom that moves most, in both senses. The table has its normal coordinate Q in Å √amu, and the returned forces projected on it, in eV/(Å √amu). The frequency is 521.47 times the root of (F₋ − F₊)/2Q.

| Mode | k-mesh | Cutoff (eV) | Q | F₊ | F₋ | cm⁻¹ |
| --- | --- | --- | --- | --- | --- | --- |
| 58 cm⁻¹ (Bu) | 5×3×2 | 500 | 0.35678 | -0.004614 | 0.004614 | 59.30 |
| 58 cm⁻¹ (Bu) | 7×4×3 | 500 | 0.35678 | -0.004614 | 0.004614 | 59.30 |
| 58 cm⁻¹ (Bu) | 5×3×2 | 650 | 0.35678 | -0.004562 | 0.004562 | 58.97 |
| 985 cm⁻¹ (Bg) | 5×3×2 | 500 | 0.23393 | -0.838336 | 0.838336 | 987.19 |
| 985 cm⁻¹ (Bg) | 7×4×3 | 500 | 0.23393 | -0.838334 | 0.838334 | 987.19 |
| 985 cm⁻¹ (Bg) | 5×3×2 | 650 | 0.23393 | -0.838462 | 0.838462 | 987.26 |

So the mode at 58 cm⁻¹ (Bu) moves by 0.00 for the finer mesh, 0.33 for the higher cutoff, 1.19 for freezing the mode in place of single atoms and 0.42 for the noise in the force constants, which add in quadrature to ±1.3 cm⁻¹.

So the mode at 985 cm⁻¹ (Bg) moves by 0.00 for the finer mesh, 0.07 for the higher cutoff, 1.87 for freezing the mode in place of single atoms and 0.04 for the noise in the force constants, which add in quadrature to ±1.9 cm⁻¹.

The error bars are numerical, and rounded up. They leave out the functional's own error, which is usually the larger, and all effects of temperature.

### Against the learned potential

The search for structures calculated the same modes in its learned interatomic potential, which is neither PET-MAD nor PET-OMat, and returned the frequencies in the last column.

| Place | DFT (cm⁻¹) | Potential (cm⁻¹) |
| --- | --- | --- |
| 1 | 56 | 55 |
| 2 | 58 | 56 |
| 3 | 82 | 82 |
| 4 | 92 | 92 |
| 5 | 96 | 97 |
| 6 | 101 | 101 |
| 7 | 112 | 112 |
| 8 | 116 | 116 |
| 9 | 119 | 120 |
| 10 | 124 | 124 |
| 11 | 127 | 128 |
| 12 | 140 | 141 |
| 13 | 152 | 153 |
| 14 | 158 | 159 |
| 15 | 160 | 161 |
| 16 | 172 | 174 |
| 17 | 185 | 185 |
| 18 | 199 | 200 |
| 19 | 203 | 205 |
| 20 | 210 | 212 |
| 21 | 212 | 213 |
| 22 | 219 | 222 |
| 23 | 221 | 222 |
| 24 | 229 | 231 |
| 25 | 230 | 233 |
| 26 | 235 | 237 |
| 27 | 241 | 244 |
| 28 | 248 | 251 |
| 29 | 253 | 255 |
| 30 | 254 | 257 |
| 31 | 266 | 269 |
| 32 | 279 | 283 |
| 33 | 281 | 286 |
| 34 | 283 | 287 |
| 35 | 286 | 289 |
| 36 | 286 | 289 |
| 37 | 286 | 290 |
| 38 | 294 | 297 |
| 39 | 295 | 298 |
| 40 | 297 | 299 |
| 41 | 302 | 305 |
| 42 | 311 | 314 |
| 43 | 323 | 325 |
| 44 | 325 | 327 |
| 45 | 334 | 338 |
| 46 | 336 | 340 |
| 47 | 356 | 359 |
| 48 | 359 | 362 |
| 49 | 360 | 364 |
| 50 | 361 | 364 |
| 51 | 368 | 372 |
| 52 | 378 | 381 |
| 53 | 382 | 384 |
| 54 | 382 | 387 |
| 55 | 394 | 398 |
| 56 | 395 | 398 |
| 57 | 399 | 402 |
| 58 | 401 | 404 |
| 59 | 404 | 408 |
| 60 | 410 | 413 |
| 61 | 413 | 416 |
| 62 | 429 | 432 |
| 63 | 431 | 435 |
| 64 | 439 | 441 |
| 65 | 439 | 443 |
| 66 | 448 | 451 |
| 67 | 452 | 455 |
| 68 | 454 | 458 |
| 69 | 459 | 464 |
| 70 | 465 | 470 |
| 71 | 467 | 470 |
| 72 | 468 | 471 |
| 73 | 474 | 479 |
| 74 | 475 | 480 |
| 75 | 478 | 483 |
| 76 | 479 | 484 |
| 77 | 487 | 491 |
| 78 | 487 | 493 |
| 79 | 490 | 495 |
| 80 | 491 | 495 |
| 81 | 491 | 496 |
| 82 | 507 | 510 |
| 83 | 508 | 511 |
| 84 | 514 | 520 |
| 85 | 517 | 522 |
| 86 | 518 | 523 |
| 87 | 520 | 523 |
| 88 | 526 | 533 |
| 89 | 531 | 536 |
| 90 | 532 | 537 |
| 91 | 544 | 549 |
| 92 | 548 | 552 |
| 93 | 549 | 553 |
| 94 | 551 | 556 |
| 95 | 553 | 558 |
| 96 | 554 | 559 |
| 97 | 557 | 562 |
| 98 | 563 | 568 |
| 99 | 569 | 574 |
| 100 | 579 | 585 |
| 101 | 581 | 589 |
| 102 | 585 | 590 |
| 103 | 592 | 597 |
| 104 | 599 | 604 |
| 105 | 599 | 606 |
| 106 | 611 | 616 |
| 107 | 617 | 621 |
| 108 | 622 | 628 |
| 109 | 625 | 630 |
| 110 | 631 | 638 |
| 111 | 633 | 638 |
| 112 | 637 | 643 |
| 113 | 659 | 665 |
| 114 | 701 | 707 |
| 115 | 719 | 724 |
| 116 | 731 | 737 |
| 117 | 732 | 739 |
| 118 | 740 | 745 |
| 119 | 742 | 748 |
| 120 | 743 | 748 |
| 121 | 749 | 755 |
| 122 | 754 | 760 |
| 123 | 756 | 763 |
| 124 | 768 | 775 |
| 125 | 778 | 785 |
| 126 | 794 | 801 |
| 127 | 801 | 809 |
| 128 | 809 | 817 |
| 129 | 816 | 823 |
| 130 | 817 | 825 |
| 131 | 823 | 832 |
| 132 | 829 | 837 |
| 133 | 834 | 841 |
| 134 | 843 | 852 |
| 135 | 848 | 857 |
| 136 | 866 | 875 |
| 137 | 895 | 900 |
| 138 | 928 | 940 |
| 139 | 946 | 958 |
| 140 | 952 | 964 |
| 141 | 985 | 999 |

Paired in order of frequency, the learned potential's 141 optical modes differ from DFT's by 5 cm⁻¹ in root mean square, and by 13 at most. Above 100 cm⁻¹ the potential is 0.9% higher at the median. Its lowest is 55 cm⁻¹ and its highest 999. Each method is on its own relaxed cell.

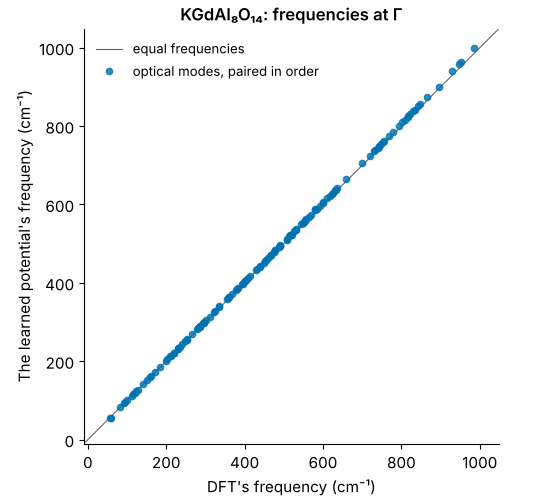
The optical frequencies at Γ of polymorph F1 of KGdAl8O14, in the learned potential against DFT, paired in order of frequency and not by symmetry. An imaginary frequency is drawn as negative.


```
Our DFT code, r²SCAN+rVV10+U with spin, the search for a lower electronic state: 48 atoms (P2_1/m at rest), 4×2×2 k-points, 500 eV, 6 s on one NVIDIA GB200 GPU
Our DFT code, r²SCAN+rVV10+U with spin, a relaxation of the cell and the atoms: 48 atoms (P2_1/m at rest), 5×3×2 k-points, 500 eV, 28 s on one NVIDIA GB200 GPU
Our DFT code, r²SCAN+rVV10+U with spin, the forces and stress at rest: 48 atoms (P2_1/m at rest), 5×3×2 k-points, 500 eV, 7 s on one NVIDIA GB200 GPU
Our DFT code, r²SCAN+rVV10+U with spin, the forces of a displaced cell: 48 atoms (P2_1/m at rest), 5×3×2 k-points, 500 eV, 7 s (median of 76 runs) on one NVIDIA GB200 GPU
Our DFT code, r²SCAN+rVV10+U with spin, the forces of a frozen mode: 48 atoms (P2_1/m at rest), 5×3×2 k-points, 500 eV, 7 s (median of 4 runs) on one NVIDIA GB200 GPU
Our DFT code, r²SCAN+rVV10+U with spin, the forces of a frozen mode: 48 atoms (P2_1/m at rest), 7×4×3 k-points, 500 eV, 12 s (median of 4 runs) on one NVIDIA GB200 GPU
Our DFT code, r²SCAN+rVV10+U with spin, the forces of a frozen mode: 48 atoms (P2_1/m at rest), 5×3×2 k-points, 650 eV, 9 s (median of 4 runs) on one NVIDIA GB200 GPU
```

### Limits

Only Γ was calculated, so these modes say nothing of distortions that enlarge the cell. They are harmonic, at 0 K.

## The vibrations under pressure: polymorph F1 of KGdAl8O14

The state of this polymorph that was run is F1-1.

The modes are from r²SCAN+rVV10 with a Hubbard U of 3.2 eV on Gd, in our DFT code. The log of the vibrations tells of the spins and the U.

Pressure shortens bonds and usually raises their frequencies, and a mode that falls instead may point to a coming distortion. The elastic constants and the atoms' shifts under strain, from strained cells, gave the cell and the atoms for a small pressure of each sign. Each of those cells then had its force constants calculated as the relaxed one had, by displacements of 0.015 Å in r²SCAN+rVV10 with a Hubbard U of 3.2 eV on Gd, in our DFT code.

### The squeezed cell

Its vectors, as rows in Å, are:

```
 -4.8309    0.0000   -0.0006
  0.0118    0.0000   -8.3604
  0.0000  -12.8972    0.0000
```

It returned this stress in GPa, positive in tension:

```
-2.0686   0.0000   0.0034
 0.0000  -2.0675   0.0000
 0.0034   0.0000  -2.0579
```

So its pressure is +2.0651 GPa from the relaxed cell's -0.0004, at a volume -1.20% from it. The largest force left on an atom is 4.4 meV/Å. Its displaced cells returned these forces in eV/Å, with the shifts in Å:

```
at rest
O1 0.00043 0.00000 0.00338
O2 -0.00043 0.00000 -0.00338
O3 0.00012 0.00035 0.00028
O4 -0.00020 -0.00065 -0.00019
O5 0.00042 0.00056 -0.00023
O6 -0.00042 0.00056 0.00023
O7 0.00020 -0.00065 0.00019
O8 -0.00012 0.00035 -0.00028
O9 -0.00012 -0.00035 -0.00028
O10 0.00020 0.00065 0.00019
O11 -0.00042 -0.00056 0.00023
O12 0.00042 -0.00056 -0.00023
O13 -0.00020 0.00065 -0.00019
O14 0.00012 -0.00035 0.00028
O15 -0.00080 0.00000 0.00062
O16 0.00080 0.00000 -0.00062
O17 -0.00021 0.00051 -0.00052
O18 0.00107 -0.00080 -0.00061
O19 -0.00035 0.00040 0.00099
O20 0.00035 0.00040 -0.00099
O21 -0.00107 -0.00080 0.00061
O22 0.00021 0.00051 0.00052
O23 0.00021 -0.00051 0.00052
O24 -0.00107 0.00080 0.00061
O25 0.00035 -0.00040 -0.00099
O26 -0.00035 -0.00040 0.00099
O27 0.00107 0.00080 -0.00061
O28 -0.00021 -0.00051 -0.00052
Al1 -0.00079 -0.00190 0.00004
Al2 0.00079 -0.00190 -0.00004
Al3 0.00079 0.00190 -0.00004
Al4 -0.00079 0.00190 0.00004
Al5 -0.00029 -0.00077 0.00005
Al6 0.00029 -0.00077 -0.00005
Al7 0.00029 0.00077 -0.00005
Al8 -0.00029 0.00077 0.00005
Al9 0.00018 -0.00150 0.00048
Al10 -0.00018 -0.00150 -0.00048
Al11 -0.00018 0.00150 -0.00048
Al12 0.00018 0.00150 0.00048
Al13 0.00011 -0.00041 -0.00051
Al14 -0.00011 -0.00041 0.00051
Al15 -0.00011 0.00041 0.00051
Al16 0.00011 0.00041 -0.00051
K1 -0.00019 0.00000 -0.00019
K2 0.00019 0.00000 0.00019
Gd1 0.00287 0.00000 -0.00329
Gd2 -0.00287 0.00000 0.00329

O1 moved by -0.00526 -0.01405 0.00000
O1 0.02732 0.62529 0.00296
O2 -0.00046 -0.01032 -0.00335
O3 -0.00428 -0.01406 -0.01605
O4 -0.00422 -0.01087 0.00030
O5 0.00212 -0.00641 -0.00502
O6 -0.00003 0.00199 -0.00346
O7 0.01279 -0.01786 -0.00578
O8 -0.00014 -0.00686 -0.00198
O9 0.00089 -0.00745 0.00050
O10 -0.01917 -0.03190 0.00932
O11 -0.00084 0.00075 0.00446
O12 -0.00217 -0.00873 0.00543
O13 0.00188 -0.00883 -0.00113
O14 0.00505 -0.00956 0.01292
O15 -0.00052 0.01087 0.00053
O16 0.00072 -0.00871 -0.00054
O17 -0.00054 0.00349 0.00613
O18 0.00096 -0.00519 -0.00203
O19 0.00120 -0.00784 0.00436
O20 -0.01585 -0.04267 0.03040
O21 -0.00081 0.00348 0.00177
O22 0.00035 -0.00576 0.00358
O23 -0.00020 -0.00744 -0.00276
O24 -0.00121 0.00474 -0.00013
O25 0.01729 -0.02799 -0.02338
O26 -0.00116 -0.00803 -0.00153
O27 0.00131 -0.00343 0.00088
O28 0.00019 0.00116 -0.00844
Al1 -0.02455 -0.24567 -0.04017
Al2 0.00117 0.01124 -0.00202
Al3 -0.00011 0.01496 0.00215
Al4 0.00297 -0.21132 0.03250
Al5 0.00669 0.01097 -0.00559
Al6 0.00034 0.00966 -0.01173
Al7 0.00359 0.01027 0.00848
Al8 -0.00270 0.01325 0.00908
Al9 0.00064 -0.01044 -0.00155
Al10 -0.00087 0.00635 0.00107
Al11 0.00088 0.00919 -0.00227
Al12 0.00085 -0.00729 0.00244
Al13 -0.00329 0.00579 0.00687
Al14 0.00300 0.00699 0.00975
Al15 -0.00598 0.00915 -0.01069
Al16 0.00196 0.00588 -0.00723
K1 0.00089 -0.01514 0.00011
K2 0.00020 0.00626 0.00026
Gd1 -0.00317 -0.04805 -0.00252
Gd2 -0.00298 0.01611 0.00310

O1 moved by 0.00526 0.01405 0.00000
O1 -0.02304 -0.62261 0.01302
O2 -0.00040 0.01032 -0.00341
O3 0.00451 0.01462 0.01642
O4 0.00386 0.00960 -0.00068
O5 -0.00128 0.00751 0.00456
O6 -0.00080 -0.00085 0.00389
O7 -0.01232 0.01658 0.00612
O8 -0.00012 0.00756 0.00146
O9 -0.00111 0.00675 -0.00105
O10 0.02004 0.03394 -0.00913
O11 0.00001 -0.00190 -0.00404
O12 0.00298 0.00757 -0.00585
O13 -0.00229 0.01013 0.00074
O14 -0.00485 0.00881 -0.01240
O15 -0.00109 -0.01086 0.00067
O16 0.00088 0.00870 -0.00069
O17 0.00010 -0.00239 -0.00713
O18 0.00117 0.00357 0.00081
O19 -0.00191 0.00866 -0.00242
O20 0.01609 0.04246 -0.03163
O21 -0.00131 -0.00500 -0.00054
O22 0.00008 0.00676 -0.00256
O23 0.00062 0.00641 0.00378
O24 -0.00092 -0.00322 0.00134
O25 -0.01700 0.02737 0.02165
O26 0.00047 0.00723 0.00350
O27 0.00083 0.00506 -0.00209
O28 -0.00062 -0.00223 0.00748
Al1 0.02262 0.22093 0.03535
Al2 0.00042 -0.01507 0.00195
Al3 0.00169 -0.01113 -0.00222
Al4 -0.00726 0.23361 -0.03681
Al5 -0.00721 -0.01250 0.00570
Al6 0.00020 -0.01123 0.01171
Al7 -0.00297 -0.00872 -0.00858
Al8 0.00206 -0.01172 -0.00907
Al9 -0.00027 0.00737 0.00252
Al10 0.00051 -0.00933 -0.00202
Al11 -0.00124 -0.00620 0.00131
Al12 -0.00052 0.01037 -0.00147
Al13 0.00349 -0.00661 -0.00783
Al14 -0.00319 -0.00776 -0.00876
Al15 0.00571 -0.00834 0.01164
Al16 -0.00172 -0.00504 0.00625
K1 -0.00127 0.01513 -0.00050
K2 0.00017 -0.00626 0.00011
Gd1 0.00897 0.04803 -0.00457
Gd2 -0.00275 -0.01610 0.00349

O1 moved by 0.00002 0.00000 -0.01500
O1 -0.01382 0.00000 0.14023
O2 -0.00036 0.00000 -0.00252
O3 -0.00677 -0.02269 -0.00952
O4 0.00089 0.00132 0.00435
O5 0.00095 -0.00401 -0.00187
O6 -0.00026 -0.00027 -0.00751
O7 0.00509 -0.01072 0.01211
O8 -0.00114 -0.00126 0.00316
O9 -0.00114 0.00126 0.00316
O10 0.00509 0.01072 0.01211
O11 -0.00026 0.00027 -0.00751
O12 0.00095 0.00401 -0.00187
O13 0.00089 -0.00132 0.00435
O14 -0.00677 0.02269 -0.00952
O15 -0.00217 0.00000 -0.00761
O16 0.00041 0.00000 -0.00232
O17 -0.00262 0.00858 -0.00166
O18 0.00056 -0.00253 -0.00325
O19 0.00060 0.00316 0.00034
O20 0.01178 0.02690 0.00139
O21 0.00018 0.00741 -0.00751
O22 -0.00031 0.00357 -0.00391
O23 -0.00031 -0.00357 -0.00391
O24 0.00018 -0.00741 -0.00751
O25 0.01178 -0.02690 0.00139
O26 0.00060 -0.00316 0.00034
O27 0.00056 0.00253 -0.00325
O28 -0.00262 -0.00858 -0.00166
Al1 -0.00386 -0.02366 -0.04561
Al2 0.00054 -0.00359 -0.00351
Al3 0.00054 0.00359 -0.00351
Al4 -0.00386 0.02366 -0.04561
Al5 -0.00512 -0.00474 -0.01092
Al6 0.00541 -0.00833 0.00125
Al7 0.00541 0.00833 0.00125
Al8 -0.00512 0.00474 -0.01092
Al9 -0.00089 -0.00727 0.01146
Al10 -0.00013 -0.00048 0.00338
Al11 -0.00013 0.00048 0.00338
Al12 -0.00089 0.00727 0.01146
Al13 -0.00196 0.00285 0.01213
Al14 0.00139 0.00709 0.00260
Al15 0.00139 -0.00709 0.00260
Al16 -0.00196 -0.00285 0.01213
K1 0.00343 0.00000 0.00116
K2 0.00017 0.00000 -0.00047
Gd1 0.00667 0.00000 -0.04755
Gd2 -0.00298 0.00000 0.00529

O1 moved by -0.00002 0.00000 0.01500
O1 0.01515 0.00000 -0.14049
O2 -0.00051 0.00000 -0.00422
O3 0.00693 0.02327 0.01018
O4 -0.00133 -0.00266 -0.00475
O5 -0.00009 0.00514 0.00136
O6 -0.00058 0.00133 0.00807
O7 -0.00484 0.00973 -0.01163
O8 0.00090 0.00195 -0.00377
O9 0.00090 -0.00195 -0.00377
O10 -0.00484 -0.00973 -0.01163
O11 -0.00058 -0.00133 0.00807
O12 -0.00009 -0.00514 0.00136
O13 -0.00133 0.00266 -0.00475
O14 0.00693 -0.02327 0.01018
O15 0.00061 0.00000 0.00891
O16 0.00120 0.00000 0.00109
O17 0.00225 -0.00773 0.00056
O18 0.00159 0.00097 0.00205
O19 -0.00129 -0.00238 0.00169
O20 -0.01123 -0.02616 -0.00372
O21 -0.00235 -0.00925 0.00878
O22 0.00073 -0.00252 0.00499
O23 0.00073 0.00252 0.00499
O24 -0.00235 0.00925 0.00878
O25 -0.01123 0.02616 -0.00372
O26 -0.00129 0.00238 0.00169
O27 0.00159 -0.00097 0.00205
O28 0.00225 0.00773 0.00056
Al1 0.00235 0.02006 0.04647
Al2 0.00104 -0.00019 0.00343
Al3 0.00104 0.00019 0.00343
Al4 0.00235 -0.02006 0.04647
Al5 0.00452 0.00314 0.01122
Al6 -0.00481 0.00684 -0.00152
Al7 -0.00481 -0.00684 -0.00152
Al8 0.00452 -0.00314 0.01122
Al9 0.00127 0.00446 -0.01055
Al10 -0.00024 -0.00255 -0.00434
Al11 -0.00024 0.00255 -0.00434
Al12 0.00127 -0.00446 -0.01055
Al13 0.00218 -0.00360 -0.01329
Al14 -0.00156 -0.00797 -0.00144
Al15 -0.00156 0.00797 -0.00144
Al16 0.00218 0.00360 -0.01329
K1 -0.00365 0.00000 -0.00189
K2 0.00020 0.00000 0.00086
Gd1 -0.00113 0.00000 0.04695
Gd2 -0.00276 0.00000 0.00125

O3 moved by -0.01500 0.00000 0.00000
O1 0.00116 -0.00502 -0.00351
O2 0.00098 0.00054 -0.00439
O3 0.25283 0.03832 0.05846
O4 -0.00010 -0.00077 -0.00019
O5 0.00052 0.00013 -0.00036
O6 -0.05369 -0.00086 -0.00166
O7 -0.05342 0.00273 -0.00166
O8 -0.00024 0.00016 -0.00024
O9 0.00023 -0.00049 -0.00042
O10 -0.00026 0.00084 0.00092
O11 -0.00060 -0.00007 -0.00023
O12 0.00033 0.00014 -0.00010
O13 -0.00019 -0.01104 0.01012
O14 0.00062 -0.00054 0.00053
O15 -0.00093 0.00004 0.00003
O16 -0.00008 -0.00156 -0.00084
O17 0.00012 0.00092 -0.00099
O18 0.00087 -0.00099 -0.00067
O19 -0.00035 0.00038 0.00109
O20 0.00131 0.00120 0.00083
O21 0.00036 -0.00023 0.00070
O22 0.00040 0.00048 0.00058
O23 0.00056 -0.01697 -0.01092
O24 -0.00100 0.00050 0.00041
O25 0.00080 -0.00148 -0.00132
O26 -0.01234 0.01871 0.00269
O27 0.00129 0.00077 0.00023
O28 -0.00031 -0.00078 -0.00069
Al1 -0.06939 -0.02964 -0.07662
Al2 0.00091 -0.00196 -0.00001
Al3 -0.00538 -0.00169 0.00564
Al4 -0.00072 0.00447 -0.00100
Al5 0.00163 -0.00414 -0.00081
Al6 0.00007 -0.00107 -0.00018
Al7 -0.02392 -0.01307 0.00110
Al8 -0.00060 0.00117 -0.00012
Al9 0.00004 -0.00134 0.00380
Al10 -0.00031 -0.00104 -0.00047
Al11 0.00294 0.00148 0.00099
Al12 0.00006 0.00148 0.00109
Al13 -0.03781 0.01562 0.01750
Al14 0.00002 0.00011 0.00073
Al15 -0.00063 -0.00020 0.00029
Al16 0.00040 0.00057 -0.00047
K1 -0.00386 0.00486 0.00006
K2 0.00037 0.00039 0.00031
Gd1 0.00280 -0.00039 -0.00157
Gd2 -0.00552 -0.00065 0.00135

O3 moved by 0.01500 0.00000 0.00000
O1 -0.00041 0.00496 0.01020
O2 -0.00185 -0.00054 -0.00236
O3 -0.24779 -0.03343 -0.05986
O4 -0.00029 -0.00053 -0.00019
O5 0.00032 0.00100 -0.00010
O6 0.05267 0.00185 0.00122
O7 0.05374 -0.00415 0.00295
O8 0.00000 0.00054 -0.00031
O9 -0.00048 -0.00025 -0.00012
O10 0.00065 0.00047 -0.00052
O11 -0.00023 -0.00103 0.00069
O12 0.00052 -0.00126 -0.00036
O13 0.00000 0.01241 -0.01061
O14 -0.00038 -0.00015 0.00003
O15 -0.00065 -0.00001 0.00118
O16 0.00169 0.00159 -0.00038
O17 -0.00055 0.00011 -0.00004
O18 0.00127 -0.00061 -0.00055
O19 -0.00035 0.00043 0.00088
O20 -0.00061 -0.00040 -0.00285
O21 -0.00249 -0.00136 0.00064
O22 0.00002 0.00055 0.00045
O23 0.00007 0.01603 0.01210
O24 -0.00113 0.00111 0.00081
O25 -0.00010 0.00067 -0.00066
O26 0.01164 -0.01982 -0.00074
O27 0.00083 0.00080 -0.00145
O28 -0.00011 -0.00025 -0.00035
Al1 0.06795 0.02683 0.08018
Al2 0.00067 -0.00185 -0.00007
Al3 0.00706 0.00548 -0.00569
Al4 -0.00086 -0.00063 0.00105
Al5 -0.00232 0.00272 0.00085
Al6 0.00051 -0.00048 0.00007
Al7 0.01938 0.01077 -0.00099
Al8 0.00002 0.00037 0.00022
Al9 0.00020 -0.00169 -0.00273
Al10 -0.00005 -0.00197 -0.00048
Al11 -0.00335 0.00156 -0.00197
Al12 0.00029 0.00151 -0.00013
Al13 0.03845 -0.01767 -0.02036
Al14 -0.00023 -0.00092 0.00029
Al15 0.00048 0.00099 0.00073
Al16 -0.00018 0.00024 -0.00055
K1 0.00322 -0.00456 -0.00043
K2 0.00001 -0.00040 0.00007
Gd1 0.00296 0.00039 -0.00500
Gd2 -0.00019 0.00063 0.00524

O3 moved by 0.00002 0.00000 -0.01500
O1 -0.00462 -0.01536 -0.00647
O2 -0.00177 0.00135 0.00008
O3 0.05271 0.10934 0.37030
O4 -0.00048 -0.00119 0.00021
O5 0.00060 -0.00035 -0.00154
O6 -0.00567 -0.00317 -0.00936
O7 0.00426 0.00331 -0.00625
O8 -0.00008 0.00007 -0.00071
O9 -0.00026 0.00282 -0.00516
O10 -0.00070 -0.00168 0.00109
O11 -0.00040 -0.00062 0.00115
O12 0.00049 0.00045 -0.00975
O13 0.00811 0.02727 -0.00716
O14 0.00037 -0.00181 0.00219
O15 -0.00222 0.00449 -0.00333
O16 -0.00013 -0.00525 -0.00310
O17 0.00026 0.00049 -0.01183
O18 0.00083 -0.00227 -0.00122
O19 -0.00020 -0.00068 0.00232
O20 -0.00119 0.00232 -0.03299
O21 -0.00031 -0.00049 -0.04605
O22 0.00027 -0.00101 0.00125
O23 -0.00883 -0.03622 -0.01180
O24 -0.00076 0.00106 -0.00011
O25 0.00107 -0.00282 -0.00291
O26 0.00160 -0.00306 0.01439
O27 0.00270 -0.00375 -0.00549
O28 -0.00063 -0.00047 -0.00191
Al1 -0.08340 -0.04664 -0.17694
Al2 0.00096 -0.00169 -0.00081
Al3 0.00748 -0.00963 -0.00617
Al4 -0.00142 0.00943 -0.00227
Al5 -0.00499 -0.00790 0.01751
Al6 0.00014 0.00065 -0.00192
Al7 0.00495 -0.00063 -0.05023
Al8 -0.00053 0.00215 0.00116
Al9 0.00762 -0.00724 0.01976
Al10 -0.00042 0.00115 0.00040
Al11 0.00257 0.00575 0.00968
Al12 0.00035 -0.00097 0.00103
Al13 0.02384 -0.02479 -0.06589
Al14 0.00018 0.00069 0.00244
Al15 -0.00024 0.00060 0.02062
Al16 0.00030 0.00139 -0.00158
K1 -0.00044 0.00022 -0.00649
K2 -0.00001 -0.00117 0.00106
Gd1 0.00315 -0.00122 0.01307
Gd2 -0.00512 0.00710 -0.00028

O3 moved by -0.00002 0.00000 0.01500
O1 0.00556 0.01548 0.01322
O2 0.00092 -0.00131 -0.00685
O3 -0.06496 -0.10952 -0.37778
O4 0.00008 -0.00010 -0.00060
O5 0.00024 0.00149 0.00108
O6 0.00471 0.00421 0.00997
O7 -0.00385 -0.00466 0.00646
O8 -0.00016 0.00065 0.00015
O9 0.00004 -0.00356 0.00456
O10 0.00111 0.00300 -0.00072
O11 -0.00044 -0.00050 -0.00067
O12 0.00032 -0.00165 0.00930
O13 -0.00865 -0.02620 0.00660
O14 -0.00013 0.00112 -0.00165
O15 0.00060 -0.00446 0.00460
O16 0.00173 0.00527 0.00188
O17 -0.00066 0.00050 0.01081
O18 0.00131 0.00068 0.00001
O19 -0.00051 0.00151 -0.00034
O20 0.00191 -0.00153 0.03152
O21 -0.00175 -0.00114 0.04636
O22 0.00015 0.00206 -0.00022
O23 0.00919 0.03486 0.01301
O24 -0.00137 0.00058 0.00134
O25 -0.00039 0.00205 0.00093
O26 -0.00248 0.00253 -0.01240
O27 -0.00055 0.00532 0.00433
O28 0.00022 -0.00052 0.00087
Al1 0.09075 0.04795 0.19013
Al2 0.00062 -0.00215 0.00075
Al3 -0.00589 0.01348 0.00625
Al4 -0.00016 -0.00566 0.00238
Al5 0.00449 0.00651 -0.01731
Al6 0.00044 -0.00220 0.00181
Al7 -0.00424 0.00231 0.05001
Al8 -0.00005 -0.00064 -0.00104
Al9 -0.00713 0.00427 -0.01890
Al10 0.00006 -0.00417 -0.00137
Al11 -0.00294 -0.00274 -0.01074
Al12 0.00001 0.00393 -0.00010
Al13 -0.02010 0.01992 0.06028
Al14 -0.00040 -0.00154 -0.00142
Al15 -0.00004 0.00039 -0.01964
Al16 -0.00009 -0.00060 0.00054
K1 0.00015 -0.00027 0.00614
K2 0.00038 0.00116 -0.00068
Gd1 0.00255 0.00108 -0.01969
Gd2 -0.00063 -0.00718 0.00682

O3 moved by 0.00000 -0.01500 0.00000
O1 -0.00684 -0.01251 -0.01942
O2 -0.00027 -0.00763 -0.00176
O3 0.03680 0.20874 0.11090
O4 -0.00110 -0.00592 -0.00027
O5 0.00108 -0.00388 -0.00136
O6 -0.00342 0.01813 0.00134
O7 -0.00083 0.01863 -0.00290
O8 0.00007 -0.00417 0.00002
O9 -0.00024 0.00478 0.00291
O10 -0.00081 -0.00608 -0.00058
O11 -0.00011 -0.00568 0.00165
O12 0.00099 0.00462 -0.00139
O13 -0.01402 -0.01812 0.02686
O14 0.00031 -0.00762 0.00174
O15 -0.00049 0.00171 0.00198
O16 -0.00089 -0.00837 -0.00388
O17 -0.00068 0.00647 -0.00086
O18 0.00066 -0.00623 -0.00152
O19 0.00042 -0.00608 0.00155
O20 0.00167 0.01214 -0.00594
O21 -0.00173 0.01140 0.00169
O22 -0.00017 -0.00556 0.00165
O23 -0.01399 -0.03412 -0.03343
O24 -0.00121 -0.00272 0.00099
O25 0.00154 -0.00572 -0.00315
O26 0.01687 -0.01837 -0.00061
O27 0.00195 0.00451 -0.00512
O28 -0.00036 -0.00366 -0.00112
Al1 -0.02301 -0.05142 -0.03866
Al2 0.00093 0.00660 -0.00113
Al3 -0.00557 0.00998 -0.01105
Al4 -0.00141 0.01475 0.00096
Al5 0.00240 -0.01799 -0.00472
Al6 -0.00056 0.00789 -0.00131
Al7 -0.01384 -0.05635 -0.00284
Al8 -0.00041 0.00744 0.00150
Al9 -0.00122 -0.01070 -0.00192
Al10 -0.00041 0.00611 0.00024
Al11 0.00494 0.00047 0.01012
Al12 0.00011 0.00470 -0.00114
Al13 0.01583 -0.06434 -0.02950
Al14 0.00051 0.00582 0.00168
Al15 0.00077 -0.01123 0.00178
Al16 0.00044 0.00847 -0.00210
K1 0.00621 -0.00478 -0.00159
K2 0.00033 0.00324 -0.00067
Gd1 0.00279 -0.00340 0.00423
Gd2 -0.00404 0.01606 0.00613

O3 moved by 0.00000 0.01500 0.00000
O1 0.00784 0.01262 0.02657
O2 -0.00060 0.00766 -0.00498
O3 -0.03484 -0.20354 -0.10784
O4 0.00071 0.00464 -0.00011
O5 -0.00024 0.00500 0.00090
O6 0.00258 -0.01699 -0.00061
O7 0.00127 -0.01997 0.00303
O8 -0.00031 0.00488 -0.00056
O9 0.00000 -0.00541 -0.00347
O10 0.00121 0.00741 0.00099
O11 -0.00072 0.00458 -0.00122
O12 -0.00014 -0.00568 0.00091
O13 0.01328 0.01911 -0.02669
O14 -0.00007 0.00697 -0.00119
O15 -0.00111 -0.00179 -0.00076
O16 0.00247 0.00836 0.00262
O17 0.00026 -0.00545 -0.00019
O18 0.00148 0.00463 0.00030
O19 -0.00111 0.00690 0.00043
O20 -0.00099 -0.01139 0.00385
O21 -0.00040 -0.01302 -0.00029
O22 0.00059 0.00659 -0.00062
O23 0.01403 0.03228 0.03367
O24 -0.00093 0.00432 0.00021
O25 -0.00085 0.00492 0.00119
O26 -0.01710 0.01724 0.00254
O27 0.00018 -0.00283 0.00388
O28 -0.00006 0.00262 0.00010
Al1 0.02144 0.04705 0.03892
Al2 0.00065 -0.01043 0.00105
Al3 0.00712 -0.00624 0.01090
Al4 -0.00017 -0.01099 -0.00093
Al5 -0.00296 0.01627 0.00493
Al6 0.00115 -0.00947 0.00120
Al7 0.01170 0.05614 0.00270
Al8 -0.00017 -0.00591 -0.00141
Al9 0.00158 0.00782 0.00280
Al10 0.00005 -0.00912 -0.00119
Al11 -0.00528 0.00243 -0.01104
Al12 0.00025 -0.00168 0.00213
Al13 -0.01406 0.06226 0.02571
Al14 -0.00073 -0.00664 -0.00067
Al15 -0.00097 0.01192 -0.00075
Al16 -0.00022 -0.00768 0.00111
K1 -0.00712 0.00539 0.00124
K2 0.00004 -0.00326 0.00105
Gd1 0.00296 0.00357 -0.01087
Gd2 -0.00171 -0.01607 0.00046

O4 moved by -0.01500 0.00000 0.00000
O1 -0.00236 -0.00326 0.00449
O2 -0.01047 -0.01704 0.00153
O3 0.00022 -0.00055 0.00000
O4 0.37855 0.14514 -0.01051
O5 0.00158 0.00144 0.00096
O6 -0.00060 -0.00022 0.00039
O7 0.00038 -0.00170 0.00009
O8 -0.05373 0.00139 0.00414
O9 -0.00057 -0.00135 -0.00118
O10 -0.03407 -0.04284 -0.00176
O11 -0.00040 -0.00070 -0.00206
O12 0.00055 -0.00038 -0.00004
O13 0.00056 -0.00046 -0.00067
O14 -0.00012 0.01335 0.00870
O15 -0.00058 -0.00050 0.00058
O16 0.00088 0.00034 -0.00021
O17 -0.00035 0.00011 -0.00049
O18 0.00151 0.00014 -0.00081
O19 -0.03928 0.00148 -0.00688
O20 0.00023 -0.00054 -0.00075
O21 -0.00097 -0.00112 0.00076
O22 0.00161 0.00154 0.00262
O23 0.00029 -0.00090 0.00090
O24 -0.00142 0.00043 0.00095
O25 0.00082 0.01034 -0.00756
O26 -0.00108 -0.00280 0.00222
O27 0.00103 0.00050 -0.00033
O28 -0.00074 -0.00040 0.00170
Al1 -0.00088 0.00001 0.00039
Al2 -0.18851 -0.06799 0.00747
Al3 0.00044 0.00694 0.00166
Al4 0.01388 -0.00712 0.00043
Al5 -0.00003 0.00001 0.00039
Al6 -0.03478 -0.02053 -0.01280
Al7 0.00071 0.00206 -0.00005
Al8 -0.03233 -0.01936 0.00932
Al9 0.00024 -0.00100 0.00039
Al10 -0.00012 -0.00215 -0.00093
Al11 -0.00006 0.00143 -0.00104
Al12 -0.00135 0.00198 0.00041
Al13 -0.00020 0.00063 -0.00093
Al14 0.00069 -0.00041 0.00265
Al15 -0.00050 0.00108 0.00056
Al16 0.00290 0.00188 -0.00188
K1 -0.00084 0.00126 0.00075
K2 -0.00240 0.00120 0.00244
Gd1 0.00391 0.00009 -0.00462
Gd2 -0.00226 -0.00146 -0.00139

O4 moved by 0.01500 0.00000 0.00000
O1 0.00320 0.00328 0.00228
O2 0.00962 0.01729 -0.00837
O3 0.00003 0.00126 0.00056
O4 -0.39717 -0.15188 0.01099
O5 -0.00075 -0.00037 -0.00167
O6 -0.00024 0.00135 0.00007
O7 0.00002 0.00042 0.00030
O8 0.05342 -0.00071 -0.00382
O9 0.00034 0.00067 0.00064
O10 0.03438 0.04325 0.00209
O11 -0.00042 -0.00046 0.00252
O12 0.00028 -0.00073 -0.00043
O13 -0.00097 0.00178 0.00029
O14 0.00007 -0.01393 -0.00806
O15 -0.00102 0.00051 0.00065
O16 0.00074 -0.00036 -0.00104
O17 -0.00008 0.00093 -0.00054
O18 0.00061 -0.00178 -0.00041
O19 0.03846 -0.00066 0.00816
O20 0.00047 0.00136 -0.00123
O21 -0.00117 -0.00047 0.00046
O22 -0.00126 -0.00058 -0.00137
O23 0.00013 -0.00011 0.00013
O24 -0.00073 0.00118 0.00027
O25 -0.00038 -0.01099 0.00546
O26 0.00039 0.00203 -0.00025
O27 0.00111 0.00113 -0.00089
O28 0.00034 -0.00068 -0.00272
Al1 -0.00070 -0.00385 -0.00032
Al2 0.20993 0.07194 -0.00863
Al3 0.00113 -0.00319 -0.00174
Al4 -0.01535 0.01112 -0.00033
Al5 -0.00056 -0.00157 -0.00029
Al6 0.03500 0.01804 0.01118
Al7 -0.00013 -0.00054 -0.00006
Al8 0.03106 0.01966 -0.00752
Al9 0.00011 -0.00202 0.00057
Al10 -0.00035 -0.00080 -0.00002
Al11 -0.00030 0.00156 0.00009
Al12 0.00167 0.00100 0.00054
Al13 0.00042 -0.00147 -0.00008
Al14 -0.00075 -0.00023 -0.00174
Al15 0.00029 -0.00029 0.00046
Al16 -0.00256 -0.00091 0.00092
K1 0.00046 -0.00127 -0.00113
K2 0.00280 -0.00119 -0.00207
Gd1 0.00184 -0.00014 -0.00195
Gd2 -0.00343 0.00141 0.00807

O4 moved by 0.00002 0.00000 -0.01500
O1 -0.00019 0.00078 0.00791
O2 0.00417 0.00801 0.00859
O3 0.00012 0.00027 0.00069
O4 -0.00732 0.00918 0.26174
O5 0.00222 0.00094 -0.04707
O6 -0.00040 0.00089 -0.00039
O7 0.00009 -0.00068 0.00099
O8 -0.00236 0.00331 -0.00669
O9 0.00060 -0.00113 0.00062
O10 -0.00149 -0.00026 0.01633
O11 -0.00109 -0.00497 -0.00622
O12 0.00024 -0.00124 -0.00143
O13 -0.00067 0.00051 0.00128
O14 0.01055 -0.02728 -0.00654
O15 -0.00097 0.00055 -0.00172
O16 0.00034 0.00157 -0.00612
O17 -0.00045 0.00116 -0.00064
O18 0.00208 -0.00143 -0.01217
O19 -0.00431 0.00078 -0.00718
O20 0.00049 0.00069 -0.00047
O21 -0.00107 -0.00009 -0.00034
O22 0.00098 0.00125 -0.04542
O23 -0.00014 0.00068 0.00022
O24 -0.00152 0.00074 -0.00836
O25 -0.00892 0.02596 -0.00917
O26 -0.00017 0.00108 0.00135
O27 0.00108 0.00190 -0.00198
O28 0.00109 0.00461 -0.00566
Al1 -0.00075 -0.00193 -0.00120
Al2 0.01119 0.00200 -0.04946
Al3 0.00137 0.00008 -0.00264
Al4 -0.00105 0.00129 -0.01915
Al5 -0.00030 -0.00020 -0.00076
Al6 -0.02052 -0.02551 -0.07511
Al7 0.00000 0.00022 -0.00091
Al8 0.01617 0.01413 -0.05778
Al9 0.00008 -0.00197 0.00165
Al10 0.00063 -0.00063 0.02312
Al11 -0.00040 0.00068 0.00174
Al12 -0.00010 0.00075 0.01113
Al13 0.00024 -0.00134 0.00033
Al14 0.00601 -0.00805 0.01781
Al15 0.00023 0.00025 0.00149
Al16 -0.00569 0.00710 0.01521
K1 0.00005 0.00179 -0.00081
K2 0.00103 0.00105 -0.00569
Gd1 0.00383 -0.00583 -0.00097
Gd2 -0.00500 -0.01165 0.00990

O4 moved by -0.00002 0.00000 0.01500
O1 0.00107 -0.00075 -0.00118
O2 -0.00518 -0.00824 -0.01516
O3 0.00012 0.00043 -0.00013
O4 0.01527 -0.00132 -0.26114
O5 -0.00141 0.00013 0.04760
O6 -0.00044 0.00023 0.00086
O7 0.00031 -0.00062 -0.00060
O8 0.00210 -0.00262 0.00604
O9 -0.00084 0.00043 -0.00119
O10 0.00228 0.00193 -0.01591
O11 0.00024 0.00380 0.00672
O12 0.00060 0.00013 0.00096
O13 0.00028 0.00078 -0.00167
O14 -0.01018 0.02630 0.00721
O15 -0.00064 -0.00056 0.00295
O16 0.00125 -0.00149 0.00489
O17 0.00002 -0.00014 -0.00040
O18 0.00007 -0.00017 0.01095
O19 0.00357 0.00002 0.00919
O20 0.00021 0.00011 -0.00152
O21 -0.00107 -0.00152 0.00156
O22 -0.00048 -0.00024 0.04548
O23 0.00056 -0.00169 0.00083
O24 -0.00059 0.00079 0.00957
O25 0.00971 -0.02699 0.00712
O26 -0.00053 -0.00192 0.00066
O27 0.00105 -0.00027 0.00076
O28 -0.00154 -0.00566 0.00458
Al1 -0.00083 -0.00189 0.00127
Al2 -0.01170 -0.00653 0.04960
Al3 0.00020 0.00381 0.00260
Al4 -0.00055 0.00236 0.01924
Al5 -0.00028 -0.00134 0.00089
Al6 0.01765 0.01961 0.06949
Al7 0.00058 0.00133 0.00079
Al8 -0.01978 -0.01634 0.06192
Al9 0.00028 -0.00102 -0.00070
Al10 -0.00088 -0.00244 -0.02406
Al11 0.00004 0.00227 -0.00270
Al12 0.00047 0.00233 -0.01017
Al13 -0.00003 0.00053 -0.00136
Al14 -0.00633 0.00733 -0.01670
Al15 -0.00044 0.00056 -0.00046
Al16 0.00584 -0.00616 -0.01630
K1 -0.00043 -0.00180 0.00042
K2 -0.00074 -0.00084 0.00618
Gd1 0.00191 0.00584 -0.00557
Gd2 -0.00079 0.01152 -0.00342

O4 moved by 0.00000 -0.01500 0.00000
O1 -0.00065 -0.01053 0.00537
O2 -0.02254 -0.02654 0.00671
O3 0.00000 -0.00493 -0.00027
O4 0.14937 0.24103 0.00512
O5 0.00001 0.01155 -0.00336
O6 -0.00103 -0.00390 0.00105
O7 0.00126 -0.00637 0.00022
O8 -0.00355 0.01963 -0.00435
O9 0.00006 -0.00708 -0.00261
O10 -0.04338 -0.03252 -0.00099
O11 -0.00047 0.00448 -0.00403
O12 -0.00020 -0.00507 -0.00141
O13 0.00092 -0.00629 -0.00006
O14 0.01198 -0.01914 -0.02674
O15 -0.00089 -0.00360 0.00106
O16 0.00091 0.00158 -0.00045
O17 0.00030 -0.00477 -0.00129
O18 0.00120 0.00504 0.00020
O19 -0.00153 0.01839 0.00571
O20 -0.00053 -0.00588 -0.00091
O21 -0.00105 -0.00542 0.00134
O22 0.00044 0.01244 0.00623
O23 0.00036 -0.00375 0.00144
O24 -0.00137 0.00543 0.00071
O25 0.01209 -0.02109 0.02430
O26 -0.00141 -0.00774 0.00423
O27 0.00115 -0.00217 -0.00032
O28 0.00002 0.00366 0.00346
Al1 -0.00082 0.00789 0.00089
Al2 -0.05825 -0.05928 0.00269
Al3 0.00031 0.01651 0.00143
Al4 -0.00336 0.01179 -0.00336
Al5 0.00029 0.00745 0.00135
Al6 -0.01717 -0.06616 -0.02722
Al7 0.00094 0.00830 -0.00122
Al8 -0.01728 -0.06214 0.02088
Al9 0.00028 0.00434 0.00008
Al10 -0.00097 -0.00726 -0.00073
Al11 -0.00028 0.00415 0.00020
Al12 0.00070 0.00048 0.00058
Al13 -0.00071 0.00608 -0.00188
Al14 -0.00258 -0.01684 -0.00288
Al15 -0.00051 0.00737 0.00176
Al16 -0.00282 -0.01795 0.00544
K1 -0.00014 0.00523 0.00110
K2 0.00119 -0.00605 -0.00130
Gd1 0.00141 0.01135 -0.00823
Gd2 -0.00168 -0.00168 -0.00994

O4 moved by 0.00000 0.01500 0.00000
O1 0.00150 0.01053 0.00139
O2 0.02222 0.02700 -0.01367
O3 0.00024 0.00563 0.00082
O4 -0.14741 -0.23853 -0.00577
O5 0.00084 -0.01044 0.00267
O6 0.00020 0.00503 -0.00060
O7 -0.00086 0.00508 0.00016
O8 0.00333 -0.01897 0.00364
O9 -0.00031 0.00641 0.00207
O10 0.04271 0.03303 0.00132
O11 -0.00035 -0.00553 0.00449
O12 0.00104 0.00397 0.00097
O13 -0.00132 0.00762 -0.00033
O14 -0.01148 0.01810 0.02671
O15 -0.00071 0.00364 0.00018
O16 0.00070 -0.00166 -0.00077
O17 -0.00071 0.00581 0.00027
O18 0.00092 -0.00665 -0.00142
O19 0.00091 -0.01766 -0.00358
O20 0.00123 0.00670 -0.00106
O21 -0.00109 0.00382 -0.00012
O22 -0.00003 -0.01147 -0.00496
O23 0.00006 0.00271 -0.00042
O24 -0.00077 -0.00375 0.00051
O25 -0.01116 0.01991 -0.02574
O26 0.00072 0.00696 -0.00229
O27 0.00099 0.00376 -0.00088
O28 -0.00043 -0.00461 -0.00449
Al1 -0.00076 -0.01171 -0.00082
Al2 0.06091 0.05488 -0.00281
Al3 0.00128 -0.01276 -0.00150
Al4 0.00171 -0.00804 0.00344
Al5 -0.00088 -0.00902 -0.00125
Al6 0.01629 0.06353 0.02448
Al7 -0.00036 -0.00677 0.00113
Al8 0.01497 0.06224 -0.01808
Al9 0.00008 -0.00735 0.00087
Al10 0.00055 0.00436 -0.00023
Al11 -0.00008 -0.00112 -0.00118
Al12 -0.00033 0.00245 0.00037
Al13 0.00093 -0.00689 0.00088
Al14 0.00238 0.01585 0.00397
Al15 0.00030 -0.00657 -0.00077
Al16 0.00305 0.01857 -0.00651
K1 -0.00023 -0.00524 -0.00147
K2 -0.00103 0.00672 0.00211
Gd1 0.00432 -0.01139 0.00162
Gd2 -0.00407 0.00185 0.01664

O5 moved by -0.01500 0.00000 0.00000
O1 -0.00082 0.00229 0.00390
O2 -0.00049 -0.00042 -0.00323
O3 0.00022 0.00101 0.00046
O4 0.00094 -0.00106 0.00169
O5 0.28942 -0.07901 -0.06639
O6 -0.00044 0.00096 0.00026
O7 0.00002 -0.00003 0.00021
O8 -0.05333 0.00333 -0.00598
O9 -0.00030 -0.00004 -0.00026
O10 0.00022 0.00057 -0.00048
O11 -0.00074 -0.00062 0.00095
O12 0.00065 0.00002 -0.00040
O13 -0.00007 0.00127 -0.00037
O14 0.00002 -0.00091 0.00036
O15 0.00071 -0.00033 0.00162
O16 0.00304 0.00384 0.00403
O17 -0.00031 0.00098 -0.00052
O18 -0.04900 -0.00280 -0.00320
O19 0.00023 -0.00017 0.00092
O20 0.00045 0.00083 -0.00130
O21 -0.00098 -0.00044 0.00068
O22 0.00127 -0.00041 -0.00140
O23 0.00058 0.00052 0.00084
O24 -0.00325 0.01464 -0.00774
O25 -0.00335 0.01911 0.01110
O26 -0.00037 -0.00010 0.00114
O27 0.00082 0.00123 -0.00071
O28 -0.02043 -0.02680 -0.00208
Al1 -0.00097 -0.00314 -0.00001
Al2 0.00123 -0.00117 -0.00251
Al3 0.00074 0.00193 -0.00011
Al4 0.00266 0.00195 -0.00242
Al5 -0.00016 -0.00152 0.00008
Al6 -0.00071 -0.00056 -0.00058
Al7 0.00043 0.00000 -0.00022
Al8 -0.03098 -0.00958 -0.00880
Al9 0.00031 -0.00199 0.00049
Al10 -0.06574 0.03230 0.08181
Al11 -0.00009 -0.00053 -0.00003
Al12 -0.00731 0.00749 -0.00521
Al13 -0.00005 -0.00111 -0.00059
Al14 -0.06690 0.03413 0.00109
Al15 -0.00019 -0.00010 0.00062
Al16 0.00203 0.00332 0.00159
K1 -0.00034 -0.00040 -0.00026
K2 -0.00218 0.00094 -0.00021
Gd1 0.00626 -0.00079 -0.00270
Gd2 -0.00278 0.00134 0.00389

O5 moved by 0.01500 0.00000 0.00000
O1 0.00167 -0.00227 0.00286
O2 -0.00039 0.00044 -0.00354
O3 0.00002 -0.00031 0.00010
O4 -0.00139 -0.00023 -0.00193
O5 -0.29774 0.08620 0.06396
O6 -0.00039 0.00016 0.00020
O7 0.00038 -0.00126 0.00017
O8 0.05303 -0.00267 0.00456
O9 0.00007 -0.00065 -0.00030
O10 0.00020 0.00069 0.00086
O11 -0.00008 -0.00054 -0.00047
O12 0.00018 -0.00114 -0.00006
O13 -0.00034 0.00003 -0.00002
O14 0.00021 0.00022 0.00019
O15 -0.00230 0.00032 -0.00038
O16 -0.00132 -0.00391 -0.00534
O17 -0.00011 0.00004 -0.00051
O18 0.05131 0.00123 0.00288
O19 -0.00094 0.00097 0.00107
O20 0.00024 -0.00003 -0.00068
O21 -0.00115 -0.00117 0.00054
O22 -0.00090 0.00141 0.00233
O23 -0.00017 -0.00155 0.00019
O24 0.00094 -0.01303 0.00893
O25 0.00383 -0.01990 -0.01298
O26 -0.00032 -0.00070 0.00084
O27 0.00133 0.00038 -0.00051
O28 0.01994 0.02532 0.00102
Al1 -0.00061 -0.00068 0.00008
Al2 0.00044 -0.00266 0.00256
Al3 0.00084 0.00186 0.00003
Al4 -0.00419 0.00189 0.00246
Al5 -0.00043 -0.00002 0.00002
Al6 0.00121 -0.00101 0.00047
Al7 0.00015 0.00154 0.00011
Al8 0.03015 0.01027 0.00765
Al9 0.00005 -0.00101 0.00047
Al10 0.06543 -0.03411 -0.07955
Al11 -0.00027 0.00356 -0.00094
Al12 0.00757 -0.00458 0.00622
Al13 0.00027 0.00030 -0.00042
Al14 0.07617 -0.04073 -0.00012
Al15 -0.00002 0.00091 0.00040
Al16 -0.00172 -0.00239 -0.00269
K1 -0.00004 0.00040 -0.00011
K2 0.00257 -0.00094 0.00059
Gd1 -0.00051 0.00076 -0.00387
Gd2 -0.00292 -0.00141 0.00265

O5 moved by 0.00002 0.00000 -0.01500
O1 0.00164 -0.00557 0.00178
O2 0.00041 0.00425 -0.01115
O3 -0.00001 -0.00078 -0.00103
O4 0.00112 -0.00369 -0.04803
O5 -0.05937 0.11045 0.35682
O6 -0.00039 -0.00035 -0.00012
O7 0.00036 -0.00147 -0.00043
O8 -0.00149 -0.00064 -0.00987
O9 -0.00058 0.00109 0.00063
O10 -0.00210 -0.00363 -0.00625
O11 0.00028 0.00332 -0.00415
O12 0.00025 -0.00163 0.00253
O13 0.00000 0.00184 -0.00139
O14 0.00026 0.00076 -0.00924
O15 0.00053 0.00092 0.00270
O16 0.00561 -0.01669 -0.00645
O17 0.00009 -0.00010 0.00032
O18 -0.00691 -0.00031 -0.00763
O19 -0.00120 0.00147 -0.01115
O20 0.00005 -0.00050 -0.00023
O21 -0.00099 -0.00194 0.00138
O22 -0.00124 0.00286 -0.03602
O23 -0.00045 -0.00407 -0.00114
O24 -0.00946 0.02404 -0.00019
O25 0.01487 -0.03647 -0.01055
O26 -0.00037 -0.00128 -0.00148
O27 0.00213 -0.00253 0.00070
O28 -0.00139 -0.00299 0.01432
Al1 -0.00058 0.00036 0.00090
Al2 -0.00652 -0.00895 0.01969
Al3 0.00037 -0.00043 0.00202
Al4 -0.00313 0.00696 0.01035
Al5 -0.00055 -0.00092 -0.00102
Al6 0.00047 -0.00209 0.02322
Al7 0.00040 0.00206 0.00247
Al8 -0.00869 -0.00737 -0.04520
Al9 0.00016 -0.00118 -0.00019
Al10 0.08039 -0.05686 -0.18132
Al11 0.00023 0.00975 -0.00378
Al12 -0.00548 -0.01190 -0.00508
Al13 0.00031 0.00181 0.00048
Al14 -0.00346 -0.00218 -0.04775
Al15 -0.00014 0.00159 -0.00214
Al16 0.00493 -0.00907 0.01330
K1 -0.00022 0.00034 0.00132
K2 -0.00136 -0.00111 -0.00599
Gd1 0.00182 0.00363 -0.01174
Gd2 -0.00059 0.00919 0.01578

O5 moved by -0.00002 0.00000 0.01500
O1 -0.00079 0.00558 0.00500
O2 -0.00125 -0.00422 0.00443
O3 0.00025 0.00148 0.00159
O4 -0.00151 0.00233 0.04665
O5 0.07207 -0.11255 -0.36578
O6 -0.00044 0.00148 0.00057
O7 0.00004 0.00018 0.00082
O8 0.00124 0.00132 0.00945
O9 0.00034 -0.00178 -0.00118
O10 0.00247 0.00489 0.00670
O11 -0.00115 -0.00450 0.00458
O12 0.00059 0.00052 -0.00300
O13 -0.00040 -0.00053 0.00101
O14 0.00000 -0.00154 0.00981
O15 -0.00213 -0.00088 -0.00149
O16 -0.00407 0.01681 0.00519
O17 -0.00051 0.00115 -0.00135
O18 0.00904 -0.00130 0.00626
O19 0.00052 -0.00068 0.01313
O20 0.00064 0.00132 -0.00174
O21 -0.00115 0.00035 -0.00017
O22 0.00171 -0.00181 0.03776
O23 0.00087 0.00307 0.00218
O24 0.00741 -0.02253 0.00121
O25 -0.01408 0.03532 0.00876
O26 -0.00033 0.00050 0.00346
O27 0.00000 0.00416 -0.00194
O28 0.00121 0.00228 -0.01537
Al1 -0.00099 -0.00419 -0.00084
Al2 0.00798 0.00513 -0.01988
Al3 0.00121 0.00422 -0.00211
Al4 0.00157 -0.00312 -0.01038
Al5 -0.00003 -0.00064 0.00112
Al6 0.00020 0.00071 -0.02338
Al7 0.00018 -0.00053 -0.00258
Al8 0.00553 0.00559 0.04135
Al9 0.00020 -0.00185 0.00115
Al10 -0.08948 0.05978 0.19329
Al11 -0.00059 -0.00678 0.00284
Al12 0.00581 0.01499 0.00621
Al13 -0.00009 -0.00265 -0.00149
Al14 0.00257 0.00173 0.04866
Al15 -0.00008 -0.00080 0.00316
Al16 -0.00479 0.01003 -0.01421
K1 -0.00015 -0.00034 -0.00169
K2 0.00166 0.00132 0.00626
Gd1 0.00390 -0.00374 0.00514
Gd2 -0.00520 -0.00930 -0.00918

O5 moved by 0.00000 -0.01500 0.00000
O1 0.00213 -0.00807 -0.00121
O2 -0.00057 0.00142 -0.00258
O3 -0.00031 -0.00409 -0.00065
O4 0.00070 0.01036 0.00032
O5 -0.08257 0.21445 0.11208
O6 -0.00082 -0.00394 0.00115
O7 0.00098 -0.00511 -0.00014
O8 0.00127 0.01788 0.00353
O9 0.00036 -0.00547 -0.00034
O10 0.00009 0.00569 -0.00420
O11 -0.00045 0.00596 0.00415
O12 -0.00016 -0.00732 0.00085
O13 -0.00037 -0.00386 0.00048
O14 -0.00059 0.00484 -0.00078
O15 -0.00118 -0.00713 0.00243
O16 0.00912 -0.01663 -0.01925
O17 0.00050 -0.00594 -0.00112
O18 0.00007 0.01768 -0.00653
O19 -0.00101 0.00664 -0.00056
O20 -0.00073 -0.00609 -0.00146
O21 -0.00067 -0.00739 0.00199
O22 0.00029 0.01278 -0.00559
O23 -0.00099 -0.00665 -0.00110
O24 0.01233 -0.01830 0.02203
O25 0.01926 -0.03295 -0.03287
O26 -0.00049 -0.00402 0.00036
O27 0.00256 -0.00532 -0.00032
O28 -0.02562 -0.02191 -0.00122
Al1 -0.00076 0.00577 0.00153
Al2 0.00083 -0.01061 -0.00285
Al3 0.00072 0.00586 -0.00105
Al4 -0.00518 0.00005 0.01165
Al5 -0.00005 0.00715 0.00000
Al6 -0.00054 -0.01188 0.00197
Al7 -0.00006 0.00704 0.00050
Al8 -0.00602 -0.05322 -0.01467
Al9 0.00030 0.00686 -0.00081
Al10 0.02813 -0.05439 -0.05056
Al11 -0.00022 0.01471 -0.00118
Al12 0.00619 0.01174 -0.01369
Al13 0.00003 0.00676 -0.00058
Al14 0.04240 -0.07103 -0.00453
Al15 0.00018 0.00909 -0.00003
Al16 -0.00219 -0.01814 -0.00435
K1 -0.00003 0.00215 0.00001
K2 0.00257 -0.00452 0.00089
Gd1 0.00245 0.01942 -0.00336
Gd2 -0.00189 -0.00031 0.01168

O5 moved by 0.00000 0.01500 0.00000
O1 -0.00126 0.00807 0.00793
O2 -0.00029 -0.00151 -0.00419
O3 0.00055 0.00479 0.00120
O4 -0.00111 -0.01163 -0.00050
O5 0.08251 -0.20953 -0.11047
O6 -0.00001 0.00507 -0.00068
O7 -0.00058 0.00382 0.00052
O8 -0.00144 -0.01724 -0.00385
O9 -0.00061 0.00479 -0.00022
O10 0.00033 -0.00432 0.00458
O11 -0.00037 -0.00702 -0.00367
O12 0.00100 0.00623 -0.00131
O13 -0.00002 0.00518 -0.00088
O14 0.00082 -0.00547 0.00132
O15 -0.00043 0.00716 -0.00119
O16 -0.00771 0.01682 0.01841
O17 -0.00093 0.00697 0.00009
O18 0.00196 -0.01947 0.00512
O19 0.00032 -0.00584 0.00253
O20 0.00143 0.00690 -0.00053
O21 -0.00147 0.00579 -0.00077
O22 0.00012 -0.01182 0.00647
O23 0.00142 0.00563 0.00214
O24 -0.01412 0.01953 -0.02034
O25 -0.01811 0.03138 0.03014
O26 -0.00022 0.00320 0.00162
O27 -0.00043 0.00693 -0.00089
O28 0.02458 0.02051 0.00014
Al1 -0.00082 -0.00960 -0.00144
Al2 0.00075 0.00692 0.00271
Al3 0.00086 -0.00203 0.00101
Al4 0.00359 0.00366 -0.01154
Al5 -0.00053 -0.00872 0.00012
Al6 0.00108 0.01021 -0.00207
Al7 0.00065 -0.00551 -0.00060
Al8 0.00419 0.05346 0.01240
Al9 0.00006 -0.00987 0.00176
Al10 -0.02892 0.05080 0.05043
Al11 -0.00013 -0.01176 0.00020
Al12 -0.00579 -0.00877 0.01454
Al13 0.00018 -0.00758 -0.00045
Al14 -0.03978 0.06936 0.00544
Al15 -0.00041 -0.00829 0.00104
Al16 0.00243 0.01877 0.00338
K1 -0.00034 -0.00217 -0.00038
K2 -0.00241 0.00510 -0.00090
Gd1 0.00328 -0.01940 -0.00322
Gd2 -0.00386 0.00049 -0.00515

O15 moved by -0.00526 -0.01405 0.00000
O1 0.00072 0.01086 0.00292
O2 -0.00051 -0.00870 -0.00352
O3 0.00010 0.00211 0.00397
O4 -0.00059 -0.00408 0.00027
O5 0.00063 -0.00626 0.00107
O6 -0.00328 -0.01814 0.01770
O7 -0.00010 0.00084 -0.00140
O8 0.00104 -0.00690 0.00432
O9 -0.00191 -0.00879 -0.00555
O10 0.00055 0.00219 0.00147
O11 0.00395 -0.01329 -0.01373
O12 0.00126 -0.00711 -0.00060
O13 0.00035 -0.00270 -0.00077
O14 0.00005 0.00117 -0.00439
O15 0.01760 0.64409 0.00325
O16 0.00067 -0.01005 -0.00063
O17 -0.01852 -0.04273 -0.02795
O18 -0.00114 -0.01236 -0.00280
O19 0.00151 -0.00662 -0.00119
O20 0.00148 0.00370 -0.00602
O21 0.00974 -0.01102 0.00323
O22 -0.00048 -0.00704 -0.00108
O23 0.00170 -0.00779 0.00141
O24 -0.02412 -0.02753 -0.00304
O25 -0.00152 0.00275 0.00526
O26 -0.00266 -0.00803 0.00321
O27 0.00156 -0.00946 0.00165
O28 0.01726 -0.03008 0.01961
Al1 -0.00007 -0.01083 0.00139
Al2 0.00001 0.00605 -0.00160
Al3 0.00186 0.00976 0.00179
Al4 -0.00048 -0.00742 -0.00098
Al5 -0.00665 0.00749 0.01017
Al6 0.00262 0.00510 0.00582
Al7 -0.00353 0.00731 -0.00663
Al8 0.00370 0.00809 -0.00879
Al9 -0.00220 -0.24526 0.03492
Al10 0.00065 0.01083 0.00121
Al11 -0.00126 0.01416 -0.00219
Al12 -0.01737 -0.22492 -0.03004
Al13 0.00551 0.00934 -0.00727
Al14 -0.00373 0.01236 -0.00717
Al15 0.00741 0.01194 0.00395
Al16 -0.00190 0.01143 0.01026
K1 -0.00107 -0.00987 -0.00021
K2 0.00017 0.00550 0.00014
Gd1 0.01383 -0.05820 -0.00503
Gd2 -0.00282 0.01810 0.00361

O15 moved by 0.00526 0.01405 0.00000
O1 0.00015 -0.01087 0.00389
O2 -0.00035 0.00870 -0.00324
O3 0.00014 -0.00139 -0.00341
O4 0.00019 0.00277 -0.00065
O5 0.00019 0.00738 -0.00155
O6 0.00245 0.01909 -0.01706
O7 0.00050 -0.00212 0.00178
O8 -0.00128 0.00759 -0.00488
O9 0.00165 0.00806 0.00496
O10 -0.00015 -0.00091 -0.00108
O11 -0.00484 0.01214 0.01423
O12 -0.00040 0.00600 0.00015
O13 -0.00075 0.00402 0.00038
O14 0.00019 -0.00189 0.00498
O15 -0.02068 -0.64524 -0.00930
O16 0.00094 0.01006 -0.00060
O17 0.01773 0.04274 0.02623
O18 0.00330 0.01079 0.00158
O19 -0.00220 0.00742 0.00317
O20 -0.00081 -0.00283 0.00406
O21 -0.01194 0.00960 -0.00200
O22 0.00089 0.00807 0.00213
O23 -0.00126 0.00678 -0.00037
O24 0.02255 0.02976 0.00439
O25 0.00223 -0.00359 -0.00728
O26 0.00196 0.00723 -0.00124
O27 0.00055 0.01108 -0.00286
O28 -0.01799 0.02928 -0.02089
Al1 -0.00148 0.00698 -0.00133
Al2 0.00157 -0.00985 0.00153
Al3 -0.00028 -0.00597 -0.00186
Al4 -0.00110 0.01129 0.00104
Al5 0.00600 -0.00904 -0.01001
Al6 -0.00203 -0.00664 -0.00594
Al7 0.00409 -0.00577 0.00651
Al8 -0.00427 -0.00653 0.00891
Al9 0.00467 0.22223 -0.03016
Al10 -0.00100 -0.01384 -0.00216
Al11 0.00090 -0.01116 0.00123
Al12 0.01740 0.24922 0.03504
Al13 -0.00525 -0.01017 0.00629
Al14 0.00347 -0.01320 0.00827
Al15 -0.00755 -0.01115 -0.00296
Al16 0.00208 -0.01065 -0.01135
K1 0.00069 0.00988 -0.00016
K2 0.00020 -0.00550 0.00023
Gd1 -0.00818 0.05824 -0.00158
Gd2 -0.00291 -0.01812 0.00296

O15 moved by 0.00002 0.00000 -0.01500
O1 0.00022 0.00000 -0.00487
O2 -0.00021 0.00000 -0.00508
O3 -0.00045 0.00170 -0.00370
O4 -0.00024 -0.00020 -0.00253
O5 0.00141 0.00237 0.00187
O6 0.00423 0.01930 -0.00558
O7 0.00061 -0.00083 -0.00530
O8 -0.00034 0.00359 -0.00275
O9 -0.00034 -0.00359 -0.00275
O10 0.00061 0.00083 -0.00530
O11 0.00423 -0.01930 -0.00558
O12 0.00141 -0.00237 0.00187
O13 -0.00024 0.00020 -0.00253
O14 -0.00045 -0.00170 -0.00370
O15 0.01729 0.00000 0.08375
O16 0.00076 0.00000 0.00033
O17 -0.01181 -0.02663 -0.00075
O18 0.00094 -0.00117 0.00277
O19 0.00051 -0.00244 -0.00157
O20 0.00139 -0.00512 -0.00440
O21 -0.00457 0.00325 0.01331
O22 -0.00110 -0.00152 0.00104
O23 -0.00110 0.00152 0.00104
O24 -0.00457 -0.00325 0.01331
O25 0.00139 0.00512 -0.00440
O26 0.00051 0.00244 -0.00157
O27 0.00094 0.00117 0.00277
O28 -0.01181 0.02663 -0.00075
Al1 -0.00129 -0.00023 0.00905
Al2 0.00072 -0.00224 0.00319
Al3 0.00072 0.00224 0.00319
Al4 -0.00129 0.00023 0.00905
Al5 -0.00113 0.00463 0.00544
Al6 0.00239 0.00310 0.00700
Al7 0.00239 -0.00310 0.00700
Al8 -0.00113 -0.00463 0.00544
Al9 0.00063 0.02731 -0.03752
Al10 0.00000 -0.00075 -0.00390
Al11 0.00000 0.00075 -0.00390
Al12 0.00063 -0.02731 -0.03752
Al13 -0.00450 -0.00492 -0.00206
Al14 0.00427 -0.00447 -0.00565
Al15 0.00427 0.00447 -0.00565
Al16 -0.00450 0.00492 -0.00206
K1 0.00020 0.00000 0.00887
K2 0.00017 0.00000 0.00037
Gd1 0.00110 0.00000 -0.02219
Gd2 -0.00286 0.00000 0.00290

O15 moved by -0.00002 0.00000 0.01500
O1 0.00063 0.00000 0.01165
O2 -0.00065 0.00000 -0.00167
O3 0.00070 -0.00104 0.00423
O4 -0.00016 -0.00108 0.00215
O5 -0.00058 -0.00125 -0.00232
O6 -0.00513 -0.01838 0.00605
O7 -0.00022 -0.00051 0.00571
O8 0.00011 -0.00290 0.00223
O9 0.00011 0.00290 0.00223
O10 -0.00022 0.00051 0.00571
O11 -0.00513 0.01838 0.00605
O12 -0.00058 0.00125 -0.00232
O13 -0.00016 0.00108 0.00215
O14 0.00070 0.00104 0.00423
O15 -0.01828 0.00000 -0.08094
O16 0.00084 0.00000 -0.00156
O17 0.01130 0.02753 -0.00012
O18 0.00118 -0.00045 -0.00400
O19 -0.00121 0.00326 0.00354
O20 -0.00067 0.00586 0.00244
O21 0.00235 -0.00474 -0.01214
O22 0.00153 0.00255 -0.00003
O23 0.00153 -0.00255 -0.00003
O24 0.00235 0.00474 -0.01214
O25 -0.00067 -0.00586 0.00244
O26 -0.00121 -0.00326 0.00354
O27 0.00118 0.00045 -0.00400
O28 0.01130 -0.02753 -0.00012
Al1 -0.00029 -0.00353 -0.00899
Al2 0.00085 -0.00159 -0.00327
Al3 0.00085 0.00159 -0.00327
Al4 -0.00029 0.00353 -0.00899
Al5 0.00058 -0.00616 -0.00539
Al6 -0.00180 -0.00468 -0.00709
Al7 -0.00180 0.00468 -0.00709
Al8 0.00058 0.00616 -0.00539
Al9 -0.00027 -0.02924 0.03773
Al10 -0.00035 -0.00225 0.00296
Al11 -0.00035 0.00225 0.00296
Al12 -0.00027 0.02924 0.03773
Al13 0.00473 0.00411 0.00112
Al14 -0.00452 0.00370 0.00661
Al15 -0.00452 -0.00370 0.00661
Al16 0.00473 -0.00411 0.00112
K1 -0.00058 0.00000 -0.00913
K2 0.00020 0.00000 0.00000
Gd1 0.00444 0.00000 0.01510
Gd2 -0.00288 0.00000 0.00370

O17 moved by -0.01500 0.00000 0.00000
O1 0.00057 -0.00037 0.00092
O2 -0.00082 -0.00028 -0.00389
O3 0.00045 -0.00013 0.00074
O4 -0.00033 -0.00014 -0.00043
O5 0.00031 0.00128 0.00007
O6 0.00064 0.00048 -0.00131
O7 0.00163 -0.00088 0.00100
O8 0.00007 0.00074 -0.00022
O9 0.00026 -0.01425 -0.00917
O10 0.00028 0.00081 -0.00016
O11 -0.00004 -0.00176 -0.00043
O12 -0.01970 0.02426 -0.00156
O13 -0.00074 0.00041 0.00111
O14 0.00002 -0.00019 -0.00015
O15 -0.00166 -0.01914 -0.01095
O16 0.00193 0.00116 -0.00193
O17 0.28434 0.06301 0.06098
O18 0.00125 -0.00055 -0.00048
O19 -0.00023 0.00033 0.00074
O20 -0.07118 -0.00381 -0.00620
O21 -0.05423 0.00110 0.01794
O22 -0.00004 0.00081 0.00044
O23 -0.00031 -0.00132 -0.00031
O24 -0.00212 0.00158 0.00227
O25 -0.00060 0.00206 -0.00237
O26 -0.00017 0.00021 0.00088
O27 0.00185 -0.00708 0.00397
O28 0.00080 -0.00058 0.00040
Al1 -0.00186 -0.00064 0.00380
Al2 0.00063 -0.00214 0.00003
Al3 0.00314 0.00159 0.00137
Al4 -0.00125 0.00128 0.00118
Al5 -0.02840 0.01197 0.00484
Al6 0.00057 -0.00073 0.00055
Al7 0.00084 0.00053 0.00015
Al8 0.00055 0.00007 -0.00003
Al9 -0.06684 -0.02786 -0.07006
Al10 -0.00006 -0.00232 -0.00063
Al11 -0.00547 -0.00300 0.00756
Al12 0.00094 0.00548 -0.00061
Al13 -0.00154 0.00011 -0.00327
Al14 -0.00059 -0.00149 -0.00011
Al15 -0.04077 -0.02237 0.00193
Al16 -0.00056 0.00024 -0.00069
K1 -0.00002 0.00017 0.00030
K2 -0.00020 -0.00084 -0.00047
Gd1 0.00101 -0.00790 -0.00149
Gd2 -0.00235 0.00011 0.00374

O17 moved by 0.01500 0.00000 0.00000
O1 0.00033 0.00040 0.00579
O2 -0.00003 0.00030 -0.00285
O3 -0.00021 0.00081 -0.00018
O4 -0.00006 -0.00115 0.00004
O5 0.00052 -0.00015 -0.00053
O6 -0.00153 0.00064 0.00165
O7 -0.00125 -0.00042 -0.00046
O8 -0.00031 -0.00003 -0.00034
O9 -0.00024 0.01376 0.00886
O10 0.00012 0.00050 0.00054
O11 -0.00079 0.00065 0.00089
O12 0.02067 -0.02593 0.00109
O13 0.00033 0.00085 -0.00151
O14 0.00022 -0.00049 0.00070
O15 -0.00023 0.01904 0.01216
O16 -0.00034 -0.00115 0.00070
O17 -0.28024 -0.05788 -0.06535
O18 0.00089 -0.00105 -0.00073
O19 -0.00047 0.00049 0.00123
O20 0.07152 0.00459 0.00314
O21 0.05152 -0.00269 -0.01571
O22 0.00047 0.00023 0.00059
O23 0.00073 0.00025 0.00136
O24 -0.00004 0.00004 -0.00103
O25 0.00128 -0.00283 0.00037
O26 -0.00051 -0.00102 0.00110
O27 0.00041 0.00882 -0.00531
O28 -0.00120 -0.00043 -0.00143
Al1 0.00015 -0.00317 -0.00363
Al2 0.00094 -0.00170 -0.00009
Al3 -0.00163 0.00224 -0.00151
Al4 -0.00033 0.00251 -0.00109
Al5 0.02856 -0.01473 -0.00637
Al6 0.00001 -0.00083 -0.00066
Al7 -0.00018 0.00099 -0.00026
Al8 -0.00113 0.00145 0.00014
Al9 0.06879 0.02636 0.07567
Al10 -0.00030 -0.00068 -0.00032
Al11 0.00522 0.00601 -0.00853
Al12 -0.00060 -0.00245 0.00156
Al13 0.00162 -0.00080 0.00219
Al14 0.00037 0.00065 0.00112
Al15 0.03510 0.01871 -0.00066
Al16 0.00077 0.00056 -0.00033
K1 -0.00035 -0.00016 -0.00067
K2 0.00059 0.00082 0.00084
Gd1 0.00426 0.00820 -0.00507
Gd2 -0.00340 -0.00015 0.00285

O17 moved by 0.00002 0.00000 -0.01500
O1 -0.00149 0.00782 0.00229
O2 -0.00071 -0.00339 -0.00782
O3 -0.00035 0.00001 -0.01104
O4 -0.00018 -0.00143 -0.00031
O5 0.00041 -0.00004 0.00060
O6 -0.00224 0.00657 -0.03630
O7 0.00225 -0.00631 -0.04574
O8 -0.00006 -0.00079 0.00046
O9 -0.01166 -0.03402 -0.01259
O10 0.00059 0.00159 -0.00011
O11 -0.00009 -0.00218 -0.00143
O12 -0.00119 0.00019 0.01457
O13 0.00203 -0.00334 -0.00528
O14 -0.00005 0.00027 -0.00111
O15 -0.01049 -0.02518 0.00022
O16 -0.00021 0.00133 -0.00009
O17 0.05719 0.10189 0.32106
O18 0.00099 -0.00123 -0.00044
O19 -0.00021 -0.00010 -0.00016
O20 -0.01017 0.00011 -0.00693
O21 0.02127 0.00015 -0.00735
O22 0.00014 0.00055 -0.00002
O23 -0.00061 0.00267 -0.00342
O24 -0.00265 -0.00132 0.00116
O25 0.00038 -0.00034 0.00110
O26 -0.00040 -0.00008 -0.00786
O27 0.00600 0.02040 -0.00570
O28 0.00070 -0.00250 0.00141
Al1 0.00854 -0.00823 0.01801
Al2 0.00063 0.00011 0.00031
Al3 0.00331 0.00668 0.01115
Al4 -0.00049 -0.00225 0.00052
Al5 0.01151 -0.01024 -0.04944
Al6 0.00057 -0.00042 0.00158
Al7 0.00011 0.00018 0.02200
Al8 -0.00031 0.00147 -0.00133
Al9 -0.07247 -0.03897 -0.14138
Al10 -0.00007 -0.00159 -0.00096
Al11 0.00472 -0.00701 -0.00341
Al12 -0.00039 0.00884 0.00103
Al13 -0.00639 -0.00907 0.01474
Al14 -0.00031 0.00083 -0.00102
Al15 0.00362 0.00095 -0.04362
Al16 -0.00025 0.00133 0.00091
K1 -0.00036 -0.00053 0.00399
K2 -0.00007 0.00217 -0.00050
Gd1 0.00193 -0.00286 -0.02970
Gd2 -0.00301 -0.00266 0.00795

O17 moved by -0.00002 0.00000 0.01500
O1 0.00231 -0.00776 0.00451
O2 -0.00015 0.00338 0.00108
O3 0.00059 0.00068 0.01161
O4 -0.00022 0.00013 -0.00007
O5 0.00043 0.00116 -0.00107
O6 0.00149 -0.00550 0.03748
O7 -0.00175 0.00488 0.04516
O8 -0.00018 0.00149 -0.00101
O9 0.01136 0.03303 0.01223
O10 -0.00019 -0.00027 0.00051
O11 -0.00074 0.00106 0.00189
O12 0.00185 -0.00110 -0.01513
O13 -0.00240 0.00461 0.00495
O14 0.00029 -0.00095 0.00167
O15 0.00901 0.02531 0.00085
O16 0.00182 -0.00132 -0.00116
O17 -0.06838 -0.10181 -0.32759
O18 0.00114 -0.00038 -0.00079
O19 -0.00048 0.00091 0.00213
O20 0.01072 0.00066 0.00513
O21 -0.02366 -0.00178 0.00846
O22 0.00028 0.00048 0.00105
O23 0.00106 -0.00375 0.00442
O24 0.00052 0.00291 0.00003
O25 0.00033 -0.00049 -0.00304
O26 -0.00032 -0.00082 0.00984
O27 -0.00397 -0.01895 0.00439
O28 -0.00113 0.00148 -0.00245
Al1 -0.00997 0.00440 -0.01799
Al2 0.00095 -0.00392 -0.00039
Al3 -0.00174 -0.00284 -0.01131
Al4 -0.00109 0.00603 -0.00047
Al5 -0.00931 0.00566 0.04621
Al6 0.00002 -0.00113 -0.00169
Al7 0.00038 0.00153 -0.02216
Al8 -0.00029 0.00007 0.00143
Al9 0.08075 0.03982 0.15151
Al10 -0.00029 -0.00141 0.00001
Al11 -0.00511 0.01011 0.00259
Al12 0.00074 -0.00584 -0.00007
Al13 0.00673 0.00838 -0.01569
Al14 0.00011 -0.00163 0.00204
Al15 -0.00353 0.00013 0.04455
Al16 0.00047 -0.00052 -0.00191
K1 -0.00002 0.00048 -0.00437
K2 0.00045 -0.00218 0.00086
Gd1 0.00384 0.00293 0.02311
Gd2 -0.00273 0.00268 -0.00134

O17 moved by 0.00000 -0.01500 0.00000
O1 0.00219 0.00241 0.01148
O2 -0.00138 -0.00702 -0.00644
O3 0.00053 0.00631 0.00027
O4 -0.00061 -0.00593 0.00045
O5 0.00089 -0.00588 -0.00085
O6 0.00048 0.01287 -0.00221
O7 -0.00085 0.01133 -0.00043
O8 -0.00008 -0.00571 0.00125
O9 -0.01682 -0.03395 -0.03624
O10 -0.00019 -0.00259 0.00137
O11 0.00061 -0.00669 -0.00332
O12 0.02679 -0.02194 0.00245
O13 -0.00035 0.00483 -0.00533
O14 0.00038 -0.00349 0.00026
O15 -0.01913 -0.03828 -0.02612
O16 0.00119 -0.00790 0.00142
O17 0.06108 0.22054 0.10220
O18 0.00017 -0.00786 -0.00185
O19 0.00089 -0.00555 0.00074
O20 -0.00121 0.02311 0.00224
O21 0.00167 0.02091 -0.00376
O22 -0.00008 -0.00588 0.00048
O23 -0.00059 0.00361 0.00373
O24 -0.00326 -0.00924 -0.00236
O25 0.00141 -0.00797 0.00290
O26 -0.00003 0.00289 0.00035
O27 -0.00681 -0.01697 0.02175
O28 -0.00013 -0.00887 0.00147
Al1 -0.00109 -0.01534 -0.00407
Al2 0.00085 0.00674 -0.00113
Al3 0.00545 0.00257 0.01278
Al4 0.00018 0.00573 -0.00310
Al5 0.00652 -0.05444 -0.01172
Al6 0.00039 0.00577 0.00044
Al7 0.00051 -0.00845 0.00213
Al8 -0.00120 0.00920 -0.00235
Al9 -0.02543 -0.05471 -0.03474
Al10 -0.00020 0.00796 0.00062
Al11 -0.00401 0.00955 -0.01485
Al12 -0.00145 0.01670 0.00300
Al13 0.00310 -0.01567 -0.00346
Al14 0.00017 0.00990 0.00012
Al15 -0.02100 -0.06248 -0.00185
Al16 0.00049 0.00890 0.00245
K1 -0.00020 -0.00205 0.00073
K2 -0.00018 0.00619 0.00121
Gd1 -0.00762 0.00460 -0.01235
Gd2 -0.00205 0.01225 0.00025

O17 moved by 0.00000 0.01500 0.00000
O1 -0.00137 -0.00253 -0.00484
O2 0.00051 0.00706 -0.00035
O3 -0.00029 -0.00561 0.00027
O4 0.00021 0.00465 -0.00085
O5 -0.00005 0.00703 0.00039
O6 -0.00134 -0.01173 0.00245
O7 0.00126 -0.01258 0.00106
O8 -0.00016 0.00644 -0.00182
O9 0.01618 0.03245 0.03490
O10 0.00059 0.00388 -0.00100
O11 -0.00146 0.00560 0.00382
O12 -0.02533 0.02049 -0.00290
O13 -0.00008 -0.00344 0.00494
O14 -0.00015 0.00279 0.00030
O15 0.01807 0.03906 0.02811
O16 0.00042 0.00795 -0.00265
O17 -0.05969 -0.21570 -0.10153
O18 0.00198 0.00629 0.00065
O19 -0.00159 0.00638 0.00124
O20 0.00178 -0.02240 -0.00391
O21 -0.00362 -0.02271 0.00472
O22 0.00050 0.00694 0.00056
O23 0.00099 -0.00454 -0.00269
O24 0.00115 0.01094 0.00362
O25 -0.00073 0.00724 -0.00495
O26 -0.00064 -0.00359 0.00162
O27 0.00875 0.01829 -0.02258
O28 -0.00028 0.00789 -0.00251
Al1 -0.00050 0.01170 0.00407
Al2 0.00072 -0.01058 0.00107
Al3 -0.00386 0.00113 -0.01283
Al4 -0.00178 -0.00189 0.00321
Al5 -0.00568 0.05142 0.00943
Al6 0.00019 -0.00733 -0.00056
Al7 0.00013 0.00982 -0.00222
Al8 0.00063 -0.00770 0.00249
Al9 0.02587 0.05134 0.03596
Al10 -0.00015 -0.01101 -0.00158
Al11 0.00362 -0.00666 0.01386
Al12 0.00184 -0.01376 -0.00206
Al13 -0.00293 0.01466 0.00252
Al14 -0.00040 -0.01077 0.00090
Al15 0.01746 0.06115 0.00288
Al16 -0.00028 -0.00813 -0.00350
K1 -0.00018 0.00213 -0.00112
K2 0.00055 -0.00621 -0.00083
Gd1 0.01281 -0.00349 0.00591
Gd2 -0.00369 -0.01234 0.00632

O18 moved by -0.01500 0.00000 0.00000
O1 0.00063 -0.00018 0.00286
O2 -0.00028 -0.00022 -0.00213
O3 -0.00008 -0.00006 0.00004
O4 0.00025 -0.00052 0.00081
O5 -0.04982 -0.00048 -0.00870
O6 -0.00033 0.00016 0.00031
O7 0.00030 -0.00067 0.00019
O8 0.00128 0.00101 0.00054
O9 -0.00006 -0.00049 0.00003
O10 -0.00015 0.00036 -0.00027
O11 -0.00264 0.01265 -0.00820
O12 0.00016 -0.00204 0.00083
O13 -0.00023 0.00057 -0.00018
O14 0.00036 -0.00125 0.00190
O15 -0.00324 -0.00144 0.00050
O16 -0.01691 -0.01805 -0.00407
O17 -0.00003 -0.00039 -0.00059
O18 0.35854 0.08455 0.01017
O19 0.00256 0.00105 -0.00333
O20 0.00013 -0.00024 -0.00099
O21 -0.00103 -0.00177 0.00076
O22 -0.05295 -0.00220 0.02344
O23 -0.00081 -0.00271 -0.00105
O24 -0.01436 -0.02599 -0.00142
O25 0.00038 -0.00036 -0.00254
O26 0.00047 0.00062 0.00111
O27 0.00191 -0.00009 -0.00073
O28 0.00043 0.00729 0.00449
Al1 -0.00070 -0.00157 0.00027
Al2 -0.00020 -0.00141 -0.00014
Al3 0.00098 0.00143 -0.00039
Al4 -0.00210 0.00192 0.00013
Al5 -0.00053 -0.00006 -0.00027
Al6 0.00447 0.00341 0.00025
Al7 -0.00045 0.00121 0.00050
Al8 0.00133 0.00202 -0.00062
Al9 0.00003 -0.00019 0.00019
Al10 -0.17666 -0.04669 -0.00058
Al11 -0.00151 0.00755 -0.00148
Al12 0.01082 -0.00374 -0.00132
Al13 0.00066 0.00030 -0.00018
Al14 -0.02733 -0.01070 -0.00488
Al15 0.00028 0.00139 0.00017
Al16 -0.02459 -0.00173 -0.00583
K1 0.00002 -0.00010 -0.00032
K2 0.00072 0.00011 -0.00103
Gd1 0.00107 0.00222 -0.00059
Gd2 -0.01079 -0.00448 0.00234

O18 moved by 0.01500 0.00000 0.00000
O1 0.00024 0.00018 0.00390
O2 -0.00057 0.00021 -0.00465
O3 0.00032 0.00076 0.00051
O4 -0.00066 -0.00080 -0.00120
O5 0.05049 0.00142 0.00739
O6 -0.00050 0.00097 0.00015
O7 0.00010 -0.00062 0.00019
O8 -0.00157 -0.00032 -0.00089
O9 -0.00019 -0.00020 -0.00058
O10 0.00053 0.00095 0.00066
O11 0.00156 -0.01379 0.00867
O12 0.00068 0.00095 -0.00130
O13 -0.00016 0.00074 -0.00021
O14 -0.00010 0.00052 -0.00135
O15 0.00164 0.00147 0.00074
O16 0.01869 0.01844 0.00290
O17 -0.00039 0.00142 -0.00044
O18 -0.37518 -0.09022 -0.01168
O19 -0.00334 -0.00030 0.00499
O20 0.00057 0.00106 -0.00098
O21 -0.00111 0.00018 0.00045
O22 0.05279 0.00310 -0.02135
O23 0.00126 0.00170 0.00212
O24 0.01237 0.02733 0.00264
O25 0.00034 -0.00049 0.00056
O26 -0.00118 -0.00142 0.00087
O27 0.00021 0.00171 -0.00048
O28 -0.00101 -0.00827 -0.00548
Al1 -0.00088 -0.00225 -0.00019
Al2 0.00166 -0.00237 0.00006
Al3 0.00060 0.00239 0.00032
Al4 0.00051 0.00188 -0.00005
Al5 -0.00005 -0.00150 0.00038
Al6 -0.00377 -0.00483 -0.00044
Al7 0.00104 0.00032 -0.00062
Al8 -0.00179 -0.00036 0.00083
Al9 0.00033 -0.00284 0.00076
Al10 0.19652 0.04890 -0.00003
Al11 0.00116 -0.00464 0.00053
Al12 -0.01045 0.00690 0.00226
Al13 -0.00045 -0.00112 -0.00084
Al14 0.02683 0.00919 0.00485
Al15 -0.00051 -0.00059 0.00086
Al16 0.02447 0.00196 0.00556
K1 -0.00039 0.00009 -0.00006
K2 -0.00034 -0.00013 0.00144
Gd1 0.00465 -0.00225 -0.00601
Gd2 0.00501 0.00459 0.00426

O18 moved by 0.00002 0.00000 -0.01500
O1 0.00052 -0.00156 0.00073
O2 0.00016 -0.00097 -0.01154
O3 0.00006 -0.00056 -0.00034
O4 -0.00040 0.00015 -0.01176
O5 -0.00258 -0.00529 -0.00714
O6 -0.00035 -0.00082 0.00100
O7 0.00035 -0.00138 -0.00075
O8 -0.00006 -0.00068 -0.04694
O9 -0.00032 0.00005 -0.00099
O10 0.00055 0.00070 -0.00878
O11 -0.00873 0.02056 -0.00055
O12 0.00032 -0.00085 0.00110
O13 0.00008 0.00038 -0.00156
O14 0.00095 0.00413 -0.00466
O15 -0.00069 -0.00236 0.00401
O16 -0.00086 -0.00347 0.01207
O17 -0.00009 -0.00073 -0.00034
O18 0.01440 0.01733 0.22274
O19 0.00057 0.00134 -0.05689
O20 0.00005 -0.00075 -0.00146
O21 -0.00091 -0.00248 0.00166
O22 0.01698 0.00475 -0.00742
O23 0.00184 -0.00350 0.00107
O24 -0.00297 -0.00223 0.01261
O25 -0.00026 -0.00569 -0.00590
O26 -0.00145 -0.00321 -0.00052
O27 0.00095 -0.00096 0.00156
O28 0.00446 -0.02279 -0.00554
Al1 -0.00090 -0.00052 0.00135
Al2 -0.00022 -0.00391 0.02503
Al3 0.00059 0.00286 0.00300
Al4 -0.00055 0.00272 0.00946
Al5 -0.00035 -0.00028 0.00075
Al6 0.00623 -0.01003 0.01432
Al7 0.00074 0.00260 0.00137
Al8 -0.00567 0.00835 0.01638
Al9 0.00035 0.00046 -0.00078
Al10 -0.00848 -0.00761 -0.04948
Al11 -0.00076 0.00232 -0.00314
Al12 0.00020 0.00403 -0.01624
Al13 0.00021 0.00207 -0.00153
Al14 -0.00899 -0.00782 -0.04665
Al15 -0.00035 0.00138 -0.00068
Al16 -0.00106 -0.00423 -0.03380
K1 -0.00011 -0.00065 0.00046
K2 -0.00084 -0.00450 0.00358
Gd1 0.00443 0.00720 -0.00420
Gd2 -0.00704 0.01643 -0.00464

O18 moved by -0.00002 0.00000 0.01500
O1 0.00033 0.00154 0.00603
O2 -0.00105 0.00106 0.00475
O3 0.00018 0.00126 0.00089
O4 0.00000 -0.00147 0.01136
O5 0.00335 0.00636 0.00674
O6 -0.00049 0.00194 -0.00055
O7 0.00005 0.00008 0.00114
O8 -0.00012 0.00130 0.04547
O9 0.00008 -0.00073 0.00045
O10 -0.00013 0.00050 0.00914
O11 0.00793 -0.02177 0.00086
O12 0.00052 -0.00028 -0.00154
O13 -0.00048 0.00094 0.00118
O14 -0.00073 -0.00486 0.00517
O15 -0.00089 0.00239 -0.00276
O16 0.00221 0.00323 -0.01338
O17 -0.00033 0.00176 -0.00069
O18 -0.00638 -0.01236 -0.22319
O19 -0.00117 -0.00057 0.06037
O20 0.00065 0.00156 -0.00050
O21 -0.00122 0.00088 -0.00044
O22 -0.01682 -0.00374 0.00841
O23 -0.00146 0.00247 -0.00007
O24 0.00105 0.00411 -0.01133
O25 0.00094 0.00484 0.00396
O26 0.00077 0.00243 0.00249
O27 0.00120 0.00255 -0.00278
O28 -0.00481 0.02156 0.00456
Al1 -0.00067 -0.00329 -0.00127
Al2 0.00190 0.00004 -0.02507
Al3 0.00098 0.00091 -0.00308
Al4 -0.00101 0.00117 -0.00937
Al5 -0.00024 -0.00127 -0.00066
Al6 -0.00571 0.00859 -0.01429
Al7 -0.00016 -0.00107 -0.00146
Al8 0.00500 -0.00671 -0.01636
Al9 0.00001 -0.00347 0.00173
Al10 0.00629 0.00411 0.04838
Al11 0.00038 0.00078 0.00217
Al12 0.00013 -0.00109 0.01714
Al13 0.00001 -0.00288 0.00053
Al14 0.00645 0.00359 0.04358
Al15 0.00014 -0.00057 0.00168
Al16 -0.00014 0.00246 0.03539
K1 -0.00026 0.00065 -0.00082
K2 0.00120 0.00446 -0.00322
Gd1 0.00131 -0.00721 -0.00244
Gd2 0.00121 -0.01614 0.01171

O18 moved by 0.00000 -0.01500 0.00000
O1 0.00024 -0.00458 0.00163
O2 -0.00079 0.00431 -0.01162
O3 -0.00007 -0.00506 -0.00119
O4 0.00076 0.00519 -0.00081
O5 -0.00163 0.01918 0.00036
O6 -0.00078 -0.00601 0.00138
O7 0.00052 -0.00526 -0.00052
O8 -0.00068 0.01255 -0.00041
O9 -0.00043 -0.00387 -0.00004
O10 -0.00017 0.00528 0.00017
O11 0.01356 -0.01963 0.02378
O12 -0.00001 -0.00667 0.00310
O13 0.00012 -0.00232 -0.00127
O14 0.00014 0.00336 0.00482
O15 -0.00268 -0.01166 0.00025
O16 -0.02504 -0.02066 -0.00460
O17 0.00004 -0.00655 -0.00095
O18 0.08970 0.17589 0.01406
O19 -0.00128 0.01664 -0.00363
O20 -0.00070 -0.00548 -0.00141
O21 -0.00010 -0.00847 0.00228
O22 -0.00161 0.02232 -0.00057
O23 0.00097 -0.01056 -0.00159
O24 -0.02806 -0.03004 -0.00262
O25 0.00006 0.00220 -0.00580
O26 -0.00196 -0.00655 -0.00186
O27 0.00197 -0.00806 0.00114
O28 0.00784 -0.01828 -0.02040
Al1 -0.00095 0.00520 0.00152
Al2 0.00011 -0.01122 0.00188
Al3 0.00018 0.00533 0.00237
Al4 -0.00087 0.00205 0.00038
Al5 -0.00032 0.00593 -0.00012
Al6 -0.00178 -0.01674 -0.00618
Al7 0.00046 0.00861 0.00258
Al8 -0.00271 -0.01252 0.00648
Al9 0.00018 0.00962 -0.00132
Al10 -0.03742 -0.05702 -0.00357
Al11 -0.00109 0.01658 -0.00410
Al12 -0.00083 0.00876 0.00339
Al13 0.00039 0.00961 -0.00049
Al14 -0.00513 -0.05040 -0.00953
Al15 -0.00023 0.00948 -0.00199
Al16 0.00315 -0.04145 -0.00756
K1 -0.00017 0.00407 -0.00129
K2 0.00102 -0.00121 -0.00277
Gd1 0.00386 0.01685 0.00199
Gd2 -0.00775 0.00125 0.02464

O18 moved by 0.00000 0.01500 0.00000
O1 0.00062 0.00464 0.00512
O2 -0.00005 -0.00446 0.00504
O3 0.00031 0.00579 0.00176
O4 -0.00117 -0.00649 0.00044
O5 0.00240 -0.01797 -0.00063
O6 -0.00006 0.00717 -0.00091
O7 -0.00013 0.00398 0.00091
O8 0.00045 -0.01187 0.00024
O9 0.00019 0.00317 -0.00052
O10 0.00057 -0.00389 0.00022
O11 -0.01411 0.01820 -0.02284
O12 0.00084 0.00558 -0.00360
O13 -0.00051 0.00362 0.00090
O14 0.00011 -0.00398 -0.00426
O15 0.00105 0.01167 0.00098
O16 0.02723 0.02094 0.00346
O17 -0.00046 0.00760 -0.00010
O18 -0.08490 -0.17321 -0.01585
O19 0.00062 -0.01597 0.00521
O20 0.00141 0.00631 -0.00057
O21 -0.00205 0.00690 -0.00108
O22 0.00217 -0.02130 0.00137
O23 -0.00058 0.00963 0.00263
O24 0.02527 0.03093 0.00379
O25 0.00063 -0.00289 0.00381
O26 0.00129 0.00578 0.00388
O27 0.00017 0.00973 -0.00237
O28 -0.00807 0.01698 0.01894
Al1 -0.00063 -0.00905 -0.00146
Al2 0.00138 0.00759 -0.00200
Al3 0.00140 -0.00150 -0.00248
Al4 -0.00071 0.00166 -0.00031
Al5 -0.00026 -0.00749 0.00024
Al6 0.00237 0.01501 0.00612
Al7 0.00012 -0.00711 -0.00273
Al8 0.00214 0.01383 -0.00646
Al9 0.00018 -0.01266 0.00229
Al10 0.03665 0.05369 0.00276
Al11 0.00074 -0.01364 0.00318
Al12 0.00120 -0.00589 -0.00243
Al13 -0.00018 -0.01049 -0.00054
Al14 0.00361 0.04801 0.00813
Al15 0.00002 -0.00871 0.00304
Al16 -0.00412 0.04020 0.00885
K1 -0.00020 -0.00410 0.00091
K2 -0.00065 0.00129 0.00317
Gd1 0.00188 -0.01692 -0.00853
Gd2 0.00181 -0.00029 -0.01775

O19 moved by -0.01500 0.00000 0.00000
O1 0.00150 0.00126 0.00432
O2 0.00137 0.01765 0.00813
O3 0.00012 0.00111 0.00043
O4 -0.03897 -0.00193 -0.00384
O5 0.00100 -0.00011 -0.00110
O6 -0.00031 0.00164 -0.00006
O7 0.00008 0.00023 0.00033
O8 0.00085 -0.00098 -0.00186
O9 0.00033 0.00085 0.00045
O10 0.00072 0.01230 -0.00916
O11 -0.00414 0.01814 0.01476
O12 0.00039 -0.00042 -0.00025
O13 -0.00093 0.00171 -0.00002
O14 -0.01187 -0.01749 0.00230
O15 -0.00145 0.00222 0.00148
O16 -0.00024 -0.00157 0.00039
O17 -0.00009 0.00176 -0.00038
O18 0.00401 -0.00175 0.00037
O19 0.24079 -0.05675 -0.05888
O20 0.00042 0.00135 -0.00084
O21 -0.00129 0.00025 0.00031
O22 -0.07125 0.00195 -0.01060
O23 -0.00072 0.00055 0.00054
O24 -0.00104 0.00050 0.00001
O25 0.00018 0.00043 -0.00130
O26 0.00036 0.00100 0.00068
O27 0.00189 0.00244 -0.00172
O28 -0.00004 -0.00082 -0.00056
Al1 -0.00068 -0.00318 -0.00032
Al2 -0.06208 0.02473 0.06655
Al3 0.00051 -0.00127 -0.00023
Al4 -0.00707 0.00229 -0.00510
Al5 -0.00057 -0.00186 -0.00035
Al6 -0.02023 0.00920 -0.00333
Al7 0.00014 -0.00038 -0.00015
Al8 0.00092 0.00317 0.00306
Al9 0.00008 -0.00331 0.00086
Al10 0.00245 -0.00078 -0.00581
Al11 -0.00059 0.00254 -0.00007
Al12 0.00339 0.00112 -0.00238
Al13 0.00031 -0.00200 -0.00035
Al14 -0.00053 0.00027 0.00100
Al15 0.00041 -0.00094 0.00072
Al16 -0.02923 -0.00919 -0.00508
K1 0.00022 -0.00105 -0.00013
K2 0.00056 0.00142 0.00086
Gd1 0.00261 -0.00225 -0.00346
Gd2 -0.01226 -0.00404 0.00976

O19 moved by 0.01500 0.00000 0.00000
O1 -0.00063 -0.00127 0.00243
O2 -0.00198 -0.01770 -0.01489
O3 0.00012 -0.00042 0.00012
O4 0.03877 0.00051 0.00416
O5 -0.00017 0.00122 0.00062
O6 -0.00052 -0.00052 0.00053
O7 0.00033 -0.00153 0.00005
O8 -0.00107 0.00168 0.00124
O9 -0.00057 -0.00154 -0.00101
O10 -0.00048 -0.01095 0.00946
O11 0.00305 -0.01922 -0.01418
O12 0.00045 -0.00069 -0.00021
O13 0.00054 -0.00042 -0.00037
O14 0.01211 0.01648 -0.00175
O15 -0.00016 -0.00221 -0.00023
O16 0.00183 0.00165 -0.00166
O17 -0.00033 -0.00073 -0.00065
O18 -0.00188 0.00016 -0.00136
O19 -0.24562 0.06185 0.05823
O20 0.00027 -0.00054 -0.00114
O21 -0.00085 -0.00186 0.00091
O22 0.07144 -0.00105 0.01050
O23 0.00116 -0.00159 0.00049
O24 -0.00108 0.00108 0.00120
O25 0.00053 -0.00128 -0.00066
O26 -0.00107 -0.00181 0.00130
O27 0.00024 -0.00081 0.00049
O28 -0.00038 -0.00021 -0.00048
Al1 -0.00089 -0.00063 0.00039
Al2 0.06306 -0.02762 -0.06319
Al3 0.00110 0.00512 0.00017
Al4 0.00541 0.00152 0.00518
Al5 -0.00001 0.00031 0.00047
Al6 0.02624 -0.01461 0.00383
Al7 0.00044 0.00193 0.00005
Al8 -0.00139 -0.00151 -0.00301
Al9 0.00028 0.00031 0.00009
Al10 -0.00271 -0.00225 0.00502
Al11 0.00023 0.00043 -0.00089
Al12 -0.00299 0.00191 0.00330
Al13 -0.00009 0.00119 -0.00067
Al14 0.00023 -0.00111 0.00000
Al15 -0.00063 0.00174 0.00030
Al16 0.02900 0.00897 0.00293
K1 -0.00059 0.00105 -0.00024
K2 -0.00018 -0.00145 -0.00050
Gd1 0.00312 0.00226 -0.00313
Gd2 0.00634 0.00417 -0.00325

O19 moved by 0.00002 0.00000 -0.01500
O1 0.00167 0.00316 0.00269
O2 0.01162 -0.02855 -0.00090
O3 0.00022 0.00092 0.00161
O4 -0.00763 0.00397 -0.00843
O5 0.00034 -0.00100 -0.01235
O6 -0.00072 0.00103 0.00099
O7 0.00044 -0.00072 0.00071
O8 0.00170 0.00521 -0.03227
O9 -0.00045 -0.00251 -0.00220
O10 -0.00623 0.02549 -0.00799
O11 0.01163 -0.03217 -0.00929
O12 0.00057 0.00008 -0.00270
O13 0.00103 -0.00260 0.00015
O14 0.00194 0.00136 0.01361
O15 -0.00074 -0.00235 -0.00193
O16 0.00257 0.00605 -0.00402
O17 -0.00045 0.00026 -0.00166
O18 -0.00319 -0.00526 -0.06003
O19 -0.05432 0.08251 0.32394
O20 0.00050 0.00050 -0.00204
O21 -0.00107 -0.00038 0.00013
O22 -0.00437 -0.00261 -0.00540
O23 -0.00116 0.00343 0.00258
O24 -0.00263 -0.00401 -0.00429
O25 0.00002 0.00320 -0.00691
O26 -0.00065 -0.00100 0.00488
O27 0.00119 0.00368 -0.00211
O28 -0.00031 0.00008 -0.00935
Al1 -0.00087 -0.00300 -0.00054
Al2 0.06522 -0.03194 -0.14060
Al3 0.00252 0.01044 -0.00053
Al4 -0.00702 -0.00843 -0.00132
Al5 -0.00011 0.00026 0.00189
Al6 0.00028 -0.00061 -0.04833
Al7 0.00038 0.00064 -0.00339
Al8 0.00477 -0.00596 0.01810
Al9 0.00021 -0.00082 0.00084
Al10 -0.01101 -0.00465 0.01749
Al11 -0.00019 -0.00296 0.00168
Al12 -0.00174 0.00516 0.01016
Al13 -0.00043 -0.00191 -0.00212
Al14 0.00014 0.00220 0.02327
Al15 -0.00008 0.00008 0.00339
Al16 -0.00567 -0.00467 -0.04231
K1 -0.00007 -0.00040 -0.00215
K2 0.00065 0.00353 0.00455
Gd1 0.00305 -0.00053 0.00179
Gd2 -0.00151 -0.01418 -0.01930

O19 moved by -0.00002 0.00000 0.01500
O1 -0.00081 -0.00315 0.00404
O2 -0.01259 0.02866 -0.00601
O3 0.00002 -0.00021 -0.00106
O4 0.00729 -0.00532 0.00795
O5 0.00049 0.00209 0.01192
O6 -0.00011 0.00010 -0.00053
O7 -0.00004 -0.00057 -0.00033
O8 -0.00199 -0.00458 0.03223
O9 0.00021 0.00183 0.00164
O10 0.00679 -0.02451 0.00830
O11 -0.01246 0.03088 0.01004
O12 0.00027 -0.00118 0.00224
O13 -0.00143 0.00392 -0.00054
O14 -0.00152 -0.00183 -0.01318
O15 -0.00086 0.00236 0.00319
O16 -0.00093 -0.00603 0.00282
O17 0.00003 0.00077 0.00063
O18 0.00514 0.00358 0.05725
O19 0.06373 -0.08317 -0.32937
O20 0.00020 0.00032 0.00006
O21 -0.00106 -0.00122 0.00109
O22 0.00476 0.00355 0.00664
O23 0.00157 -0.00442 -0.00155
O24 0.00047 0.00559 0.00557
O25 0.00066 -0.00406 0.00491
O26 -0.00004 0.00020 -0.00290
O27 0.00095 -0.00206 0.00089
O28 -0.00009 -0.00119 0.00835
Al1 -0.00071 -0.00083 0.00062
Al2 -0.07134 0.03191 0.15154
Al3 -0.00094 -0.00663 0.00046
Al4 0.00548 0.01233 0.00154
Al5 -0.00048 -0.00182 -0.00177
Al6 0.00016 -0.00078 0.04828
Al7 0.00021 0.00088 0.00328
Al8 -0.00545 0.00766 -0.01794
Al9 0.00015 -0.00219 0.00012
Al10 0.01050 0.00167 -0.01855
Al11 -0.00016 0.00595 -0.00264
Al12 0.00212 -0.00216 -0.00934
Al13 0.00064 0.00108 0.00109
Al14 -0.00026 -0.00282 -0.02231
Al15 -0.00014 0.00072 -0.00238
Al16 0.00392 0.00277 0.03882
K1 -0.00030 0.00037 0.00179
K2 -0.00029 -0.00358 -0.00418
Gd1 0.00269 0.00054 -0.00839
Gd2 -0.00443 0.01458 0.02566

O19 moved by 0.00000 -0.01500 0.00000
O1 -0.00046 -0.00845 0.00615
O2 0.02048 -0.03715 -0.02951
O3 0.00010 -0.00613 -0.00081
O4 0.00080 0.01738 0.00005
O5 -0.00015 0.00680 0.00082
O6 -0.00085 -0.00591 0.00114
O7 0.00115 -0.00693 -0.00009
O8 -0.00091 0.01212 -0.00232
O9 -0.00119 -0.00566 -0.00271
O10 0.01101 -0.02001 0.02695
O11 0.01933 -0.03311 -0.03602
O12 0.00011 -0.00417 0.00065
O13 0.00221 -0.00668 -0.00168
O14 -0.01938 -0.01829 0.00307
O15 0.00007 -0.00781 -0.00224
O16 0.00066 0.00337 0.00483
O17 -0.00029 -0.00543 -0.00102
O18 0.00174 0.01549 0.00047
O19 -0.05974 0.21227 0.08498
O20 -0.00060 -0.00569 -0.00108
O21 -0.00042 -0.00668 0.00176
O22 0.00449 0.02323 0.00098
O23 0.00264 -0.00808 0.00060
O24 -0.00099 0.00338 -0.00466
O25 0.00120 0.00262 0.00263
O26 -0.00175 -0.00853 0.00159
O27 0.00006 -0.00533 0.00218
O28 -0.00083 0.00277 -0.00091
Al1 -0.00084 0.00788 0.00098
Al2 0.01872 -0.05481 -0.02945
Al3 0.00251 0.01674 0.00337
Al4 0.00428 0.01019 -0.01306
Al5 -0.00003 0.00663 0.00154
Al6 0.01270 -0.05507 0.00174
Al7 0.00086 0.01022 0.00070
Al8 -0.00365 -0.01419 -0.00795
Al9 0.00036 0.00719 -0.00046
Al10 0.00063 -0.01678 -0.00377
Al11 -0.00009 0.00566 -0.00331
Al12 -0.00405 0.00328 0.01257
Al13 -0.00009 0.00905 -0.00166
Al14 -0.00078 -0.01049 0.00063
Al15 -0.00110 0.00792 -0.00018
Al16 -0.00167 -0.04951 -0.00166
K1 -0.00054 0.00710 -0.00035
K2 0.00059 -0.00185 0.00358
Gd1 0.00315 0.00999 -0.00403
Gd2 -0.00945 0.00147 -0.01504

O19 moved by 0.00000 0.01500 0.00000
O1 0.00132 0.00851 0.00062
O2 -0.02194 0.03786 0.02351
O3 0.00014 0.00686 0.00138
O4 -0.00135 -0.01867 -0.00072
O5 0.00100 -0.00568 -0.00132
O6 0.00001 0.00707 -0.00068
O7 -0.00075 0.00566 0.00049
O8 0.00069 -0.01141 0.00154
O9 0.00096 0.00498 0.00217
O10 -0.01033 0.02099 -0.02604
O11 -0.01970 0.03122 0.03573
O12 0.00072 0.00305 -0.00113
O13 -0.00263 0.00802 0.00131
O14 0.01916 0.01732 -0.00247
O15 -0.00166 0.00784 0.00345
O16 0.00093 -0.00350 -0.00615
O17 -0.00013 0.00649 -0.00001
O18 0.00039 -0.01712 -0.00144
O19 0.05879 -0.20762 -0.08040
O20 0.00130 0.00653 -0.00090
O21 -0.00172 0.00511 -0.00056
O22 -0.00390 -0.02228 0.00042
O23 -0.00225 0.00713 0.00044
O24 -0.00113 -0.00170 0.00587
O25 -0.00051 -0.00332 -0.00463
O26 0.00106 0.00777 0.00040
O27 0.00211 0.00700 -0.00345
O28 0.00040 -0.00371 -0.00016
Al1 -0.00074 -0.01174 -0.00092
Al2 -0.01716 0.05071 0.02933
Al3 -0.00094 -0.01297 -0.00347
Al4 -0.00586 -0.00652 0.01311
Al5 -0.00055 -0.00820 -0.00144
Al6 -0.00948 0.05185 -0.00181
Al7 -0.00029 -0.00873 -0.00083
Al8 0.00308 0.01550 0.00819
Al9 0.00000 -0.01023 0.00143
Al10 -0.00100 0.01397 0.00276
Al11 -0.00027 -0.00266 0.00240
Al12 0.00440 -0.00037 -0.01160
Al13 0.00030 -0.00994 0.00065
Al14 0.00053 0.00952 0.00045
Al15 0.00090 -0.00715 0.00121
Al16 0.00031 0.04809 -0.00204
K1 0.00016 -0.00712 -0.00004
K2 -0.00022 0.00194 -0.00322
Gd1 0.00259 -0.01010 -0.00253
Gd2 0.00329 -0.00027 0.02112

Al1 moved by -0.01500 0.00000 0.00000
O1 -0.02611 -0.01639 0.00006
O2 -0.00118 -0.00067 -0.00363
O3 -0.06860 -0.02250 -0.08872
O4 -0.00029 -0.00068 -0.00016
O5 0.00023 0.00060 -0.00002
O6 -0.00003 0.00053 -0.00694
O7 -0.18859 0.05525 0.01077
O8 0.00000 0.00021 -0.00011
O9 -0.00628 -0.00664 0.00635
O10 -0.00013 0.00017 0.00077
O11 -0.00046 -0.00064 -0.00018
O12 0.00382 0.00379 -0.00257
O13 0.01439 0.00319 -0.00042
O14 0.00018 0.00028 -0.00037
O15 0.00064 0.00020 0.00013
O16 0.00121 0.00099 -0.00068
O17 -0.00122 0.00022 0.00864
O18 0.00116 -0.00096 -0.00072
O19 -0.00024 0.00036 0.00091
O20 -0.06258 -0.01807 0.06898
O21 -0.00199 -0.00018 -0.00044
O22 0.00006 0.00045 0.00036
O23 0.00258 0.00410 0.00304
O24 -0.00088 0.00020 0.00042
O25 0.00003 0.00135 0.00075
O26 -0.00654 -0.00541 -0.00522
O27 -0.00023 0.00089 -0.00038
O28 -0.00066 -0.00148 -0.00021
Al1 0.40847 -0.00338 0.01257
Al2 0.00074 -0.00170 -0.00009
Al3 0.01364 0.00347 0.00146
Al4 -0.00143 0.00108 -0.00022
Al5 -0.04828 0.00687 -0.01421
Al6 0.00041 -0.00094 0.00003
Al7 -0.04227 0.00720 0.01100
Al8 -0.00001 0.00086 -0.00038
Al9 -0.00813 -0.00310 0.00076
Al10 -0.00015 -0.00165 -0.00039
Al11 -0.00257 0.00180 -0.00046
Al12 0.00023 0.00217 0.00092
Al13 0.01393 -0.00759 -0.00398
Al14 -0.00039 -0.00008 0.00012
Al15 0.01409 -0.00860 0.00355
Al16 0.00009 0.00056 -0.00002
K1 -0.01878 -0.00124 0.00076
K2 -0.00012 0.00006 0.00018
Gd1 0.01411 0.00471 -0.00599
Gd2 -0.00185 0.00033 0.00399

Al1 moved by 0.01500 0.00000 0.00000
O1 0.02676 0.01420 0.00635
O2 0.00032 0.00069 -0.00313
O3 0.06874 0.02199 0.08546
O4 -0.00011 -0.00061 -0.00023
O5 0.00060 0.00053 -0.00043
O6 -0.00082 0.00061 0.00755
O7 0.20985 -0.06418 -0.01159
O8 -0.00024 0.00050 -0.00045
O9 0.00615 0.00605 -0.00699
O10 0.00056 0.00114 -0.00040
O11 -0.00037 -0.00050 0.00066
O12 -0.00302 -0.00498 0.00212
O13 -0.01484 -0.00188 0.00005
O14 0.00003 -0.00096 0.00090
O15 -0.00225 -0.00022 0.00112
O16 0.00039 -0.00099 -0.00055
O17 0.00079 0.00081 -0.00987
O18 0.00098 -0.00064 -0.00049
O19 -0.00045 0.00045 0.00107
O20 0.06256 0.01782 -0.06720
O21 -0.00012 -0.00145 0.00167
O22 0.00037 0.00058 0.00068
O23 -0.00219 -0.00521 -0.00202
O24 -0.00126 0.00142 0.00081
O25 0.00063 -0.00210 -0.00271
O26 0.00594 0.00472 0.00730
O27 0.00238 0.00072 -0.00084
O28 0.00026 0.00048 -0.00081
Al1 -0.43024 0.01184 -0.01044
Al2 0.00084 -0.00214 0.00002
Al3 -0.01211 0.00054 -0.00154
Al4 -0.00014 0.00265 0.00031
Al5 0.04797 -0.00896 0.01484
Al6 0.00018 -0.00060 -0.00013
Al7 0.04316 -0.00609 -0.01153
Al8 -0.00056 0.00066 0.00050
Al9 0.00861 0.00013 0.00019
Al10 -0.00020 -0.00136 -0.00057
Al11 0.00224 0.00118 -0.00049
Al12 0.00013 0.00083 0.00001
Al13 -0.01391 0.00692 0.00308
Al14 0.00017 -0.00076 0.00088
Al15 -0.01446 0.00955 -0.00262
Al16 0.00011 0.00024 -0.00101
K1 0.01841 0.00160 -0.00144
K2 0.00050 -0.00008 0.00020
Gd1 -0.00843 -0.00483 -0.00085
Gd2 -0.00390 -0.00035 0.00258

Al1 moved by 0.00002 0.00000 -0.01500
O1 -0.00402 -0.03917 -0.04302
O2 -0.00013 0.00222 -0.00685
O3 -0.08278 -0.04110 -0.19012
O4 0.00016 0.00021 -0.00143
O5 0.00037 0.00205 0.00064
O6 -0.00307 0.00339 0.02003
O7 0.00758 -0.00317 -0.04925
O8 -0.00009 0.00144 -0.00105
O9 0.00554 -0.01128 -0.00641
O10 0.00191 0.00215 -0.00243
O11 -0.00049 -0.00160 0.00228
O12 -0.00204 -0.01215 0.01015
O13 0.00018 0.00400 -0.01939
O14 -0.00091 -0.00129 -0.00207
O15 -0.00031 0.00122 0.00964
O16 0.00117 0.00182 0.00261
O17 0.00338 -0.00352 0.01740
O18 0.00130 0.00068 0.00070
O19 -0.00071 0.00136 0.00040
O20 0.06152 0.02805 -0.14137
O21 -0.00115 -0.00272 0.02566
O22 0.00027 0.00161 0.00086
O23 0.00163 0.01226 0.01171
O24 -0.00142 0.00321 0.00364
O25 0.00014 0.00304 -0.00145
O26 -0.00550 0.01271 -0.00050
O27 0.00116 0.00049 0.00880
O28 0.00092 0.00264 -0.00001
Al1 0.01984 0.07727 0.47277
Al2 0.00074 -0.00342 0.00165
Al3 0.00225 -0.00310 0.02149
Al4 -0.00106 -0.00082 0.00508
Al5 0.01067 0.02496 0.01604
Al6 0.00007 -0.00048 0.00138
Al7 -0.01674 -0.02678 0.00612
Al8 0.00031 -0.00164 0.00150
Al9 -0.00010 0.00054 -0.03091
Al10 0.00003 -0.00305 -0.00202
Al11 -0.00040 0.00067 -0.01392
Al12 0.00044 0.00009 -0.00382
Al13 0.00563 -0.02608 -0.04613
Al14 -0.00024 -0.00324 -0.00082
Al15 -0.00376 0.02567 -0.03526
Al16 -0.00062 -0.00001 -0.00243
K1 0.00084 0.01613 0.00067
K2 0.00016 0.00080 0.00105
Gd1 0.00030 -0.03873 -0.04244
Gd2 -0.00297 -0.00731 0.00080

Al1 moved by -0.00002 0.00000 0.01500
O1 0.00471 0.03794 0.04907
O2 -0.00071 -0.00223 0.00008
O3 0.07401 0.03658 0.17694
O4 -0.00055 -0.00150 0.00104
O5 0.00046 -0.00092 -0.00109
O6 0.00202 -0.00217 -0.01955
O7 -0.00906 0.00249 0.04982
O8 -0.00015 -0.00074 0.00051
O9 -0.00581 0.01064 0.00602
O10 -0.00149 -0.00079 0.00280
O11 -0.00035 0.00046 -0.00184
O12 0.00286 0.01104 -0.01058
O13 -0.00055 -0.00280 0.01901
O14 0.00114 0.00061 0.00258
O15 -0.00130 -0.00131 -0.00840
O16 0.00042 -0.00181 -0.00385
O17 -0.00406 0.00463 -0.01858
O18 0.00084 -0.00229 -0.00192
O19 0.00001 -0.00054 0.00156
O20 -0.06862 -0.03090 0.15079
O21 -0.00094 0.00116 -0.02443
O22 0.00015 -0.00059 0.00016
O23 -0.00123 -0.01333 -0.01075
O24 -0.00072 -0.00164 -0.00243
O25 0.00054 -0.00379 -0.00046
O26 0.00476 -0.01347 0.00237
O27 0.00098 0.00119 -0.01003
O28 -0.00135 -0.00368 -0.00100
Al1 -0.00195 -0.07207 -0.47033
Al2 0.00084 -0.00040 -0.00172
Al3 -0.00071 0.00725 -0.02154
Al4 -0.00052 0.00453 -0.00496
Al5 -0.01118 -0.02656 -0.01629
Al6 0.00051 -0.00107 -0.00146
Al7 0.01738 0.02828 -0.00596
Al8 -0.00089 0.00316 -0.00142
Al9 0.00056 -0.00346 0.03186
Al10 -0.00038 0.00005 0.00106
Al11 0.00007 0.00225 0.01298
Al12 -0.00009 0.00297 0.00477
Al13 -0.00560 0.02489 0.04481
Al14 0.00002 0.00243 0.00180
Al15 0.00341 -0.02522 0.03653
Al16 0.00084 0.00083 0.00144
K1 -0.00116 -0.01609 -0.00087
K2 0.00022 -0.00080 -0.00068
Gd1 0.00539 0.03950 0.03632
Gd2 -0.00277 0.00729 0.00581

Al1 moved by 0.00000 -0.01500 0.00000
O1 -0.01403 -0.23175 -0.01590
O2 -0.00059 0.01404 -0.00165
O3 -0.02809 -0.04837 -0.04709
O4 0.00173 0.00917 -0.00022
O5 -0.00081 0.00827 0.00204
O6 -0.00118 -0.00827 0.00723
O7 0.07053 -0.05725 -0.00399
O8 -0.00006 0.00889 -0.00052
O9 -0.00378 0.00778 -0.01199
O10 0.00527 0.01530 -0.00168
O11 -0.00039 0.00341 -0.00208
O12 0.00038 -0.00244 -0.00530
O13 0.00910 0.01057 0.00037
O14 -0.00242 0.01250 -0.00726
O15 -0.00016 -0.00971 0.00228
O16 0.00068 0.00844 -0.00029
O17 0.00105 -0.01309 -0.00679
O18 0.00141 0.00634 0.00078
O19 -0.00163 0.01023 -0.00009
O20 -0.02576 -0.05189 0.03080
O21 -0.00154 -0.01025 0.00259
O22 0.00044 0.00919 -0.00149
O23 -0.00011 0.00013 0.00530
O24 -0.00155 0.00426 0.00160
O25 -0.00289 0.01450 0.00753
O26 -0.00076 0.00793 0.01148
O27 0.00105 0.00094 -0.00139
O28 0.00041 0.00334 0.00361
Al1 -0.00982 0.42908 0.07215
Al2 0.00057 -0.01720 0.00148
Al3 0.00227 -0.04932 -0.00528
Al4 0.00002 -0.04075 0.00283
Al5 0.00394 0.00250 0.02493
Al6 0.00192 -0.01341 0.00455
Al7 -0.00020 -0.00042 -0.02327
Al8 0.00130 -0.01242 -0.00350
Al9 -0.00032 0.01338 -0.00037
Al10 0.00023 -0.01167 -0.00143
Al11 0.00016 -0.00361 0.00020
Al12 0.00029 0.00252 -0.00028
Al13 -0.00129 0.00195 -0.01987
Al14 -0.00185 -0.01111 -0.00382
Al15 -0.00283 0.00558 0.02125
Al16 -0.00174 -0.01015 0.00312
K1 -0.00089 0.00243 0.01331
K2 0.00032 -0.00799 0.00125
Gd1 0.00559 0.01742 -0.05445
Gd2 -0.00397 -0.01903 -0.00070

Al1 moved by 0.00000 0.01500 0.00000
O1 0.01676 0.25504 0.02806
O2 -0.00027 -0.01394 -0.00506
O3 0.02835 0.05009 0.04744
O4 -0.00213 -0.01043 -0.00018
O5 0.00165 -0.00710 -0.00250
O6 0.00032 0.00926 -0.00684
O7 -0.06915 0.05690 0.00435
O8 -0.00018 -0.00814 -0.00006
O9 0.00340 -0.00844 0.01114
O10 -0.00485 -0.01397 0.00203
O11 -0.00045 -0.00448 0.00258
O12 0.00044 0.00116 0.00477
O13 -0.00914 -0.00926 -0.00073
O14 0.00268 -0.01324 0.00784
O15 -0.00144 0.00978 -0.00102
O16 0.00092 -0.00844 -0.00094
O17 -0.00148 0.01396 0.00583
O18 0.00073 -0.00791 -0.00199
O19 0.00092 -0.00939 0.00208
O20 0.02658 0.05363 -0.03286
O21 -0.00058 0.00855 -0.00136
O22 -0.00001 -0.00814 0.00254
O23 0.00053 -0.00131 -0.00422
O24 -0.00059 -0.00258 -0.00035
O25 0.00350 -0.01520 -0.00953
O26 0.00001 -0.00878 -0.00928
O27 0.00109 0.00055 0.00016
O28 -0.00082 -0.00428 -0.00466
Al1 0.00513 -0.45985 -0.07732
Al2 0.00101 0.01331 -0.00154
Al3 -0.00066 0.05207 0.00507
Al4 -0.00155 0.04494 -0.00252
Al5 -0.00442 -0.00326 -0.02468
Al6 -0.00136 0.01184 -0.00467
Al7 0.00082 0.00267 0.02300
Al8 -0.00187 0.01389 0.00366
Al9 0.00071 -0.01636 0.00131
Al10 -0.00059 0.00863 0.00047
Al11 -0.00049 0.00669 -0.00114
Al12 0.00007 0.00038 0.00120
Al13 0.00141 -0.00229 0.01880
Al14 0.00164 0.01021 0.00485
Al15 0.00250 -0.00428 -0.02003
Al16 0.00196 0.01091 -0.00419
K1 0.00049 -0.00259 -0.01378
K2 0.00006 0.00792 -0.00086
Gd1 0.00015 -0.01771 0.04795
Gd2 -0.00179 0.01897 0.00720

Al5 moved by -0.01500 0.00000 0.00000
O1 0.00691 0.00497 -0.00142
O2 0.00437 0.00171 0.00175
O3 0.00208 0.00304 -0.00443
O4 0.00007 -0.00006 -0.00020
O5 0.00055 0.00080 -0.00049
O6 -0.00138 0.00136 0.00036
O7 -0.03486 0.01643 -0.01940
O8 -0.00034 0.00121 -0.00043
O9 -0.02432 -0.01484 0.00437
O10 0.00062 0.00130 -0.00010
O11 -0.00028 -0.00091 0.00034
O12 -0.02993 0.00428 -0.00695
O13 -0.03160 0.01628 0.01708
O14 -0.00019 -0.00023 0.00004
O15 -0.00413 -0.00550 -0.00025
O16 -0.00132 -0.00328 0.00148
O17 -0.02910 0.00708 0.01047
O18 0.00082 -0.00083 -0.00066
O19 -0.00063 0.00066 0.00117
O20 -0.02018 -0.00900 -0.00074
O21 0.00304 0.00127 0.00655
O22 0.00049 0.00041 0.00079
O23 0.00072 -0.00031 0.00038
O24 -0.00181 0.00098 0.00106
O25 0.00020 0.00017 -0.00090
O26 0.00082 0.00296 0.00612
O27 0.00264 0.00323 -0.00597
O28 0.00063 0.00041 -0.00053
Al1 -0.04883 0.00255 0.01062
Al2 0.00091 -0.00355 -0.00026
Al3 -0.04204 0.00117 -0.01738
Al4 -0.00052 0.00033 0.00063
Al5 0.31090 -0.02937 0.00230
Al6 0.00040 -0.00086 -0.00001
Al7 0.02363 -0.01309 0.00168
Al8 -0.00004 0.00002 0.00044
Al9 0.01710 -0.00320 0.00235
Al10 -0.00006 -0.00043 -0.00021
Al11 0.01279 0.00135 -0.00479
Al12 0.00001 0.00257 -0.00011
Al13 -0.00795 0.00059 -0.00084
Al14 -0.00022 -0.00120 0.00064
Al15 -0.10098 0.01318 0.00394
Al16 -0.00020 0.00026 -0.00073
K1 0.00075 0.00118 0.00022
K2 0.00391 0.00002 0.00022
Gd1 -0.00864 -0.00507 -0.01044
Gd2 -0.00481 -0.00002 0.00225

Al5 moved by 0.01500 0.00000 0.00000
O1 -0.00613 -0.00499 0.00819
O2 -0.00518 -0.00172 -0.00848
O3 -0.00187 -0.00232 0.00504
O4 -0.00047 -0.00124 -0.00019
O5 0.00028 0.00032 0.00003
O6 0.00054 -0.00025 0.00009
O7 0.03492 -0.01703 0.01881
O8 0.00010 -0.00051 -0.00013
O9 0.01898 0.01077 -0.00475
O10 -0.00022 0.00000 0.00048
O11 -0.00056 -0.00021 0.00012
O12 0.03120 -0.00593 0.00731
O13 0.03180 -0.01595 -0.01871
O14 0.00043 -0.00047 0.00052
O15 0.00255 0.00550 0.00147
O16 0.00291 0.00327 -0.00270
O17 0.02786 -0.00510 -0.01021
O18 0.00131 -0.00078 -0.00055
O19 -0.00007 0.00014 0.00080
O20 0.02629 0.01325 -0.00076
O21 -0.00520 -0.00288 -0.00541
O22 -0.00007 0.00061 0.00024
O23 -0.00029 -0.00069 0.00064
O24 -0.00033 0.00063 0.00016
O25 0.00050 -0.00098 -0.00108
O26 -0.00150 -0.00378 -0.00410
O27 -0.00049 -0.00162 0.00469
O28 -0.00105 -0.00143 -0.00051
Al1 0.04744 -0.00582 -0.01109
Al2 0.00067 -0.00026 0.00018
Al3 0.04339 0.00220 0.01686
Al4 -0.00106 0.00349 -0.00056
Al5 -0.31163 0.02759 -0.00375
Al6 0.00019 -0.00068 -0.00010
Al7 -0.02307 0.01463 -0.00146
Al8 -0.00054 0.00153 -0.00033
Al9 -0.01684 0.00010 -0.00152
Al10 -0.00029 -0.00256 -0.00075
Al11 -0.01304 0.00172 0.00374
Al12 0.00035 0.00043 0.00107
Al13 0.00817 -0.00141 -0.00017
Al14 0.00001 0.00039 0.00038
Al15 0.10074 -0.01255 -0.00107
Al16 0.00042 0.00055 -0.00029
K1 -0.00113 -0.00119 -0.00059
K2 -0.00353 0.00008 0.00015
Gd1 0.01449 0.00512 0.00392
Gd2 -0.00095 0.00002 0.00433

Al5 moved by 0.00002 0.00000 -0.01500
O1 0.00533 -0.00786 -0.00770
O2 -0.00498 0.01081 -0.00203
O3 -0.00077 -0.00451 0.01769
O4 0.00014 0.00065 -0.00102
O5 0.00045 0.00050 -0.00129
O6 -0.00094 -0.00148 0.02354
O7 -0.01328 0.02717 -0.07489
O8 -0.00025 0.00160 -0.00214
O9 0.00121 -0.00292 -0.05041
O10 0.00021 -0.00053 -0.00066
O11 -0.00058 -0.00001 0.00275
O12 -0.00672 0.01153 -0.04155
O13 0.00956 -0.02048 -0.06211
O14 -0.00005 -0.00180 0.00137
O15 0.00098 0.01010 0.00604
O16 -0.00019 -0.00663 0.00644
O17 0.00433 -0.00874 -0.04665
O18 0.00074 -0.00098 0.00010
O19 -0.00076 0.00189 0.00281
O20 -0.00342 -0.00151 -0.04930
O21 -0.00078 0.00531 0.01492
O22 0.00081 0.00002 0.00215
O23 0.00041 0.00169 0.02261
O24 -0.00051 0.00346 0.00203
O25 0.00025 0.00037 -0.00432
O26 0.00272 0.00771 0.01900
O27 0.00038 -0.00564 0.01577
O28 -0.00030 0.00191 -0.00189
Al1 -0.01523 0.02293 0.01630
Al2 0.00087 -0.00651 0.00139
Al3 0.01210 -0.02128 0.00616
Al4 -0.00123 0.00549 0.00151
Al5 0.00253 -0.00121 0.38256
Al6 0.00033 -0.00059 -0.00160
Al7 0.00188 -0.00312 -0.08573
Al8 0.00009 -0.00011 0.00289
Al9 -0.00414 -0.02178 -0.04093
Al10 -0.00016 0.00158 -0.00084
Al11 0.00524 0.01805 -0.04035
Al12 0.00067 -0.00337 -0.00165
Al13 0.00049 -0.00119 -0.03139
Al14 -0.00025 -0.00175 0.00201
Al15 -0.00245 0.00483 0.00214
Al16 -0.00023 -0.00011 -0.00351
K1 0.00056 0.00600 -0.00377
K2 -0.00017 -0.00042 0.00777
Gd1 0.00860 -0.01689 0.00713
Gd2 -0.00353 -0.00218 -0.01133

Al5 moved by -0.00002 0.00000 0.01500
O1 -0.00443 0.00787 0.01441
O2 0.00412 -0.01082 -0.00478
O3 0.00090 0.00515 -0.01714
O4 -0.00054 -0.00195 0.00063
O5 0.00039 0.00062 0.00084
O6 0.00011 0.00256 -0.02307
O7 0.01065 -0.02456 0.06969
O8 0.00001 -0.00091 0.00159
O9 -0.00095 0.00259 0.04984
O10 0.00019 0.00183 0.00104
O11 -0.00026 -0.00111 -0.00229
O12 0.00969 -0.01557 0.04501
O13 -0.00743 0.01856 0.05762
O14 0.00029 0.00111 -0.00082
O15 -0.00256 -0.01014 -0.00479
O16 0.00177 0.00666 -0.00765
O17 -0.00701 0.01246 0.04901
O18 0.00140 -0.00062 -0.00131
O19 0.00006 -0.00108 -0.00084
O20 0.00364 0.00200 0.04732
O21 -0.00145 -0.00699 -0.01367
O22 -0.00039 0.00102 -0.00112
O23 0.00000 -0.00266 -0.02155
O24 -0.00163 -0.00185 -0.00080
O25 0.00045 -0.00116 0.00234
O26 -0.00333 -0.00843 -0.01703
O27 0.00183 0.00731 -0.01699
O28 -0.00012 -0.00293 0.00086
Al1 0.01370 -0.02667 -0.01596
Al2 0.00071 0.00270 -0.00145
Al3 -0.01055 0.02499 -0.00600
Al4 -0.00035 -0.00168 -0.00142
Al5 -0.00256 -0.00088 -0.37894
Al6 0.00025 -0.00095 0.00150
Al7 -0.00122 0.00456 0.08395
Al8 -0.00067 0.00165 -0.00278
Al9 0.00442 0.01924 0.04225
Al10 -0.00019 -0.00460 -0.00013
Al11 -0.00549 -0.01538 0.03966
Al12 -0.00031 0.00638 0.00260
Al13 -0.00029 0.00037 0.03036
Al14 0.00004 0.00093 -0.00100
Al15 0.00219 -0.00405 -0.00161
Al16 0.00044 0.00091 0.00249
K1 -0.00094 -0.00596 0.00340
K2 0.00055 0.00054 -0.00739
Gd1 -0.00288 0.01685 -0.01380
Gd2 -0.00223 0.00210 0.01794

Al5 moved by 0.00000 -0.01500 0.00000
O1 -0.00064 0.01295 -0.00056
O2 -0.00177 0.01062 0.00423
O3 -0.00334 -0.01677 -0.00693
O4 0.00059 0.00759 0.00039
O5 -0.00033 0.00850 -0.00038
O6 -0.00064 -0.01048 0.00163
O7 0.01885 -0.06491 0.02159
O8 0.00018 0.00904 -0.00170
O9 -0.01319 -0.05747 -0.00176
O10 0.00150 0.00819 -0.00036
O11 -0.00119 0.00572 0.00153
O12 0.01086 -0.05458 0.00723
O13 0.02010 -0.06232 -0.01658
O14 -0.00028 0.00633 -0.00111
O15 0.00057 0.00833 0.00599
O16 0.00175 0.00660 -0.00451
O17 0.01251 -0.05171 -0.00745
O18 0.00179 0.00591 -0.00012
O19 -0.00143 0.00782 0.00203
O20 -0.01039 -0.05226 -0.00100
O21 -0.00520 -0.01667 0.00990
O22 0.00016 0.00705 0.00017
O23 -0.00002 -0.00965 -0.00016
O24 -0.00063 0.00867 0.00245
O25 -0.00081 0.00908 -0.00112
O26 -0.00267 -0.01527 0.00779
O27 -0.00011 -0.01239 -0.00815
O28 0.00048 0.00795 -0.00122
Al1 0.00714 0.00085 0.02575
Al2 0.00097 -0.01453 -0.00035
Al3 0.00741 0.00046 -0.02762
Al4 -0.00089 -0.01125 0.00243
Al5 -0.02882 0.28147 0.00014
Al6 0.00038 -0.01043 -0.00025
Al7 -0.01357 0.05161 -0.00375
Al8 0.00046 -0.01107 0.00094
Al9 -0.00806 0.00410 -0.02541
Al10 -0.00021 -0.01090 0.00003
Al11 -0.00741 0.00218 0.02316
Al12 0.00029 -0.00878 -0.00120
Al13 0.00175 0.02589 -0.00058
Al14 -0.00031 -0.01179 0.00072
Al15 0.01201 0.08027 0.00610
Al16 -0.00053 -0.00912 -0.00143
K1 -0.00061 -0.00497 0.00357
K2 0.00044 -0.02595 0.00018
Gd1 0.00496 -0.02632 -0.01463
Gd2 -0.00207 -0.00760 0.00037

Al5 moved by 0.00000 0.01500 0.00000
O1 0.00150 -0.01291 0.00732
O2 0.00093 -0.01068 -0.01094
O3 0.00353 0.01749 0.00748
O4 -0.00100 -0.00887 -0.00076
O5 0.00116 -0.00736 -0.00011
O6 -0.00019 0.01161 -0.00117
O7 -0.01974 0.06478 -0.02350
O8 -0.00041 -0.00832 0.00115
O9 0.01058 0.05502 0.00122
O10 -0.00110 -0.00688 0.00075
O11 0.00035 -0.00683 -0.00106
O12 -0.00900 0.05210 -0.00571
O13 -0.01895 0.06207 0.01379
O14 0.00052 -0.00702 0.00168
O15 -0.00215 -0.00829 -0.00480
O16 -0.00016 -0.00665 0.00326
O17 -0.01419 0.05416 0.00837
O18 0.00035 -0.00752 -0.00111
O19 0.00074 -0.00702 -0.00004
O20 0.01334 0.05466 -0.00078
O21 0.00304 0.01508 -0.00870
O22 0.00026 -0.00604 0.00087
O23 0.00044 0.00861 0.00119
O24 -0.00151 -0.00705 -0.00123
O25 0.00150 -0.00987 -0.00087
O26 0.00201 0.01442 -0.00582
O27 0.00227 0.01396 0.00692
O28 -0.00089 -0.00896 0.00018
Al1 -0.00868 -0.00491 -0.02580
Al2 0.00062 0.01072 0.00025
Al3 -0.00589 0.00355 0.02743
Al4 -0.00069 0.01506 -0.00237
Al5 0.02832 -0.28207 0.00051
Al6 0.00020 0.00888 0.00012
Al7 0.01415 -0.05004 0.00397
Al8 -0.00104 0.01259 -0.00082
Al9 0.00836 -0.00725 0.02648
Al10 -0.00016 0.00792 -0.00096
Al11 0.00711 0.00093 -0.02401
Al12 0.00008 0.01177 0.00216
Al13 -0.00154 -0.02669 -0.00043
Al14 0.00010 0.01096 0.00032
Al15 -0.01223 -0.07937 -0.00539
Al16 0.00075 0.00992 0.00041
K1 0.00022 0.00497 -0.00399
K2 -0.00004 0.02542 0.00019
Gd1 0.00079 0.02628 0.00816
Gd2 -0.00368 0.00767 0.00619

Al9 moved by -0.01500 0.00000 0.00000
O1 0.00205 -0.00013 0.00232
O2 0.00010 0.00093 -0.00332
O3 0.00004 -0.00104 0.00757
O4 -0.00013 -0.00055 -0.00029
O5 0.00054 0.00068 -0.00025
O6 -0.06597 -0.02865 0.08673
O7 0.00031 0.00010 0.00096
O8 -0.00025 0.00058 -0.00052
O9 0.00301 0.00473 0.00248
O10 0.00031 0.00055 -0.00003
O11 -0.00034 -0.00058 0.00065
O12 -0.00695 -0.00650 -0.00587
O13 -0.00170 0.00015 -0.00048
O14 0.00001 -0.00028 0.00045
O15 -0.03040 0.00623 0.00118
O16 0.00043 -0.00100 -0.00044
O17 -0.06882 -0.02596 -0.07963
O18 0.00092 -0.00079 -0.00044
O19 -0.00045 0.00059 0.00102
O20 0.00291 -0.00041 -0.01163
O21 -0.17703 0.03382 -0.00679
O22 0.00033 0.00054 0.00063
O23 -0.00509 -0.00428 0.00539
O24 -0.00238 -0.00011 0.00004
O25 -0.00006 -0.00032 -0.00100
O26 0.00282 0.00378 -0.00093
O27 0.01166 0.00184 -0.00058
O28 0.00053 0.00115 -0.00109
Al1 -0.00910 -0.00241 -0.00030
Al2 0.00082 -0.00232 0.00017
Al3 -0.00160 0.00222 -0.00028
Al4 -0.00074 0.00181 0.00030
Al5 0.01660 -0.00892 -0.00414
Al6 0.00040 -0.00075 -0.00004
Al7 0.01311 -0.00643 0.00527
Al8 -0.00047 0.00066 0.00055
Al9 0.42816 0.01744 -0.00156
Al10 -0.00013 -0.00129 -0.00067
Al11 0.01105 -0.00114 -0.00227
Al12 -0.00149 0.00167 0.00053
Al13 -0.04469 0.00720 -0.01224
Al14 0.00012 -0.00066 0.00043
Al15 -0.04212 0.00980 0.01422
Al16 -0.00001 0.00024 -0.00057
K1 0.00324 0.00088 -0.00060
K2 0.00037 -0.00003 0.00039
Gd1 -0.03587 -0.00249 0.00159
Gd2 -0.00408 -0.00055 0.00313

Al9 moved by 0.01500 0.00000 0.00000
O1 -0.00121 0.00011 0.00447
O2 -0.00096 -0.00094 -0.00344
O3 0.00020 0.00176 -0.00718
O4 -0.00026 -0.00075 -0.00009
O5 0.00029 0.00044 -0.00021
O6 0.06520 0.02841 -0.08270
O7 0.00009 -0.00142 -0.00056
O8 0.00001 0.00013 -0.00004
O9 -0.00328 -0.00549 -0.00305
O10 0.00008 0.00075 0.00042
O11 -0.00052 -0.00049 -0.00017
O12 0.00793 0.00548 0.00545
O13 0.00132 0.00118 0.00010
O14 0.00023 -0.00041 0.00011
O15 0.02917 -0.00864 0.00037
O16 0.00117 0.00103 -0.00079
O17 0.06681 0.02540 0.07368
O18 0.00122 -0.00080 -0.00078
O19 -0.00025 0.00023 0.00096
O20 -0.00225 0.00122 0.00987
O21 0.19616 -0.04045 0.00853
O22 0.00009 0.00049 0.00041
O23 0.00561 0.00335 -0.00442
O24 0.00028 0.00173 0.00118
O25 0.00077 -0.00049 -0.00097
O26 -0.00356 -0.00467 0.00292
O27 -0.00960 -0.00020 -0.00067
O28 -0.00100 -0.00214 0.00003
Al1 0.00764 -0.00138 0.00039
Al2 0.00076 -0.00150 -0.00024
Al3 0.00320 0.00157 0.00021
Al4 -0.00084 0.00202 -0.00023
Al5 -0.01734 0.00750 0.00438
Al6 0.00017 -0.00080 -0.00007
Al7 -0.01271 0.00808 -0.00549
Al8 -0.00013 0.00087 -0.00044
Al9 -0.44840 -0.01045 0.00364
Al10 -0.00023 -0.00173 -0.00029
Al11 -0.01143 0.00440 0.00132
Al12 0.00185 0.00124 0.00044
Al13 0.04522 -0.00850 0.01174
Al14 -0.00032 -0.00017 0.00059
Al15 0.04218 -0.00945 -0.01368
Al16 0.00024 0.00056 -0.00045
K1 -0.00362 -0.00092 0.00015
K2 0.00001 0.00002 -0.00002
Gd1 0.04167 0.00330 -0.00887
Gd2 -0.00165 0.00051 0.00348

Al9 moved by 0.00002 0.00000 -0.01500
O1 0.00031 -0.00218 0.01434
O2 -0.00079 -0.00177 0.00049
O3 0.00328 -0.00195 0.01957
O4 -0.00029 -0.00105 0.00098
O5 0.00043 -0.00072 -0.00091
O6 0.07600 0.04812 -0.18033
O7 -0.00025 -0.00037 0.02380
O8 -0.00012 -0.00036 0.00060
O9 0.00135 0.01023 0.00991
O10 -0.00036 0.00132 0.00240
O11 0.00004 -0.00124 -0.00305
O12 -0.00530 0.01361 -0.00597
O13 -0.00026 0.00059 0.01046
O14 0.00073 0.00127 0.00085
O15 -0.00078 0.03387 -0.03664
O16 0.00078 -0.00181 -0.00404
O17 -0.07716 -0.03680 -0.15181
O18 0.00079 -0.00260 -0.00186
O19 0.00004 -0.00054 0.00135
O20 -0.00528 0.00371 0.01711
O21 -0.00187 0.00247 -0.04832
O22 0.00006 -0.00059 0.00004
O23 0.00824 -0.01483 -0.00243
O24 -0.00205 -0.00280 -0.00204
O25 0.00076 -0.00326 0.00115
O26 -0.00321 -0.01252 0.01078
O27 -0.00072 -0.00214 -0.01729
O28 -0.00131 -0.00301 0.00001
Al1 -0.00044 -0.00270 -0.03135
Al2 0.00088 -0.00095 -0.00158
Al3 0.00082 0.00253 -0.01350
Al4 -0.00034 0.00268 -0.00425
Al5 0.00154 -0.02693 -0.04168
Al6 0.00056 -0.00126 -0.00042
Al7 -0.00407 0.02420 -0.03999
Al8 -0.00088 0.00245 -0.00205
Al9 0.00664 -0.06781 0.43695
Al10 -0.00037 0.00019 0.00100
Al11 -0.00201 0.00796 0.02399
Al12 0.00023 0.00395 0.00359
Al13 0.01470 0.02435 0.00613
Al14 -0.00001 0.00234 0.00109
Al15 -0.00799 -0.02188 0.01410
Al16 0.00042 0.00119 0.00185
K1 0.00028 -0.01361 -0.01454
K2 0.00012 -0.00125 -0.00069
Gd1 0.00045 0.03208 -0.00264
Gd2 -0.00357 0.00784 0.00482

Al9 moved by -0.00002 0.00000 0.01500
O1 0.00054 0.00208 -0.00767
O2 -0.00008 0.00179 -0.00723
O3 -0.00325 0.00276 -0.01908
O4 -0.00011 -0.00025 -0.00137
O5 0.00041 0.00185 0.00044
O6 -0.08580 -0.05312 0.19430
O7 0.00066 -0.00087 -0.02339
O8 -0.00012 0.00107 -0.00117
O9 -0.00160 -0.01092 -0.01051
O10 0.00076 -0.00006 -0.00203
O11 -0.00087 0.00014 0.00357
O12 0.00611 -0.01465 0.00532
O13 -0.00013 0.00080 -0.01084
O14 -0.00049 -0.00200 -0.00028
O15 -0.00089 -0.03545 0.03861
O16 0.00084 0.00181 0.00281
O17 0.06849 0.03395 0.14108
O18 0.00136 0.00101 0.00065
O19 -0.00074 0.00135 0.00063
O20 0.00557 -0.00282 -0.01896
O21 -0.00187 -0.00376 0.04952
O22 0.00037 0.00161 0.00101
O23 -0.00787 0.01387 0.00357
O24 -0.00005 0.00448 0.00327
O25 -0.00007 0.00245 -0.00317
O26 0.00248 0.01166 -0.00872
O27 0.00289 0.00368 0.01609
O28 0.00087 0.00205 -0.00110
Al1 -0.00105 -0.00102 0.03142
Al2 0.00070 -0.00286 0.00151
Al3 0.00079 0.00119 0.01341
Al4 -0.00125 0.00120 0.00435
Al5 -0.00229 0.02493 0.04148
Al6 0.00002 -0.00027 0.00028
Al7 0.00448 -0.02300 0.04005
Al8 0.00030 -0.00091 0.00220
Al9 0.01328 0.07592 -0.44099
Al10 0.00001 -0.00320 -0.00196
Al11 0.00162 -0.00463 -0.02498
Al12 0.00013 -0.00106 -0.00267
Al13 -0.01435 -0.02521 -0.00745
Al14 -0.00020 -0.00318 -0.00004
Al15 0.00785 0.02269 -0.01276
Al16 -0.00020 -0.00040 -0.00291
K1 -0.00068 0.01385 0.01434
K2 0.00025 0.00123 0.00107
Gd1 0.00536 -0.03195 -0.00343
Gd2 -0.00215 -0.00785 0.00173

Al9 moved by 0.00000 -0.01500 0.00000
O1 0.00032 -0.00944 -0.00251
O2 -0.00065 0.00830 -0.00442
O3 0.00028 -0.00897 -0.00543
O4 0.00031 0.00522 -0.00067
O5 -0.00007 0.00895 0.00012
O6 -0.03384 -0.05156 0.05885
O7 0.00089 -0.00651 -0.00070
O8 -0.00059 0.00799 -0.00294
O9 -0.00018 -0.00141 0.00401
O10 0.00014 0.00331 -0.00061
O11 -0.00246 0.01267 0.00849
O12 -0.00572 0.00977 0.01341
O13 -0.00069 -0.00040 0.00061
O14 0.00013 0.00287 0.00271
O15 0.00344 -0.23928 0.02676
O16 0.00127 0.01340 -0.00138
O17 -0.02732 -0.05203 -0.03999
O18 0.00240 0.01037 0.00137
O19 -0.00216 0.00913 0.00166
O20 -0.00042 -0.01505 0.00212
O21 0.04635 -0.05565 0.00653
O22 0.00103 0.01002 0.00060
O23 -0.00434 0.00759 -0.00818
O24 0.00503 0.01593 0.00142
O25 0.00139 0.00380 -0.00545
O26 0.00003 0.00134 -0.00270
O27 0.00647 0.00811 -0.00320
O28 -0.00419 0.01479 -0.00788
Al1 -0.00239 0.01297 0.00204
Al2 0.00093 -0.01208 0.00152
Al3 0.00111 -0.00321 -0.00084
Al4 -0.00146 0.00293 0.00149
Al5 -0.00202 0.00518 -0.02055
Al6 -0.00077 -0.01021 -0.00313
Al7 0.00004 0.00163 0.01669
Al8 -0.00137 -0.00954 0.00493
Al9 0.01527 0.43406 -0.06948
Al10 -0.00040 -0.01607 -0.00218
Al11 -0.00301 -0.04994 0.00591
Al12 -0.00005 -0.04171 -0.00213
Al13 -0.00199 0.00094 0.01378
Al14 0.00098 -0.01385 0.00328
Al15 0.00559 0.00507 -0.01465
Al16 0.00148 -0.01279 -0.00569
K1 0.00033 0.00401 -0.01188
K2 -0.00004 -0.00647 -0.00082
Gd1 0.00250 0.01803 0.03242
Gd2 -0.00162 -0.02219 0.00667

Al9 moved by 0.00000 0.01500 0.00000
O1 0.00053 0.00950 0.00923
O2 -0.00022 -0.00829 -0.00236
O3 -0.00007 0.00954 0.00608
O4 -0.00071 -0.00648 0.00028
O5 0.00090 -0.00777 -0.00056
O6 0.03257 0.05362 -0.05753
O7 -0.00047 0.00511 0.00110
O8 0.00034 -0.00724 0.00238
O9 -0.00009 0.00056 -0.00449
O10 0.00027 -0.00196 0.00098
O11 0.00163 -0.01379 -0.00803
O12 0.00636 -0.01074 -0.01346
O13 0.00030 0.00157 -0.00096
O14 0.00010 -0.00351 -0.00219
O15 -0.00598 0.26359 -0.02997
O16 0.00034 -0.01329 0.00012
O17 0.02687 0.05402 0.03877
O18 -0.00025 -0.01192 -0.00257
O19 0.00146 -0.00828 0.00029
O20 0.00106 0.01570 -0.00420
O21 -0.04905 0.05506 -0.00533
O22 -0.00061 -0.00895 0.00042
O23 0.00468 -0.00862 0.00896
O24 -0.00717 -0.01429 -0.00014
O25 -0.00072 -0.00453 0.00346
O26 -0.00076 -0.00230 0.00462
O27 -0.00418 -0.00655 0.00191
O28 0.00374 -0.01567 0.00681
Al1 0.00084 -0.01677 -0.00196
Al2 0.00064 0.00822 -0.00158
Al3 0.00049 0.00709 0.00075
Al4 -0.00012 0.00079 -0.00138
Al5 0.00128 -0.00617 0.02047
Al6 0.00136 0.00861 0.00306
Al7 0.00042 0.00037 -0.01673
Al8 0.00078 0.01100 -0.00481
Al9 -0.01274 -0.46495 0.07433
Al10 0.00004 0.01298 0.00120
Al11 0.00254 0.05183 -0.00667
Al12 0.00038 0.04505 0.00288
Al13 0.00234 -0.00103 -0.01471
Al14 -0.00118 0.01295 -0.00230
Al15 -0.00557 -0.00353 0.01555
Al16 -0.00129 0.01355 0.00467
K1 -0.00070 -0.00410 0.01158
K2 0.00041 0.00642 0.00117
Gd1 0.00327 -0.01844 -0.03915
Gd2 -0.00408 0.02205 0.00000

Al13 moved by -0.01500 0.00000 0.00000
O1 -0.00178 -0.00279 0.00131
O2 -0.00436 -0.00477 -0.00191
O3 -0.03829 0.01576 0.02288
O4 -0.00051 -0.00148 -0.00006
O5 0.00026 0.00048 -0.00003
O6 -0.06716 -0.03787 -0.00294
O7 0.00092 0.00184 0.00632
O8 0.00001 -0.00027 0.00001
O9 -0.00068 0.00054 -0.00038
O10 -0.00019 0.00025 0.00053
O11 -0.00050 -0.00027 0.00020
O12 0.00230 0.00175 0.00466
O13 0.00252 0.00359 -0.00598
O14 0.00041 -0.00068 0.00047
O15 0.00399 0.00392 -0.00397
O16 0.00636 0.00592 0.00378
O17 -0.00179 0.00353 -0.00703
O18 0.00162 -0.00052 -0.00051
O19 -0.00015 0.00021 0.00045
O20 -0.00003 0.00105 -0.00080
O21 -0.02827 0.00381 -0.00746
O22 -0.00027 0.00022 0.00031
O23 -0.04040 -0.02174 0.00415
O24 -0.00068 0.00068 0.00037
O25 0.00087 -0.00140 -0.00096
O26 -0.02918 0.00024 -0.00347
O27 -0.02330 -0.00297 -0.00123
O28 -0.00087 -0.00089 -0.00088
Al1 0.01307 -0.00328 0.00561
Al2 0.00051 -0.00016 -0.00016
Al3 0.01510 -0.00072 -0.00366
Al4 -0.00079 0.00375 -0.00069
Al5 -0.00834 0.00087 0.00043
Al6 0.00018 -0.00056 -0.00020
Al7 -0.10056 0.01277 -0.00162
Al8 -0.00060 0.00141 -0.00028
Al9 -0.04466 -0.00341 0.01469
Al10 0.00004 -0.00258 -0.00038
Al11 -0.04240 0.00680 -0.00865
Al12 0.00005 0.00012 0.00079
Al13 0.35294 0.02411 -0.01317
Al14 0.00009 0.00021 0.00050
Al15 0.01966 -0.01087 0.00025
Al16 0.00038 0.00060 -0.00032
K1 -0.00263 -0.00117 -0.00173
K2 -0.00036 0.00027 0.00001
Gd1 0.00636 0.00394 -0.00378
Gd2 0.01108 -0.00024 0.00454

Al13 moved by 0.01500 0.00000 0.00000
O1 0.00266 0.00279 0.00545
O2 0.00348 0.00478 -0.00485
O3 0.03797 -0.01411 -0.02087
O4 0.00011 0.00017 -0.00032
O5 0.00058 0.00063 -0.00043
O6 0.07590 0.04445 0.00331
O7 -0.00051 -0.00313 -0.00603
O8 -0.00025 0.00097 -0.00057
O9 0.00044 -0.00121 -0.00018
O10 0.00059 0.00105 -0.00014
O11 -0.00034 -0.00086 0.00026
O12 -0.00145 -0.00288 -0.00507
O13 -0.00293 -0.00228 0.00554
O14 -0.00017 -0.00002 0.00008
O15 -0.00567 -0.00394 0.00524
O16 -0.00469 -0.00592 -0.00502
O17 0.00137 -0.00250 0.00609
O18 0.00051 -0.00108 -0.00071
O19 -0.00055 0.00060 0.00152
O20 0.00073 -0.00026 -0.00120
O21 0.02589 -0.00491 0.00802
O22 0.00069 0.00079 0.00073
O23 0.03548 0.01678 -0.00289
O24 -0.00147 0.00092 0.00085
O25 -0.00017 0.00060 -0.00102
O26 0.02906 -0.00171 0.00618
O27 0.02576 0.00432 -0.00021
O28 0.00045 -0.00013 -0.00015
Al1 -0.01476 -0.00059 -0.00566
Al2 0.00106 -0.00365 0.00009
Al3 -0.01344 0.00461 0.00348
Al4 -0.00078 0.00006 0.00077
Al5 0.00778 -0.00242 -0.00033
Al6 0.00041 -0.00098 0.00009
Al7 0.10116 -0.01147 0.00330
Al8 0.00002 0.00013 0.00039
Al9 0.04526 0.00093 -0.01424
Al10 -0.00040 -0.00041 -0.00058
Al11 0.04189 -0.00436 0.00731
Al12 0.00030 0.00289 0.00016
Al13 -0.35721 -0.02689 0.00970
Al14 -0.00031 -0.00102 0.00051
Al15 -0.01986 0.01171 0.00110
Al16 -0.00017 0.00021 -0.00070
K1 0.00227 0.00121 0.00138
K2 0.00073 -0.00027 0.00036
Gd1 -0.00067 -0.00397 -0.00279
Gd2 -0.01673 0.00036 0.00204

Al13 moved by 0.00002 0.00000 -0.01500
O1 0.00132 0.00750 0.01610
O2 -0.00316 -0.01088 -0.00134
O3 0.01760 -0.02545 -0.06051
O4 -0.00063 -0.00203 0.00065
O5 0.00033 0.00049 0.00075
O6 -0.00022 0.00533 -0.04797
O7 0.00233 0.00275 0.01742
O8 0.00010 -0.00082 0.00165
O9 -0.00034 0.00095 0.01986
O10 0.00025 0.00192 0.00117
O11 -0.00030 -0.00110 -0.00242
O12 0.00259 0.00334 0.01351
O13 -0.00158 -0.00529 0.01557
O14 0.00016 0.00125 -0.00078
O15 0.00493 -0.00940 -0.00098
O16 -0.00530 0.00595 -0.00679
O17 -0.00299 -0.00252 0.01471
O18 0.00140 -0.00078 -0.00164
O19 -0.00019 -0.00075 -0.00061
O20 0.00085 0.00027 0.02180
O21 -0.00693 0.00959 -0.04659
O22 -0.00041 0.00089 -0.00101
O23 0.00190 -0.00263 -0.04358
O24 -0.00142 -0.00171 -0.00058
O25 0.00056 -0.00110 0.00189
O26 -0.00358 -0.00173 -0.03834
O27 -0.00404 0.00795 -0.03657
O28 -0.00039 -0.00349 0.00089
Al1 -0.00441 -0.02104 -0.04528
Al2 0.00041 0.00243 -0.00135
Al3 0.00390 0.02233 -0.03581
Al4 -0.00030 -0.00174 -0.00190
Al5 -0.00060 -0.00087 -0.03081
Al6 0.00042 -0.00097 0.00145
Al7 0.00295 0.00647 0.00156
Al8 -0.00052 0.00169 -0.00294
Al9 -0.01173 0.01281 0.00738
Al10 -0.00026 -0.00428 0.00010
Al11 0.01383 -0.01364 0.01312
Al12 0.00011 0.00668 0.00286
Al13 -0.01031 0.00136 0.32578
Al14 -0.00011 0.00096 -0.00093
Al15 -0.00057 -0.00584 -0.07818
Al16 0.00029 0.00091 0.00257
K1 -0.00014 -0.00584 0.00184
K2 0.00040 0.00013 -0.00394
Gd1 0.00460 0.01545 -0.02107
Gd2 -0.00083 0.00450 0.02926

Al13 moved by -0.00002 0.00000 0.01500
O1 -0.00043 -0.00755 -0.00933
O2 0.00227 0.01091 -0.00537
O3 -0.02044 0.02985 0.06567
O4 0.00023 0.00073 -0.00103
O5 0.00050 0.00063 -0.00122
O6 -0.00165 -0.00476 0.04844
O7 -0.00206 -0.00409 -0.01707
O8 -0.00034 0.00153 -0.00221
O9 0.00010 -0.00158 -0.02040
O10 0.00015 -0.00062 -0.00078
O11 -0.00053 -0.00003 0.00288
O12 -0.00168 -0.00439 -0.01400
O13 0.00123 0.00666 -0.01595
O14 0.00008 -0.00196 0.00134
O15 -0.00653 0.00939 0.00217
O16 0.00688 -0.00597 0.00550
O17 0.00248 0.00347 -0.01574
O18 0.00074 -0.00084 0.00042
O19 -0.00051 0.00155 0.00260
O20 -0.00015 0.00046 -0.02378
O21 0.00276 -0.00810 0.04363
O22 0.00083 0.00012 0.00205
O23 -0.00080 0.00205 0.04461
O24 -0.00072 0.00332 0.00179
O25 0.00014 0.00028 -0.00387
O26 0.00436 -0.00135 0.04279
O27 0.00726 -0.00847 0.03264
O28 -0.00003 0.00246 -0.00193
Al1 0.00267 0.01763 0.04569
Al2 0.00117 -0.00624 0.00126
Al3 -0.00223 -0.01895 0.03597
Al4 -0.00128 0.00558 0.00196
Al5 0.00005 -0.00070 0.03095
Al6 0.00016 -0.00057 -0.00157
Al7 -0.00234 -0.00499 -0.00220
Al8 -0.00007 -0.00015 0.00306
Al9 0.01213 -0.01569 -0.00614
Al10 -0.00010 0.00129 -0.00104
Al11 -0.01419 0.01658 -0.01380
Al12 0.00024 -0.00368 -0.00190
Al13 0.01365 -0.00446 -0.32592
Al14 -0.00010 -0.00177 0.00196
Al15 0.00031 0.00647 0.07759
Al16 -0.00008 -0.00009 -0.00359
K1 -0.00023 0.00584 -0.00225
K2 -0.00003 -0.00015 0.00431
Gd1 0.00109 -0.01536 0.01450
Gd2 -0.00494 -0.00429 -0.02268

Al13 moved by 0.00000 -0.01500 0.00000
O1 0.00148 0.00625 0.00659
O2 0.00151 0.00859 -0.01092
O3 0.01607 -0.06227 -0.02080
O4 0.00085 0.00583 -0.00113
O5 -0.00029 0.00773 0.00200
O6 -0.03658 -0.06925 0.00209
O7 0.00028 -0.01699 0.00788
O8 -0.00064 0.00657 -0.00139
O9 -0.00071 -0.01193 -0.00016
O10 0.00088 0.00763 0.00003
O11 -0.00092 0.00813 0.00143
O12 -0.00243 -0.01902 0.00932
O13 -0.00159 -0.01762 -0.00683
O14 -0.00004 0.00772 -0.00072
O15 -0.00265 0.01113 -0.00388
O16 -0.00095 0.01297 0.00347
O17 0.00023 -0.01465 -0.00925
O18 0.00178 0.00925 0.00188
O19 -0.00195 0.00990 -0.00052
O20 -0.00034 -0.00961 -0.00349
O21 0.00836 -0.04922 0.00525
O22 0.00128 0.01085 -0.00071
O23 -0.02174 -0.06336 0.00093
O24 -0.00008 0.00990 0.00160
O25 -0.00100 0.00714 -0.00131
O26 0.00944 -0.05033 0.00584
O27 0.00340 -0.04105 0.00180
O28 -0.00005 0.00801 -0.00144
Al1 -0.00808 0.00015 -0.02541
Al2 0.00045 -0.01256 0.00281
Al3 -0.00826 0.00688 0.02544
Al4 -0.00095 -0.00863 0.00047
Al5 0.00072 0.02553 -0.00072
Al6 0.00109 -0.01215 0.00129
Al7 0.01316 0.08066 0.00424
Al8 -0.00014 -0.00875 0.00057
Al9 0.00806 -0.00062 0.02522
Al10 0.00007 -0.01490 -0.00324
Al11 0.00943 0.00587 -0.02278
Al12 0.00034 -0.01168 -0.00033
Al13 0.02577 0.29070 0.00209
Al14 -0.00072 -0.01154 -0.00087
Al15 -0.01139 0.05376 -0.00551
Al16 -0.00009 -0.01255 -0.00101
K1 0.00021 -0.00942 -0.00393
K2 0.00067 -0.00233 0.00015
Gd1 0.00074 -0.01636 0.00741
Gd2 -0.00472 -0.05437 0.00656

Al13 moved by 0.00000 0.01500 0.00000
O1 -0.00061 -0.00620 0.00014
O2 -0.00240 -0.00862 0.00413
O3 -0.01723 0.06434 0.02381
O4 -0.00125 -0.00714 0.00074
O5 0.00112 -0.00661 -0.00245
O6 0.03813 0.07114 -0.00171
O7 0.00010 0.01569 -0.00750
O8 0.00040 -0.00588 0.00084
O9 0.00047 0.01122 -0.00038
O10 -0.00048 -0.00632 0.00034
O11 0.00008 -0.00925 -0.00096
O12 0.00328 0.01789 -0.00977
O13 0.00119 0.01890 0.00643
O14 0.00028 -0.00842 0.00126
O15 0.00102 -0.01107 0.00515
O16 0.00257 -0.01301 -0.00469
O17 -0.00067 0.01569 0.00820
O18 0.00036 -0.01085 -0.00308
O19 0.00124 -0.00909 0.00248
O20 0.00104 0.01041 0.00152
O21 -0.01154 0.04918 -0.00614
O22 -0.00085 -0.00982 0.00174
O23 0.01928 0.06028 0.00017
O24 -0.00206 -0.00829 -0.00036
O25 0.00169 -0.00794 -0.00067
O26 -0.00875 0.04728 -0.00162
O27 -0.00031 0.04061 -0.00491
O28 -0.00037 -0.00901 0.00041
Al1 0.00643 -0.00409 0.02558
Al2 0.00113 0.00876 -0.00287
Al3 0.00990 -0.00298 -0.02543
Al4 -0.00063 0.01242 -0.00037
Al5 -0.00129 -0.02704 0.00083
Al6 -0.00051 0.01061 -0.00138
Al7 -0.01257 -0.07898 -0.00467
Al8 -0.00044 0.01029 -0.00045
Al9 -0.00763 -0.00259 -0.02436
Al10 -0.00042 0.01191 0.00227
Al11 -0.00982 -0.00273 0.02175
Al12 0.00002 0.01466 0.00126
Al13 -0.02495 -0.28816 -0.00378
Al14 0.00051 0.01073 0.00187
Al15 0.01119 -0.05286 0.00682
Al16 0.00030 0.01337 -0.00001
K1 -0.00057 0.00944 0.00360
K2 -0.00030 0.00234 0.00022
Gd1 0.00496 0.01629 -0.01407
Gd2 -0.00102 0.05351 0.00006

K1 moved by -0.00526 -0.01405 0.00000
O1 0.00151 -0.01513 0.00467
O2 -0.00042 0.00626 -0.00338
O3 0.00338 -0.00219 0.00040
O4 0.00076 0.00426 0.00157
O5 -0.00001 0.00264 0.00008
O6 -0.00222 -0.00516 0.00066
O7 -0.00194 -0.00740 -0.00018
O8 -0.00043 0.00335 0.00075
O9 0.00031 0.00274 -0.00144
O10 0.00035 -0.00470 0.00150
O11 -0.00042 -0.00400 -0.00153
O12 0.00074 0.00141 -0.00056
O13 -0.00162 0.00554 -0.00180
O14 -0.00522 -0.00698 -0.00008
O15 -0.00168 -0.00988 0.00073
O16 0.00079 0.00550 -0.00062
O17 0.00000 -0.00146 -0.00106
O18 0.00105 0.00303 -0.00119
O19 -0.00118 0.00694 0.00066
O20 -0.00087 -0.00153 -0.00416
O21 -0.00100 -0.00228 0.00445
O22 0.00085 0.00644 -0.00160
O23 -0.00071 0.00517 0.00247
O24 -0.00077 -0.00006 -0.00393
O25 0.00182 -0.00202 0.00250
O26 0.00078 0.00638 0.00139
O27 0.00123 0.00461 0.00002
O28 -0.00031 -0.00245 -0.00010
Al1 -0.00877 0.00025 0.01554
Al2 0.00062 -0.00940 -0.00080
Al3 0.00075 -0.00550 0.00071
Al4 -0.00586 0.00444 -0.01466
Al5 0.00115 -0.00558 0.00593
Al6 0.00160 -0.02467 0.00027
Al7 0.00160 -0.02342 -0.00063
Al8 -0.00108 -0.00374 -0.00527
Al9 0.00225 0.00252 -0.01224
Al10 -0.00009 -0.00746 0.00066
Al11 -0.00014 -0.00461 -0.00167
Al12 0.00052 0.00507 0.01347
Al13 -0.00188 -0.00912 -0.00599
Al14 -0.00054 -0.00276 0.00045
Al15 -0.00005 -0.00160 0.00071
Al16 0.00037 -0.00854 0.00496
K1 0.01508 0.09660 -0.00189
K2 0.00019 -0.00320 0.00020
Gd1 0.00242 0.01319 -0.00324
Gd2 -0.00291 -0.01150 0.00324

K1 moved by 0.00526 0.01405 0.00000
O1 -0.00065 0.01513 0.00218
O2 -0.00045 -0.00626 -0.00337
O3 -0.00295 0.00265 0.00014
O4 -0.00116 -0.00557 -0.00197
O5 0.00085 -0.00152 -0.00054
O6 0.00121 0.00560 -0.00055
O7 0.00213 0.00534 0.00097
O8 0.00019 -0.00264 -0.00130
O9 -0.00056 -0.00345 0.00089
O10 -0.00007 0.00647 -0.00090
O11 -0.00052 0.00326 0.00181
O12 0.00009 -0.00253 0.00010
O13 0.00121 -0.00423 0.00140
O14 0.00609 0.00722 0.00061
O15 0.00008 0.00987 0.00046
O16 0.00082 -0.00550 -0.00061
O17 -0.00042 0.00246 0.00002
O18 0.00108 -0.00463 -0.00003
O19 0.00050 -0.00613 0.00131
O20 0.00156 0.00230 0.00217
O21 -0.00114 0.00064 -0.00322
O22 -0.00043 -0.00543 0.00265
O23 0.00112 -0.00619 -0.00142
O24 -0.00137 0.00169 0.00518
O25 -0.00113 0.00124 -0.00450
O26 -0.00147 -0.00717 0.00058
O27 0.00090 -0.00302 -0.00124
O28 -0.00012 0.00145 -0.00093
Al1 0.00694 -0.00396 -0.01532
Al2 0.00097 0.00559 0.00073
Al3 0.00083 0.00931 -0.00077
Al4 0.00453 -0.00074 0.01484
Al5 -0.00173 0.00402 -0.00579
Al6 -0.00107 0.02360 -0.00038
Al7 -0.00095 0.02451 0.00052
Al8 0.00048 0.00528 0.00540
Al9 -0.00185 -0.00543 0.01314
Al10 -0.00027 0.00446 -0.00162
Al11 -0.00022 0.00761 0.00070
Al12 -0.00019 -0.00216 -0.01258
Al13 0.00206 0.00827 0.00492
Al14 0.00034 0.00195 0.00056
Al15 -0.00017 0.00243 0.00030
Al16 -0.00013 0.00940 -0.00600
K1 -0.01564 -0.09670 0.00133
K2 0.00018 0.00320 0.00018
Gd1 0.00332 -0.01320 -0.00339
Gd2 -0.00282 0.01150 0.00333

K1 moved by 0.00002 0.00000 -0.01500
O1 0.00125 0.00000 0.00504
O2 -0.00022 0.00000 -0.00404
O3 0.00035 -0.00108 -0.00604
O4 0.00074 0.00064 -0.00079
O5 0.00034 0.00074 0.00127
O6 -0.00085 -0.00043 -0.00598
O7 0.00241 0.00093 -0.00567
O8 0.00000 0.00121 0.00061
O9 0.00000 -0.00121 0.00061
O10 0.00241 -0.00093 -0.00567
O11 -0.00085 0.00043 -0.00598
O12 0.00034 -0.00074 0.00127
O13 0.00074 -0.00064 -0.00079
O14 0.00035 0.00108 -0.00604
O15 -0.00089 0.00000 0.00952
O16 0.00067 0.00000 -0.00043
O17 0.00027 0.00145 0.00366
O18 0.00093 -0.00191 0.00002
O19 -0.00029 0.00025 -0.00098
O20 0.00102 -0.00298 0.00338
O21 -0.00231 0.00220 0.00400
O22 -0.00044 -0.00050 -0.00018
O23 -0.00044 0.00050 -0.00018
O24 -0.00231 -0.00220 0.00400
O25 0.00102 0.00298 0.00338
O26 -0.00029 -0.00025 -0.00098
O27 0.00093 0.00191 0.00002
O28 0.00027 -0.00145 0.00366
Al1 0.00033 0.01162 0.00072
Al2 0.00077 -0.00297 0.00082
Al3 0.00077 0.00297 0.00082
Al4 0.00033 -0.01162 0.00072
Al5 0.00010 0.00299 -0.00355
Al6 0.00033 -0.00083 0.00753
Al7 0.00033 0.00083 0.00753
Al8 0.00010 -0.00299 -0.00355
Al9 -0.00021 -0.01336 -0.01406
Al10 0.00003 -0.00050 -0.00135
Al11 0.00003 0.00050 -0.00135
Al12 -0.00021 0.01336 -0.01406
Al13 -0.00144 -0.00417 0.00157
Al14 -0.00028 -0.00035 -0.00362
Al15 -0.00028 0.00035 -0.00362
Al16 -0.00144 0.00417 0.00157
K1 -0.00453 0.00000 0.04276
K2 0.00021 0.00000 0.00003
Gd1 0.00260 0.00000 -0.01969
Gd2 -0.00273 0.00000 0.00401

K1 moved by -0.00002 0.00000 0.01500
O1 -0.00046 0.00000 0.00200
O2 -0.00064 0.00000 -0.00271
O3 -0.00015 0.00177 0.00660
O4 -0.00114 -0.00194 0.00043
O5 0.00049 0.00036 -0.00174
O6 -0.00005 0.00134 0.00627
O7 -0.00212 -0.00248 0.00619
O8 -0.00024 -0.00051 -0.00114
O9 -0.00024 0.00051 -0.00114
O10 -0.00212 0.00248 0.00619
O11 -0.00005 -0.00134 0.00627
O12 0.00049 -0.00036 -0.00174
O13 -0.00114 0.00194 0.00043
O14 -0.00015 -0.00177 0.00660
O15 -0.00074 0.00000 -0.00847
O16 0.00093 0.00000 -0.00081
O17 -0.00069 -0.00040 -0.00469
O18 0.00120 0.00029 -0.00125
O19 -0.00040 0.00056 0.00296
O20 -0.00034 0.00383 -0.00535
O21 0.00015 -0.00375 -0.00279
O22 0.00086 0.00154 0.00119
O23 0.00086 -0.00154 0.00119
O24 0.00015 0.00375 -0.00279
O25 -0.00034 -0.00383 -0.00535
O26 -0.00040 -0.00056 0.00296
O27 0.00120 -0.00029 -0.00125
O28 -0.00069 0.00040 -0.00469
Al1 -0.00192 -0.01547 -0.00082
Al2 0.00080 -0.00086 -0.00091
Al3 0.00080 0.00086 -0.00091
Al4 -0.00192 0.01547 -0.00082
Al5 -0.00070 -0.00458 0.00362
Al6 0.00028 -0.00083 -0.00763
Al7 0.00028 0.00083 -0.00763
Al8 -0.00070 0.00458 0.00362
Al9 0.00056 0.01011 0.01483
Al10 -0.00039 -0.00249 0.00041
Al11 -0.00039 0.00249 0.00041
Al12 0.00056 -0.01011 0.01483
Al13 0.00166 0.00336 -0.00252
Al14 0.00007 -0.00042 0.00463
Al15 0.00007 0.00042 0.00463
Al16 0.00166 -0.00336 -0.00252
K1 0.00478 0.00000 -0.04260
K2 0.00016 0.00000 0.00034
Gd1 0.00313 0.00000 0.01307
Gd2 -0.00300 0.00000 0.00259

Gd1 moved by -0.00526 -0.01405 0.00000
O1 -0.00570 -0.04809 0.00467
O2 -0.00054 0.01611 -0.00341
O3 -0.00028 -0.00300 -0.00072
O4 0.00026 0.00951 -0.00531
O5 0.00088 0.01859 0.00285
O6 -0.00169 -0.00020 -0.00763
O7 0.00177 -0.00278 0.01033
O8 -0.00044 0.01577 -0.00771
O9 -0.00167 0.01430 0.00563
O10 -0.00092 -0.00054 -0.01134
O11 0.00088 -0.00056 0.00966
O12 0.00236 0.01779 -0.00406
O13 0.00006 0.01179 0.00561
O14 0.00044 -0.00353 0.00143
O15 0.01025 -0.05821 0.00012
O16 0.00084 0.01812 -0.00062
O17 -0.00821 0.00034 -0.00358
O18 0.00254 0.01534 0.00666
O19 -0.00255 0.00992 0.00055
O20 0.00063 0.00267 0.01270
O21 0.00024 0.00105 -0.01588
O22 0.00027 0.01176 0.00296
O23 0.00052 0.01128 -0.00204
O24 -0.00813 0.00029 0.01454
O25 -0.00685 -0.00132 -0.01408
O26 0.00167 0.00890 0.00155
O27 -0.00166 0.01628 -0.00683
O28 0.00714 0.00757 0.00188
Al1 0.00772 0.01574 -0.03762
Al2 0.00081 -0.01933 0.00675
Al3 0.00147 -0.01628 -0.00693
Al4 -0.00138 0.01719 0.03564
Al5 -0.00918 -0.02472 -0.01379
Al6 -0.00035 -0.00822 0.00172
Al7 -0.00040 -0.00607 -0.00229
Al8 0.00051 -0.02450 0.01778
Al9 -0.01643 0.01558 0.02971
Al10 -0.00009 -0.02264 -0.00805
Al11 -0.00110 -0.01879 0.00664
Al12 -0.01042 0.01856 -0.03023
Al13 0.00506 -0.01646 0.01461
Al14 0.00494 -0.04990 -0.00287
Al15 0.00457 -0.05115 0.00537
Al16 -0.00239 -0.01416 -0.01429
K1 -0.00063 0.01319 -0.00027
K2 0.00015 -0.01150 0.00023
Gd1 0.02782 0.14440 -0.00321
Gd2 -0.00277 -0.03007 0.00313

Gd1 moved by 0.00526 0.01405 0.00000
O1 0.00643 0.04800 0.00196
O2 -0.00031 -0.01611 -0.00333
O3 0.00050 0.00359 0.00122
O4 -0.00068 -0.01077 0.00493
O5 -0.00005 -0.01748 -0.00333
O6 0.00084 0.00124 0.00807
O7 -0.00132 0.00136 -0.00990
O8 0.00023 -0.01514 0.00723
O9 0.00140 -0.01497 -0.00616
O10 0.00135 0.00192 0.01184
O11 -0.00174 -0.00050 -0.00928
O12 -0.00147 -0.01885 0.00357
O13 -0.00045 -0.01052 -0.00598
O14 -0.00023 0.00294 -0.00093
O15 -0.01175 0.05824 0.00126
O16 0.00075 -0.01811 -0.00063
O17 0.00802 -0.00007 0.00254
O18 -0.00039 -0.01698 -0.00794
O19 0.00186 -0.00910 0.00143
O20 -0.00053 -0.00342 -0.01524
O21 -0.00270 -0.00374 0.01750
O22 0.00014 -0.01069 -0.00194
O23 -0.00009 -0.01233 0.00306
O24 0.00590 0.00219 -0.01304
O25 0.00736 0.00152 0.01185
O26 -0.00237 -0.00972 0.00042
O27 0.00378 -0.01465 0.00558
O28 -0.00678 -0.00715 -0.00289
Al1 -0.00914 -0.01907 0.03740
Al2 0.00074 0.01550 -0.00686
Al3 0.00010 0.02008 0.00682
Al4 -0.00033 -0.01381 -0.03582
Al5 0.00848 0.02307 0.01380
Al6 0.00098 0.00665 -0.00183
Al7 0.00099 0.00766 0.00218
Al8 -0.00092 0.02621 -0.01784
Al9 0.01621 -0.01831 -0.02849
Al10 -0.00024 0.01966 0.00714
Al11 0.00074 0.02178 -0.00755
Al12 0.01135 -0.01586 0.03149
Al13 -0.00482 0.01560 -0.01549
Al14 -0.00539 0.04982 0.00391
Al15 -0.00462 0.05117 -0.00432
Al16 0.00255 0.01494 0.01334
K1 0.00026 -0.01319 -0.00008
K2 0.00023 0.01150 0.00014
Gd1 -0.02186 -0.14418 -0.00329
Gd2 -0.00298 0.03007 0.00347

Gd1 moved by 0.00002 0.00000 -0.01500
O1 0.00349 0.00000 -0.04699
O2 -0.00099 0.00000 -0.00136
O3 0.00184 0.00798 0.01670
O4 -0.00155 -0.00559 0.00208
O5 0.00103 0.00052 -0.00868
O6 0.00017 -0.00781 0.01276
O7 -0.00458 0.01276 0.00683
O8 -0.00207 -0.00247 -0.00386
O9 -0.00207 0.00247 -0.00386
O10 -0.00458 -0.01276 0.00683
O11 0.00017 0.00781 0.01276
O12 0.00103 -0.00052 -0.00868
O13 -0.00155 0.00559 0.00208
O14 0.00184 -0.00798 0.01670
O15 -0.00560 0.00000 -0.01773
O16 0.00173 0.00000 -0.00101
O17 0.00164 -0.00875 -0.02691
O18 0.00379 0.00447 -0.00146
O19 -0.00051 -0.00038 0.00609
O20 0.00682 0.01839 -0.02375
O21 -0.00209 -0.02227 -0.00728
O22 0.00064 0.00354 0.00520
O23 0.00064 -0.00354 0.00520
O24 -0.00209 0.02227 -0.00728
O25 0.00682 -0.01839 -0.02375
O26 -0.00051 0.00038 0.00609
O27 0.00379 -0.00447 -0.00146
O28 0.00164 0.00875 -0.02691
Al1 -0.00341 -0.05365 -0.03963
Al2 0.00150 0.00206 -0.00252
Al3 0.00150 -0.00206 -0.00252
Al4 -0.00341 0.05365 -0.03963
Al5 -0.00748 -0.01216 0.01063
Al6 -0.00074 0.00221 -0.01472
Al7 -0.00074 -0.00221 -0.01472
Al8 -0.00748 0.01216 0.01063
Al9 0.00547 0.03430 0.00064
Al10 -0.00035 -0.00485 0.00104
Al11 -0.00035 0.00485 0.00104
Al12 0.00547 -0.03430 0.00064
Al13 -0.00041 0.01029 -0.01837
Al14 0.00118 -0.00378 0.02650
Al15 0.00118 0.00378 0.02650
Al16 -0.00041 -0.01029 -0.01837
K1 0.00003 0.00000 -0.01661
K2 0.00006 0.00000 0.00090
Gd1 0.00286 0.00000 0.20039
Gd2 -0.00336 0.00000 -0.00015

Gd1 moved by -0.00002 0.00000 0.01500
O1 -0.00241 0.00000 0.04751
O2 0.00013 0.00000 -0.00540
O3 -0.00159 -0.00712 -0.01607
O4 0.00112 0.00425 -0.00252
O5 -0.00014 0.00065 0.00819
O6 -0.00106 0.00901 -0.01219
O7 0.00488 -0.01383 -0.00648
O8 0.00182 0.00320 0.00323
O9 0.00182 -0.00320 0.00323
O10 0.00488 0.01383 -0.00648
O11 -0.00106 -0.00901 -0.01219
O12 -0.00014 -0.00065 0.00819
O13 0.00112 -0.00425 -0.00252
O14 -0.00159 0.00712 -0.01607
O15 0.00431 0.00000 0.01957
O16 -0.00012 0.00000 -0.00021
O17 -0.00195 0.00948 0.02589
O18 -0.00164 -0.00604 0.00030
O19 -0.00018 0.00112 -0.00409
O20 -0.00622 -0.01777 0.02119
O21 -0.00020 0.02014 0.00906
O22 -0.00024 -0.00253 -0.00409
O23 -0.00024 0.00253 -0.00409
O24 -0.00020 -0.02014 0.00906
O25 -0.00622 0.01777 0.02119
O26 -0.00018 -0.00112 -0.00409
O27 -0.00164 0.00604 0.00030
O28 -0.00195 -0.00948 0.02589
Al1 0.00176 0.04877 0.03915
Al2 0.00009 -0.00583 0.00249
Al3 0.00009 0.00583 0.00249
Al4 0.00176 -0.04877 0.03915
Al5 0.00686 0.01063 -0.01026
Al6 0.00133 -0.00361 0.01455
Al7 0.00133 0.00361 0.01455
Al8 0.00686 -0.01063 -0.01026
Al9 -0.00510 -0.03727 -0.00017
Al10 -0.00001 0.00182 -0.00205
Al11 -0.00001 -0.00182 -0.00205
Al12 -0.00510 0.03727 -0.00017
Al13 0.00059 -0.01121 0.01719
Al14 -0.00127 0.00272 -0.02544
Al15 -0.00127 -0.00272 -0.02544
Al16 0.00059 0.01121 0.01719
K1 -0.00040 0.00000 0.01614
K2 0.00031 0.00000 -0.00052
Gd1 0.00288 0.00000 -0.19957
Gd2 -0.00239 0.00000 0.00670
```

### The stretched cell

Its vectors, as rows in Å, are:

```
 -4.8673    0.0000    0.0006
  0.0140    0.0000   -8.4235
  0.0000  -13.0135    0.0000
```

It returned this stress in GPa, positive in tension:

```
1.9606  0.0000  0.0034
0.0000  1.9613  0.0000
0.0034  0.0000  1.9707
```

So its pressure is -1.9638 GPa from the relaxed cell's -0.0004, at a volume +1.20% from it. The largest force left on an atom is 4.0 meV/Å. Its displaced cells returned these forces in eV/Å, with the shifts in Å:

```
at rest
O1 0.00055 0.00000 0.00335
O2 -0.00055 0.00000 -0.00335
O3 0.00008 0.00039 0.00027
O4 -0.00033 -0.00072 -0.00019
O5 0.00040 0.00062 -0.00025
O6 -0.00040 0.00062 0.00025
O7 0.00033 -0.00072 0.00019
O8 -0.00008 0.00039 -0.00027
O9 -0.00008 -0.00039 -0.00027
O10 0.00033 0.00072 0.00019
O11 -0.00040 -0.00062 0.00025
O12 0.00040 -0.00062 -0.00025
O13 -0.00033 0.00072 -0.00019
O14 0.00008 -0.00039 0.00027
O15 -0.00048 0.00000 0.00046
O16 0.00048 0.00000 -0.00046
O17 -0.00023 0.00051 -0.00051
O18 0.00083 -0.00083 -0.00060
O19 -0.00028 0.00039 0.00100
O20 0.00028 0.00039 -0.00100
O21 -0.00083 -0.00083 0.00060
O22 0.00023 0.00051 0.00051
O23 0.00023 -0.00051 0.00051
O24 -0.00083 0.00083 0.00060
O25 0.00028 -0.00039 -0.00100
O26 -0.00028 -0.00039 0.00100
O27 0.00083 0.00083 -0.00060
O28 -0.00023 -0.00051 -0.00051
Al1 -0.00086 -0.00202 -0.00002
Al2 0.00086 -0.00202 0.00002
Al3 0.00086 0.00202 0.00002
Al4 -0.00086 0.00202 -0.00002
Al5 -0.00029 -0.00073 0.00009
Al6 0.00029 -0.00073 -0.00009
Al7 0.00029 0.00073 -0.00009
Al8 -0.00029 0.00073 0.00009
Al9 0.00006 -0.00168 0.00051
Al10 -0.00006 -0.00168 -0.00051
Al11 -0.00006 0.00168 -0.00051
Al12 0.00006 0.00168 0.00051
Al13 0.00007 -0.00039 -0.00050
Al14 -0.00007 -0.00039 0.00050
Al15 -0.00007 0.00039 0.00050
Al16 0.00007 0.00039 -0.00050
K1 -0.00017 0.00000 -0.00021
K2 0.00017 0.00000 0.00021
Gd1 0.00266 0.00000 -0.00301
Gd2 -0.00266 0.00000 0.00301

O1 moved by -0.00525 -0.01405 0.00000
O1 0.02761 0.57843 0.00273
O2 -0.00058 -0.01033 -0.00333
O3 -0.00425 -0.01389 -0.01581
O4 -0.00432 -0.01079 0.00033
O5 0.00213 -0.00622 -0.00506
O6 -0.00001 0.00199 -0.00344
O7 0.01260 -0.01746 -0.00554
O8 -0.00008 -0.00671 -0.00191
O9 0.00091 -0.00740 0.00047
O10 -0.01838 -0.03055 0.00884
O11 -0.00082 0.00064 0.00447
O12 -0.00219 -0.00859 0.00540
O13 0.00179 -0.00865 -0.00111
O14 0.00494 -0.00965 0.01281
O15 -0.00022 0.01082 0.00037
O16 0.00041 -0.00873 -0.00039
O17 -0.00050 0.00351 0.00603
O18 0.00069 -0.00513 -0.00197
O19 0.00126 -0.00777 0.00426
O20 -0.01535 -0.04137 0.02968
O21 -0.00063 0.00328 0.00177
O22 0.00040 -0.00573 0.00357
O23 -0.00021 -0.00738 -0.00275
O24 -0.00092 0.00460 -0.00018
O25 0.01676 -0.02744 -0.02306
O26 -0.00108 -0.00797 -0.00144
O27 0.00108 -0.00332 0.00084
O28 0.00013 0.00122 -0.00830
Al1 -0.02242 -0.22263 -0.03468
Al2 0.00131 0.01096 -0.00195
Al3 -0.00007 0.01493 0.00218
Al4 0.00001 -0.19127 0.02769
Al5 0.00664 0.01083 -0.00559
Al6 0.00026 0.00966 -0.01164
Al7 0.00359 0.01020 0.00839
Al8 -0.00279 0.01303 0.00904
Al9 0.00050 -0.01058 -0.00142
Al10 -0.00074 0.00613 0.00103
Al11 0.00098 0.00934 -0.00227
Al12 0.00071 -0.00710 0.00239
Al13 -0.00331 0.00576 0.00687
Al14 0.00309 0.00692 0.00971
Al15 -0.00589 0.00903 -0.01064
Al16 0.00194 0.00585 -0.00719
K1 0.00110 -0.01483 -0.00002
K2 0.00018 0.00614 0.00028
Gd1 -0.00347 -0.04773 -0.00227
Gd2 -0.00277 0.01594 0.00282

O1 moved by 0.00525 0.01405 0.00000
O1 -0.02354 -0.57610 0.01233
O2 -0.00052 0.01033 -0.00338
O3 0.00439 0.01454 0.01617
O4 0.00371 0.00939 -0.00069
O5 -0.00133 0.00745 0.00456
O6 -0.00078 -0.00073 0.00392
O7 -0.01186 0.01604 0.00588
O8 -0.00009 0.00750 0.00141
O9 -0.00106 0.00661 -0.00101
O10 0.01948 0.03268 -0.00865
O11 0.00003 -0.00190 -0.00401
O12 0.00296 0.00733 -0.00587
O13 -0.00246 0.01008 0.00074
O14 -0.00482 0.00883 -0.01230
O15 -0.00077 -0.01081 0.00052
O16 0.00055 0.00872 -0.00053
O17 0.00003 -0.00240 -0.00704
O18 0.00095 0.00345 0.00078
O19 -0.00183 0.00857 -0.00228
O20 0.01548 0.04119 -0.03096
O21 -0.00101 -0.00486 -0.00057
O22 0.00006 0.00673 -0.00255
O23 0.00066 0.00635 0.00377
O24 -0.00073 -0.00303 0.00136
O25 -0.01658 0.02684 0.02130
O26 0.00053 0.00719 0.00344
O27 0.00057 0.00499 -0.00203
O28 -0.00060 -0.00229 0.00733
Al1 0.02044 0.19916 0.03020
Al2 0.00043 -0.01501 0.00199
Al3 0.00179 -0.01087 -0.00214
Al4 -0.00410 0.21264 -0.03173
Al5 -0.00716 -0.01229 0.00576
Al6 0.00028 -0.01115 0.01154
Al7 -0.00297 -0.00873 -0.00856
Al8 0.00216 -0.01158 -0.00896
Al9 -0.00037 0.00713 0.00244
Al10 0.00062 -0.00947 -0.00203
Al11 -0.00109 -0.00598 0.00125
Al12 -0.00062 0.01054 -0.00137
Al13 0.00343 -0.00656 -0.00782
Al14 -0.00320 -0.00767 -0.00873
Al15 0.00571 -0.00825 0.01157
Al16 -0.00178 -0.00503 0.00623
K1 -0.00144 0.01482 -0.00041
K2 0.00016 -0.00614 0.00013
Gd1 0.00884 0.04771 -0.00419
Gd2 -0.00254 -0.01593 0.00320

O1 moved by 0.00002 0.00000 -0.01500
O1 -0.01307 0.00000 0.13511
O2 -0.00048 0.00000 -0.00251
O3 -0.00659 -0.02187 -0.00912
O4 0.00073 0.00119 0.00430
O5 0.00092 -0.00381 -0.00188
O6 -0.00021 -0.00018 -0.00727
O7 0.00506 -0.01041 0.01182
O8 -0.00112 -0.00120 0.00312
O9 -0.00112 0.00120 0.00312
O10 0.00506 0.01041 0.01182
O11 -0.00021 0.00018 -0.00727
O12 0.00092 0.00381 -0.00188
O13 0.00073 -0.00119 0.00430
O14 -0.00659 0.02187 -0.00912
O15 -0.00233 0.00000 -0.00768
O16 0.00009 0.00000 -0.00212
O17 -0.00256 0.00835 -0.00166
O18 0.00032 -0.00248 -0.00319
O19 0.00066 0.00310 0.00040
O20 0.01129 0.02595 0.00146
O21 0.00032 0.00696 -0.00731
O22 -0.00029 0.00346 -0.00381
O23 -0.00029 -0.00346 -0.00381
O24 0.00032 -0.00696 -0.00731
O25 0.01129 -0.02595 0.00146
O26 0.00066 -0.00310 0.00040
O27 0.00032 0.00248 -0.00319
O28 -0.00256 -0.00835 -0.00166
Al1 -0.00339 -0.01832 -0.04588
Al2 0.00060 -0.00363 -0.00338
Al3 0.00060 0.00363 -0.00338
Al4 -0.00339 0.01832 -0.04588
Al5 -0.00511 -0.00465 -0.01065
Al6 0.00533 -0.00810 0.00118
Al7 0.00533 0.00810 0.00118
Al8 -0.00511 0.00465 -0.01065
Al9 -0.00097 -0.00727 0.01119
Al10 0.00000 -0.00069 0.00325
Al11 0.00000 0.00069 0.00325
Al12 -0.00097 0.00727 0.01119
Al13 -0.00193 0.00281 0.01185
Al14 0.00138 0.00692 0.00261
Al15 0.00138 -0.00692 0.00261
Al16 -0.00193 -0.00281 0.01185
K1 0.00291 0.00000 0.00144
K2 0.00016 0.00000 -0.00044
Gd1 0.00657 0.00000 -0.04276
Gd2 -0.00275 0.00000 0.00494

O1 moved by -0.00002 0.00000 0.01500
O1 0.01460 0.00000 -0.13494
O2 -0.00062 0.00000 -0.00418
O3 0.00668 0.02255 0.00977
O4 -0.00143 -0.00267 -0.00468
O5 -0.00011 0.00507 0.00133
O6 -0.00059 0.00136 0.00788
O7 -0.00454 0.00927 -0.01137
O8 0.00095 0.00198 -0.00372
O9 0.00095 -0.00198 -0.00372
O10 -0.00454 -0.00927 -0.01137
O11 -0.00059 -0.00136 0.00788
O12 -0.00011 -0.00507 0.00133
O13 -0.00143 0.00267 -0.00468
O14 0.00668 -0.02255 0.00977
O15 0.00142 0.00000 0.00868
O16 0.00088 0.00000 0.00120
O17 0.00216 -0.00750 0.00056
O18 0.00134 0.00088 0.00200
O19 -0.00122 -0.00233 0.00165
O20 -0.01086 -0.02523 -0.00381
O21 -0.00200 -0.00883 0.00856
O22 0.00075 -0.00241 0.00488
O23 0.00075 0.00241 0.00488
O24 -0.00200 0.00883 0.00856
O25 -0.01086 0.02523 -0.00381
O26 -0.00122 0.00233 0.00165
O27 0.00134 -0.00088 0.00200
O28 0.00216 0.00750 0.00056
Al1 0.00172 0.01439 0.04653
Al2 0.00113 -0.00038 0.00341
Al3 0.00113 0.00038 0.00341
Al4 0.00172 -0.01439 0.04653
Al5 0.00451 0.00314 0.01101
Al6 -0.00474 0.00669 -0.00152
Al7 -0.00474 -0.00669 -0.00152
Al8 0.00451 -0.00314 0.01101
Al9 0.00111 0.00409 -0.01023
Al10 -0.00012 -0.00271 -0.00426
Al11 -0.00012 0.00271 -0.00426
Al12 0.00111 -0.00409 -0.01023
Al13 0.00206 -0.00354 -0.01299
Al14 -0.00147 -0.00778 -0.00147
Al15 -0.00147 0.00778 -0.00147
Al16 0.00206 0.00354 -0.01299
K1 -0.00312 0.00000 -0.00218
K2 0.00018 0.00000 0.00086
Gd1 -0.00142 0.00000 0.04245
Gd2 -0.00257 0.00000 0.00104

O3 moved by -0.01500 0.00000 0.00000
O1 0.00130 -0.00494 -0.00332
O2 0.00086 0.00052 -0.00438
O3 0.24014 0.03687 0.05519
O4 -0.00024 -0.00085 -0.00019
O5 0.00050 0.00018 -0.00039
O6 -0.05131 -0.00081 -0.00135
O7 -0.05206 0.00293 -0.00208
O8 -0.00020 0.00020 -0.00024
O9 0.00028 -0.00049 -0.00046
O10 -0.00011 0.00085 0.00086
O11 -0.00058 -0.00019 -0.00016
O12 0.00031 0.00009 -0.00012
O13 -0.00034 -0.01117 0.01037
O14 0.00056 -0.00060 0.00053
O15 -0.00064 0.00006 -0.00011
O16 -0.00037 -0.00161 -0.00070
O17 0.00010 0.00092 -0.00100
O18 0.00063 -0.00103 -0.00066
O19 -0.00028 0.00035 0.00111
O20 0.00132 0.00118 0.00079
O21 0.00057 -0.00024 0.00058
O22 0.00041 0.00046 0.00058
O23 0.00049 -0.01662 -0.01081
O24 -0.00076 0.00053 0.00041
O25 0.00072 -0.00145 -0.00134
O26 -0.01215 0.01887 0.00262
O27 0.00103 0.00077 0.00022
O28 -0.00032 -0.00077 -0.00069
Al1 -0.06740 -0.02860 -0.07001
Al2 0.00099 -0.00205 0.00005
Al3 -0.00544 -0.00156 0.00569
Al4 -0.00080 0.00455 -0.00102
Al5 0.00173 -0.00421 -0.00072
Al6 0.00009 -0.00098 -0.00022
Al7 -0.01945 -0.00940 0.00080
Al8 -0.00059 0.00114 -0.00006
Al9 0.00000 -0.00154 0.00372
Al10 -0.00018 -0.00118 -0.00051
Al11 0.00305 0.00169 0.00100
Al12 -0.00005 0.00165 0.00108
Al13 -0.03625 0.01288 0.01427
Al14 0.00006 0.00012 0.00072
Al15 -0.00063 -0.00021 0.00032
Al16 0.00034 0.00057 -0.00048
K1 -0.00296 0.00368 -0.00001
K2 0.00036 0.00041 0.00032
Gd1 0.00261 -0.00042 -0.00127
Gd2 -0.00532 -0.00059 0.00105

O3 moved by 0.01500 0.00000 0.00000
O1 -0.00031 0.00488 0.00995
O2 -0.00197 -0.00052 -0.00232
O3 -0.23548 -0.03217 -0.05654
O4 -0.00041 -0.00059 -0.00018
O5 0.00030 0.00106 -0.00012
O6 0.05035 0.00192 0.00101
O7 0.05265 -0.00448 0.00331
O8 0.00004 0.00059 -0.00030
O9 -0.00045 -0.00034 -0.00007
O10 0.00076 0.00060 -0.00047
O11 -0.00022 -0.00103 0.00066
O12 0.00050 -0.00133 -0.00039
O13 -0.00010 0.01265 -0.01083
O14 -0.00039 -0.00018 0.00002
O15 -0.00030 -0.00004 0.00101
O16 0.00134 0.00163 -0.00022
O17 -0.00057 0.00010 -0.00003
O18 0.00102 -0.00062 -0.00054
O19 -0.00029 0.00044 0.00090
O20 -0.00074 -0.00040 -0.00284
O21 -0.00221 -0.00139 0.00074
O22 0.00004 0.00057 0.00045
O23 0.00016 0.01566 0.01197
O24 -0.00089 0.00112 0.00078
O25 -0.00016 0.00067 -0.00067
O26 0.01159 -0.01996 -0.00064
O27 0.00060 0.00085 -0.00142
O28 -0.00013 -0.00026 -0.00035
Al1 0.06588 0.02556 0.07331
Al2 0.00074 -0.00199 -0.00001
Al3 0.00726 0.00557 -0.00562
Al4 -0.00093 -0.00048 0.00096
Al5 -0.00242 0.00286 0.00084
Al6 0.00049 -0.00050 0.00004
Al7 0.01512 0.00728 -0.00080
Al8 0.00001 0.00032 0.00023
Al9 0.00001 -0.00186 -0.00259
Al10 0.00007 -0.00219 -0.00050
Al11 -0.00322 0.00171 -0.00203
Al12 0.00016 0.00170 -0.00006
Al13 0.03681 -0.01483 -0.01701
Al14 -0.00019 -0.00092 0.00028
Al15 0.00056 0.00098 0.00068
Al16 -0.00021 0.00021 -0.00052
K1 0.00238 -0.00344 -0.00039
K2 -0.00002 -0.00042 0.00009
Gd1 0.00272 0.00042 -0.00472
Gd2 0.00003 0.00057 0.00496

O3 moved by 0.00002 0.00000 -0.01500
O1 -0.00431 -0.01517 -0.00609
O2 -0.00186 0.00130 0.00006
O3 0.04979 0.10206 0.35114
O4 -0.00061 -0.00128 0.00021
O5 0.00059 -0.00032 -0.00155
O6 -0.00512 -0.00282 -0.00891
O7 0.00365 0.00310 -0.00588
O8 -0.00005 0.00008 -0.00069
O9 -0.00027 0.00277 -0.00502
O10 -0.00056 -0.00160 0.00105
O11 -0.00038 -0.00068 0.00114
O12 0.00048 0.00044 -0.00970
O13 0.00785 0.02708 -0.00703
O14 0.00033 -0.00186 0.00215
O15 -0.00195 0.00445 -0.00339
O16 -0.00041 -0.00523 -0.00294
O17 0.00011 0.00051 -0.01165
O18 0.00059 -0.00227 -0.00119
O19 -0.00013 -0.00070 0.00231
O20 -0.00125 0.00229 -0.03285
O21 -0.00028 -0.00030 -0.04413
O22 0.00029 -0.00101 0.00125
O23 -0.00879 -0.03531 -0.01180
O24 -0.00053 0.00107 -0.00011
O25 0.00101 -0.00283 -0.00288
O26 0.00178 -0.00319 0.01434
O27 0.00244 -0.00357 -0.00550
O28 -0.00066 -0.00051 -0.00189
Al1 -0.07671 -0.04438 -0.16538
Al2 0.00104 -0.00178 -0.00074
Al3 0.00757 -0.00940 -0.00611
Al4 -0.00148 0.00945 -0.00229
Al5 -0.00499 -0.00785 0.01727
Al6 0.00014 0.00071 -0.00193
Al7 0.00478 -0.00094 -0.05006
Al8 -0.00054 0.00213 0.00118
Al9 0.00742 -0.00747 0.01937
Al10 -0.00028 0.00098 0.00035
Al11 0.00261 0.00577 0.00963
Al12 0.00021 -0.00073 0.00104
Al13 0.02046 -0.02070 -0.06105
Al14 0.00022 0.00073 0.00241
Al15 -0.00018 0.00038 0.02040
Al16 0.00026 0.00140 -0.00156
K1 -0.00046 0.00026 -0.00652
K2 -0.00002 -0.00115 0.00108
Gd1 0.00308 -0.00094 0.01300
Gd2 -0.00489 0.00704 -0.00055

O3 moved by -0.00002 0.00000 0.01500
O1 0.00549 0.01529 0.01279
O2 0.00077 -0.00126 -0.00678
O3 -0.06138 -0.10222 -0.35807
O4 -0.00005 -0.00014 -0.00059
O5 0.00021 0.00158 0.00105
O6 0.00422 0.00399 0.00956
O7 -0.00296 -0.00459 0.00609
O8 -0.00011 0.00072 0.00014
O9 0.00012 -0.00360 0.00443
O10 0.00122 0.00305 -0.00070
O11 -0.00041 -0.00055 -0.00062
O12 0.00029 -0.00176 0.00920
O13 -0.00864 -0.02587 0.00648
O14 -0.00018 0.00108 -0.00162
O15 0.00097 -0.00442 0.00435
O16 0.00137 0.00525 0.00203
O17 -0.00055 0.00048 0.01063
O18 0.00106 0.00063 0.00000
O19 -0.00044 0.00150 -0.00030
O20 0.00183 -0.00152 0.03135
O21 -0.00131 -0.00137 0.04448
O22 0.00016 0.00205 -0.00021
O23 0.00918 0.03396 0.01299
O24 -0.00112 0.00062 0.00131
O25 -0.00046 0.00208 0.00087
O26 -0.00253 0.00268 -0.01232
O27 -0.00077 0.00519 0.00436
O28 0.00021 -0.00048 0.00086
Al1 0.08341 0.04532 0.17770
Al2 0.00069 -0.00229 0.00079
Al3 -0.00583 0.01348 0.00629
Al4 -0.00025 -0.00545 0.00229
Al5 0.00448 0.00653 -0.01701
Al6 0.00045 -0.00218 0.00176
Al7 -0.00412 0.00250 0.04976
Al8 -0.00004 -0.00070 -0.00099
Al9 -0.00718 0.00413 -0.01844
Al10 0.00017 -0.00437 -0.00137
Al11 -0.00274 -0.00240 -0.01074
Al12 -0.00010 0.00407 -0.00006
Al13 -0.01698 0.01606 0.05558
Al14 -0.00035 -0.00155 -0.00142
Al15 -0.00002 0.00059 -0.01942
Al16 -0.00013 -0.00063 0.00054
K1 0.00019 -0.00030 0.00613
K2 0.00036 0.00114 -0.00066
Gd1 0.00219 0.00081 -0.01904
Gd2 -0.00043 -0.00712 0.00651

O3 moved by 0.00000 -0.01500 0.00000
O1 -0.00648 -0.01247 -0.01869
O2 -0.00041 -0.00752 -0.00175
O3 0.03534 0.20081 0.10347
O4 -0.00124 -0.00584 -0.00024
O5 0.00106 -0.00370 -0.00139
O6 -0.00328 0.01762 0.00125
O7 -0.00092 0.01821 -0.00303
O8 0.00012 -0.00400 0.00005
O9 -0.00015 0.00475 0.00291
O10 -0.00070 -0.00581 -0.00051
O11 -0.00008 -0.00555 0.00156
O12 0.00100 0.00453 -0.00141
O13 -0.01403 -0.01766 0.02674
O14 0.00029 -0.00744 0.00174
O15 -0.00022 0.00164 0.00183
O16 -0.00114 -0.00819 -0.00365
O17 -0.00067 0.00634 -0.00090
O18 0.00039 -0.00605 -0.00147
O19 0.00048 -0.00591 0.00152
O20 0.00156 0.01197 -0.00618
O21 -0.00152 0.01096 0.00148
O22 -0.00013 -0.00538 0.00162
O23 -0.01360 -0.03264 -0.03238
O24 -0.00099 -0.00262 0.00093
O25 0.00148 -0.00563 -0.00313
O26 0.01711 -0.01844 -0.00047
O27 0.00163 0.00453 -0.00504
O28 -0.00037 -0.00360 -0.00110
Al1 -0.02183 -0.05187 -0.03618
Al2 0.00102 0.00627 -0.00107
Al3 -0.00538 0.01005 -0.01089
Al4 -0.00145 0.01459 0.00075
Al5 0.00233 -0.01785 -0.00442
Al6 -0.00054 0.00768 -0.00134
Al7 -0.01059 -0.05359 -0.00311
Al8 -0.00043 0.00724 0.00147
Al9 -0.00130 -0.01057 -0.00184
Al10 -0.00026 0.00572 0.00020
Al11 0.00495 0.00075 0.00991
Al12 -0.00001 0.00481 -0.00102
Al13 0.01326 -0.06117 -0.02578
Al14 0.00055 0.00569 0.00167
Al15 0.00085 -0.01111 0.00182
Al16 0.00039 0.00823 -0.00201
K1 0.00474 -0.00337 -0.00154
K2 0.00032 0.00314 -0.00066
Gd1 0.00264 -0.00322 0.00451
Gd2 -0.00376 0.01567 0.00577

O3 moved by 0.00000 0.01500 0.00000
O1 0.00772 0.01258 0.02576
O2 -0.00069 0.00755 -0.00494
O3 -0.03365 -0.19581 -0.10073
O4 0.00059 0.00442 -0.00013
O5 -0.00026 0.00494 0.00088
O6 0.00247 -0.01635 -0.00048
O7 0.00161 -0.01969 0.00315
O8 -0.00028 0.00480 -0.00059
O9 -0.00001 -0.00547 -0.00346
O10 0.00136 0.00728 0.00090
O11 -0.00071 0.00433 -0.00107
O12 -0.00019 -0.00571 0.00088
O13 0.01304 0.01879 -0.02656
O14 -0.00013 0.00669 -0.00120
O15 -0.00075 -0.00172 -0.00091
O16 0.00209 0.00818 0.00270
O17 0.00021 -0.00533 -0.00015
O18 0.00126 0.00440 0.00028
O19 -0.00105 0.00671 0.00048
O20 -0.00101 -0.01124 0.00407
O21 -0.00012 -0.01263 -0.00012
O22 0.00058 0.00642 -0.00059
O23 0.01369 0.03085 0.03266
O24 -0.00066 0.00426 0.00024
O25 -0.00092 0.00485 0.00114
O26 -0.01720 0.01733 0.00243
O27 0.00002 -0.00280 0.00383
O28 -0.00009 0.00256 0.00008
Al1 0.02020 0.04734 0.03647
Al2 0.00070 -0.01034 0.00110
Al3 0.00709 -0.00607 0.01085
Al4 -0.00027 -0.01060 -0.00083
Al5 -0.00290 0.01621 0.00471
Al6 0.00113 -0.00918 0.00117
Al7 0.00864 0.05340 0.00289
Al8 -0.00015 -0.00579 -0.00131
Al9 0.00142 0.00732 0.00279
Al10 0.00014 -0.00909 -0.00121
Al11 -0.00504 0.00253 -0.01088
Al12 0.00013 -0.00141 0.00206
Al13 -0.01169 0.05917 0.02217
Al14 -0.00068 -0.00648 -0.00067
Al15 -0.00097 0.01178 -0.00080
Al16 -0.00025 -0.00746 0.00103
K1 -0.00554 0.00392 0.00115
K2 0.00002 -0.00316 0.00107
Gd1 0.00268 0.00338 -0.01057
Gd2 -0.00156 -0.01568 0.00024

O4 moved by -0.01500 0.00000 0.00000
O1 -0.00216 -0.00327 0.00443
O2 -0.01011 -0.01651 0.00139
O3 0.00017 -0.00052 -0.00001
O4 0.36113 0.13525 -0.00903
O5 0.00156 0.00155 0.00097
O6 -0.00058 -0.00015 0.00042
O7 0.00051 -0.00178 0.00008
O8 -0.05245 0.00164 0.00337
O9 -0.00051 -0.00141 -0.00116
O10 -0.03334 -0.04153 -0.00166
O11 -0.00041 -0.00070 -0.00200
O12 0.00051 -0.00050 -0.00009
O13 0.00042 -0.00040 -0.00064
O14 -0.00018 0.01320 0.00856
O15 -0.00027 -0.00051 0.00044
O16 0.00057 0.00035 -0.00006
O17 -0.00036 0.00009 -0.00050
O18 0.00127 0.00012 -0.00078
O19 -0.03827 0.00174 -0.00600
O20 0.00015 -0.00057 -0.00076
O21 -0.00073 -0.00117 0.00074
O22 0.00158 0.00157 0.00243
O23 0.00030 -0.00090 0.00089
O24 -0.00114 0.00049 0.00095
O25 0.00071 0.00990 -0.00718
O26 -0.00100 -0.00276 0.00221
O27 0.00079 0.00051 -0.00033
O28 -0.00076 -0.00034 0.00166
Al1 -0.00096 -0.00008 0.00033
Al2 -0.17677 -0.06426 0.00686
Al3 0.00050 0.00704 0.00167
Al4 0.01359 -0.00658 0.00038
Al5 -0.00003 0.00009 0.00042
Al6 -0.03364 -0.01869 -0.01021
Al7 0.00071 0.00203 -0.00009
Al8 -0.03067 -0.01698 0.00625
Al9 0.00012 -0.00116 0.00041
Al10 0.00004 -0.00235 -0.00095
Al11 0.00005 0.00163 -0.00103
Al12 -0.00141 0.00217 0.00042
Al13 -0.00024 0.00065 -0.00092
Al14 0.00060 -0.00056 0.00257
Al15 -0.00045 0.00110 0.00055
Al16 0.00272 0.00171 -0.00186
K1 -0.00082 0.00124 0.00073
K2 -0.00232 0.00080 0.00209
Gd1 0.00366 0.00017 -0.00435
Gd2 -0.00210 -0.00138 -0.00165

O4 moved by 0.01500 0.00000 0.00000
O1 0.00323 0.00329 0.00228
O2 0.00902 0.01676 -0.00817
O3 -0.00001 0.00131 0.00055
O4 -0.37911 -0.14191 0.00949
O5 -0.00077 -0.00036 -0.00172
O6 -0.00022 0.00141 0.00009
O7 0.00014 0.00036 0.00029
O8 0.05225 -0.00088 -0.00307
O9 0.00036 0.00064 0.00063
O10 0.03390 0.04211 0.00198
O11 -0.00037 -0.00058 0.00251
O12 0.00028 -0.00073 -0.00042
O13 -0.00108 0.00186 0.00027
O14 0.00005 -0.01387 -0.00794
O15 -0.00069 0.00052 0.00049
O16 0.00040 -0.00037 -0.00087
O17 -0.00010 0.00095 -0.00053
O18 0.00036 -0.00181 -0.00042
O19 0.03761 -0.00094 0.00734
O20 0.00041 0.00137 -0.00124
O21 -0.00092 -0.00047 0.00044
O22 -0.00120 -0.00060 -0.00119
O23 0.00014 -0.00011 0.00013
O24 -0.00052 0.00117 0.00024
O25 -0.00039 -0.01053 0.00506
O26 0.00044 0.00201 -0.00022
O27 0.00086 0.00116 -0.00087
O28 0.00032 -0.00074 -0.00267
Al1 -0.00076 -0.00399 -0.00038
Al2 0.19744 0.06768 -0.00785
Al3 0.00122 -0.00306 -0.00165
Al4 -0.01520 0.01080 -0.00039
Al5 -0.00056 -0.00157 -0.00025
Al6 0.03382 0.01630 0.00855
Al7 -0.00013 -0.00059 -0.00009
Al8 0.02937 0.01725 -0.00444
Al9 -0.00001 -0.00223 0.00060
Al10 -0.00027 -0.00097 -0.00006
Al11 -0.00017 0.00173 0.00003
Al12 0.00150 0.00118 0.00058
Al13 0.00038 -0.00147 -0.00007
Al14 -0.00058 -0.00007 -0.00167
Al15 0.00032 -0.00033 0.00045
Al16 -0.00246 -0.00077 0.00091
K1 0.00047 -0.00126 -0.00114
K2 0.00269 -0.00079 -0.00169
Gd1 0.00166 -0.00022 -0.00165
Gd2 -0.00316 0.00133 0.00776

O4 moved by 0.00002 0.00000 -0.01500
O1 -0.00003 0.00079 0.00783
O2 0.00373 0.00763 0.00833
O3 0.00008 0.00034 0.00067
O4 -0.00622 0.00907 0.24826
O5 0.00210 0.00091 -0.04561
O6 -0.00038 0.00095 -0.00035
O7 0.00022 -0.00072 0.00095
O8 -0.00270 0.00347 -0.00632
O9 0.00058 -0.00110 0.00060
O10 -0.00125 -0.00009 0.01612
O11 -0.00103 -0.00493 -0.00616
O12 0.00024 -0.00123 -0.00139
O13 -0.00078 0.00061 0.00122
O14 0.01074 -0.02720 -0.00643
O15 -0.00067 0.00053 -0.00183
O16 -0.00002 0.00149 -0.00587
O17 -0.00046 0.00117 -0.00064
O18 0.00182 -0.00147 -0.01195
O19 -0.00359 0.00079 -0.00670
O20 0.00042 0.00070 -0.00050
O21 -0.00083 -0.00015 -0.00031
O22 0.00103 0.00141 -0.04358
O23 -0.00012 0.00065 0.00022
O24 -0.00129 0.00081 -0.00822
O25 -0.00898 0.02533 -0.00871
O26 -0.00011 0.00105 0.00135
O27 0.00083 0.00185 -0.00190
O28 0.00101 0.00452 -0.00562
Al1 -0.00082 -0.00208 -0.00120
Al2 0.01051 0.00174 -0.05034
Al3 0.00144 0.00021 -0.00246
Al4 -0.00118 0.00143 -0.01897
Al5 -0.00030 -0.00022 -0.00071
Al6 -0.01774 -0.02145 -0.06997
Al7 0.00001 0.00017 -0.00091
Al8 0.01305 0.00989 -0.05278
Al9 -0.00003 -0.00216 0.00163
Al10 0.00069 -0.00067 0.02275
Al11 -0.00026 0.00090 0.00161
Al12 -0.00022 0.00097 0.01089
Al13 0.00019 -0.00132 0.00031
Al14 0.00599 -0.00795 0.01752
Al15 0.00025 0.00022 0.00144
Al16 -0.00561 0.00690 0.01502
K1 0.00008 0.00173 -0.00081
K2 0.00072 0.00176 -0.00513
Gd1 0.00363 -0.00577 -0.00076
Gd2 -0.00475 -0.01148 0.00942

O4 moved by -0.00002 0.00000 0.01500
O1 0.00115 -0.00075 -0.00114
O2 -0.00498 -0.00786 -0.01486
O3 0.00008 0.00045 -0.00013
O4 0.01341 -0.00186 -0.24763
O5 -0.00133 0.00029 0.04603
O6 -0.00042 0.00028 0.00087
O7 0.00044 -0.00072 -0.00058
O8 0.00251 -0.00270 0.00568
O9 -0.00075 0.00030 -0.00116
O10 0.00228 0.00186 -0.01571
O11 0.00022 0.00365 0.00670
O12 0.00056 0.00000 0.00087
O13 0.00013 0.00081 -0.00160
O14 -0.01045 0.02613 0.00708
O15 -0.00029 -0.00055 0.00275
O16 0.00096 -0.00141 0.00495
O17 0.00001 -0.00015 -0.00040
O18 -0.00016 -0.00018 0.01075
O19 0.00299 0.00000 0.00874
O20 0.00014 0.00008 -0.00152
O21 -0.00082 -0.00151 0.00151
O22 -0.00050 -0.00039 0.04369
O23 0.00057 -0.00166 0.00083
O24 -0.00034 0.00076 0.00940
O25 0.00964 -0.02634 0.00663
O26 -0.00046 -0.00187 0.00069
O27 0.00081 -0.00018 0.00071
O28 -0.00149 -0.00557 0.00454
Al1 -0.00090 -0.00197 0.00116
Al2 -0.01073 -0.00646 0.05057
Al3 0.00029 0.00391 0.00253
Al4 -0.00057 0.00245 0.01894
Al5 -0.00028 -0.00124 0.00090
Al6 0.01504 0.01588 0.06451
Al7 0.00058 0.00130 0.00072
Al8 -0.01647 -0.01193 0.05677
Al9 0.00015 -0.00120 -0.00063
Al10 -0.00070 -0.00277 -0.02374
Al11 0.00014 0.00242 -0.00262
Al12 0.00035 0.00248 -0.00987
Al13 -0.00006 0.00053 -0.00133
Al14 -0.00623 0.00725 -0.01643
Al15 -0.00039 0.00057 -0.00042
Al16 0.00568 -0.00599 -0.01610
K1 -0.00042 -0.00174 0.00039
K2 -0.00046 -0.00157 0.00565
Gd1 0.00169 0.00578 -0.00520
Gd2 -0.00061 0.01135 -0.00351

O4 moved by 0.00000 -0.01500 0.00000
O1 -0.00050 -0.01039 0.00528
O2 -0.02151 -0.02560 0.00636
O3 -0.00005 -0.00474 -0.00030
O4 0.13920 0.23092 0.00540
O5 -0.00005 0.01131 -0.00309
O6 -0.00101 -0.00370 0.00110
O7 0.00139 -0.00629 0.00019
O8 -0.00378 0.01932 -0.00420
O9 0.00004 -0.00692 -0.00259
O10 -0.04201 -0.03132 -0.00089
O11 -0.00046 0.00433 -0.00391
O12 -0.00019 -0.00494 -0.00134
O13 0.00080 -0.00604 -0.00009
O14 0.01212 -0.01878 -0.02647
O15 -0.00053 -0.00354 0.00088
O16 0.00064 0.00154 -0.00031
O17 0.00025 -0.00463 -0.00127
O18 0.00100 0.00486 0.00021
O19 -0.00181 0.01802 0.00566
O20 -0.00060 -0.00573 -0.00090
O21 -0.00076 -0.00527 0.00131
O22 0.00040 0.01210 0.00606
O23 0.00037 -0.00367 0.00142
O24 -0.00111 0.00534 0.00068
O25 0.01192 -0.02033 0.02340
O26 -0.00134 -0.00756 0.00418
O27 0.00093 -0.00207 -0.00030
O28 0.00002 0.00355 0.00337
Al1 -0.00092 0.00755 0.00085
Al2 -0.05417 -0.05886 0.00261
Al3 0.00036 0.01638 0.00150
Al4 -0.00313 0.01164 -0.00339
Al5 0.00029 0.00726 0.00139
Al6 -0.01532 -0.06359 -0.02365
Al7 0.00094 0.00807 -0.00122
Al8 -0.01486 -0.05887 0.01689
Al9 0.00015 0.00398 0.00009
Al10 -0.00084 -0.00724 -0.00081
Al11 -0.00015 0.00424 0.00011
Al12 0.00053 0.00081 0.00065
Al13 -0.00074 0.00593 -0.00187
Al14 -0.00251 -0.01645 -0.00283
Al15 -0.00047 0.00717 0.00171
Al16 -0.00281 -0.01769 0.00533
K1 -0.00013 0.00506 0.00107
K2 0.00072 -0.00469 -0.00029
Gd1 0.00119 0.01108 -0.00789
Gd2 -0.00150 -0.00153 -0.01010

O4 moved by 0.00000 0.01500 0.00000
O1 0.00158 0.01039 0.00143
O2 0.02092 0.02603 -0.01325
O3 0.00021 0.00553 0.00084
O4 -0.13774 -0.22871 -0.00597
O5 0.00085 -0.01009 0.00236
O6 0.00022 0.00495 -0.00059
O7 -0.00074 0.00486 0.00018
O8 0.00362 -0.01858 0.00351
O9 -0.00021 0.00617 0.00206
O10 0.04164 0.03200 0.00120
O11 -0.00033 -0.00550 0.00442
O12 0.00099 0.00372 0.00085
O13 -0.00146 0.00751 -0.00029
O14 -0.01170 0.01767 0.02644
O15 -0.00044 0.00357 0.00005
O16 0.00033 -0.00162 -0.00061
O17 -0.00070 0.00566 0.00025
O18 0.00064 -0.00652 -0.00141
O19 0.00131 -0.01731 -0.00352
O20 0.00116 0.00653 -0.00110
O21 -0.00089 0.00362 -0.00011
O22 0.00005 -0.01113 -0.00481
O23 0.00008 0.00263 -0.00041
O24 -0.00054 -0.00361 0.00052
O25 -0.01112 0.01919 -0.02491
O26 0.00077 0.00680 -0.00221
O27 0.00073 0.00371 -0.00089
O28 -0.00046 -0.00450 -0.00440
Al1 -0.00081 -0.01161 -0.00089
Al2 0.05703 0.05432 -0.00262
Al3 0.00137 -0.01239 -0.00146
Al4 0.00134 -0.00765 0.00336
Al5 -0.00088 -0.00875 -0.00122
Al6 0.01452 0.06107 0.02099
Al7 -0.00036 -0.00662 0.00106
Al8 0.01264 0.05893 -0.01417
Al9 -0.00003 -0.00736 0.00091
Al10 0.00067 0.00397 -0.00021
Al11 0.00004 -0.00084 -0.00114
Al12 -0.00040 0.00249 0.00035
Al13 0.00088 -0.00672 0.00088
Al14 0.00238 0.01549 0.00390
Al15 0.00034 -0.00640 -0.00073
Al16 0.00295 0.01830 -0.00638
K1 -0.00021 -0.00506 -0.00147
K2 -0.00057 0.00529 0.00109
Gd1 0.00411 -0.01112 0.00186
Gd2 -0.00382 0.00170 0.01622

O5 moved by -0.01500 0.00000 0.00000
O1 -0.00066 0.00231 0.00387
O2 -0.00061 -0.00042 -0.00317
O3 0.00018 0.00105 0.00046
O4 0.00081 -0.00116 0.00161
O5 0.27415 -0.07340 -0.06262
O6 -0.00042 0.00103 0.00028
O7 0.00015 -0.00010 0.00021
O8 -0.05093 0.00325 -0.00544
O9 -0.00025 -0.00008 -0.00026
O10 0.00032 0.00064 -0.00044
O11 -0.00068 -0.00074 0.00099
O12 0.00063 -0.00003 -0.00044
O13 -0.00021 0.00131 -0.00035
O14 -0.00002 -0.00098 0.00036
O15 0.00102 -0.00032 0.00147
O16 0.00281 0.00385 0.00405
O17 -0.00033 0.00099 -0.00052
O18 -0.04774 -0.00309 -0.00227
O19 0.00029 -0.00019 0.00102
O20 0.00039 0.00082 -0.00131
O21 -0.00075 -0.00045 0.00066
O22 0.00131 -0.00042 -0.00135
O23 0.00058 0.00053 0.00085
O24 -0.00283 0.01476 -0.00797
O25 -0.00353 0.01859 0.01094
O26 -0.00030 -0.00008 0.00115
O27 0.00058 0.00126 -0.00070
O28 -0.02007 -0.02639 -0.00187
Al1 -0.00104 -0.00326 -0.00006
Al2 0.00132 -0.00130 -0.00243
Al3 0.00082 0.00204 -0.00005
Al4 0.00255 0.00207 -0.00250
Al5 -0.00016 -0.00148 0.00013
Al6 -0.00071 -0.00047 -0.00063
Al7 0.00043 -0.00004 -0.00026
Al8 -0.03004 -0.00762 -0.00660
Al9 0.00018 -0.00218 0.00052
Al10 -0.06320 0.03028 0.07412
Al11 0.00006 -0.00034 -0.00006
Al12 -0.00742 0.00758 -0.00513
Al13 -0.00009 -0.00111 -0.00059
Al14 -0.05948 0.02942 0.00127
Al15 -0.00015 -0.00013 0.00062
Al16 0.00208 0.00348 0.00148
K1 -0.00032 -0.00040 -0.00028
K2 -0.00212 0.00049 0.00014
Gd1 0.00603 -0.00076 -0.00237
Gd2 -0.00263 0.00123 0.00345

O5 moved by 0.01500 0.00000 0.00000
O1 0.00175 -0.00229 0.00284
O2 -0.00050 0.00044 -0.00355
O3 -0.00002 -0.00027 0.00008
O4 -0.00151 -0.00026 -0.00183
O5 -0.28199 0.08032 0.06031
O6 -0.00037 0.00021 0.00023
O7 0.00051 -0.00133 0.00016
O8 0.05073 -0.00250 0.00407
O9 0.00010 -0.00070 -0.00029
O10 0.00036 0.00076 0.00080
O11 -0.00010 -0.00054 -0.00047
O12 0.00016 -0.00121 -0.00007
O13 -0.00045 0.00013 -0.00002
O14 0.00017 0.00020 0.00018
O15 -0.00198 0.00032 -0.00054
O16 -0.00174 -0.00393 -0.00505
O17 -0.00012 0.00003 -0.00051
O18 0.04954 0.00148 0.00193
O19 -0.00086 0.00097 0.00100
O20 0.00018 -0.00004 -0.00069
O21 -0.00090 -0.00121 0.00054
O22 -0.00090 0.00142 0.00229
O23 -0.00014 -0.00156 0.00018
O24 0.00101 -0.01310 0.00913
O25 0.00389 -0.01937 -0.01286
O26 -0.00026 -0.00069 0.00085
O27 0.00108 0.00039 -0.00049
O28 0.01956 0.02493 0.00082
Al1 -0.00068 -0.00079 0.00002
Al2 0.00051 -0.00276 0.00259
Al3 0.00090 0.00199 0.00008
Al4 -0.00423 0.00201 0.00243
Al5 -0.00043 0.00002 0.00005
Al6 0.00122 -0.00102 0.00045
Al7 0.00015 0.00150 0.00008
Al8 0.02920 0.00827 0.00556
Al9 -0.00007 -0.00118 0.00049
Al10 0.06308 -0.03249 -0.07210
Al11 -0.00018 0.00374 -0.00096
Al12 0.00744 -0.00430 0.00619
Al13 0.00023 0.00032 -0.00041
Al14 0.06838 -0.03562 -0.00033
Al15 0.00002 0.00091 0.00038
Al16 -0.00185 -0.00258 -0.00256
K1 -0.00002 0.00040 -0.00013
K2 0.00247 -0.00048 0.00027
Gd1 -0.00070 0.00073 -0.00363
Gd2 -0.00264 -0.00129 0.00252

O5 moved by 0.00002 0.00000 -0.01500
O1 0.00171 -0.00557 0.00176
O2 0.00026 0.00424 -0.01091
O3 -0.00005 -0.00074 -0.00103
O4 0.00102 -0.00347 -0.04647
O5 -0.05600 0.10437 0.33837
O6 -0.00037 -0.00028 -0.00009
O7 0.00049 -0.00156 -0.00042
O8 -0.00118 -0.00048 -0.00943
O9 -0.00049 0.00093 0.00061
O10 -0.00194 -0.00347 -0.00622
O11 0.00032 0.00320 -0.00407
O12 0.00022 -0.00174 0.00242
O13 -0.00016 0.00182 -0.00131
O14 0.00022 0.00071 -0.00918
O15 0.00088 0.00089 0.00252
O16 0.00500 -0.01660 -0.00602
O17 0.00008 -0.00014 0.00030
O18 -0.00598 -0.00035 -0.00723
O19 -0.00113 0.00145 -0.01092
O20 -0.00002 -0.00056 -0.00026
O21 -0.00073 -0.00195 0.00135
O22 -0.00121 0.00280 -0.03548
O23 -0.00044 -0.00401 -0.00114
O24 -0.00913 0.02405 -0.00031
O25 0.01473 -0.03548 -0.01055
O26 -0.00030 -0.00122 -0.00139
O27 0.00187 -0.00243 0.00065
O28 -0.00152 -0.00313 0.01419
Al1 -0.00066 0.00029 0.00083
Al2 -0.00644 -0.00911 0.01940
Al3 0.00045 -0.00027 0.00195
Al4 -0.00311 0.00694 0.01022
Al5 -0.00054 -0.00078 -0.00097
Al6 0.00049 -0.00208 0.02291
Al7 0.00038 0.00202 0.00238
Al8 -0.00667 -0.00457 -0.04173
Al9 0.00003 -0.00135 -0.00014
Al10 0.07339 -0.05384 -0.16947
Al11 0.00031 0.00981 -0.00370
Al12 -0.00568 -0.01134 -0.00497
Al13 0.00027 0.00179 0.00049
Al14 -0.00324 -0.00244 -0.04799
Al15 -0.00009 0.00162 -0.00209
Al16 0.00484 -0.00895 0.01320
K1 -0.00021 0.00035 0.00129
K2 -0.00098 -0.00196 -0.00530
Gd1 0.00160 0.00376 -0.01134
Gd2 -0.00030 0.00886 0.01528

O5 moved by -0.00002 0.00000 0.01500
O1 -0.00062 0.00559 0.00497
O2 -0.00134 -0.00421 0.00424
O3 0.00021 0.00154 0.00157
O4 -0.00166 0.00198 0.04517
O5 0.06791 -0.10626 -0.34682
O6 -0.00042 0.00153 0.00059
O7 0.00016 0.00013 0.00080
O8 0.00101 0.00125 0.00902
O9 0.00033 -0.00170 -0.00115
O10 0.00257 0.00487 0.00664
O11 -0.00115 -0.00450 0.00455
O12 0.00058 0.00052 -0.00294
O13 -0.00050 -0.00037 0.00095
O14 -0.00004 -0.00158 0.00973
O15 -0.00184 -0.00085 -0.00161
O16 -0.00410 0.01672 0.00507
O17 -0.00053 0.00118 -0.00133
O18 0.00761 -0.00132 0.00588
O19 0.00058 -0.00068 0.01293
O20 0.00059 0.00136 -0.00174
O21 -0.00092 0.00031 -0.00017
O22 0.00171 -0.00175 0.03720
O23 0.00089 0.00301 0.00217
O24 0.00756 -0.02248 0.00130
O25 -0.01407 0.03437 0.00872
O26 -0.00026 0.00046 0.00340
O27 -0.00023 0.00411 -0.00186
O28 0.00131 0.00240 -0.01524
Al1 -0.00107 -0.00435 -0.00088
Al2 0.00804 0.00506 -0.01948
Al3 0.00128 0.00429 -0.00193
Al4 0.00140 -0.00287 -0.01036
Al5 -0.00004 -0.00070 0.00114
Al6 0.00018 0.00077 -0.02313
Al7 0.00020 -0.00058 -0.00256
Al8 0.00363 0.00288 0.03806
Al9 0.00008 -0.00204 0.00116
Al10 -0.08170 0.05621 0.18068
Al11 -0.00043 -0.00648 0.00270
Al12 0.00577 0.01480 0.00615
Al13 -0.00014 -0.00261 -0.00149
Al14 0.00252 0.00196 0.04890
Al15 -0.00004 -0.00085 0.00309
Al16 -0.00479 0.00988 -0.01410
K1 -0.00014 -0.00035 -0.00170
K2 0.00125 0.00214 0.00561
Gd1 0.00369 -0.00386 0.00531
Gd2 -0.00506 -0.00896 -0.00926

O5 moved by 0.00000 -0.01500 0.00000
O1 0.00216 -0.00790 -0.00111
O2 -0.00068 0.00136 -0.00259
O3 -0.00036 -0.00393 -0.00068
O4 0.00062 0.01000 0.00022
O5 -0.07676 0.20740 0.10569
O6 -0.00081 -0.00378 0.00117
O7 0.00111 -0.00504 -0.00015
O8 0.00131 0.01735 0.00324
O9 0.00034 -0.00532 -0.00034
O10 0.00028 0.00567 -0.00411
O11 -0.00050 0.00584 0.00411
O12 -0.00019 -0.00719 0.00088
O13 -0.00044 -0.00361 0.00042
O14 -0.00064 0.00476 -0.00084
O15 -0.00082 -0.00702 0.00223
O16 0.00829 -0.01675 -0.01861
O17 0.00045 -0.00576 -0.00110
O18 0.00029 0.01715 -0.00638
O19 -0.00096 0.00646 -0.00052
O20 -0.00079 -0.00590 -0.00142
O21 -0.00038 -0.00719 0.00192
O22 0.00026 0.01255 -0.00580
O23 -0.00098 -0.00658 -0.00113
O24 0.01241 -0.01810 0.02217
O25 0.01875 -0.03143 -0.03186
O26 -0.00044 -0.00391 0.00038
O27 0.00233 -0.00519 -0.00029
O28 -0.02515 -0.02134 -0.00098
Al1 -0.00085 0.00545 0.00144
Al2 0.00092 -0.01044 -0.00272
Al3 0.00079 0.00586 -0.00092
Al4 -0.00518 0.00027 0.01135
Al5 -0.00005 0.00695 0.00003
Al6 -0.00058 -0.01171 0.00196
Al7 -0.00006 0.00684 0.00051
Al8 -0.00445 -0.05080 -0.01210
Al9 0.00015 0.00646 -0.00075
Al10 0.02640 -0.05466 -0.04729
Al11 -0.00012 0.01469 -0.00129
Al12 0.00602 0.01155 -0.01330
Al13 0.00001 0.00661 -0.00054
Al14 0.03769 -0.06821 -0.00466
Al15 0.00022 0.00885 -0.00009
Al16 -0.00218 -0.01797 -0.00417
K1 -0.00002 0.00207 -0.00002
K2 0.00188 -0.00305 -0.00021
Gd1 0.00225 0.01888 -0.00298
Gd2 -0.00154 -0.00026 0.01120

O5 moved by 0.00000 0.01500 0.00000
O1 -0.00105 0.00790 0.00777
O2 -0.00042 -0.00144 -0.00412
O3 0.00052 0.00472 0.00122
O4 -0.00129 -0.01141 -0.00040
O5 0.07679 -0.20262 -0.10447
O6 0.00001 0.00502 -0.00065
O7 -0.00045 0.00361 0.00052
O8 -0.00142 -0.01662 -0.00357
O9 -0.00051 0.00456 -0.00021
O10 0.00040 -0.00416 0.00447
O11 -0.00029 -0.00701 -0.00359
O12 0.00098 0.00597 -0.00138
O13 -0.00021 0.00505 -0.00081
O14 0.00078 -0.00548 0.00137
O15 -0.00015 0.00704 -0.00130
O16 -0.00751 0.01694 0.01806
O17 -0.00090 0.00679 0.00007
O18 0.00126 -0.01897 0.00501
O19 0.00040 -0.00569 0.00252
O20 0.00135 0.00669 -0.00059
O21 -0.00127 0.00555 -0.00072
O22 0.00019 -0.01159 0.00668
O23 0.00145 0.00556 0.00217
O24 -0.01372 0.01940 -0.02051
O25 -0.01775 0.02992 0.02914
O26 -0.00013 0.00311 0.00162
O27 -0.00069 0.00685 -0.00090
O28 0.02409 0.01996 -0.00009
Al1 -0.00088 -0.00950 -0.00147
Al2 0.00082 0.00652 0.00270
Al3 0.00094 -0.00179 0.00099
Al4 0.00345 0.00368 -0.01135
Al5 -0.00053 -0.00843 0.00016
Al6 0.00112 0.01012 -0.00214
Al7 0.00064 -0.00539 -0.00068
Al8 0.00270 0.05102 0.01003
Al9 -0.00003 -0.00984 0.00176
Al10 -0.02702 0.05082 0.04722
Al11 0.00000 -0.01136 0.00026
Al12 -0.00586 -0.00822 0.01421
Al13 0.00012 -0.00741 -0.00047
Al14 -0.03515 0.06659 0.00555
Al15 -0.00036 -0.00808 0.00108
Al16 0.00233 0.01858 0.00322
K1 -0.00032 -0.00209 -0.00039
K2 -0.00172 0.00357 0.00030
Gd1 0.00305 -0.01887 -0.00303
Gd2 -0.00378 0.00043 -0.00525

O15 moved by -0.00525 -0.01405 0.00000
O1 0.00082 0.01081 0.00272
O2 -0.00062 -0.00873 -0.00349
O3 0.00007 0.00207 0.00392
O4 -0.00074 -0.00407 0.00025
O5 0.00062 -0.00608 0.00102
O6 -0.00324 -0.01801 0.01754
O7 0.00002 0.00072 -0.00135
O8 0.00114 -0.00671 0.00432
O9 -0.00191 -0.00864 -0.00551
O10 0.00069 0.00224 0.00138
O11 0.00401 -0.01363 -0.01372
O12 0.00123 -0.00708 -0.00059
O13 0.00023 -0.00259 -0.00076
O14 -0.00003 0.00108 -0.00438
O15 0.01704 0.60250 0.00323
O16 0.00035 -0.01008 -0.00047
O17 -0.01751 -0.04120 -0.02752
O18 -0.00141 -0.01217 -0.00270
O19 0.00161 -0.00660 -0.00122
O20 0.00128 0.00368 -0.00594
O21 0.00948 -0.01075 0.00300
O22 -0.00047 -0.00702 -0.00103
O23 0.00169 -0.00776 0.00136
O24 -0.02291 -0.02627 -0.00266
O25 -0.00148 0.00291 0.00507
O26 -0.00261 -0.00794 0.00324
O27 0.00139 -0.00927 0.00158
O28 0.01661 -0.02934 0.01957
Al1 -0.00015 -0.01084 0.00126
Al2 0.00007 0.00588 -0.00151
Al3 0.00193 0.00985 0.00183
Al4 -0.00060 -0.00733 -0.00089
Al5 -0.00660 0.00742 0.01010
Al6 0.00268 0.00517 0.00587
Al7 -0.00352 0.00727 -0.00667
Al8 0.00377 0.00790 -0.00869
Al9 -0.00210 -0.22635 0.02977
Al10 0.00082 0.01053 0.00110
Al11 -0.00117 0.01420 -0.00216
Al12 -0.01850 -0.20703 -0.02546
Al13 0.00546 0.00930 -0.00717
Al14 -0.00375 0.01216 -0.00719
Al15 0.00739 0.01180 0.00399
Al16 -0.00205 0.01135 0.01008
K1 -0.00105 -0.00972 -0.00016
K2 0.00016 0.00540 0.00016
Gd1 0.01443 -0.05693 -0.00447
Gd2 -0.00261 0.01790 0.00331

O15 moved by 0.00525 0.01405 0.00000
O1 0.00028 -0.01082 0.00403
O2 -0.00048 0.00873 -0.00321
O3 0.00009 -0.00127 -0.00337
O4 0.00008 0.00262 -0.00062
O5 0.00017 0.00733 -0.00155
O6 0.00245 0.01908 -0.01685
O7 0.00063 -0.00213 0.00171
O8 -0.00130 0.00749 -0.00487
O9 0.00173 0.00782 0.00493
O10 -0.00004 -0.00083 -0.00100
O11 -0.00486 0.01238 0.01428
O12 -0.00042 0.00585 0.00008
O13 -0.00089 0.00404 0.00038
O14 0.00019 -0.00188 0.00495
O15 -0.01970 -0.60383 -0.00872
O16 0.00062 0.01009 -0.00046
O17 0.01673 0.04128 0.02582
O18 0.00308 0.01055 0.00150
O19 -0.00217 0.00738 0.00323
O20 -0.00074 -0.00282 0.00394
O21 -0.01119 0.00927 -0.00179
O22 0.00091 0.00805 0.00207
O23 -0.00123 0.00675 -0.00033
O24 0.02179 0.02850 0.00396
O25 0.00205 -0.00373 -0.00711
O26 0.00204 0.00716 -0.00123
O27 0.00024 0.01094 -0.00277
O28 -0.01737 0.02854 -0.02085
Al1 -0.00156 0.00675 -0.00131
Al2 0.00166 -0.00992 0.00155
Al3 -0.00020 -0.00582 -0.00178
Al4 -0.00114 0.01143 0.00083
Al5 0.00595 -0.00889 -0.00987
Al6 -0.00209 -0.00662 -0.00607
Al7 0.00408 -0.00581 0.00647
Al8 -0.00434 -0.00642 0.00888
Al9 0.00431 0.20419 -0.02539
Al10 -0.00093 -0.01391 -0.00211
Al11 0.00105 -0.01083 0.00114
Al12 0.01853 0.23063 0.03010
Al13 -0.00528 -0.01011 0.00620
Al14 0.00357 -0.01298 0.00827
Al15 -0.00745 -0.01103 -0.00302
Al16 0.00215 -0.01060 -0.01116
K1 0.00071 0.00973 -0.00025
K2 0.00019 -0.00540 0.00025
Gd1 -0.00920 0.05697 -0.00159
Gd2 -0.00270 -0.01791 0.00269

O15 moved by 0.00002 0.00000 -0.01500
O1 0.00034 0.00000 -0.00482
O2 -0.00035 0.00000 -0.00501
O3 -0.00048 0.00174 -0.00361
O4 -0.00036 -0.00030 -0.00247
O5 0.00140 0.00238 0.00181
O6 0.00412 0.01887 -0.00529
O7 0.00073 -0.00089 -0.00521
O8 -0.00032 0.00356 -0.00274
O9 -0.00032 -0.00356 -0.00274
O10 0.00073 0.00089 -0.00521
O11 0.00412 -0.01887 -0.00529
O12 0.00140 -0.00238 0.00181
O13 -0.00036 0.00030 -0.00247
O14 -0.00048 -0.00174 -0.00361
O15 0.01678 0.00000 0.08234
O16 0.00046 0.00000 0.00046
O17 -0.01126 -0.02570 -0.00091
O18 0.00072 -0.00116 0.00275
O19 0.00056 -0.00236 -0.00150
O20 0.00118 -0.00489 -0.00432
O21 -0.00405 0.00290 0.01289
O22 -0.00107 -0.00147 0.00107
O23 -0.00107 0.00147 0.00107
O24 -0.00405 -0.00290 0.01289
O25 0.00118 0.00489 -0.00432
O26 0.00056 0.00236 -0.00150
O27 0.00072 0.00116 0.00275
O28 -0.01126 0.02570 -0.00091
Al1 -0.00135 -0.00040 0.00878
Al2 0.00081 -0.00234 0.00317
Al3 0.00081 0.00234 0.00317
Al4 -0.00135 0.00040 0.00878
Al5 -0.00115 0.00454 0.00542
Al6 0.00233 0.00309 0.00682
Al7 0.00233 -0.00309 0.00682
Al8 -0.00115 -0.00454 0.00542
Al9 0.00030 0.02181 -0.03763
Al10 0.00011 -0.00098 -0.00383
Al11 0.00011 0.00098 -0.00383
Al12 0.00030 -0.02181 -0.03763
Al13 -0.00451 -0.00482 -0.00209
Al14 0.00434 -0.00442 -0.00545
Al15 0.00434 0.00442 -0.00545
Al16 -0.00451 0.00482 -0.00209
K1 0.00023 0.00000 0.00881
K2 0.00015 0.00000 0.00039
Gd1 0.00085 0.00000 -0.02004
Gd2 -0.00264 0.00000 0.00263

O15 moved by -0.00002 0.00000 0.01500
O1 0.00075 0.00000 0.01154
O2 -0.00075 0.00000 -0.00169
O3 0.00064 -0.00100 0.00413
O4 -0.00030 -0.00112 0.00210
O5 -0.00060 -0.00115 -0.00231
O6 -0.00498 -0.01782 0.00580
O7 -0.00008 -0.00059 0.00560
O8 0.00017 -0.00278 0.00223
O9 0.00017 0.00278 0.00223
O10 -0.00008 0.00059 0.00560
O11 -0.00498 0.01782 0.00580
O12 -0.00060 0.00115 -0.00231
O13 -0.00030 0.00112 0.00210
O14 0.00064 0.00100 0.00413
O15 -0.01713 0.00000 -0.08000
O16 0.00050 0.00000 -0.00139
O17 0.01072 0.02660 0.00002
O18 0.00091 -0.00050 -0.00395
O19 -0.00113 0.00316 0.00350
O20 -0.00060 0.00561 0.00233
O21 0.00232 -0.00445 -0.01173
O22 0.00153 0.00250 -0.00005
O23 0.00153 -0.00250 -0.00005
O24 0.00232 0.00445 -0.01173
O25 -0.00060 -0.00561 0.00233
O26 -0.00113 -0.00316 0.00350
O27 0.00091 0.00050 -0.00395
O28 0.01072 -0.02660 0.00002
Al1 -0.00038 -0.00359 -0.00882
Al2 0.00091 -0.00172 -0.00314
Al3 0.00091 0.00172 -0.00314
Al4 -0.00038 0.00359 -0.00882
Al5 0.00061 -0.00598 -0.00530
Al6 -0.00174 -0.00459 -0.00698
Al7 -0.00174 0.00459 -0.00698
Al8 0.00061 0.00598 -0.00530
Al9 -0.00020 -0.02418 0.03801
Al10 -0.00023 -0.00238 0.00283
Al11 -0.00023 0.00238 0.00283
Al12 -0.00020 0.02418 0.03801
Al13 0.00466 0.00402 0.00117
Al14 -0.00450 0.00366 0.00640
Al15 -0.00450 -0.00366 0.00640
Al16 0.00466 -0.00402 0.00117
K1 -0.00058 0.00000 -0.00908
K2 0.00019 0.00000 0.00002
Gd1 0.00423 0.00000 0.01352
Gd2 -0.00267 0.00000 0.00339

O17 moved by -0.01500 0.00000 0.00000
O1 0.00071 -0.00032 0.00097
O2 -0.00093 -0.00031 -0.00386
O3 0.00042 -0.00006 0.00061
O4 -0.00046 -0.00024 -0.00042
O5 0.00029 0.00130 0.00005
O6 0.00068 0.00058 -0.00126
O7 0.00171 -0.00089 0.00103
O8 0.00011 0.00075 -0.00021
O9 0.00021 -0.01393 -0.00914
O10 0.00041 0.00086 -0.00016
O11 -0.00004 -0.00183 -0.00041
O12 -0.01935 0.02373 -0.00171
O13 -0.00088 0.00046 0.00106
O14 -0.00002 -0.00025 -0.00017
O15 -0.00080 -0.01826 -0.01054
O16 0.00158 0.00115 -0.00175
O17 0.26677 0.05944 0.06026
O18 0.00100 -0.00060 -0.00047
O19 -0.00016 0.00030 0.00075
O20 -0.06780 -0.00380 -0.00664
O21 -0.05231 0.00116 0.01624
O22 -0.00003 0.00078 0.00043
O23 -0.00028 -0.00126 -0.00033
O24 -0.00181 0.00148 0.00213
O25 -0.00066 0.00199 -0.00232
O26 -0.00011 0.00023 0.00087
O27 0.00168 -0.00695 0.00400
O28 0.00075 -0.00062 0.00041
Al1 -0.00203 -0.00084 0.00372
Al2 0.00071 -0.00222 0.00008
Al3 0.00321 0.00175 0.00145
Al4 -0.00132 0.00142 0.00110
Al5 -0.02615 0.00886 0.00133
Al6 0.00057 -0.00066 0.00053
Al7 0.00083 0.00044 0.00015
Al8 0.00055 0.00008 -0.00001
Al9 -0.06386 -0.02605 -0.06357
Al10 0.00007 -0.00246 -0.00067
Al11 -0.00536 -0.00273 0.00738
Al12 0.00085 0.00569 -0.00058
Al13 -0.00144 -0.00007 -0.00306
Al14 -0.00054 -0.00141 -0.00014
Al15 -0.03516 -0.01761 0.00148
Al16 -0.00058 0.00027 -0.00065
K1 0.00000 0.00016 0.00028
K2 -0.00023 -0.00078 -0.00044
Gd1 0.00132 -0.00888 -0.00122
Gd2 -0.00213 0.00016 0.00343

O17 moved by 0.01500 0.00000 0.00000
O1 0.00042 0.00035 0.00569
O2 -0.00016 0.00034 -0.00282
O3 -0.00025 0.00082 -0.00006
O4 -0.00020 -0.00118 0.00005
O5 0.00050 -0.00005 -0.00056
O6 -0.00153 0.00066 0.00165
O7 -0.00107 -0.00054 -0.00051
O8 -0.00027 0.00004 -0.00034
O9 -0.00012 0.01334 0.00883
O10 0.00025 0.00058 0.00053
O11 -0.00076 0.00060 0.00092
O12 0.02028 -0.02551 0.00120
O13 0.00021 0.00093 -0.00144
O14 0.00017 -0.00053 0.00070
O15 -0.00043 0.01815 0.01144
O16 -0.00063 -0.00115 0.00084
O17 -0.26299 -0.05457 -0.06443
O18 0.00065 -0.00104 -0.00072
O19 -0.00041 0.00050 0.00125
O20 0.06801 0.00456 0.00361
O21 0.05014 -0.00281 -0.01408
O22 0.00048 0.00026 0.00060
O23 0.00073 0.00019 0.00138
O24 0.00014 0.00018 -0.00092
O25 0.00120 -0.00273 0.00029
O26 -0.00044 -0.00102 0.00114
O27 0.00009 0.00872 -0.00531
O28 -0.00119 -0.00040 -0.00143
Al1 0.00017 -0.00319 -0.00366
Al2 0.00102 -0.00185 -0.00004
Al3 -0.00154 0.00232 -0.00147
Al4 -0.00041 0.00260 -0.00112
Al5 0.02631 -0.01145 -0.00267
Al6 0.00002 -0.00081 -0.00070
Al7 -0.00017 0.00100 -0.00034
Al8 -0.00112 0.00137 0.00019
Al9 0.06550 0.02410 0.06896
Al10 -0.00018 -0.00091 -0.00035
Al11 0.00534 0.00611 -0.00840
Al12 -0.00075 -0.00229 0.00158
Al13 0.00144 -0.00060 0.00199
Al14 0.00040 0.00059 0.00113
Al15 0.02986 0.01424 -0.00025
Al16 0.00071 0.00051 -0.00036
K1 -0.00033 -0.00015 -0.00069
K2 0.00058 0.00077 0.00085
Gd1 0.00354 0.00915 -0.00476
Gd2 -0.00319 -0.00019 0.00259

O17 moved by 0.00002 0.00000 -0.01500
O1 -0.00130 0.00769 0.00227
O2 -0.00083 -0.00338 -0.00769
O3 -0.00041 0.00001 -0.01087
O4 -0.00031 -0.00148 -0.00030
O5 0.00039 0.00003 0.00056
O6 -0.00219 0.00683 -0.03574
O7 0.00218 -0.00622 -0.04390
O8 -0.00001 -0.00071 0.00046
O9 -0.01150 -0.03303 -0.01258
O10 0.00071 0.00164 -0.00012
O11 -0.00006 -0.00226 -0.00141
O12 -0.00100 -0.00012 0.01442
O13 0.00185 -0.00318 -0.00524
O14 -0.00009 0.00021 -0.00110
O15 -0.00963 -0.02493 -0.00007
O16 -0.00053 0.00128 0.00009
O17 0.05671 0.09392 0.30556
O18 0.00074 -0.00127 -0.00043
O19 -0.00014 -0.00013 -0.00012
O20 -0.01010 0.00016 -0.00676
O21 0.01974 0.00032 -0.00669
O22 0.00014 0.00052 -0.00001
O23 -0.00062 0.00264 -0.00330
O24 -0.00237 -0.00130 0.00115
O25 0.00031 -0.00027 0.00101
O26 -0.00031 -0.00003 -0.00771
O27 0.00547 0.01996 -0.00548
O28 0.00069 -0.00247 0.00142
Al1 0.00834 -0.00821 0.01767
Al2 0.00070 -0.00002 0.00034
Al3 0.00330 0.00668 0.01105
Al4 -0.00057 -0.00209 0.00047
Al5 0.00789 -0.00595 -0.04425
Al6 0.00057 -0.00037 0.00154
Al7 0.00018 0.00010 0.02168
Al8 -0.00029 0.00141 -0.00128
Al9 -0.06655 -0.03635 -0.13376
Al10 0.00005 -0.00176 -0.00097
Al11 0.00486 -0.00648 -0.00358
Al12 -0.00047 0.00906 0.00100
Al13 -0.00641 -0.00900 0.01447
Al14 -0.00028 0.00081 -0.00103
Al15 0.00309 0.00033 -0.04357
Al16 -0.00030 0.00134 0.00091
K1 -0.00033 -0.00052 0.00391
K2 -0.00010 0.00212 -0.00047
Gd1 0.00156 -0.00298 -0.02915
Gd2 -0.00279 -0.00256 0.00760

O17 moved by -0.00002 0.00000 0.01500
O1 0.00236 -0.00763 0.00448
O2 -0.00027 0.00337 0.00100
O3 0.00057 0.00076 0.01142
O4 -0.00034 0.00004 -0.00006
O5 0.00040 0.00120 -0.00107
O6 0.00148 -0.00565 0.03695
O7 -0.00143 0.00466 0.04337
O8 -0.00015 0.00149 -0.00100
O9 0.01128 0.03196 0.01223
O10 -0.00005 -0.00019 0.00050
O11 -0.00073 0.00103 0.00190
O12 0.00163 -0.00092 -0.01502
O13 -0.00248 0.00458 0.00492
O14 0.00025 -0.00098 0.00164
O15 0.00879 0.02506 0.00085
O16 0.00149 -0.00127 -0.00104
O17 -0.06728 -0.09390 -0.31198
O18 0.00091 -0.00039 -0.00077
O19 -0.00042 0.00092 0.00213
O20 0.01053 0.00060 0.00493
O21 -0.02160 -0.00200 0.00777
O22 0.00031 0.00050 0.00104
O23 0.00110 -0.00371 0.00429
O24 0.00073 0.00294 0.00002
O25 0.00026 -0.00054 -0.00298
O26 -0.00028 -0.00085 0.00972
O27 -0.00392 -0.01845 0.00420
O28 -0.00115 0.00144 -0.00246
Al1 -0.00991 0.00414 -0.01777
Al2 0.00103 -0.00401 -0.00031
Al3 -0.00159 -0.00261 -0.01111
Al4 -0.00115 0.00610 -0.00053
Al5 -0.00591 0.00169 0.04126
Al6 0.00002 -0.00110 -0.00172
Al7 0.00031 0.00153 -0.02191
Al8 -0.00030 0.00005 0.00145
Al9 0.07419 0.03667 0.14363
Al10 -0.00017 -0.00161 -0.00003
Al11 -0.00500 0.00994 0.00270
Al12 0.00058 -0.00569 0.00002
Al13 0.00667 0.00833 -0.01541
Al14 0.00015 -0.00159 0.00204
Al15 -0.00299 0.00066 0.04450
Al16 0.00043 -0.00055 -0.00190
K1 -0.00002 0.00047 -0.00432
K2 0.00044 -0.00213 0.00087
Gd1 0.00377 0.00307 0.02313
Gd2 -0.00252 0.00258 -0.00157

O17 moved by 0.00000 -0.01500 0.00000
O1 0.00224 0.00246 0.01122
O2 -0.00146 -0.00697 -0.00630
O3 0.00049 0.00622 0.00028
O4 -0.00076 -0.00585 0.00047
O5 0.00088 -0.00564 -0.00091
O6 0.00051 0.01269 -0.00213
O7 -0.00075 0.01092 -0.00061
O8 -0.00003 -0.00550 0.00126
O9 -0.01641 -0.03251 -0.03531
O10 -0.00007 -0.00243 0.00133
O11 0.00064 -0.00667 -0.00324
O12 0.02636 -0.02142 0.00256
O13 -0.00055 0.00478 -0.00523
O14 0.00034 -0.00347 0.00029
O15 -0.01778 -0.03710 -0.02536
O16 0.00088 -0.00787 0.00152
O17 0.05757 0.20882 0.09419
O18 -0.00009 -0.00769 -0.00180
O19 0.00095 -0.00542 0.00073
O20 -0.00112 0.02246 0.00191
O21 0.00142 0.02036 -0.00355
O22 -0.00004 -0.00574 0.00051
O23 -0.00051 0.00349 0.00369
O24 -0.00297 -0.00879 -0.00218
O25 0.00135 -0.00773 0.00275
O26 0.00003 0.00279 0.00032
O27 -0.00674 -0.01654 0.02138
O28 -0.00011 -0.00865 0.00143
Al1 -0.00109 -0.01521 -0.00399
Al2 0.00093 0.00644 -0.00108
Al3 0.00550 0.00291 0.01259
Al4 0.00011 0.00569 -0.00306
Al5 0.00362 -0.05101 -0.00766
Al6 0.00040 0.00567 0.00040
Al7 0.00050 -0.00828 0.00207
Al8 -0.00119 0.00895 -0.00227
Al9 -0.02358 -0.05456 -0.03206
Al10 -0.00006 0.00759 0.00057
Al11 -0.00386 0.00968 -0.01445
Al12 -0.00142 0.01665 0.00284
Al13 0.00305 -0.01539 -0.00338
Al14 0.00020 0.00963 0.00016
Al15 -0.01650 -0.05867 -0.00209
Al16 0.00040 0.00869 0.00236
K1 -0.00017 -0.00202 0.00072
K2 -0.00018 0.00599 0.00119
Gd1 -0.00909 0.00624 -0.01213
Gd2 -0.00183 0.01197 0.00005

O17 moved by 0.00000 0.01500 0.00000
O1 -0.00118 -0.00258 -0.00464
O2 0.00035 0.00701 -0.00043
O3 -0.00033 -0.00544 0.00025
O4 0.00010 0.00444 -0.00085
O5 -0.00008 0.00691 0.00041
O6 -0.00133 -0.01144 0.00242
O7 0.00142 -0.01231 0.00120
O8 -0.00013 0.00631 -0.00181
O9 0.01588 0.03098 0.03403
O10 0.00072 0.00386 -0.00097
O11 -0.00145 0.00546 0.00378
O12 -0.02496 0.01987 -0.00306
O13 -0.00014 -0.00326 0.00485
O14 -0.00018 0.00268 0.00026
O15 0.01732 0.03784 0.02701
O16 0.00008 0.00792 -0.00245
O17 -0.05638 -0.20418 -0.09369
O18 0.00175 0.00607 0.00062
O19 -0.00152 0.00623 0.00128
O20 0.00157 -0.02177 -0.00363
O21 -0.00290 -0.02220 0.00450
O22 0.00049 0.00680 0.00053
O23 0.00094 -0.00443 -0.00265
O24 0.00135 0.01053 0.00341
O25 -0.00080 0.00701 -0.00482
O26 -0.00057 -0.00348 0.00167
O27 0.00821 0.01792 -0.02220
O28 -0.00033 0.00767 -0.00248
Al1 -0.00064 0.01134 0.00388
Al2 0.00079 -0.01051 0.00113
Al3 -0.00376 0.00103 -0.01253
Al4 -0.00185 -0.00161 0.00306
Al5 -0.00291 0.04812 0.00560
Al6 0.00018 -0.00716 -0.00058
Al7 0.00014 0.00958 -0.00223
Al8 0.00061 -0.00753 0.00247
Al9 0.02381 0.05089 0.03339
Al10 -0.00006 -0.01101 -0.00160
Al11 0.00372 -0.00643 0.01341
Al12 0.00156 -0.01334 -0.00185
Al13 -0.00296 0.01440 0.00245
Al14 -0.00034 -0.01048 0.00085
Al15 0.01326 0.05742 0.00309
Al16 -0.00028 -0.00794 -0.00340
K1 -0.00017 0.00209 -0.00114
K2 0.00052 -0.00601 -0.00078
Gd1 0.01392 -0.00521 0.00625
Gd2 -0.00348 -0.01206 0.00595

O18 moved by -0.01500 0.00000 0.00000
O1 0.00073 -0.00020 0.00284
O2 -0.00040 -0.00016 -0.00220
O3 -0.00011 -0.00004 0.00003
O4 0.00012 -0.00055 0.00080
O5 -0.04830 0.00005 -0.00753
O6 -0.00032 0.00018 0.00035
O7 0.00042 -0.00078 0.00018
O8 0.00129 0.00109 0.00035
O9 -0.00002 -0.00055 0.00002
O10 0.00001 0.00044 -0.00029
O11 -0.00244 0.01244 -0.00809
O12 0.00015 -0.00211 0.00079
O13 -0.00036 0.00062 -0.00018
O14 0.00030 -0.00121 0.00187
O15 -0.00286 -0.00149 0.00037
O16 -0.01658 -0.01726 -0.00365
O17 -0.00005 -0.00040 -0.00060
O18 0.33914 0.07779 0.00829
O19 0.00250 0.00110 -0.00270
O20 0.00006 -0.00027 -0.00101
O21 -0.00078 -0.00182 0.00075
O22 -0.05126 -0.00171 0.02160
O23 -0.00074 -0.00266 -0.00102
O24 -0.01433 -0.02518 -0.00144
O25 0.00030 -0.00027 -0.00253
O26 0.00046 0.00050 0.00107
O27 0.00163 -0.00010 -0.00071
O28 0.00049 0.00699 0.00421
Al1 -0.00078 -0.00164 0.00021
Al2 0.00001 -0.00162 -0.00009
Al3 0.00104 0.00157 -0.00030
Al4 -0.00213 0.00206 0.00007
Al5 -0.00053 0.00001 -0.00023
Al6 0.00425 0.00324 0.00024
Al7 -0.00041 0.00121 0.00046
Al8 0.00115 0.00176 -0.00062
Al9 -0.00010 -0.00032 0.00023
Al10 -0.16347 -0.04439 0.00009
Al11 -0.00140 0.00766 -0.00144
Al12 0.01051 -0.00360 -0.00128
Al13 0.00060 0.00036 -0.00018
Al14 -0.02594 -0.00837 -0.00151
Al15 0.00032 0.00141 0.00016
Al16 -0.02382 -0.00075 -0.00713
K1 0.00004 -0.00008 -0.00033
K2 0.00068 0.00012 -0.00101
Gd1 0.00093 0.00223 -0.00033
Gd2 -0.00995 -0.00530 0.00143

O18 moved by 0.01500 0.00000 0.00000
O1 0.00037 0.00021 0.00386
O2 -0.00068 0.00014 -0.00452
O3 0.00027 0.00083 0.00051
O4 -0.00078 -0.00090 -0.00117
O5 0.04897 0.00102 0.00622
O6 -0.00047 0.00107 0.00016
O7 0.00023 -0.00065 0.00019
O8 -0.00149 -0.00032 -0.00069
O9 -0.00014 -0.00022 -0.00057
O10 0.00063 0.00101 0.00066
O11 0.00140 -0.01368 0.00860
O12 0.00065 0.00090 -0.00132
O13 -0.00029 0.00082 -0.00020
O14 -0.00012 0.00040 -0.00133
O15 0.00190 0.00152 0.00056
O16 0.01772 0.01764 0.00278
O17 -0.00040 0.00144 -0.00043
O18 -0.35515 -0.08337 -0.00970
O19 -0.00314 -0.00038 0.00440
O20 0.00050 0.00106 -0.00100
O21 -0.00088 0.00018 0.00044
O22 0.05120 0.00261 -0.01958
O23 0.00122 0.00166 0.00208
O24 0.01281 0.02656 0.00263
O25 0.00029 -0.00056 0.00051
O26 -0.00104 -0.00128 0.00094
O27 0.00000 0.00177 -0.00049
O28 -0.00110 -0.00797 -0.00519
Al1 -0.00094 -0.00241 -0.00025
Al2 0.00160 -0.00239 0.00013
Al3 0.00069 0.00248 0.00034
Al4 0.00038 0.00197 -0.00010
Al5 -0.00005 -0.00149 0.00041
Al6 -0.00355 -0.00458 -0.00050
Al7 0.00100 0.00024 -0.00064
Al8 -0.00161 -0.00018 0.00090
Al9 0.00021 -0.00307 0.00078
Al10 0.18254 0.04607 -0.00085
Al11 0.00130 -0.00439 0.00044
Al12 -0.01037 0.00711 0.00227
Al13 -0.00047 -0.00117 -0.00082
Al14 0.02546 0.00689 0.00149
Al15 -0.00046 -0.00064 0.00085
Al16 0.02358 0.00095 0.00688
K1 -0.00038 0.00007 -0.00008
K2 -0.00033 -0.00014 0.00145
Gd1 0.00437 -0.00226 -0.00569
Gd2 0.00458 0.00541 0.00461

O18 moved by 0.00002 0.00000 -0.01500
O1 0.00063 -0.00151 0.00076
O2 0.00001 -0.00099 -0.01131
O3 0.00002 -0.00048 -0.00033
O4 -0.00051 0.00008 -0.01154
O5 -0.00165 -0.00510 -0.00677
O6 -0.00034 -0.00070 0.00101
O7 0.00048 -0.00143 -0.00072
O8 -0.00014 -0.00045 -0.04499
O9 -0.00027 -0.00004 -0.00098
O10 0.00069 0.00075 -0.00864
O11 -0.00892 0.02065 -0.00063
O12 0.00030 -0.00093 0.00101
O13 -0.00006 0.00043 -0.00149
O14 0.00089 0.00403 -0.00468
O15 -0.00036 -0.00227 0.00382
O16 -0.00092 -0.00314 0.01181
O17 -0.00010 -0.00069 -0.00034
O18 0.01201 0.01155 0.20836
O19 0.00080 0.00115 -0.05435
O20 -0.00001 -0.00074 -0.00146
O21 -0.00067 -0.00242 0.00160
O22 0.01535 0.00453 -0.00675
O23 0.00174 -0.00331 0.00106
O24 -0.00273 -0.00210 0.01241
O25 -0.00030 -0.00557 -0.00586
O26 -0.00131 -0.00306 -0.00040
O27 0.00072 -0.00081 0.00146
O28 0.00446 -0.02241 -0.00533
Al1 -0.00098 -0.00068 0.00124
Al2 -0.00011 -0.00405 0.02463
Al3 0.00067 0.00299 0.00290
Al4 -0.00062 0.00279 0.00922
Al5 -0.00034 -0.00024 0.00077
Al6 0.00610 -0.00974 0.01417
Al7 0.00073 0.00250 0.00126
Al8 -0.00553 0.00814 0.01617
Al9 0.00021 0.00020 -0.00068
Al10 -0.00727 -0.00748 -0.05048
Al11 -0.00062 0.00249 -0.00301
Al12 0.00012 0.00407 -0.01606
Al13 0.00016 0.00196 -0.00149
Al14 -0.00572 -0.00269 -0.04022
Al15 -0.00030 0.00135 -0.00063
Al16 -0.00223 -0.00649 -0.03128
K1 -0.00009 -0.00067 0.00044
K2 -0.00084 -0.00435 0.00352
Gd1 0.00420 0.00702 -0.00385
Gd2 -0.00734 0.01783 -0.00338

O18 moved by -0.00002 0.00000 0.01500
O1 0.00046 0.00149 0.00595
O2 -0.00113 0.00108 0.00457
O3 0.00014 0.00127 0.00086
O4 -0.00015 -0.00153 0.01116
O5 0.00238 0.00629 0.00633
O6 -0.00046 0.00194 -0.00051
O7 0.00018 -0.00001 0.00109
O8 0.00003 0.00115 0.04361
O9 0.00011 -0.00073 0.00045
O10 -0.00001 0.00059 0.00899
O11 0.00817 -0.02199 0.00099
O12 0.00050 -0.00032 -0.00150
O13 -0.00060 0.00102 0.00112
O14 -0.00075 -0.00484 0.00518
O15 -0.00058 0.00229 -0.00288
O16 0.00164 0.00290 -0.01281
O17 -0.00035 0.00172 -0.00068
O18 -0.00489 -0.00706 -0.20900
O19 -0.00128 -0.00039 0.05776
O20 0.00058 0.00152 -0.00053
O21 -0.00098 0.00076 -0.00041
O22 -0.01514 -0.00352 0.00773
O23 -0.00132 0.00228 -0.00007
O24 0.00129 0.00400 -0.01116
O25 0.00085 0.00474 0.00390
O26 0.00076 0.00230 0.00239
O27 0.00094 0.00244 -0.00266
O28 -0.00485 0.02118 0.00435
Al1 -0.00075 -0.00336 -0.00128
Al2 0.00193 -0.00005 -0.02456
Al3 0.00105 0.00101 -0.00287
Al4 -0.00109 0.00134 -0.00925
Al5 -0.00024 -0.00123 -0.00060
Al6 -0.00558 0.00838 -0.01422
Al7 -0.00015 -0.00104 -0.00143
Al8 0.00487 -0.00658 -0.01607
Al9 -0.00009 -0.00358 0.00169
Al10 0.00547 0.00364 0.04935
Al11 0.00049 0.00097 0.00198
Al12 -0.00003 -0.00076 0.01702
Al13 -0.00003 -0.00276 0.00050
Al14 0.00346 -0.00119 0.03745
Al15 0.00017 -0.00056 0.00161
Al16 0.00100 0.00485 0.03278
K1 -0.00025 0.00067 -0.00084
K2 0.00117 0.00431 -0.00312
Gd1 0.00112 -0.00703 -0.00222
Gd2 0.00196 -0.01759 0.00985

O18 moved by 0.00000 -0.01500 0.00000
O1 0.00036 -0.00448 0.00167
O2 -0.00090 0.00414 -0.01117
O3 -0.00013 -0.00482 -0.00117
O4 0.00063 0.00497 -0.00082
O5 -0.00192 0.01872 0.00032
O6 -0.00078 -0.00573 0.00139
O7 0.00067 -0.00515 -0.00049
O8 -0.00065 0.01217 -0.00063
O9 -0.00038 -0.00383 -0.00005
O10 -0.00001 0.00524 0.00021
O11 0.01369 -0.01952 0.02378
O12 -0.00004 -0.00663 0.00300
O13 -0.00001 -0.00217 -0.00119
O14 0.00012 0.00331 0.00465
O15 -0.00228 -0.01145 0.00013
O16 -0.02405 -0.01983 -0.00414
O17 0.00000 -0.00635 -0.00096
O18 0.08252 0.16599 0.00857
O19 -0.00121 0.01609 -0.00365
O20 -0.00075 -0.00531 -0.00138
O21 0.00017 -0.00823 0.00218
O22 -0.00170 0.02179 -0.00077
O23 0.00086 -0.01013 -0.00160
O24 -0.02701 -0.02828 -0.00252
O25 -0.00002 0.00216 -0.00566
O26 -0.00178 -0.00619 -0.00166
O27 0.00176 -0.00776 0.00102
O28 0.00770 -0.01787 -0.01991
Al1 -0.00103 0.00486 0.00141
Al2 0.00016 -0.01099 0.00193
Al3 0.00027 0.00532 0.00224
Al4 -0.00095 0.00221 0.00030
Al5 -0.00033 0.00581 -0.00010
Al6 -0.00178 -0.01658 -0.00603
Al7 0.00043 0.00830 0.00245
Al8 -0.00268 -0.01229 0.00634
Al9 0.00002 0.00915 -0.00121
Al10 -0.03469 -0.05721 -0.00342
Al11 -0.00100 0.01649 -0.00389
Al12 -0.00089 0.00898 0.00332
Al13 0.00034 0.00927 -0.00042
Al14 -0.00290 -0.04680 -0.00480
Al15 -0.00016 0.00923 -0.00192
Al16 0.00397 -0.03940 -0.00934
K1 -0.00017 0.00394 -0.00131
K2 0.00099 -0.00112 -0.00273
Gd1 0.00369 0.01627 0.00213
Gd2 -0.00815 0.00373 0.02589

O18 moved by 0.00000 0.01500 0.00000
O1 0.00074 0.00454 0.00503
O2 -0.00018 -0.00428 0.00463
O3 0.00029 0.00564 0.00173
O4 -0.00130 -0.00641 0.00047
O5 0.00264 -0.01740 -0.00064
O6 -0.00002 0.00701 -0.00087
O7 -0.00002 0.00374 0.00087
O8 0.00050 -0.01141 0.00045
O9 0.00022 0.00305 -0.00050
O10 0.00066 -0.00372 0.00017
O11 -0.01419 0.01798 -0.02280
O12 0.00083 0.00541 -0.00354
O13 -0.00065 0.00360 0.00083
O14 0.00004 -0.00402 -0.00410
O15 0.00129 0.01147 0.00079
O16 0.02555 0.02009 0.00329
O17 -0.00045 0.00740 -0.00008
O18 -0.07849 -0.16351 -0.01029
O19 0.00068 -0.01543 0.00528
O20 0.00132 0.00612 -0.00063
O21 -0.00182 0.00661 -0.00100
O22 0.00227 -0.02077 0.00157
O23 -0.00044 0.00919 0.00264
O24 0.02474 0.02927 0.00366
O25 0.00058 -0.00283 0.00365
O26 0.00124 0.00545 0.00371
O27 -0.00010 0.00947 -0.00223
O28 -0.00797 0.01659 0.01848
Al1 -0.00070 -0.00895 -0.00146
Al2 0.00148 0.00712 -0.00194
Al3 0.00146 -0.00125 -0.00224
Al4 -0.00077 0.00173 -0.00034
Al5 -0.00026 -0.00729 0.00030
Al6 0.00237 0.01492 0.00590
Al7 0.00015 -0.00688 -0.00267
Al8 0.00211 0.01353 -0.00625
Al9 0.00009 -0.01255 0.00223
Al10 0.03430 0.05357 0.00254
Al11 0.00089 -0.01319 0.00291
Al12 0.00101 -0.00574 -0.00230
Al13 -0.00021 -0.01012 -0.00059
Al14 0.00155 0.04450 0.00360
Al15 0.00003 -0.00848 0.00295
Al16 -0.00497 0.03824 0.01051
K1 -0.00017 -0.00397 0.00089
K2 -0.00065 0.00120 0.00316
Gd1 0.00162 -0.01633 -0.00810
Gd2 0.00269 -0.00291 -0.01968

O19 moved by -0.01500 0.00000 0.00000
O1 0.00161 0.00125 0.00429
O2 0.00136 0.01710 0.00772
O3 0.00009 0.00115 0.00043
O4 -0.03818 -0.00234 -0.00320
O5 0.00097 -0.00006 -0.00111
O6 -0.00029 0.00169 -0.00005
O7 0.00020 0.00016 0.00032
O8 0.00096 -0.00089 -0.00183
O9 0.00036 0.00081 0.00046
O10 0.00080 0.01225 -0.00915
O11 -0.00423 0.01764 0.01471
O12 0.00038 -0.00046 -0.00028
O13 -0.00104 0.00177 -0.00001
O14 -0.01179 -0.01769 0.00241
O15 -0.00111 0.00226 0.00131
O16 -0.00060 -0.00145 0.00041
O17 -0.00010 0.00175 -0.00037
O18 0.00364 -0.00177 0.00056
O19 0.22630 -0.04945 -0.05750
O20 0.00036 0.00134 -0.00086
O21 -0.00105 0.00021 0.00030
O22 -0.06779 0.00181 -0.01045
O23 -0.00069 0.00055 0.00054
O24 -0.00081 0.00051 0.00002
O25 0.00013 0.00038 -0.00125
O26 0.00043 0.00100 0.00069
O27 0.00157 0.00235 -0.00163
O28 -0.00007 -0.00081 -0.00053
Al1 -0.00075 -0.00330 -0.00037
Al2 -0.06021 0.02313 0.06138
Al3 0.00062 -0.00122 -0.00018
Al4 -0.00725 0.00239 -0.00511
Al5 -0.00057 -0.00182 -0.00032
Al6 -0.01322 0.00419 -0.00256
Al7 0.00014 -0.00043 -0.00019
Al8 0.00103 0.00323 0.00300
Al9 -0.00004 -0.00349 0.00089
Al10 0.00254 -0.00101 -0.00539
Al11 -0.00045 0.00267 -0.00010
Al12 0.00327 0.00125 -0.00240
Al13 0.00026 -0.00197 -0.00032
Al14 -0.00054 0.00028 0.00095
Al15 0.00044 -0.00094 0.00069
Al16 -0.02834 -0.00717 -0.00332
K1 0.00025 -0.00102 -0.00014
K2 0.00054 0.00139 0.00086
Gd1 0.00238 -0.00224 -0.00317
Gd2 -0.01151 -0.00499 0.00984

O19 moved by 0.01500 0.00000 0.00000
O1 -0.00051 -0.00126 0.00241
O2 -0.00222 -0.01716 -0.01444
O3 0.00007 -0.00037 0.00011
O4 0.03770 0.00078 0.00351
O5 -0.00018 0.00129 0.00059
O6 -0.00050 -0.00045 0.00056
O7 0.00046 -0.00160 0.00005
O8 -0.00110 0.00167 0.00123
O9 -0.00052 -0.00159 -0.00101
O10 -0.00030 -0.01078 0.00945
O11 0.00319 -0.01886 -0.01409
O12 0.00042 -0.00077 -0.00024
O13 0.00040 -0.00034 -0.00036
O14 0.01195 0.01661 -0.00186
O15 0.00014 -0.00225 -0.00038
O16 0.00156 0.00152 -0.00137
O17 -0.00035 -0.00072 -0.00066
O18 -0.00200 0.00013 -0.00154
O19 -0.23063 0.05414 0.05702
O20 0.00021 -0.00055 -0.00115
O21 -0.00060 -0.00186 0.00089
O22 0.06802 -0.00089 0.01041
O23 0.00117 -0.00159 0.00049
O24 -0.00083 0.00111 0.00116
O25 0.00045 -0.00121 -0.00074
O26 -0.00100 -0.00179 0.00132
O27 0.00007 -0.00067 0.00043
O28 -0.00039 -0.00021 -0.00050
Al1 -0.00097 -0.00074 0.00033
Al2 0.06131 -0.02629 -0.05804
Al3 0.00114 0.00530 0.00023
Al4 0.00545 0.00165 0.00508
Al5 -0.00001 0.00035 0.00051
Al6 0.01884 -0.00913 0.00292
Al7 0.00044 0.00189 0.00001
Al8 -0.00150 -0.00165 -0.00287
Al9 0.00015 0.00012 0.00012
Al10 -0.00256 -0.00238 0.00454
Al11 0.00033 0.00066 -0.00092
Al12 -0.00312 0.00214 0.00337
Al13 -0.00012 0.00118 -0.00069
Al14 0.00033 -0.00109 0.00004
Al15 -0.00057 0.00172 0.00032
Al16 0.02804 0.00698 0.00123
K1 -0.00059 0.00101 -0.00026
K2 -0.00019 -0.00141 -0.00047
Gd1 0.00292 0.00224 -0.00284
Gd2 0.00601 0.00512 -0.00390

O19 moved by 0.00002 0.00000 -0.01500
O1 0.00174 0.00305 0.00271
O2 0.01101 -0.02799 -0.00080
O3 0.00018 0.00091 0.00158
O4 -0.00692 0.00385 -0.00796
O5 0.00041 -0.00092 -0.01217
O6 -0.00071 0.00104 0.00100
O7 0.00057 -0.00081 0.00069
O8 0.00171 0.00548 -0.03211
O9 -0.00042 -0.00252 -0.00215
O10 -0.00571 0.02470 -0.00752
O11 0.01152 -0.03122 -0.00925
O12 0.00055 0.00001 -0.00265
O13 0.00089 -0.00247 0.00015
O14 0.00182 0.00120 0.01354
O15 -0.00047 -0.00238 -0.00202
O16 0.00214 0.00590 -0.00377
O17 -0.00047 0.00024 -0.00164
O18 -0.00281 -0.00533 -0.05739
O19 -0.05318 0.07834 0.30936
O20 0.00043 0.00046 -0.00202
O21 -0.00083 -0.00045 0.00013
O22 -0.00481 -0.00230 -0.00522
O23 -0.00108 0.00328 0.00251
O24 -0.00236 -0.00384 -0.00425
O25 0.00001 0.00319 -0.00670
O26 -0.00060 -0.00104 0.00479
O27 0.00089 0.00352 -0.00199
O28 -0.00035 0.00011 -0.00921
Al1 -0.00095 -0.00306 -0.00058
Al2 0.06016 -0.02967 -0.13295
Al3 0.00257 0.01049 -0.00043
Al4 -0.00704 -0.00804 -0.00147
Al5 -0.00011 0.00031 0.00190
Al6 0.00098 -0.00125 -0.04811
Al7 0.00039 0.00064 -0.00336
Al8 0.00479 -0.00609 0.01770
Al9 0.00009 -0.00096 0.00084
Al10 -0.01061 -0.00484 0.01699
Al11 -0.00004 -0.00266 0.00158
Al12 -0.00178 0.00529 0.01006
Al13 -0.00047 -0.00180 -0.00208
Al14 0.00014 0.00197 0.02296
Al15 -0.00005 0.00012 0.00331
Al16 -0.00385 -0.00211 -0.03952
K1 -0.00007 -0.00034 -0.00214
K2 0.00064 0.00343 0.00447
Gd1 0.00286 -0.00052 0.00195
Gd2 -0.00080 -0.01492 -0.01877

O19 moved by -0.00002 0.00000 0.01500
O1 -0.00064 -0.00304 0.00396
O2 -0.01221 0.02811 -0.00606
O3 -0.00002 -0.00012 -0.00103
O4 0.00630 -0.00533 0.00749
O5 0.00038 0.00212 0.01169
O6 -0.00009 0.00021 -0.00049
O7 0.00009 -0.00061 -0.00033
O8 -0.00191 -0.00478 0.03208
O9 0.00026 0.00175 0.00161
O10 0.00653 -0.02357 0.00781
O11 -0.01230 0.02983 0.01003
O12 0.00025 -0.00123 0.00214
O13 -0.00154 0.00392 -0.00052
O14 -0.00148 -0.00176 -0.01312
O15 -0.00050 0.00239 0.00297
O16 -0.00115 -0.00588 0.00288
O17 0.00002 0.00080 0.00061
O18 0.00431 0.00360 0.05474
O19 0.06218 -0.07891 -0.31445
O20 0.00014 0.00033 0.00001
O21 -0.00082 -0.00119 0.00106
O22 0.00521 0.00325 0.00645
O23 0.00152 -0.00428 -0.00148
O24 0.00069 0.00546 0.00551
O25 0.00053 -0.00402 0.00466
O26 0.00004 0.00026 -0.00279
O27 0.00076 -0.00185 0.00080
O28 -0.00008 -0.00123 0.00822
Al1 -0.00078 -0.00100 0.00055
Al2 -0.06577 0.02925 0.14357
Al3 -0.00084 -0.00644 0.00047
Al4 0.00535 0.01216 0.00158
Al5 -0.00048 -0.00179 -0.00171
Al6 -0.00047 -0.00011 0.04800
Al7 0.00020 0.00080 0.00318
Al8 -0.00547 0.00770 -0.01747
Al9 0.00003 -0.00242 0.00016
Al10 0.01034 0.00150 -0.01811
Al11 -0.00007 0.00601 -0.00260
Al12 0.00192 -0.00192 -0.00917
Al13 0.00060 0.00099 0.00107
Al14 -0.00018 -0.00257 -0.02202
Al15 -0.00008 0.00066 -0.00231
Al16 0.00211 0.00030 0.03608
K1 -0.00027 0.00031 0.00173
K2 -0.00032 -0.00348 -0.00407
Gd1 0.00245 0.00053 -0.00797
Gd2 -0.00470 0.01529 0.02456

O19 moved by 0.00000 -0.01500 0.00000
O1 -0.00029 -0.00838 0.00607
O2 0.01935 -0.03618 -0.02855
O3 0.00003 -0.00590 -0.00082
O4 0.00094 0.01696 0.00008
O5 -0.00018 0.00669 0.00079
O6 -0.00083 -0.00566 0.00121
O7 0.00130 -0.00683 -0.00012
O8 -0.00086 0.01200 -0.00229
O9 -0.00113 -0.00562 -0.00272
O10 0.01069 -0.01919 0.02629
O11 0.01880 -0.03165 -0.03500
O12 0.00009 -0.00412 0.00058
O13 0.00205 -0.00644 -0.00163
O14 -0.01957 -0.01842 0.00320
O15 0.00032 -0.00775 -0.00231
O16 0.00057 0.00344 0.00474
O17 -0.00033 -0.00529 -0.00104
O18 0.00156 0.01492 0.00029
O19 -0.05211 0.20099 0.08069
O20 -0.00066 -0.00556 -0.00107
O21 -0.00016 -0.00652 0.00172
O22 0.00448 0.02259 0.00092
O23 0.00257 -0.00785 0.00066
O24 -0.00067 0.00336 -0.00456
O25 0.00107 0.00253 0.00259
O26 -0.00167 -0.00834 0.00166
O27 -0.00005 -0.00496 0.00206
O28 -0.00086 0.00266 -0.00095
Al1 -0.00093 0.00756 0.00094
Al2 0.01745 -0.05469 -0.02711
Al3 0.00252 0.01665 0.00330
Al4 0.00403 0.01035 -0.01294
Al5 -0.00002 0.00652 0.00159
Al6 0.00767 -0.05129 0.00109
Al7 0.00086 0.00995 0.00064
Al8 -0.00359 -0.01393 -0.00772
Al9 0.00021 0.00680 -0.00043
Al10 0.00065 -0.01646 -0.00365
Al11 0.00000 0.00559 -0.00327
Al12 -0.00408 0.00367 0.01242
Al13 -0.00012 0.00880 -0.00169
Al14 -0.00077 -0.01024 0.00064
Al15 -0.00103 0.00772 -0.00011
Al16 0.00004 -0.04672 0.00069
K1 -0.00048 0.00688 -0.00035
K2 0.00057 -0.00179 0.00355
Gd1 0.00295 0.00976 -0.00379
Gd2 -0.01039 0.00338 -0.01628

O19 moved by 0.00000 0.01500 0.00000
O1 0.00138 0.00843 0.00064
O2 -0.02101 0.03686 0.02257
O3 0.00013 0.00672 0.00138
O4 -0.00174 -0.01837 -0.00072
O5 0.00098 -0.00546 -0.00134
O6 0.00003 0.00693 -0.00071
O7 -0.00064 0.00543 0.00050
O8 0.00072 -0.01121 0.00152
O9 0.00099 0.00486 0.00219
O10 -0.00976 0.02033 -0.02542
O11 -0.01916 0.02970 0.03480
O12 0.00070 0.00289 -0.00110
O13 -0.00272 0.00792 0.00128
O14 0.01927 0.01736 -0.00261
O15 -0.00128 0.00778 0.00321
O16 0.00038 -0.00357 -0.00575
O17 -0.00013 0.00635 0.00001
O18 0.00008 -0.01660 -0.00125
O19 0.05139 -0.19656 -0.07627
O20 0.00123 0.00638 -0.00093
O21 -0.00149 0.00491 -0.00054
O22 -0.00387 -0.02164 0.00046
O23 -0.00215 0.00689 0.00038
O24 -0.00096 -0.00163 0.00574
O25 -0.00051 -0.00321 -0.00462
O26 0.00112 0.00761 0.00036
O27 0.00173 0.00668 -0.00330
O28 0.00039 -0.00361 -0.00012
Al1 -0.00079 -0.01166 -0.00099
Al2 -0.01577 0.05041 0.02716
Al3 -0.00081 -0.01266 -0.00329
Al4 -0.00576 -0.00644 0.01287
Al5 -0.00057 -0.00802 -0.00142
Al6 -0.00468 0.04823 -0.00126
Al7 -0.00028 -0.00854 -0.00084
Al8 0.00302 0.01516 0.00803
Al9 -0.00010 -0.01020 0.00146
Al10 -0.00077 0.01327 0.00258
Al11 -0.00012 -0.00223 0.00230
Al12 0.00419 -0.00039 -0.01139
Al13 0.00025 -0.00965 0.00070
Al14 0.00059 0.00929 0.00043
Al15 0.00091 -0.00697 0.00113
Al16 -0.00137 0.04538 -0.00424
K1 0.00013 -0.00691 -0.00007
K2 -0.00023 0.00188 -0.00316
Gd1 0.00237 -0.00986 -0.00221
Gd2 0.00472 -0.00228 0.02185

Al1 moved by -0.01500 0.00000 0.00000
O1 -0.02728 -0.01349 0.00060
O2 -0.00124 -0.00072 -0.00362
O3 -0.06665 -0.02122 -0.08160
O4 -0.00043 -0.00077 -0.00015
O5 0.00022 0.00064 -0.00005
O6 0.00000 0.00058 -0.00692
O7 -0.17682 0.05134 0.00996
O8 0.00004 0.00024 -0.00010
O9 -0.00638 -0.00657 0.00638
O10 -0.00002 0.00022 0.00075
O11 -0.00044 -0.00070 -0.00015
O12 0.00377 0.00367 -0.00250
O13 0.01404 0.00296 -0.00045
O14 0.00013 0.00021 -0.00036
O15 0.00091 0.00022 -0.00001
O16 0.00086 0.00099 -0.00051
O17 -0.00133 0.00029 0.00851
O18 0.00091 -0.00099 -0.00071
O19 -0.00017 0.00033 0.00092
O20 -0.06084 -0.01674 0.06360
O21 -0.00161 -0.00018 -0.00042
O22 0.00007 0.00045 0.00035
O23 0.00259 0.00407 0.00295
O24 -0.00065 0.00024 0.00041
O25 0.00000 0.00130 0.00071
O26 -0.00659 -0.00524 -0.00515
O27 -0.00042 0.00092 -0.00036
O28 -0.00068 -0.00149 -0.00022
Al1 0.39309 -0.00486 0.01111
Al2 0.00081 -0.00178 -0.00004
Al3 0.01321 0.00335 0.00155
Al4 -0.00170 0.00113 -0.00028
Al5 -0.04721 0.00709 -0.01462
Al6 0.00042 -0.00088 -0.00001
Al7 -0.04140 0.00748 0.01150
Al8 -0.00001 0.00085 -0.00034
Al9 -0.00812 -0.00330 0.00075
Al10 -0.00003 -0.00183 -0.00042
Al11 -0.00237 0.00193 -0.00051
Al12 0.00011 0.00235 0.00095
Al13 0.01377 -0.00770 -0.00416
Al14 -0.00035 -0.00006 0.00012
Al15 0.01389 -0.00874 0.00360
Al16 0.00005 0.00056 -0.00001
K1 -0.01809 -0.00118 0.00071
K2 -0.00013 0.00008 0.00018
Gd1 0.01373 0.00460 -0.00568
Gd2 -0.00164 0.00033 0.00373

Al1 moved by 0.01500 0.00000 0.00000
O1 0.02822 0.01152 0.00579
O2 0.00015 0.00075 -0.00308
O3 0.06664 0.02082 0.07849
O4 -0.00023 -0.00065 -0.00023
O5 0.00058 0.00061 -0.00046
O6 -0.00081 0.00068 0.00757
O7 0.19739 -0.06011 -0.01072
O8 -0.00020 0.00056 -0.00045
O9 0.00633 0.00589 -0.00700
O10 0.00071 0.00123 -0.00040
O11 -0.00035 -0.00055 0.00068
O12 -0.00301 -0.00497 0.00200
O13 -0.01475 -0.00152 0.00010
O14 0.00000 -0.00097 0.00088
O15 -0.00188 -0.00024 0.00095
O16 0.00010 -0.00099 -0.00041
O17 0.00087 0.00074 -0.00973
O18 0.00075 -0.00066 -0.00048
O19 -0.00039 0.00046 0.00109
O20 0.06067 0.01651 -0.06201
O21 -0.00002 -0.00150 0.00163
O22 0.00038 0.00059 0.00068
O23 -0.00217 -0.00518 -0.00194
O24 -0.00100 0.00143 0.00079
O25 0.00052 -0.00203 -0.00270
O26 0.00612 0.00456 0.00725
O27 0.00209 0.00074 -0.00083
O28 0.00024 0.00048 -0.00080
Al1 -0.41403 0.01253 -0.00923
Al2 0.00091 -0.00229 0.00008
Al3 -0.01153 0.00088 -0.00152
Al4 -0.00001 0.00283 0.00026
Al5 0.04689 -0.00909 0.01530
Al6 0.00017 -0.00059 -0.00016
Al7 0.04229 -0.00644 -0.01208
Al8 -0.00056 0.00059 0.00053
Al9 0.00836 -0.00003 0.00025
Al10 -0.00008 -0.00155 -0.00060
Al11 0.00229 0.00142 -0.00050
Al12 0.00001 0.00102 0.00003
Al13 -0.01382 0.00704 0.00328
Al14 0.00021 -0.00076 0.00088
Al15 -0.01417 0.00965 -0.00268
Al16 0.00007 0.00022 -0.00100
K1 0.01776 0.00152 -0.00141
K2 0.00047 -0.00010 0.00023
Gd1 -0.00847 -0.00472 -0.00057
Gd2 -0.00368 -0.00035 0.00226

Al1 moved by 0.00002 0.00000 -0.01500
O1 -0.00336 -0.03363 -0.04316
O2 -0.00027 0.00220 -0.00675
O3 -0.07585 -0.03850 -0.17774
O4 0.00003 0.00015 -0.00137
O5 0.00035 0.00208 0.00060
O6 -0.00301 0.00338 0.01971
O7 0.00709 -0.00313 -0.05019
O8 -0.00005 0.00148 -0.00103
O9 0.00557 -0.01122 -0.00639
O10 0.00200 0.00223 -0.00232
O11 -0.00046 -0.00158 0.00219
O12 -0.00208 -0.01197 0.01005
O13 0.00005 0.00404 -0.01914
O14 -0.00091 -0.00117 -0.00204
O15 0.00012 0.00110 0.00927
O16 0.00087 0.00178 0.00269
O17 0.00335 -0.00338 0.01713
O18 0.00105 0.00061 0.00067
O19 -0.00063 0.00136 0.00043
O20 0.05645 0.02586 -0.13380
O21 -0.00091 -0.00274 0.02520
O22 0.00028 0.00162 0.00083
O23 0.00167 0.01201 0.01156
O24 -0.00115 0.00305 0.00348
O25 0.00007 0.00293 -0.00142
O26 -0.00538 0.01255 -0.00057
O27 0.00092 0.00054 0.00864
O28 0.00088 0.00254 0.00000
Al1 0.01795 0.07111 0.45209
Al2 0.00080 -0.00355 0.00164
Al3 0.00236 -0.00282 0.02102
Al4 -0.00113 -0.00083 0.00465
Al5 0.01077 0.02450 0.01587
Al6 0.00010 -0.00053 0.00132
Al7 -0.01672 -0.02626 0.00616
Al8 0.00029 -0.00164 0.00147
Al9 -0.00024 0.00038 -0.03013
Al10 0.00013 -0.00323 -0.00198
Al11 -0.00027 0.00089 -0.01364
Al12 0.00028 0.00038 -0.00361
Al13 0.00556 -0.02562 -0.04511
Al14 -0.00018 -0.00316 -0.00080
Al15 -0.00373 0.02511 -0.03455
Al16 -0.00066 -0.00005 -0.00230
K1 0.00069 0.01558 0.00071
K2 0.00012 0.00077 0.00105
Gd1 -0.00007 -0.03804 -0.04101
Gd2 -0.00277 -0.00720 0.00063

Al1 moved by -0.00002 0.00000 0.01500
O1 0.00431 0.03252 0.04926
O2 -0.00081 -0.00221 0.00004
O3 0.06750 0.03422 0.16533
O4 -0.00068 -0.00158 0.00100
O5 0.00044 -0.00083 -0.00110
O6 0.00201 -0.00204 -0.01918
O7 -0.00819 0.00228 0.05073
O8 -0.00011 -0.00069 0.00049
O9 -0.00576 0.01050 0.00601
O10 -0.00132 -0.00074 0.00267
O11 -0.00033 0.00033 -0.00170
O12 0.00286 0.01074 -0.01053
O13 -0.00067 -0.00270 0.01877
O14 0.00107 0.00041 0.00254
O15 -0.00109 -0.00119 -0.00834
O16 0.00009 -0.00177 -0.00362
O17 -0.00405 0.00449 -0.01830
O18 0.00060 -0.00226 -0.00186
O19 0.00007 -0.00057 0.00156
O20 -0.06332 -0.02857 0.14274
O21 -0.00070 0.00113 -0.02399
O22 0.00017 -0.00059 0.00019
O23 -0.00124 -0.01308 -0.01060
O24 -0.00051 -0.00143 -0.00229
O25 0.00047 -0.00366 -0.00052
O26 0.00478 -0.01329 0.00248
O27 0.00074 0.00118 -0.00984
O28 -0.00134 -0.00358 -0.00100
Al1 -0.00123 -0.06651 -0.45017
Al2 0.00092 -0.00050 -0.00160
Al3 -0.00067 0.00718 -0.02096
Al4 -0.00060 0.00477 -0.00465
Al5 -0.01129 -0.02602 -0.01603
Al6 0.00048 -0.00095 -0.00147
Al7 0.01736 0.02767 -0.00607
Al8 -0.00086 0.00308 -0.00132
Al9 0.00046 -0.00367 0.03114
Al10 -0.00025 -0.00014 0.00097
Al11 0.00018 0.00240 0.01265
Al12 -0.00018 0.00304 0.00462
Al13 -0.00560 0.02446 0.04382
Al14 0.00004 0.00236 0.00177
Al15 0.00346 -0.02467 0.03579
Al16 0.00079 0.00085 0.00133
K1 -0.00098 -0.01554 -0.00095
K2 0.00022 -0.00077 -0.00064
Gd1 0.00533 0.03879 0.03545
Gd2 -0.00255 0.00718 0.00540

Al1 moved by 0.00000 -0.01500 0.00000
O1 -0.01138 -0.20959 -0.01067
O2 -0.00067 0.01387 -0.00170
O3 -0.02703 -0.04876 -0.04472
O4 0.00163 0.00889 -0.00024
O5 -0.00084 0.00812 0.00206
O6 -0.00114 -0.00792 0.00730
O7 0.06669 -0.05688 -0.00383
O8 -0.00005 0.00872 -0.00054
O9 -0.00372 0.00769 -0.01186
O10 0.00539 0.01511 -0.00168
O11 -0.00038 0.00323 -0.00201
O12 0.00036 -0.00240 -0.00519
O13 0.00854 0.01037 0.00036
O14 -0.00242 0.01219 -0.00717
O15 0.00036 -0.00967 0.00207
O16 0.00039 0.00840 -0.00015
O17 0.00094 -0.01283 -0.00665
O18 0.00121 0.00610 0.00075
O19 -0.00156 0.01002 -0.00002
O20 -0.02437 -0.05172 0.02834
O21 -0.00120 -0.00993 0.00260
O22 0.00042 0.00900 -0.00147
O23 -0.00006 0.00035 0.00518
O24 -0.00128 0.00415 0.00160
O25 -0.00302 0.01431 0.00745
O26 -0.00067 0.00798 0.01121
O27 0.00079 0.00101 -0.00133
O28 0.00037 0.00318 0.00357
Al1 -0.01080 0.40525 0.06653
Al2 0.00061 -0.01700 0.00155
Al3 0.00211 -0.04757 -0.00504
Al4 0.00001 -0.03971 0.00289
Al5 0.00412 0.00228 0.02429
Al6 0.00190 -0.01313 0.00451
Al7 -0.00018 -0.00101 -0.02252
Al8 0.00130 -0.01217 -0.00345
Al9 -0.00046 0.01297 -0.00046
Al10 0.00033 -0.01166 -0.00147
Al11 0.00026 -0.00350 0.00016
Al12 0.00017 0.00286 -0.00024
Al13 -0.00119 0.00150 -0.01947
Al14 -0.00181 -0.01086 -0.00384
Al15 -0.00273 0.00541 0.02061
Al16 -0.00174 -0.00992 0.00308
K1 -0.00082 0.00252 0.01290
K2 0.00032 -0.00775 0.00124
Gd1 0.00507 0.01721 -0.05368
Gd2 -0.00376 -0.01868 -0.00088

Al1 moved by 0.00000 0.01500 0.00000
O1 0.01408 0.23129 0.02227
O2 -0.00043 -0.01377 -0.00495
O3 0.02712 0.05045 0.04492
O4 -0.00228 -0.01028 -0.00014
O5 0.00163 -0.00683 -0.00258
O6 0.00031 0.00903 -0.00687
O7 -0.06501 0.05630 0.00416
O8 -0.00011 -0.00789 -0.00003
O9 0.00342 -0.00843 0.01103
O10 -0.00472 -0.01366 0.00200
O11 -0.00043 -0.00442 0.00256
O12 0.00042 0.00101 0.00461
O13 -0.00885 -0.00893 -0.00069
O14 0.00260 -0.01301 0.00774
O15 -0.00133 0.00974 -0.00113
O16 0.00057 -0.00840 -0.00077
O17 -0.00141 0.01371 0.00570
O18 0.00044 -0.00772 -0.00194
O19 0.00099 -0.00920 0.00204
O20 0.02502 0.05337 -0.03038
O21 -0.00043 0.00818 -0.00140
O22 0.00004 -0.00795 0.00252
O23 0.00051 -0.00153 -0.00410
O24 -0.00037 -0.00242 -0.00038
O25 0.00350 -0.01500 -0.00947
O26 0.00006 -0.00881 -0.00899
O27 0.00087 0.00053 0.00012
O28 -0.00081 -0.00412 -0.00462
Al1 0.00631 -0.43436 -0.07120
Al2 0.00112 0.01288 -0.00150
Al3 -0.00036 0.05060 0.00495
Al4 -0.00169 0.04412 -0.00270
Al5 -0.00460 -0.00298 -0.02398
Al6 -0.00134 0.01164 -0.00471
Al7 0.00080 0.00315 0.02218
Al8 -0.00187 0.01357 0.00368
Al9 0.00061 -0.01632 0.00145
Al10 -0.00045 0.00826 0.00045
Al11 -0.00036 0.00694 -0.00116
Al12 -0.00005 0.00041 0.00121
Al13 0.00123 -0.00182 0.01842
Al14 0.00167 0.00999 0.00485
Al15 0.00249 -0.00415 -0.01941
Al16 0.00189 0.01066 -0.00413
K1 0.00046 -0.00267 -0.01340
K2 0.00003 0.00769 -0.00081
Gd1 0.00024 -0.01748 0.04777
Gd2 -0.00158 0.01862 0.00680

Al5 moved by -0.01500 0.00000 0.00000
O1 0.00682 0.00499 -0.00143
O2 0.00415 0.00175 0.00170
O3 0.00214 0.00302 -0.00444
O4 -0.00006 -0.00013 -0.00020
O5 0.00053 0.00085 -0.00051
O6 -0.00136 0.00146 0.00040
O7 -0.03359 0.01453 -0.01668
O8 -0.00028 0.00123 -0.00043
O9 -0.01981 -0.01161 0.00423
O10 0.00074 0.00136 -0.00010
O11 -0.00026 -0.00097 0.00035
O12 -0.02900 0.00270 -0.00503
O13 -0.03004 0.01400 0.01391
O14 -0.00022 -0.00025 0.00002
O15 -0.00364 -0.00552 -0.00043
O16 -0.00154 -0.00331 0.00157
O17 -0.02686 0.00421 0.00691
O18 0.00058 -0.00086 -0.00065
O19 -0.00056 0.00067 0.00119
O20 -0.01324 -0.00427 -0.00010
O21 0.00307 0.00125 0.00640
O22 0.00050 0.00040 0.00079
O23 0.00073 -0.00033 0.00044
O24 -0.00153 0.00097 0.00104
O25 0.00013 0.00018 -0.00091
O26 0.00099 0.00290 0.00615
O27 0.00221 0.00323 -0.00583
O28 0.00061 0.00039 -0.00051
Al1 -0.04781 0.00260 0.01067
Al2 0.00099 -0.00364 -0.00017
Al3 -0.04111 0.00132 -0.01731
Al4 -0.00059 0.00044 0.00055
Al5 0.28951 -0.02924 0.00394
Al6 0.00040 -0.00083 -0.00004
Al7 0.02325 -0.01313 0.00156
Al8 -0.00005 -0.00002 0.00047
Al9 0.01662 -0.00320 0.00267
Al10 0.00005 -0.00063 -0.00023
Al11 0.01271 0.00175 -0.00497
Al12 -0.00011 0.00279 -0.00009
Al13 -0.00789 0.00058 -0.00086
Al14 -0.00017 -0.00117 0.00062
Al15 -0.09797 0.01317 0.00383
Al16 -0.00024 0.00025 -0.00071
K1 0.00076 0.00118 0.00018
K2 0.00380 -0.00006 0.00025
Gd1 -0.00876 -0.00500 -0.01018
Gd2 -0.00461 0.00000 0.00196

Al5 moved by 0.01500 0.00000 0.00000
O1 -0.00580 -0.00502 0.00815
O2 -0.00519 -0.00176 -0.00838
O3 -0.00201 -0.00221 0.00503
O4 -0.00059 -0.00130 -0.00017
O5 0.00027 0.00038 -0.00001
O6 0.00056 -0.00024 0.00010
O7 0.03388 -0.01529 0.01611
O8 0.00012 -0.00045 -0.00012
O9 0.01476 0.00768 -0.00463
O10 -0.00009 0.00007 0.00047
O11 -0.00053 -0.00027 0.00016
O12 0.03025 -0.00444 0.00531
O13 0.03000 -0.01349 -0.01546
O14 0.00038 -0.00053 0.00052
O15 0.00269 0.00551 0.00134
O16 0.00249 0.00330 -0.00249
O17 0.02560 -0.00231 -0.00677
O18 0.00106 -0.00079 -0.00055
O19 0.00000 0.00012 0.00082
O20 0.01882 0.00814 -0.00149
O21 -0.00474 -0.00290 -0.00528
O22 -0.00005 0.00062 0.00024
O23 -0.00027 -0.00068 0.00058
O24 -0.00012 0.00069 0.00016
O25 0.00043 -0.00096 -0.00110
O26 -0.00154 -0.00370 -0.00411
O27 -0.00055 -0.00156 0.00457
O28 -0.00106 -0.00141 -0.00052
Al1 0.04628 -0.00611 -0.01123
Al2 0.00074 -0.00040 0.00021
Al3 0.04260 0.00230 0.01692
Al4 -0.00114 0.00362 -0.00060
Al5 -0.29007 0.02771 -0.00514
Al6 0.00018 -0.00063 -0.00014
Al7 -0.02268 0.01459 -0.00143
Al8 -0.00053 0.00148 -0.00029
Al9 -0.01660 -0.00026 -0.00177
Al10 -0.00017 -0.00273 -0.00077
Al11 -0.01272 0.00168 0.00387
Al12 0.00022 0.00057 0.00110
Al13 0.00803 -0.00138 -0.00014
Al14 0.00004 0.00038 0.00039
Al15 0.09781 -0.01256 -0.00104
Al16 0.00038 0.00054 -0.00029
K1 -0.00111 -0.00119 -0.00059
K2 -0.00345 0.00015 0.00016
Gd1 0.01417 0.00506 0.00423
Gd2 -0.00072 0.00000 0.00405

Al5 moved by 0.00002 0.00000 -0.01500
O1 0.00530 -0.00784 -0.00749
O2 -0.00500 0.01070 -0.00204
O3 -0.00075 -0.00421 0.01742
O4 0.00001 0.00058 -0.00099
O5 0.00044 0.00055 -0.00131
O6 -0.00093 -0.00146 0.02328
O7 -0.01047 0.02345 -0.06972
O8 -0.00021 0.00164 -0.00212
O9 0.00096 -0.00321 -0.05020
O10 0.00033 -0.00042 -0.00063
O11 -0.00057 -0.00002 0.00272
O12 -0.00465 0.00908 -0.03825
O13 0.00626 -0.01635 -0.05693
O14 -0.00006 -0.00179 0.00136
O15 0.00126 0.01001 0.00583
O16 -0.00038 -0.00668 0.00644
O17 0.00080 -0.00491 -0.04167
O18 0.00051 -0.00102 0.00009
O19 -0.00069 0.00190 0.00280
O20 -0.00262 -0.00090 -0.04906
O21 -0.00050 0.00510 0.01480
O22 0.00084 0.00003 0.00214
O23 0.00047 0.00166 0.02232
O24 -0.00028 0.00339 0.00195
O25 0.00018 0.00035 -0.00428
O26 0.00270 0.00751 0.01858
O27 0.00010 -0.00544 0.01553
O28 -0.00032 0.00186 -0.00188
Al1 -0.01573 0.02214 0.01602
Al2 0.00094 -0.00663 0.00142
Al3 0.01271 -0.02038 0.00629
Al4 -0.00130 0.00559 0.00138
Al5 0.00405 -0.00351 0.36015
Al6 0.00034 -0.00059 -0.00164
Al7 0.00177 -0.00328 -0.08372
Al8 0.00009 -0.00015 0.00289
Al9 -0.00415 -0.02117 -0.03990
Al10 -0.00005 0.00138 -0.00083
Al11 0.00532 0.01796 -0.03951
Al12 0.00052 -0.00315 -0.00153
Al13 0.00044 -0.00118 -0.03092
Al14 -0.00020 -0.00171 0.00201
Al15 -0.00265 0.00458 0.00259
Al16 -0.00026 -0.00013 -0.00346
K1 0.00057 0.00584 -0.00376
K2 -0.00017 -0.00041 0.00762
Gd1 0.00843 -0.01655 0.00757
Gd2 -0.00337 -0.00225 -0.01137

Al5 moved by -0.00002 0.00000 0.01500
O1 -0.00417 0.00785 0.01414
O2 0.00391 -0.01071 -0.00471
O3 0.00081 0.00493 -0.01688
O4 -0.00066 -0.00202 0.00061
O5 0.00036 0.00069 0.00081
O6 0.00013 0.00265 -0.02276
O7 0.00826 -0.02121 0.06474
O8 0.00005 -0.00087 0.00158
O9 -0.00068 0.00276 0.04964
O10 0.00033 0.00186 0.00100
O11 -0.00023 -0.00121 -0.00221
O12 0.00747 -0.01308 0.04154
O13 -0.00456 0.01480 0.05266
O14 0.00022 0.00100 -0.00082
O15 -0.00219 -0.01005 -0.00489
O16 0.00132 0.00671 -0.00735
O17 -0.00330 0.00839 0.04386
O18 0.00115 -0.00062 -0.00128
O19 0.00013 -0.00111 -0.00080
O20 0.00279 0.00142 0.04706
O21 -0.00124 -0.00683 -0.01358
O22 -0.00039 0.00101 -0.00112
O23 -0.00002 -0.00263 -0.02127
O24 -0.00138 -0.00173 -0.00074
O25 0.00038 -0.00112 0.00227
O26 -0.00317 -0.00822 -0.01658
O27 0.00163 0.00716 -0.01672
O28 -0.00012 -0.00288 0.00085
Al1 0.01404 -0.02611 -0.01580
Al2 0.00079 0.00259 -0.00137
Al3 -0.01102 0.02432 -0.00603
Al4 -0.00043 -0.00154 -0.00141
Al5 -0.00417 0.00157 -0.35667
Al6 0.00024 -0.00088 0.00147
Al7 -0.00112 0.00465 0.08194
Al8 -0.00067 0.00161 -0.00271
Al9 0.00418 0.01825 0.04127
Al10 -0.00007 -0.00477 -0.00019
Al11 -0.00532 -0.01491 0.03876
Al12 -0.00040 0.00652 0.00253
Al13 -0.00032 0.00038 0.02991
Al14 0.00007 0.00092 -0.00102
Al15 0.00247 -0.00382 -0.00207
Al16 0.00040 0.00091 0.00246
K1 -0.00092 -0.00581 0.00335
K2 0.00051 0.00052 -0.00721
Gd1 -0.00313 0.01651 -0.01366
Gd2 -0.00196 0.00217 0.01739

Al5 moved by 0.00000 -0.01500 0.00000
O1 -0.00051 0.01276 -0.00054
O2 -0.00188 0.01058 0.00406
O3 -0.00348 -0.01663 -0.00693
O4 0.00050 0.00730 0.00033
O5 -0.00035 0.00832 -0.00031
O6 -0.00067 -0.01029 0.00168
O7 0.01722 -0.06248 0.01777
O8 0.00017 0.00883 -0.00171
O9 -0.00949 -0.05471 -0.00201
O10 0.00164 0.00807 -0.00037
O11 -0.00117 0.00550 0.00156
O12 0.00883 -0.05218 0.00439
O13 0.01752 -0.05894 -0.01216
O14 -0.00033 0.00613 -0.00114
O15 0.00094 0.00819 0.00571
O16 0.00139 0.00661 -0.00431
O17 0.00936 -0.04836 -0.00340
O18 0.00157 0.00572 -0.00010
O19 -0.00137 0.00766 0.00205
O20 -0.00533 -0.04862 -0.00037
O21 -0.00474 -0.01657 0.00965
O22 0.00015 0.00692 0.00015
O23 -0.00005 -0.00945 -0.00020
O24 -0.00034 0.00842 0.00237
O25 -0.00088 0.00886 -0.00109
O26 -0.00271 -0.01496 0.00789
O27 -0.00013 -0.01210 -0.00796
O28 0.00042 0.00774 -0.00120
Al1 0.00725 0.00050 0.02520
Al2 0.00101 -0.01440 -0.00020
Al3 0.00779 0.00003 -0.02699
Al4 -0.00099 -0.01085 0.00234
Al5 -0.02879 0.26510 -0.00219
Al6 0.00039 -0.01018 -0.00024
Al7 -0.01357 0.05098 -0.00392
Al8 0.00046 -0.01081 0.00097
Al9 -0.00821 0.00358 -0.02471
Al10 -0.00009 -0.01090 -0.00006
Al11 -0.00729 0.00185 0.02278
Al12 0.00013 -0.00832 -0.00114
Al13 0.00165 0.02549 -0.00057
Al14 -0.00027 -0.01150 0.00066
Al15 0.01218 0.07897 0.00600
Al16 -0.00056 -0.00892 -0.00141
K1 -0.00059 -0.00480 0.00346
K2 0.00035 -0.02481 0.00023
Gd1 0.00475 -0.02585 -0.01403
Gd2 -0.00185 -0.00747 0.00003

Al5 moved by 0.00000 0.01500 0.00000
O1 0.00161 -0.01273 0.00725
O2 0.00080 -0.01064 -0.01072
O3 0.00360 0.01743 0.00746
O4 -0.00116 -0.00872 -0.00068
O5 0.00114 -0.00706 -0.00022
O6 -0.00013 0.01153 -0.00117
O7 -0.01778 0.06218 -0.01955
O8 -0.00032 -0.00803 0.00117
O9 0.00713 0.05228 0.00146
O10 -0.00098 -0.00663 0.00075
O11 0.00037 -0.00673 -0.00104
O12 -0.00708 0.04963 -0.00304
O13 -0.01672 0.05887 0.00956
O14 0.00049 -0.00691 0.00169
O15 -0.00188 -0.00816 -0.00482
O16 -0.00044 -0.00666 0.00336
O17 -0.01096 0.05077 0.00417
O18 0.00008 -0.00738 -0.00110
O19 0.00081 -0.00688 -0.00004
O20 0.00792 0.05091 -0.00147
O21 0.00307 0.01493 -0.00846
O22 0.00030 -0.00591 0.00088
O23 0.00051 0.00841 0.00123
O24 -0.00131 -0.00675 -0.00117
O25 0.00144 -0.00963 -0.00093
O26 0.00217 0.01413 -0.00589
O27 0.00180 0.01372 0.00676
O28 -0.00087 -0.00874 0.00016
Al1 -0.00894 -0.00477 -0.02536
Al2 0.00072 0.01036 0.00022
Al3 -0.00613 0.00419 0.02692
Al4 -0.00073 0.01489 -0.00238
Al5 0.02833 -0.26567 0.00294
Al6 0.00019 0.00871 0.00004
Al7 0.01415 -0.04948 0.00405
Al8 -0.00104 0.01225 -0.00079
Al9 0.00828 -0.00709 0.02583
Al10 -0.00002 0.00755 -0.00092
Al11 0.00723 0.00162 -0.02369
Al12 -0.00001 0.01168 0.00215
Al13 -0.00151 -0.02627 -0.00043
Al14 0.00014 0.01070 0.00036
Al15 -0.01233 -0.07811 -0.00529
Al16 0.00069 0.00971 0.00040
K1 0.00024 0.00480 -0.00392
K2 0.00001 0.02432 0.00018
Gd1 0.00057 0.02581 0.00812
Gd2 -0.00347 0.00754 0.00596

Al9 moved by -0.01500 0.00000 0.00000
O1 0.00211 -0.00013 0.00233
O2 -0.00005 0.00092 -0.00329
O3 0.00007 -0.00095 0.00749
O4 -0.00026 -0.00063 -0.00027
O5 0.00052 0.00071 -0.00028
O6 -0.06353 -0.02677 0.07930
O7 0.00049 0.00003 0.00088
O8 -0.00021 0.00059 -0.00050
O9 0.00304 0.00457 0.00240
O10 0.00044 0.00063 -0.00001
O11 -0.00029 -0.00066 0.00063
O12 -0.00696 -0.00651 -0.00597
O13 -0.00177 0.00026 -0.00048
O14 -0.00002 -0.00032 0.00043
O15 -0.03139 0.00707 0.00080
O16 0.00015 -0.00104 -0.00029
O17 -0.06567 -0.02394 -0.07322
O18 0.00067 -0.00086 -0.00044
O19 -0.00038 0.00056 0.00103
O20 0.00282 -0.00031 -0.01137
O21 -0.16373 0.03132 -0.00585
O22 0.00035 0.00052 0.00062
O23 -0.00508 -0.00425 0.00541
O24 -0.00216 -0.00011 0.00004
O25 -0.00010 -0.00033 -0.00099
O26 0.00289 0.00370 -0.00083
O27 0.01123 0.00179 -0.00051
O28 0.00055 0.00099 -0.00105
Al1 -0.00905 -0.00255 -0.00037
Al2 0.00089 -0.00241 0.00021
Al3 -0.00145 0.00232 -0.00021
Al4 -0.00081 0.00192 0.00021
Al5 0.01624 -0.00892 -0.00398
Al6 0.00040 -0.00071 -0.00008
Al7 0.01292 -0.00648 0.00520
Al8 -0.00046 0.00065 0.00055
Al9 0.40764 0.01439 -0.00091
Al10 -0.00001 -0.00143 -0.00068
Al11 0.01071 -0.00055 -0.00232
Al12 -0.00177 0.00191 0.00062
Al13 -0.04363 0.00729 -0.01249
Al14 0.00015 -0.00059 0.00043
Al15 -0.04110 0.00965 0.01430
Al16 -0.00004 0.00026 -0.00054
K1 0.00318 0.00082 -0.00065
K2 0.00035 0.00000 0.00042
Gd1 -0.03404 -0.00194 0.00151
Gd2 -0.00385 -0.00047 0.00281

Al9 moved by 0.01500 0.00000 0.00000
O1 -0.00103 0.00011 0.00440
O2 -0.00106 -0.00092 -0.00341
O3 0.00009 0.00176 -0.00710
O4 -0.00039 -0.00081 -0.00010
O5 0.00027 0.00053 -0.00023
O6 0.06275 0.02668 -0.07544
O7 0.00017 -0.00148 -0.00050
O8 0.00005 0.00020 -0.00005
O9 -0.00323 -0.00541 -0.00296
O10 0.00022 0.00081 0.00039
O11 -0.00053 -0.00054 -0.00010
O12 0.00790 0.00537 0.00551
O13 0.00113 0.00119 0.00011
O14 0.00018 -0.00046 0.00012
O15 0.03081 -0.00924 0.00039
O16 0.00082 0.00107 -0.00063
O17 0.06369 0.02347 0.06757
O18 0.00098 -0.00078 -0.00075
O19 -0.00019 0.00024 0.00097
O20 -0.00229 0.00111 0.00958
O21 0.18228 -0.03786 0.00747
O22 0.00010 0.00052 0.00041
O23 0.00562 0.00332 -0.00444
O24 0.00054 0.00178 0.00116
O25 0.00068 -0.00045 -0.00102
O26 -0.00350 -0.00456 0.00286
O27 -0.00965 -0.00011 -0.00070
O28 -0.00105 -0.00198 -0.00001
Al1 0.00744 -0.00147 0.00035
Al2 0.00084 -0.00164 -0.00017
Al3 0.00321 0.00170 0.00025
Al4 -0.00091 0.00214 -0.00025
Al5 -0.01697 0.00757 0.00428
Al6 0.00018 -0.00078 -0.00011
Al7 -0.01251 0.00804 -0.00549
Al8 -0.00013 0.00080 -0.00037
Al9 -0.42708 -0.00823 0.00310
Al10 -0.00011 -0.00196 -0.00033
Al11 -0.01085 0.00416 0.00131
Al12 0.00189 0.00138 0.00041
Al13 0.04409 -0.00856 0.01199
Al14 -0.00027 -0.00021 0.00058
Al15 0.04124 -0.00931 -0.01376
Al16 0.00019 0.00051 -0.00047
K1 -0.00354 -0.00086 0.00017
K2 -0.00001 0.00000 -0.00001
Gd1 0.03942 0.00270 -0.00818
Gd2 -0.00145 0.00044 0.00322

Al9 moved by 0.00002 0.00000 -0.01500
O1 0.00047 -0.00209 0.01402
O2 -0.00089 -0.00175 0.00041
O3 0.00314 -0.00187 0.01914
O4 -0.00042 -0.00113 0.00094
O5 0.00041 -0.00063 -0.00091
O6 0.06871 0.04504 -0.16844
O7 -0.00011 -0.00039 0.02344
O8 -0.00009 -0.00031 0.00058
O9 0.00142 0.01000 0.00989
O10 -0.00020 0.00132 0.00229
O11 0.00005 -0.00138 -0.00291
O12 -0.00526 0.01318 -0.00590
O13 -0.00040 0.00061 0.01020
O14 0.00065 0.00113 0.00083
O15 -0.00074 0.02872 -0.03704
O16 0.00043 -0.00173 -0.00379
O17 -0.07039 -0.03409 -0.14389
O18 0.00055 -0.00254 -0.00178
O19 0.00010 -0.00055 0.00135
O20 -0.00487 0.00354 0.01662
O21 -0.00082 0.00225 -0.04931
O22 0.00006 -0.00057 0.00005
O23 0.00810 -0.01440 -0.00257
O24 -0.00175 -0.00253 -0.00189
O25 0.00070 -0.00318 0.00106
O26 -0.00318 -0.01233 0.01066
O27 -0.00095 -0.00202 -0.01713
O28 -0.00132 -0.00283 -0.00006
Al1 -0.00056 -0.00293 -0.03066
Al2 0.00095 -0.00106 -0.00145
Al3 0.00087 0.00264 -0.01313
Al4 -0.00041 0.00278 -0.00412
Al5 0.00182 -0.02621 -0.04064
Al6 0.00056 -0.00115 -0.00042
Al7 -0.00424 0.02381 -0.03915
Al8 -0.00089 0.00237 -0.00192
Al9 0.00658 -0.06170 0.41860
Al10 -0.00023 -0.00004 0.00089
Al11 -0.00191 0.00768 0.02315
Al12 0.00017 0.00414 0.00325
Al13 0.01520 0.02379 0.00642
Al14 0.00004 0.00225 0.00107
Al15 -0.00842 -0.02153 0.01367
Al16 0.00035 0.00119 0.00175
K1 0.00021 -0.01323 -0.01413
K2 0.00011 -0.00120 -0.00065
Gd1 -0.00028 0.03129 -0.00281
Gd2 -0.00332 0.00763 0.00444

Al9 moved by -0.00002 0.00000 0.01500
O1 0.00062 0.00198 -0.00740
O2 -0.00022 0.00177 -0.00710
O3 -0.00318 0.00276 -0.01865
O4 -0.00024 -0.00031 -0.00132
O5 0.00038 0.00188 0.00039
O6 -0.07790 -0.04972 0.18173
O7 0.00078 -0.00099 -0.02305
O8 -0.00007 0.00110 -0.00114
O9 -0.00160 -0.01077 -0.01048
O10 0.00086 0.00008 -0.00194
O11 -0.00085 0.00017 0.00348
O12 0.00603 -0.01434 0.00521
O13 -0.00025 0.00090 -0.01057
O14 -0.00049 -0.00195 -0.00027
O15 -0.00028 -0.03023 0.03860
O16 0.00055 0.00174 0.00287
O17 0.06211 0.03139 0.13349
O18 0.00110 0.00090 0.00059
O19 -0.00067 0.00134 0.00067
O20 0.00506 -0.00268 -0.01851
O21 -0.00232 -0.00360 0.05050
O22 0.00039 0.00160 0.00099
O23 -0.00769 0.01344 0.00370
O24 0.00013 0.00426 0.00310
O25 -0.00013 0.00239 -0.00311
O26 0.00259 0.01149 -0.00857
O27 0.00264 0.00361 0.01596
O28 0.00085 0.00187 -0.00103
Al1 -0.00108 -0.00102 0.03061
Al2 0.00078 -0.00298 0.00149
Al3 0.00088 0.00132 0.01315
Al4 -0.00133 0.00133 0.00411
Al5 -0.00255 0.02431 0.04051
Al6 0.00002 -0.00029 0.00021
Al7 0.00465 -0.02268 0.03914
Al8 0.00030 -0.00092 0.00214
Al9 0.01196 0.06904 -0.42208
Al10 0.00011 -0.00334 -0.00190
Al11 0.00176 -0.00401 -0.02418
Al12 -0.00005 -0.00088 -0.00227
Al13 -0.01494 -0.02463 -0.00771
Al14 -0.00017 -0.00307 -0.00004
Al15 0.00836 0.02231 -0.01235
Al16 -0.00021 -0.00041 -0.00280
K1 -0.00057 0.01345 0.01389
K2 0.00023 0.00119 0.00106
Gd1 0.00566 -0.03115 -0.00271
Gd2 -0.00198 -0.00764 0.00154

Al9 moved by 0.00000 -0.01500 0.00000
O1 0.00049 -0.00941 -0.00234
O2 -0.00075 0.00826 -0.00437
O3 0.00022 -0.00862 -0.00548
O4 0.00021 0.00497 -0.00067
O5 -0.00010 0.00880 0.00010
O6 -0.03202 -0.05171 0.05564
O7 0.00103 -0.00637 -0.00085
O8 -0.00058 0.00782 -0.00295
O9 -0.00010 -0.00135 0.00385
O10 0.00028 0.00328 -0.00059
O11 -0.00243 0.01241 0.00840
O12 -0.00564 0.00933 0.01300
O13 -0.00081 -0.00019 0.00059
O14 0.00010 0.00274 0.00266
O15 0.00404 -0.22032 0.02157
O16 0.00091 0.01326 -0.00118
O17 -0.02532 -0.05177 -0.03712
O18 0.00220 0.01005 0.00130
O19 -0.00209 0.00891 0.00172
O20 -0.00043 -0.01454 0.00212
O21 0.04410 -0.05575 0.00623
O22 0.00100 0.00984 0.00059
O23 -0.00424 0.00754 -0.00783
O24 0.00520 0.01568 0.00139
O25 0.00128 0.00356 -0.00534
O26 0.00015 0.00156 -0.00263
O27 0.00626 0.00816 -0.00304
O28 -0.00423 0.01455 -0.00791
Al1 -0.00249 0.01263 0.00201
Al2 0.00100 -0.01200 0.00157
Al3 0.00113 -0.00317 -0.00074
Al4 -0.00152 0.00320 0.00133
Al5 -0.00184 0.00487 -0.01971
Al6 -0.00075 -0.00998 -0.00315
Al7 0.00027 0.00107 0.01638
Al8 -0.00140 -0.00931 0.00493
Al9 0.01254 0.41314 -0.06325
Al10 -0.00032 -0.01595 -0.00216
Al11 -0.00246 -0.04782 0.00542
Al12 -0.00022 -0.04066 -0.00210
Al13 -0.00247 0.00031 0.01331
Al14 0.00104 -0.01353 0.00331
Al15 0.00520 0.00471 -0.01425
Al16 0.00144 -0.01256 -0.00563
K1 0.00031 0.00401 -0.01161
K2 -0.00006 -0.00628 -0.00077
Gd1 0.00335 0.01831 0.03199
Gd2 -0.00145 -0.02168 0.00629

Al9 moved by 0.00000 0.01500 0.00000
O1 0.00059 0.00947 0.00901
O2 -0.00035 -0.00825 -0.00235
O3 -0.00010 0.00928 0.00612
O4 -0.00086 -0.00637 0.00029
O5 0.00090 -0.00750 -0.00059
O6 0.03073 0.05376 -0.05415
O7 -0.00035 0.00484 0.00124
O8 0.00042 -0.00699 0.00240
O9 -0.00008 0.00042 -0.00432
O10 0.00039 -0.00180 0.00094
O11 0.00164 -0.01365 -0.00789
O12 0.00624 -0.01043 -0.01311
O13 0.00017 0.00150 -0.00092
O14 0.00006 -0.00348 -0.00214
O15 -0.00608 0.24326 -0.02458
O16 0.00007 -0.01315 0.00023
O17 0.02481 0.05367 0.03587
O18 -0.00055 -0.01165 -0.00248
O19 0.00152 -0.00809 0.00027
O20 0.00094 0.01518 -0.00422
O21 -0.04618 0.05502 -0.00504
O22 -0.00055 -0.00876 0.00043
O23 0.00461 -0.00857 0.00861
O24 -0.00685 -0.01400 -0.00014
O25 -0.00074 -0.00427 0.00333
O26 -0.00074 -0.00250 0.00458
O27 -0.00446 -0.00655 0.00178
O28 0.00375 -0.01544 0.00685
Al1 0.00079 -0.01666 -0.00204
Al2 0.00072 0.00791 -0.00152
Al3 0.00062 0.00728 0.00076
Al4 -0.00020 0.00075 -0.00133
Al5 0.00111 -0.00580 0.01971
Al6 0.00135 0.00847 0.00301
Al7 0.00020 0.00084 -0.01649
Al8 0.00082 0.01069 -0.00474
Al9 -0.01015 -0.44271 0.06755
Al10 0.00021 0.01250 0.00113
Al11 0.00225 0.05014 -0.00626
Al12 0.00030 0.04435 0.00292
Al13 0.00273 -0.00041 -0.01422
Al14 -0.00116 0.01266 -0.00234
Al15 -0.00511 -0.00322 0.01513
Al16 -0.00132 0.01329 0.00464
K1 -0.00065 -0.00410 0.01127
K2 0.00039 0.00624 0.00115
Gd1 0.00199 -0.01870 -0.03814
Gd2 -0.00382 0.02155 -0.00020

Al13 moved by -0.01500 0.00000 0.00000
O1 -0.00160 -0.00279 0.00135
O2 -0.00435 -0.00477 -0.00193
O3 -0.03673 0.01331 0.01959
O4 -0.00064 -0.00153 -0.00006
O5 0.00024 0.00056 -0.00005
O6 -0.05977 -0.03331 -0.00278
O7 0.00092 0.00173 0.00625
O8 0.00004 -0.00023 0.00001
O9 -0.00067 0.00053 -0.00036
O10 -0.00005 0.00031 0.00050
O11 -0.00048 -0.00033 0.00023
O12 0.00237 0.00163 0.00459
O13 0.00225 0.00360 -0.00585
O14 0.00035 -0.00071 0.00047
O15 0.00414 0.00398 -0.00410
O16 0.00588 0.00591 0.00397
O17 -0.00166 0.00352 -0.00702
O18 0.00136 -0.00055 -0.00050
O19 -0.00009 0.00021 0.00046
O20 -0.00015 0.00106 -0.00086
O21 -0.02668 0.00163 -0.00433
O22 -0.00024 0.00024 0.00030
O23 -0.03481 -0.01724 0.00360
O24 -0.00044 0.00073 0.00036
O25 0.00078 -0.00136 -0.00099
O26 -0.02819 -0.00142 -0.00166
O27 -0.02270 -0.00378 -0.00238
O28 -0.00087 -0.00085 -0.00088
Al1 0.01288 -0.00325 0.00553
Al2 0.00058 -0.00028 -0.00009
Al3 0.01494 -0.00056 -0.00360
Al4 -0.00087 0.00384 -0.00074
Al5 -0.00824 0.00084 0.00046
Al6 0.00019 -0.00052 -0.00023
Al7 -0.09759 0.01287 -0.00195
Al8 -0.00060 0.00136 -0.00024
Al9 -0.04368 -0.00404 0.01526
Al10 0.00015 -0.00278 -0.00040
Al11 -0.04131 0.00657 -0.00915
Al12 -0.00006 0.00031 0.00079
Al13 0.33124 0.02314 -0.01323
Al14 0.00013 0.00019 0.00049
Al15 0.01939 -0.01092 0.00035
Al16 0.00033 0.00058 -0.00033
K1 -0.00258 -0.00117 -0.00178
K2 -0.00038 0.00027 0.00004
Gd1 0.00616 0.00388 -0.00351
Gd2 0.01109 -0.00042 0.00433

Al13 moved by 0.01500 0.00000 0.00000
O1 0.00271 0.00279 0.00535
O2 0.00323 0.00478 -0.00477
O3 0.03633 -0.01164 -0.01768
O4 -0.00002 0.00009 -0.00031
O5 0.00056 0.00067 -0.00046
O6 0.06808 0.03966 0.00317
O7 -0.00026 -0.00316 -0.00597
O8 -0.00020 0.00101 -0.00056
O9 0.00051 -0.00129 -0.00019
O10 0.00071 0.00113 -0.00014
O11 -0.00032 -0.00091 0.00028
O12 -0.00156 -0.00288 -0.00505
O13 -0.00292 -0.00216 0.00543
O14 -0.00020 -0.00007 0.00007
O15 -0.00518 -0.00400 0.00506
O16 -0.00485 -0.00592 -0.00490
O17 0.00121 -0.00249 0.00607
O18 0.00029 -0.00110 -0.00069
O19 -0.00047 0.00058 0.00154
O20 0.00072 -0.00030 -0.00116
O21 0.02473 -0.00280 0.00488
O22 0.00069 0.00078 0.00073
O23 0.03020 0.01257 -0.00238
O24 -0.00121 0.00092 0.00083
O25 -0.00022 0.00058 -0.00102
O26 0.02820 0.00002 0.00435
O27 0.02470 0.00518 0.00095
O28 0.00042 -0.00017 -0.00015
Al1 -0.01472 -0.00085 -0.00569
Al2 0.00114 -0.00376 0.00013
Al3 -0.01313 0.00467 0.00354
Al4 -0.00085 0.00021 0.00070
Al5 0.00768 -0.00232 -0.00028
Al6 0.00040 -0.00094 0.00005
Al7 0.09819 -0.01164 0.00349
Al8 0.00002 0.00010 0.00042
Al9 0.04404 0.00117 -0.01474
Al10 -0.00026 -0.00058 -0.00062
Al11 0.04103 -0.00374 0.00777
Al12 0.00017 0.00307 0.00022
Al13 -0.33538 -0.02580 0.00998
Al14 -0.00027 -0.00098 0.00051
Al15 -0.01951 0.01173 0.00096
Al16 -0.00020 0.00022 -0.00068
K1 0.00225 0.00121 0.00138
K2 0.00071 -0.00027 0.00037
Gd1 -0.00089 -0.00390 -0.00249
Gd2 -0.01631 0.00054 0.00167

Al13 moved by 0.00002 0.00000 -0.01500
O1 0.00147 0.00748 0.01578
O2 -0.00325 -0.01083 -0.00130
O3 0.01436 -0.02189 -0.05581
O4 -0.00076 -0.00209 0.00064
O5 0.00031 0.00058 0.00073
O6 0.00003 0.00553 -0.04818
O7 0.00239 0.00262 0.01714
O8 0.00014 -0.00077 0.00164
O9 -0.00025 0.00095 0.01965
O10 0.00038 0.00193 0.00112
O11 -0.00028 -0.00121 -0.00233
O12 0.00245 0.00310 0.01338
O13 -0.00169 -0.00511 0.01538
O14 0.00010 0.00113 -0.00078
O15 0.00513 -0.00925 -0.00117
O16 -0.00556 0.00598 -0.00643
O17 -0.00279 -0.00244 0.01443
O18 0.00114 -0.00075 -0.00160
O19 -0.00010 -0.00081 -0.00057
O20 0.00074 0.00025 0.02149
O21 -0.00323 0.00478 -0.04017
O22 -0.00041 0.00085 -0.00102
O23 0.00144 -0.00288 -0.04352
O24 -0.00117 -0.00161 -0.00053
O25 0.00047 -0.00102 0.00180
O26 -0.00183 -0.00393 -0.03559
O27 -0.00561 0.00976 -0.03394
O28 -0.00037 -0.00339 0.00089
Al1 -0.00469 -0.02078 -0.04434
Al2 0.00048 0.00231 -0.00127
Al3 0.00402 0.02183 -0.03502
Al4 -0.00037 -0.00157 -0.00184
Al5 -0.00063 -0.00082 -0.03031
Al6 0.00041 -0.00088 0.00142
Al7 0.00290 0.00632 0.00199
Al8 -0.00051 0.00164 -0.00287
Al9 -0.01209 0.01214 0.00766
Al10 -0.00014 -0.00450 0.00005
Al11 0.01405 -0.01305 0.01268
Al12 0.00002 0.00682 0.00278
Al13 -0.01063 0.00304 0.30655
Al14 -0.00007 0.00093 -0.00096
Al15 -0.00044 -0.00536 -0.07612
Al16 0.00024 0.00092 0.00254
K1 -0.00004 -0.00566 0.00184
K2 0.00037 0.00012 -0.00388
Gd1 0.00431 0.01488 -0.02049
Gd2 -0.00044 0.00469 0.02846

Al13 moved by -0.00002 0.00000 0.01500
O1 -0.00035 -0.00753 -0.00906
O2 0.00212 0.01085 -0.00536
O3 -0.01709 0.02616 0.06083
O4 0.00010 0.00066 -0.00100
O5 0.00049 0.00065 -0.00125
O6 -0.00177 -0.00479 0.04870
O7 -0.00186 -0.00410 -0.01680
O8 -0.00030 0.00156 -0.00219
O9 0.00010 -0.00166 -0.02018
O10 0.00027 -0.00050 -0.00074
O11 -0.00051 -0.00003 0.00284
O12 -0.00158 -0.00427 -0.01391
O13 0.00109 0.00661 -0.01575
O14 0.00006 -0.00192 0.00133
O15 -0.00609 0.00924 0.00205
O16 0.00651 -0.00600 0.00546
O17 0.00226 0.00339 -0.01546
O18 0.00051 -0.00092 0.00039
O19 -0.00046 0.00158 0.00258
O20 -0.00018 0.00046 -0.02349
O21 -0.00026 -0.00366 0.03750
O22 0.00086 0.00016 0.00205
O23 -0.00038 0.00225 0.04456
O24 -0.00048 0.00326 0.00171
O25 0.00010 0.00022 -0.00381
O26 0.00266 0.00099 0.04001
O27 0.00830 -0.01009 0.03014
O28 -0.00008 0.00237 -0.00192
Al1 0.00280 0.01712 0.04462
Al2 0.00124 -0.00636 0.00130
Al3 -0.00221 -0.01820 0.03530
Al4 -0.00135 0.00564 0.00179
Al5 0.00008 -0.00067 0.03051
Al6 0.00017 -0.00058 -0.00161
Al7 -0.00229 -0.00492 -0.00269
Al8 -0.00008 -0.00017 0.00305
Al9 0.01225 -0.01540 -0.00638
Al10 0.00002 0.00114 -0.00105
Al11 -0.01416 0.01635 -0.01342
Al12 0.00009 -0.00345 -0.00176
Al13 0.01361 -0.00584 -0.30696
Al14 -0.00006 -0.00171 0.00198
Al15 0.00025 0.00599 0.07559
Al16 -0.00011 -0.00012 -0.00355
K1 -0.00030 0.00567 -0.00228
K2 -0.00004 -0.00015 0.00429
Gd1 0.00096 -0.01479 0.01450
Gd2 -0.00490 -0.00450 -0.02247

Al13 moved by 0.00000 -0.01500 0.00000
O1 0.00158 0.00621 0.00652
O2 0.00136 0.00849 -0.01071
O3 0.01330 -0.05913 -0.01692
O4 0.00073 0.00560 -0.00111
O5 -0.00032 0.00763 0.00195
O6 -0.03173 -0.06640 0.00236
O7 0.00057 -0.01669 0.00778
O8 -0.00060 0.00647 -0.00141
O9 -0.00067 -0.01184 -0.00037
O10 0.00104 0.00751 0.00001
O11 -0.00092 0.00784 0.00149
O12 -0.00262 -0.01890 0.00916
O13 -0.00157 -0.01729 -0.00664
O14 -0.00010 0.00745 -0.00075
O15 -0.00231 0.01106 -0.00394
O16 -0.00116 0.01279 0.00359
O17 0.00003 -0.01438 -0.00918
O18 0.00159 0.00887 0.00177
O19 -0.00186 0.00962 -0.00040
O20 -0.00040 -0.00938 -0.00327
O21 0.00633 -0.04573 0.00038
O22 0.00123 0.01057 -0.00069
O23 -0.01700 -0.05954 0.00035
O24 0.00020 0.00969 0.00156
O25 -0.00105 0.00696 -0.00127
O26 0.00745 -0.04752 0.00328
O27 0.00214 -0.03896 0.00421
O28 -0.00010 0.00781 -0.00145
Al1 -0.00827 -0.00042 -0.02502
Al2 0.00051 -0.01244 0.00279
Al3 -0.00831 0.00684 0.02494
Al4 -0.00103 -0.00828 0.00045
Al5 0.00069 0.02517 -0.00069
Al6 0.00107 -0.01183 0.00124
Al7 0.01316 0.07934 0.00398
Al8 -0.00015 -0.00858 0.00061
Al9 0.00802 -0.00143 0.02468
Al10 0.00013 -0.01478 -0.00318
Al11 0.00940 0.00571 -0.02245
Al12 0.00018 -0.01124 -0.00030
Al13 0.02466 0.27354 0.00362
Al14 -0.00065 -0.01127 -0.00083
Al15 -0.01139 0.05294 -0.00506
Al16 -0.00011 -0.01223 -0.00102
K1 0.00025 -0.00912 -0.00383
K2 0.00065 -0.00224 0.00017
Gd1 0.00060 -0.01581 0.00731
Gd2 -0.00453 -0.05268 0.00635

Al13 moved by 0.00000 0.01500 0.00000
O1 -0.00047 -0.00617 0.00017
O2 -0.00249 -0.00852 0.00398
O3 -0.01441 0.06122 0.01974
O4 -0.00139 -0.00704 0.00073
O5 0.00111 -0.00639 -0.00245
O6 0.03316 0.06839 -0.00194
O7 0.00008 0.01525 -0.00742
O8 0.00044 -0.00569 0.00087
O9 0.00051 0.01105 -0.00016
O10 -0.00038 -0.00606 0.00035
O11 0.00012 -0.00908 -0.00097
O12 0.00344 0.01765 -0.00966
O13 0.00092 0.01871 0.00625
O14 0.00026 -0.00824 0.00128
O15 0.00132 -0.01101 0.00490
O16 0.00214 -0.01282 -0.00450
O17 -0.00050 0.01541 0.00814
O18 0.00006 -0.01052 -0.00295
O19 0.00129 -0.00883 0.00239
O20 0.00097 0.01016 0.00127
O21 -0.00894 0.04558 -0.00109
O22 -0.00077 -0.00954 0.00172
O23 0.01479 0.05655 0.00073
O24 -0.00185 -0.00803 -0.00035
O25 0.00161 -0.00773 -0.00073
O26 -0.00672 0.04458 0.00085
O27 0.00042 0.03868 -0.00715
O28 -0.00034 -0.00882 0.00043
Al1 0.00647 -0.00374 0.02508
Al2 0.00121 0.00841 -0.00273
Al3 0.01009 -0.00271 -0.02481
Al4 -0.00070 0.01230 -0.00046
Al5 -0.00127 -0.02660 0.00087
Al6 -0.00048 0.01037 -0.00140
Al7 -0.01257 -0.07774 -0.00446
Al8 -0.00043 0.01004 -0.00043
Al9 -0.00783 -0.00214 -0.02377
Al10 -0.00024 0.01142 0.00215
Al11 -0.00956 -0.00222 0.02136
Al12 -0.00007 0.01460 0.00129
Al13 -0.02402 -0.27117 -0.00532
Al14 0.00052 0.01048 0.00181
Al15 0.01126 -0.05206 0.00634
Al16 0.00025 0.01302 0.00002
K1 -0.00057 0.00914 0.00347
K2 -0.00031 0.00226 0.00024
Gd1 0.00468 0.01575 -0.01339
Gd2 -0.00078 0.05186 -0.00030

K1 moved by -0.00525 -0.01405 0.00000
O1 0.00182 -0.01482 0.00445
O2 -0.00054 0.00614 -0.00336
O3 0.00256 -0.00133 0.00042
O4 0.00062 0.00403 0.00152
O5 -0.00003 0.00262 0.00006
O6 -0.00173 -0.00341 0.00163
O7 -0.00139 -0.00596 -0.00099
O8 -0.00041 0.00329 0.00073
O9 0.00037 0.00260 -0.00141
O10 0.00015 -0.00352 0.00204
O11 -0.00079 -0.00292 -0.00213
O12 0.00072 0.00127 -0.00059
O13 -0.00173 0.00545 -0.00173
O14 -0.00392 -0.00519 -0.00012
O15 -0.00136 -0.00973 0.00058
O16 0.00047 0.00540 -0.00047
O17 -0.00002 -0.00142 -0.00103
O18 0.00082 0.00288 -0.00119
O19 -0.00108 0.00674 0.00073
O20 -0.00091 -0.00149 -0.00407
O21 -0.00077 -0.00222 0.00430
O22 0.00081 0.00624 -0.00156
O23 -0.00064 0.00498 0.00241
O24 -0.00053 0.00003 -0.00379
O25 0.00172 -0.00196 0.00239
O26 0.00082 0.00618 0.00135
O27 0.00097 0.00453 0.00006
O28 -0.00032 -0.00242 -0.00011
Al1 -0.00853 0.00023 0.01490
Al2 0.00068 -0.00930 -0.00071
Al3 0.00084 -0.00516 0.00073
Al4 -0.00577 0.00463 -0.01426
Al5 0.00115 -0.00538 0.00583
Al6 0.00164 -0.02358 0.00023
Al7 0.00150 -0.02243 -0.00064
Al8 -0.00108 -0.00362 -0.00509
Al9 0.00204 0.00233 -0.01188
Al10 0.00000 -0.00746 0.00059
Al11 0.00001 -0.00426 -0.00165
Al12 0.00043 0.00527 0.01311
Al13 -0.00191 -0.00882 -0.00578
Al14 -0.00051 -0.00267 0.00044
Al15 0.00000 -0.00154 0.00070
Al16 0.00035 -0.00828 0.00484
K1 0.01376 0.08553 -0.00170
K2 0.00017 -0.00308 0.00022
Gd1 0.00223 0.01273 -0.00295
Gd2 -0.00269 -0.01115 0.00296

K1 moved by 0.00525 0.01405 0.00000
O1 -0.00072 0.01483 0.00234
O2 -0.00056 -0.00614 -0.00335
O3 -0.00223 0.00189 0.00011
O4 -0.00127 -0.00548 -0.00190
O5 0.00082 -0.00138 -0.00057
O6 0.00078 0.00406 -0.00142
O7 0.00186 0.00385 0.00171
O8 0.00024 -0.00250 -0.00127
O9 -0.00054 -0.00340 0.00087
O10 0.00041 0.00538 -0.00149
O11 -0.00009 0.00202 0.00249
O12 0.00007 -0.00252 0.00008
O13 0.00106 -0.00400 0.00135
O14 0.00463 0.00524 0.00065
O15 0.00039 0.00973 0.00030
O16 0.00050 -0.00540 -0.00045
O17 -0.00043 0.00243 0.00000
O18 0.00082 -0.00453 0.00000
O19 0.00053 -0.00596 0.00128
O20 0.00146 0.00223 0.00206
O21 -0.00087 0.00054 -0.00310
O22 -0.00036 -0.00524 0.00260
O23 0.00109 -0.00600 -0.00137
O24 -0.00113 0.00164 0.00502
O25 -0.00117 0.00120 -0.00442
O26 -0.00137 -0.00695 0.00066
O27 0.00068 -0.00288 -0.00125
O28 -0.00014 0.00142 -0.00092
Al1 0.00656 -0.00418 -0.01480
Al2 0.00106 0.00526 0.00076
Al3 0.00089 0.00921 -0.00068
Al4 0.00427 -0.00069 0.01432
Al5 -0.00173 0.00390 -0.00561
Al6 -0.00110 0.02256 -0.00040
Al7 -0.00085 0.02347 0.00046
Al8 0.00048 0.00508 0.00530
Al9 -0.00189 -0.00561 0.01283
Al10 -0.00012 0.00410 -0.00161
Al11 -0.00012 0.00762 0.00063
Al12 -0.00035 -0.00199 -0.01216
Al13 0.00201 0.00799 0.00474
Al14 0.00038 0.00188 0.00056
Al15 -0.00013 0.00234 0.00030
Al16 -0.00019 0.00911 -0.00586
K1 -0.01426 -0.08562 0.00108
K2 0.00017 0.00308 0.00020
Gd1 0.00308 -0.01274 -0.00310
Gd2 -0.00261 0.01115 0.00304

K1 moved by 0.00002 0.00000 -0.01500
O1 0.00108 0.00000 0.00530
O2 -0.00034 0.00000 -0.00400
O3 0.00026 -0.00097 -0.00605
O4 0.00061 0.00055 -0.00077
O5 0.00033 0.00079 0.00124
O6 -0.00048 0.00079 -0.00528
O7 0.00217 -0.00014 -0.00514
O8 0.00003 0.00125 0.00061
O9 0.00003 -0.00125 0.00061
O10 0.00217 0.00014 -0.00514
O11 -0.00048 -0.00079 -0.00528
O12 0.00033 -0.00079 0.00124
O13 0.00061 -0.00055 -0.00077
O14 0.00026 0.00097 -0.00605
O15 -0.00036 0.00000 0.00933
O16 0.00035 0.00000 -0.00028
O17 0.00026 0.00146 0.00360
O18 0.00070 -0.00193 0.00004
O19 -0.00022 0.00026 -0.00093
O20 0.00093 -0.00294 0.00327
O21 -0.00207 0.00215 0.00391
O22 -0.00042 -0.00047 -0.00017
O23 -0.00042 0.00047 -0.00017
O24 -0.00207 -0.00215 0.00391
O25 0.00093 0.00294 0.00327
O26 -0.00022 -0.00026 -0.00093
O27 0.00070 0.00193 0.00004
O28 0.00026 -0.00146 0.00360
Al1 0.00022 0.01111 0.00073
Al2 0.00084 -0.00305 0.00086
Al3 0.00084 0.00305 0.00086
Al4 0.00022 -0.01111 0.00073
Al5 0.00008 0.00294 -0.00348
Al6 0.00034 -0.00082 0.00733
Al7 0.00034 0.00082 0.00733
Al8 0.00008 -0.00294 -0.00348
Al9 -0.00037 -0.01325 -0.01359
Al10 0.00016 -0.00072 -0.00135
Al11 0.00016 0.00072 -0.00135
Al12 -0.00037 0.01325 -0.01359
Al13 -0.00151 -0.00404 0.00159
Al14 -0.00023 -0.00034 -0.00359
Al15 -0.00023 0.00034 -0.00359
Al16 -0.00151 0.00404 0.00159
K1 -0.00392 0.00000 0.03939
K2 0.00019 0.00000 0.00005
Gd1 0.00226 0.00000 -0.01910
Gd2 -0.00252 0.00000 0.00373

K1 moved by -0.00002 0.00000 0.01500
O1 -0.00004 0.00000 0.00168
O2 -0.00075 0.00000 -0.00270
O3 -0.00013 0.00174 0.00660
O4 -0.00126 -0.00198 0.00042
O5 0.00047 0.00043 -0.00175
O6 -0.00037 0.00027 0.00563
O7 -0.00162 -0.00152 0.00564
O8 -0.00020 -0.00047 -0.00113
O9 -0.00020 0.00047 -0.00113
O10 -0.00162 0.00152 0.00564
O11 -0.00037 -0.00027 0.00563
O12 0.00047 -0.00043 -0.00175
O13 -0.00126 0.00198 0.00042
O14 -0.00013 -0.00174 0.00660
O15 -0.00062 0.00000 -0.00854
O16 0.00061 0.00000 -0.00065
O17 -0.00071 -0.00040 -0.00463
O18 0.00095 0.00027 -0.00125
O19 -0.00034 0.00054 0.00293
O20 -0.00039 0.00377 -0.00527
O21 0.00040 -0.00375 -0.00273
O22 0.00087 0.00150 0.00118
O23 0.00087 -0.00150 0.00118
O24 0.00040 0.00375 -0.00273
O25 -0.00039 -0.00377 -0.00527
O26 -0.00034 -0.00054 0.00293
O27 0.00095 -0.00027 -0.00125
O28 -0.00071 0.00040 -0.00463
Al1 -0.00196 -0.01519 -0.00094
Al2 0.00089 -0.00100 -0.00083
Al3 0.00089 0.00100 -0.00083
Al4 -0.00196 0.01519 -0.00094
Al5 -0.00068 -0.00444 0.00363
Al6 0.00027 -0.00076 -0.00750
Al7 0.00027 0.00076 -0.00750
Al8 -0.00068 0.00444 0.00363
Al9 0.00047 0.00964 0.01443
Al10 -0.00028 -0.00264 0.00036
Al11 -0.00028 0.00264 0.00036
Al12 0.00047 -0.00964 0.01443
Al13 0.00164 0.00326 -0.00252
Al14 0.00010 -0.00041 0.00458
Al15 0.00010 0.00041 0.00458
Al16 0.00164 -0.00326 -0.00252
K1 0.00413 0.00000 -0.03924
K2 0.00015 0.00000 0.00036
Gd1 0.00304 0.00000 0.01306
Gd2 -0.00279 0.00000 0.00229

Gd1 moved by -0.00525 -0.01405 0.00000
O1 -0.00567 -0.04776 0.00468
O2 -0.00066 0.01594 -0.00337
O3 -0.00035 -0.00276 -0.00042
O4 0.00020 0.00919 -0.00525
O5 0.00088 0.01815 0.00295
O6 -0.00158 -0.00013 -0.00727
O7 0.00181 -0.00269 0.01018
O8 -0.00046 0.01543 -0.00765
O9 -0.00157 0.01392 0.00559
O10 -0.00074 -0.00035 -0.01118
O11 0.00077 -0.00052 0.00940
O12 0.00230 0.01723 -0.00420
O13 -0.00016 0.01161 0.00558
O14 0.00044 -0.00342 0.00122
O15 0.01140 -0.05694 -0.00004
O16 0.00053 0.01791 -0.00047
O17 -0.00896 0.00149 -0.00376
O18 0.00233 0.01478 0.00650
O19 -0.00247 0.00969 0.00058
O20 0.00167 0.00498 0.01359
O21 0.00151 0.00372 -0.01747
O22 0.00025 0.01150 0.00287
O23 0.00057 0.01102 -0.00194
O24 -0.00841 0.00242 0.01565
O25 -0.00760 0.00008 -0.01459
O26 0.00172 0.00869 0.00156
O27 -0.00189 0.01575 -0.00665
O28 0.00817 0.00953 0.00196
Al1 0.00746 0.01530 -0.03708
Al2 0.00089 -0.01911 0.00670
Al3 0.00154 -0.01583 -0.00677
Al4 -0.00140 0.01721 0.03489
Al5 -0.00908 -0.02424 -0.01343
Al6 -0.00036 -0.00806 0.00173
Al7 -0.00039 -0.00599 -0.00240
Al8 0.00049 -0.02411 0.01752
Al9 -0.01525 0.01602 0.02881
Al10 -0.00004 -0.02234 -0.00787
Al11 -0.00090 -0.01815 0.00643
Al12 -0.01037 0.01864 -0.02964
Al13 0.00496 -0.01592 0.01405
Al14 0.00507 -0.04835 -0.00300
Al15 0.00436 -0.04960 0.00561
Al16 -0.00238 -0.01369 -0.01378
K1 -0.00060 0.01274 -0.00033
K2 0.00013 -0.01115 0.00025
Gd1 0.02441 0.12745 -0.00255
Gd2 -0.00255 -0.02926 0.00284

Gd1 moved by 0.00525 0.01405 0.00000
O1 0.00664 0.04768 0.00190
O2 -0.00043 -0.01594 -0.00331
O3 0.00048 0.00344 0.00091
O4 -0.00087 -0.01058 0.00489
O5 -0.00008 -0.01692 -0.00347
O6 0.00077 0.00129 0.00776
O7 -0.00110 0.00114 -0.00976
O8 0.00033 -0.01470 0.00718
O9 0.00139 -0.01467 -0.00610
O10 0.00143 0.00186 0.01166
O11 -0.00159 -0.00066 -0.00896
O12 -0.00145 -0.01841 0.00367
O13 -0.00049 -0.01020 -0.00593
O14 -0.00031 0.00275 -0.00073
O15 -0.01224 0.05698 0.00111
O16 0.00043 -0.01790 -0.00048
O17 0.00870 -0.00117 0.00271
O18 -0.00067 -0.01648 -0.00774
O19 0.00191 -0.00889 0.00142
O20 -0.00165 -0.00561 -0.01607
O21 -0.00343 -0.00629 0.01894
O22 0.00020 -0.01043 -0.00185
O23 -0.00012 -0.01207 0.00296
O24 0.00671 0.00000 -0.01424
O25 0.00800 0.00007 0.01236
O26 -0.00228 -0.00949 0.00044
O27 0.00352 -0.01407 0.00543
O28 -0.00793 -0.00924 -0.00297
Al1 -0.00903 -0.01889 0.03674
Al2 0.00081 0.01506 -0.00670
Al3 0.00018 0.01987 0.00677
Al4 -0.00046 -0.01358 -0.03518
Al5 0.00839 0.02268 0.01352
Al6 0.00099 0.00657 -0.00191
Al7 0.00097 0.00750 0.00223
Al8 -0.00091 0.02574 -0.01751
Al9 0.01484 -0.01912 -0.02755
Al10 -0.00005 0.01899 0.00690
Al11 0.00079 0.02151 -0.00740
Al12 0.01103 -0.01556 0.03096
Al13 -0.00480 0.01508 -0.01493
Al14 -0.00543 0.04825 0.00403
Al15 -0.00434 0.04963 -0.00457
Al16 0.00245 0.01445 0.01285
K1 0.00026 -0.01274 -0.00006
K2 0.00021 0.01115 0.00016
Gd1 -0.01899 -0.12729 -0.00328
Gd2 -0.00277 0.02925 0.00319

Gd1 moved by 0.00002 0.00000 -0.01500
O1 0.00342 0.00000 -0.04224
O2 -0.00109 0.00000 -0.00141
O3 0.00182 0.00801 0.01633
O4 -0.00170 -0.00561 0.00200
O5 0.00104 0.00067 -0.00859
O6 0.00004 -0.00757 0.01257
O7 -0.00442 0.01256 0.00663
O8 -0.00203 -0.00236 -0.00384
O9 -0.00203 0.00236 -0.00384
O10 -0.00442 -0.01256 0.00663
O11 0.00004 0.00757 0.01257
O12 0.00104 -0.00067 -0.00859
O13 -0.00170 0.00561 0.00200
O14 0.00182 -0.00801 0.01633
O15 -0.00448 0.00000 -0.01600
O16 0.00138 0.00000 -0.00083
O17 0.00159 -0.00881 -0.02664
O18 0.00351 0.00430 -0.00138
O19 -0.00045 -0.00042 0.00597
O20 0.00712 0.01937 -0.02294
O21 -0.00246 -0.02385 -0.00574
O22 0.00064 0.00346 0.00513
O23 0.00064 -0.00346 0.00513
O24 -0.00246 0.02385 -0.00574
O25 0.00712 -0.01937 -0.02294
O26 -0.00045 0.00042 0.00597
O27 0.00351 -0.00430 -0.00138
O28 0.00159 0.00881 -0.02664
Al1 -0.00348 -0.05328 -0.03852
Al2 0.00160 0.00184 -0.00234
Al3 0.00160 -0.00184 -0.00234
Al4 -0.00348 0.05328 -0.03852
Al5 -0.00750 -0.01180 0.01081
Al6 -0.00075 0.00230 -0.01450
Al7 -0.00075 -0.00230 -0.01450
Al8 -0.00750 0.01180 0.01081
Al9 0.00497 0.03339 0.00024
Al10 -0.00026 -0.00494 0.00092
Al11 -0.00026 0.00494 0.00092
Al12 0.00497 -0.03339 0.00024
Al13 -0.00047 0.00991 -0.01808
Al14 0.00130 -0.00384 0.02598
Al15 0.00130 0.00384 0.02598
Al16 -0.00047 -0.00991 -0.01808
K1 0.00005 0.00000 -0.01633
K2 0.00006 0.00000 0.00093
Gd1 0.00359 0.00000 0.18827
Gd2 -0.00316 0.00000 -0.00043

Gd1 moved by -0.00002 0.00000 0.01500
O1 -0.00214 0.00000 0.04299
O2 -0.00001 0.00000 -0.00530
O3 -0.00164 -0.00707 -0.01571
O4 0.00101 0.00414 -0.00243
O5 -0.00020 0.00062 0.00805
O6 -0.00089 0.00888 -0.01196
O7 0.00499 -0.01377 -0.00629
O8 0.00187 0.00317 0.00322
O9 0.00187 -0.00317 0.00322
O10 0.00499 0.01377 -0.00629
O11 -0.00089 -0.00888 -0.01196
O12 -0.00020 -0.00062 0.00805
O13 0.00101 -0.00414 -0.00243
O14 -0.00164 0.00707 -0.01571
O15 0.00385 0.00000 0.01756
O16 -0.00041 0.00000 -0.00008
O17 -0.00194 0.00954 0.02563
O18 -0.00185 -0.00592 0.00024
O19 -0.00011 0.00115 -0.00395
O20 -0.00665 -0.01875 0.02037
O21 0.00069 0.02175 0.00747
O22 -0.00020 -0.00245 -0.00404
O23 -0.00020 0.00245 -0.00404
O24 0.00069 -0.02175 0.00747
O25 -0.00665 0.01875 0.02037
O26 -0.00011 -0.00115 -0.00395
O27 -0.00185 0.00592 0.00024
O28 -0.00194 -0.00954 0.02563
Al1 0.00168 0.04819 0.03795
Al2 0.00013 -0.00584 0.00242
Al3 0.00013 0.00584 0.00242
Al4 0.00168 -0.04819 0.03795
Al5 0.00688 0.01035 -0.01038
Al6 0.00134 -0.00363 0.01426
Al7 0.00134 0.00363 0.01426
Al8 0.00688 -0.01035 -0.01038
Al9 -0.00484 -0.03673 0.00032
Al10 0.00015 0.00154 -0.00198
Al11 0.00015 -0.00154 -0.00198
Al12 -0.00484 0.03673 0.00032
Al13 0.00057 -0.01080 0.01692
Al14 -0.00131 0.00281 -0.02494
Al15 -0.00131 -0.00281 -0.02494
Al16 0.00057 0.01080 0.01692
K1 -0.00038 0.00000 0.01583
K2 0.00028 0.00000 -0.00051
Gd1 0.00167 0.00000 -0.18727
Gd2 -0.00216 0.00000 0.00640
```

### The modes' shifts

Each relaxed mode's eigenvector was applied to the two cells' dynamical matrices, which gives its frequency in each to first order and keeps the modes paired. The bulk modulus from the two cells is 4.0289/0.02400 = 167.9 GPa. For the highest mode the slope is (1002.23 − 968.48)/4.0289 = 8.38 cm⁻¹ per GPa, and its Grüneisen parameter, the modulus times the slope over the frequency, is 167.9 × 8.38/985.3 = 1.43. An error bar is half the difference between the slopes from squeezing and from stretching, so it holds both the noise and the curvature.

| cm⁻¹ | Symmetry | Squeezed | Stretched | Slope (cm⁻¹ per GPa) | Grüneisen parameter | Kinetic energy and motion |
| --- | --- | --- | --- | --- | --- | --- |
| 56.40 | Ag | 62.10 | 50.98 | 2.76 ± 0.01 | 8.21 | Gd 91% |
| 58.11 | Bu | 66.62 | 49.74 | 4.19 ± 0.08 | 12.10 | Gd 59%, O 30% |
| 81.86 | Au | 88.75 | 74.83 | 3.45 ± 0.13 | 7.08 | Gd 58%, O 22%, Al 16% |
| 91.51 | Au | 92.54 | 90.52 | 0.50 ± 0.01 | 0.92 | O 51%, Al 49% |
| 95.62 | Au | 97.29 | 94.00 | 0.82 ± 0.01 | 1.43 | O 44%, Al 42% |
| 100.95 | Ag | 102.72 | 99.22 | 0.87 ± 0.02 | 1.45 | Gd 71% |
| 111.56 | Bg | 115.12 | 108.09 | 1.74 ± 0.03 | 2.62 | Gd 86% |
| 116.16 | Ag | 117.57 | 114.79 | 0.69 ± 0.01 | 1.00 | K 88% |
| 119.36 | Bu | 121.00 | 117.79 | 0.80 ± 0.01 | 1.12 | K 59%, Gd 28% |
| 123.53 | Bu | 126.55 | 120.70 | 1.45 ± 0.02 | 1.97 | K 37%, O 29%, Gd 23% |
| 127.11 | Ag | 128.04 | 126.20 | 0.46 ± 0.01 | 0.60 | K 68% |
| 140.37 | Bu | 142.96 | 137.93 | 1.25 ± 0.01 | 1.49 | K 46%, O 22%, Gd 20% |
| 151.53 | Ag | 152.81 | 150.57 | 0.56 ± 0.07 | 0.62 | O 68%, Al 22% |
| 157.70 | Bu | 160.48 | 155.18 | 1.32 ± 0.03 | 1.40 | O 41%, K 37% |
| 160.21 | Ag | 163.17 | 157.53 | 1.40 ± 0.04 | 1.47 | O 71%, Al 17% |
| 172.38 | Bg | 172.42 | 172.35 | 0.02 ± 0.01 | 0.01 | O 55%, Al 20% |
| 184.87 | Au | 189.72 | 180.17 | 2.37 ± 0.03 | 2.15 | O 39%, K 32%, Al 28% |
| 198.86 | Bu | 200.58 | 197.18 | 0.84 ± 0.02 | 0.71 | O 63%, Al 36% |
| 203.23 | Ag | 202.59 | 203.85 | -0.31 ± 0.01 | -0.26 | O 61%, Al 33% |
| 209.91 | Bu | 210.41 | 209.46 | 0.24 ± 0.01 | 0.19 | O 77%, Al 23% |
| 212.23 | Bg | 217.69 | 206.95 | 2.67 ± 0.03 | 2.11 | K 72%, O 17% |
| 219.43 | Ag | 220.33 | 218.56 | 0.44 ± 0.01 | 0.33 | O 76%, Al 20% |
| 220.82 | Au | 226.50 | 215.28 | 2.78 ± 0.04 | 2.12 | K 52%, O 26%, Al 22% |
| 229.27 | Bg | 228.87 | 229.67 | -0.20 ± 0.01 | -0.14 | O 61%, Al 39% |
| 229.69 | Bu | 230.61 | 228.81 | 0.45 ± 0.01 | 0.33 | O 86% |
| 234.87 | Bg | 234.58 | 235.15 | -0.14 ± 0.01 | -0.10 | Al 50%, O 49% |
| 241.50 | Ag | 240.95 | 242.04 | -0.27 ± 0.01 | -0.19 | O 81% |
| 248.29 | Bg | 249.14 | 247.48 | 0.41 ± 0.01 | 0.28 | Al 49%, O 49% |
| 252.50 | Ag | 253.98 | 251.11 | 0.71 ± 0.01 | 0.47 | O 64%, Al 33% |
| 253.63 | Bu | 255.43 | 251.89 | 0.88 ± 0.01 | 0.58 | O 74%, Al 25% |
| 266.15 | Au | 266.60 | 265.73 | 0.21 ± 0.01 | 0.14 | O 53%, Al 45% |
| 279.31 | Bg | 280.86 | 277.80 | 0.76 ± 0.01 | 0.46 | O 71%, Al 28% |
| 280.91 | Ag | 282.11 | 279.74 | 0.59 ± 0.01 | 0.35 | O 86% |
| 283.17 | Au | 282.15 | 284.13 | -0.49 ± 0.01 | -0.29 | Al 66%, O 34% |
| 285.63 | Ag | 287.61 | 283.71 | 0.97 ± 0.02 | 0.57 | O 63%, Al 33% |
| 286.24 | Bg | 288.69 | 283.85 | 1.20 ± 0.02 | 0.70 | Al 56%, O 43% |
| 286.33 | Bu | 287.89 | 284.82 | 0.76 ± 0.01 | 0.45 | O 52%, Al 45% |
| 293.57 | Au | 293.89 | 293.27 | 0.16 ± 0.01 | 0.09 | Al 59%, O 41% |
| 295.43 | Ag | 299.10 | 291.82 | 1.81 ± 0.03 | 1.03 | Al 59%, O 40% |
| 296.92 | Bg | 300.14 | 293.76 | 1.58 ± 0.03 | 0.90 | Al 61%, O 37% |
| 301.96 | Bu | 304.68 | 299.29 | 1.34 ± 0.03 | 0.74 | O 64%, Al 34% |
| 310.57 | Au | 312.10 | 309.08 | 0.75 ± 0.01 | 0.40 | Al 60%, O 38% |
| 323.05 | Bg | 326.37 | 319.79 | 1.63 ± 0.03 | 0.85 | Al 83%, O 16% |
| 325.19 | Ag | 328.57 | 321.90 | 1.66 ± 0.03 | 0.85 | Al 84%, O 16% |
| 334.04 | Bg | 336.74 | 331.37 | 1.33 ± 0.03 | 0.67 | Al 68%, O 31% |
| 335.56 | Bu | 338.63 | 332.54 | 1.51 ± 0.03 | 0.76 | O 72%, Al 27% |
| 356.28 | Au | 360.32 | 352.30 | 1.99 ± 0.04 | 0.94 | O 54%, Al 45% |
| 358.66 | Bu | 362.47 | 354.91 | 1.88 ± 0.04 | 0.88 | O 55%, Al 45% |
| 359.95 | Ag | 363.50 | 356.46 | 1.75 ± 0.03 | 0.81 | O 70%, Al 28% |
| 360.79 | Au | 364.71 | 356.97 | 1.92 ± 0.03 | 0.89 | O 52%, Al 47% |
| 368.35 | Bu | 371.96 | 364.83 | 1.77 ± 0.02 | 0.81 | O 56%, Al 42% |
| 378.27 | Bg | 384.06 | 372.57 | 2.85 ± 0.05 | 1.27 | O 75%, Al 25% |
| 381.67 | Bg | 387.72 | 375.74 | 2.97 ± 0.05 | 1.31 | O 77%, Al 23% |
| 382.29 | Au | 385.59 | 379.06 | 1.62 ± 0.03 | 0.71 | O 79%, Al 20% |
| 394.37 | Au | 398.80 | 390.06 | 2.17 ± 0.03 | 0.92 | O 79%, Al 21% |
| 394.87 | Ag | 400.44 | 389.40 | 2.74 ± 0.05 | 1.16 | O 74%, Al 25% |
| 398.72 | Ag | 404.50 | 393.02 | 2.85 ± 0.05 | 1.20 | O 75%, Al 25% |
| 400.57 | Bg | 405.30 | 395.90 | 2.34 ± 0.05 | 0.98 | O 57%, Al 43% |
| 403.95 | Bu | 408.03 | 399.95 | 2.01 ± 0.04 | 0.83 | O 71%, Al 29% |
| 409.71 | Ag | 414.79 | 404.70 | 2.51 ± 0.05 | 1.03 | Al 57%, O 43% |
| 413.06 | Bu | 417.91 | 408.34 | 2.38 ± 0.04 | 0.97 | O 69%, Al 31% |
| 428.59 | Au | 435.71 | 421.58 | 3.51 ± 0.07 | 1.37 | O 56%, Al 44%; stretches Al–O |
| 430.69 | Ag | 436.38 | 425.08 | 2.80 ± 0.06 | 1.09 | O 74%, Al 25% |
| 438.55 | Bg | 445.41 | 431.80 | 3.38 ± 0.06 | 1.29 | O 61%, Al 39% |
| 438.70 | Bu | 444.83 | 432.65 | 3.02 ± 0.06 | 1.16 | O 54%, Al 45% |
| 448.48 | Bg | 457.41 | 439.69 | 4.40 ± 0.08 | 1.65 | O 59%, Al 41%; stretches Al–O |
| 451.74 | Ag | 460.34 | 443.28 | 4.23 ± 0.08 | 1.57 | O 68%, Al 32%; stretches Al–O |
| 453.67 | Au | 460.23 | 447.21 | 3.23 ± 0.06 | 1.20 | O 77%, Al 23% |
| 459.17 | Bu | 465.69 | 452.73 | 3.22 ± 0.07 | 1.18 | O 73%, Al 27% |
| 465.08 | Bu | 470.50 | 459.75 | 2.67 ± 0.05 | 0.96 | Al 54%, O 45% |
| 466.66 | Au | 472.58 | 460.80 | 2.92 ± 0.06 | 1.05 | Al 66%, O 34% |
| 467.52 | Ag | 473.74 | 461.43 | 3.05 ± 0.05 | 1.10 | O 67%, Al 32% |
| 473.96 | Bu | 479.96 | 468.07 | 2.95 ± 0.05 | 1.04 | Al 58%, O 42% |
| 474.51 | Bg | 478.87 | 470.22 | 2.15 ± 0.04 | 0.76 | O 51%, Al 49% |
| 478.14 | Ag | 482.51 | 473.83 | 2.16 ± 0.04 | 0.76 | O 52%, Al 48% |
| 478.78 | Au | 482.89 | 474.71 | 2.03 ± 0.05 | 0.71 | Al 71%, O 29% |
| 486.62 | Ag | 492.11 | 481.21 | 2.71 ± 0.05 | 0.93 | O 62%, Al 38% |
| 486.75 | Bg | 490.64 | 482.91 | 1.92 ± 0.04 | 0.66 | O 53%, Al 47% |
| 490.14 | Bu | 494.03 | 486.28 | 1.92 ± 0.04 | 0.66 | Al 65%, O 35% |
| 490.64 | Au | 495.65 | 485.73 | 2.46 ± 0.04 | 0.84 | O 73%, Al 27% |
| 491.10 | Ag | 495.44 | 486.84 | 2.13 ± 0.04 | 0.73 | O 56%, Al 44% |
| 507.00 | Bu | 515.55 | 498.57 | 4.21 ± 0.08 | 1.40 | O 53%, Al 47%; stretches Al–O |
| 508.09 | Bg | 517.29 | 499.01 | 4.54 ± 0.09 | 1.50 | Al 58%, O 42%; stretches Al–O |
| 513.68 | Bg | 519.03 | 508.43 | 2.63 ± 0.05 | 0.86 | O 94% |
| 516.66 | Au | 522.69 | 510.72 | 2.97 ± 0.06 | 0.97 | O 80%, Al 20%; stretches Al–O |
| 517.71 | Bu | 523.71 | 511.81 | 2.95 ± 0.05 | 0.96 | O 65%, Al 35% |
| 519.68 | Ag | 529.25 | 510.24 | 4.72 ± 0.09 | 1.52 | O 59%, Al 41%; stretches Al–O |
| 526.28 | Bg | 530.38 | 522.24 | 2.02 ± 0.04 | 0.64 | O 72%, Al 28% |
| 530.88 | Bu | 536.26 | 525.58 | 2.65 ± 0.05 | 0.84 | O 81%, Al 18% |
| 532.00 | Au | 540.73 | 523.42 | 4.30 ± 0.08 | 1.36 | O 68%, Al 32%; stretches Al–O |
| 544.15 | Ag | 553.31 | 535.14 | 4.51 ± 0.08 | 1.39 | O 69%, Al 31%; stretches Al–O |
| 548.10 | Bu | 557.02 | 539.30 | 4.40 ± 0.08 | 1.35 | O 70%, Al 30%; stretches Al–O |
| 549.34 | Bg | 557.72 | 541.07 | 4.13 ± 0.08 | 1.26 | Al 59%, O 40%; stretches Al–O |
| 551.22 | Ag | 558.22 | 544.32 | 3.45 ± 0.07 | 1.05 | Al 54%, O 46%; stretches Al–O |
| 553.26 | Au | 561.43 | 545.23 | 4.02 ± 0.07 | 1.22 | O 60%, Al 39%; stretches Al–O |
| 553.92 | Bg | 562.14 | 545.84 | 4.05 ± 0.07 | 1.23 | O 75%, Al 25%; stretches Al–O |
| 557.30 | Ag | 565.27 | 549.42 | 3.93 ± 0.08 | 1.19 | Al 62%, O 38%; stretches Al–O |
| 563.14 | Bg | 571.74 | 554.65 | 4.24 ± 0.08 | 1.26 | O 59%, Al 41%; stretches Al–O |
| 568.90 | Au | 576.25 | 561.67 | 3.62 ± 0.07 | 1.07 | O 75%, Al 25% |
| 579.48 | Bu | 588.09 | 570.97 | 4.25 ± 0.09 | 1.23 | O 72%, Al 28%; stretches Al–O |
| 580.79 | Ag | 588.02 | 573.68 | 3.56 ± 0.06 | 1.03 | O 66%, Al 34% |
| 584.89 | Au | 594.92 | 574.99 | 4.95 ± 0.10 | 1.42 | O 80%, Al 20%; stretches Al–O |
| 592.49 | Bu | 600.31 | 584.80 | 3.85 ± 0.07 | 1.09 | O 75%, Al 25% |
| 599.13 | Ag | 606.38 | 591.98 | 3.57 ± 0.07 | 1.00 | O 70%, Al 30%; stretches Al–O |
| 599.14 | Bg | 607.70 | 590.68 | 4.22 ± 0.09 | 1.18 | O 61%, Al 39%; stretches Al–O |
| 610.69 | Au | 618.21 | 603.26 | 3.71 ± 0.08 | 1.02 | Al 71%, O 29%; stretches Al–O |
| 616.63 | Bu | 624.08 | 609.26 | 3.68 ± 0.07 | 1.00 | Al 62%, O 38%; stretches Al–O |
| 621.98 | Au | 630.08 | 613.98 | 4.00 ± 0.08 | 1.08 | O 78%, Al 22%; stretches Al–O |
| 625.40 | Bu | 633.11 | 617.80 | 3.80 ± 0.07 | 1.02 | O 65%, Al 35% |
| 630.86 | Ag | 638.74 | 623.06 | 3.89 ± 0.08 | 1.04 | Al 53%, O 47%; stretches Al–O |
| 632.60 | Bg | 642.23 | 623.08 | 4.75 ± 0.09 | 1.26 | O 62%, Al 38%; stretches Al–O |
| 636.99 | Bu | 645.58 | 628.49 | 4.24 ± 0.09 | 1.12 | O 76%, Al 24%; stretches Al–O |
| 659.44 | Ag | 669.75 | 649.26 | 5.08 ± 0.10 | 1.29 | O 51%, Al 49%; stretches Al–O |
| 700.78 | Au | 710.94 | 690.66 | 5.03 ± 0.12 | 1.21 | O 75%, Al 25%; stretches Al–O |
| 718.96 | Au | 730.00 | 707.98 | 5.47 ± 0.13 | 1.28 | O 79%, Al 21%; stretches Al–O |
| 731.23 | Bu | 742.75 | 719.77 | 5.70 ± 0.13 | 1.31 | O 76%, Al 24%; stretches Al–O |
| 732.12 | Bg | 742.38 | 721.93 | 5.08 ± 0.12 | 1.16 | O 80%, Al 20%; stretches Al–O |
| 739.60 | Au | 751.50 | 727.76 | 5.89 ± 0.14 | 1.34 | O 71%, Al 29%; stretches Al–O |
| 742.09 | Bg | 751.60 | 732.63 | 4.71 ± 0.11 | 1.07 | O 72%, Al 28%; stretches Al–O |
| 742.82 | Bu | 754.53 | 731.15 | 5.80 ± 0.14 | 1.31 | O 67%, Al 33%; stretches Al–O |
| 749.01 | Ag | 758.01 | 740.06 | 4.45 ± 0.10 | 1.00 | O 68%, Al 32%; stretches Al–O |
| 754.21 | Bu | 765.48 | 742.99 | 5.58 ± 0.13 | 1.24 | O 70%, Al 30%; stretches Al–O |
| 756.02 | Au | 767.26 | 744.84 | 5.57 ± 0.13 | 1.24 | O 72%, Al 28%; stretches Al–O |
| 768.36 | Ag | 778.75 | 758.02 | 5.14 ± 0.12 | 1.12 | O 82%, Al 18%; stretches Al–O |
| 778.04 | Bg | 789.08 | 767.05 | 5.47 ± 0.13 | 1.18 | O 78%, Al 22%; stretches Al–O |
| 793.79 | Ag | 804.44 | 783.20 | 5.27 ± 0.12 | 1.11 | O 73%, Al 27%; stretches Al–O |
| 801.36 | Bg | 812.03 | 790.71 | 5.29 ± 0.13 | 1.11 | O 84%, Al 16%; stretches Al–O |
| 808.91 | Au | 819.98 | 797.89 | 5.48 ± 0.13 | 1.14 | O 79%, Al 21%; stretches Al–O |
| 816.06 | Ag | 826.91 | 805.23 | 5.38 ± 0.14 | 1.11 | O 73%, Al 27%; stretches Al–O |
| 816.83 | Bg | 828.52 | 805.16 | 5.80 ± 0.14 | 1.19 | O 78%, Al 22%; stretches Al–O |
| 823.12 | Bu | 833.06 | 813.23 | 4.92 ± 0.12 | 1.00 | O 75%, Al 24%; stretches Al–O |
| 829.19 | Ag | 840.66 | 817.76 | 5.68 ± 0.14 | 1.15 | O 75%, Al 25%; stretches Al–O |
| 833.98 | Bu | 843.93 | 824.09 | 4.92 ± 0.11 | 0.99 | O 67%, Al 33%; stretches Al–O |
| 843.30 | Bg | 853.97 | 832.71 | 5.28 ± 0.12 | 1.05 | O 83%, Al 17%; stretches Al–O |
| 848.28 | Ag | 858.67 | 837.95 | 5.14 ± 0.12 | 1.02 | O 81%, Al 19%; stretches Al–O |
| 866.41 | Au | 876.77 | 856.09 | 5.13 ± 0.12 | 0.99 | O 70%, Al 30%; stretches Al–O |
| 895.10 | Bu | 905.66 | 884.59 | 5.23 ± 0.12 | 0.98 | O 63%, Al 37%; stretches Al–O |
| 928.07 | Au | 946.84 | 909.51 | 9.26 ± 0.19 | 1.68 | O 84%, Al 16%; stretches Al–O |
| 946.50 | Au | 963.01 | 930.02 | 8.19 ± 0.20 | 1.45 | O 83%, Al 17%; stretches Al–O |
| 951.90 | Bg | 969.61 | 934.35 | 8.75 ± 0.19 | 1.54 | O 79%, Al 21%; stretches Al–O |
| 985.31 | Bg | 1002.23 | 968.48 | 8.38 ± 0.20 | 1.43 | O 76%, Al 24%; stretches Al–O |

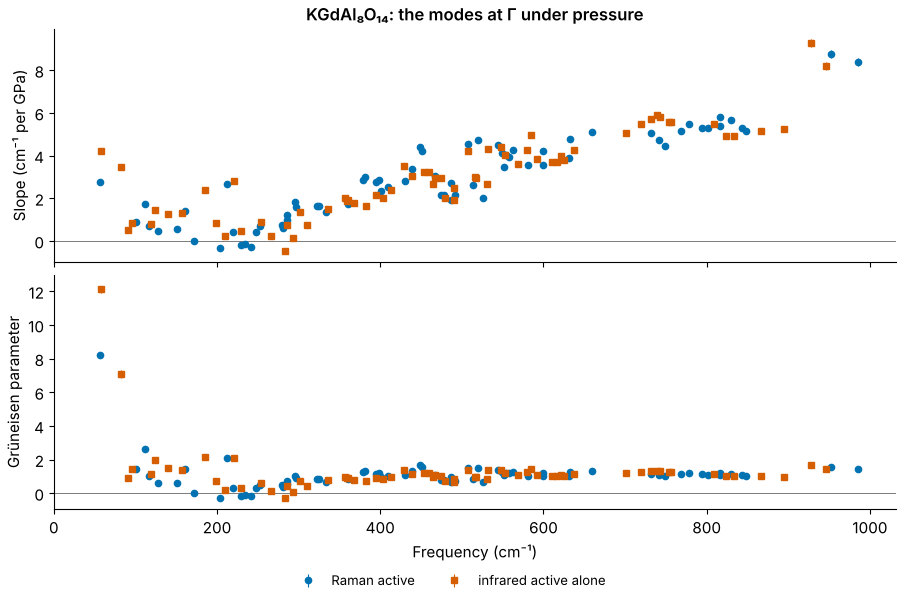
The slope with pressure (top) and the Grüneisen parameter (bottom) of each mode at Γ of polymorph F1 of KGdAl8O14. An error bar is half the difference between the slopes from squeezing and from stretching.

The error bars are numerical, and rounded up. They leave out the functional's own error, which is usually the larger, and all effects of temperature.


```
Our DFT code, r²SCAN+rVV10+U with spin, the forces in the squeezed cell: 48 atoms (P2_1/m at rest), 5×3×2 k-points, 500 eV, 8 s (median of 77 runs) on one NVIDIA GB200 GPU
Our DFT code, r²SCAN+rVV10+U with spin, the forces in the stretched cell: 48 atoms (P2_1/m at rest), 5×3×2 k-points, 500 eV, 8 s (median of 77 runs) on one NVIDIA GB200 GPU
```

## Thermal expansion and heat capacity of polymorph F1

The phonons here are calculated in the learned interatomic potential that was used for the structure search.

A harmonic crystal doesn't expand. A real one does because its frequencies change with strain, so that straining it can lower the phonons' free energy at the cost of some elastic energy. Two routes are taken. The first expands to first order about the static structure, which gives every direction. The second finds the least of the free energy over several volumes, which also gives the bulk modulus against temperature, but it keeps the static shape of the cell at each volume. Neither includes the change of frequency that the phonons' own amplitudes bring.

Polymorph F1's values are those of ordering F1-1 (P2_1/m, 48 atoms) alone. It stands for 100% of the weight at 300 K, which is its own and that of any other orderings that weren't calculated and are assigned to it. It is periodic, so disorder among the sites isn't included.

### Polymorph F1

The ordering (P2_1/m, 48 atoms) was taken from DFT and relaxed again in the learned potential, since phonons need a structure at rest in the forces that are used. Its volume went from 10.972 to 10.930 Å³ per atom, a change of −0.4%, and the furthest that an atom moved within the cell was 0.008 Å. The conventional cell is then a = 4.841, b = 12.935 and c = 8.379 Å, with α = 90.0°, β = 90.1° and γ = 90.0°.

The force constants come from moving each of the 48 atoms of the primitive cell by ±0.02 Å along three axes, in a supercell of 3456 atoms whose shortest repeat is 34.3 Å. On a mesh of 12×6×4 wave vectors, which avoids Γ, the frequencies reach 29.92 THz and average 13.94 THz. The lowest is 0.71 THz, so none is imaginary.

The mesh's modes are spread as follows, per atom of the crystal. Each mode is divided among the elements by their shares of its kinetic energy.

| Frequency (THz) | All | O | Al | K | Gd |
| --- | --- | --- | --- | --- | --- |
| 0.00 to 1.00 | 0.0012 | 0.0004 | 0.0004 | 0.0001 | 0.0003 |
| 1.00 to 1.99 | 0.0362 | 0.0085 | 0.0030 | 0.0010 | 0.0236 |
| 1.99 to 2.99 | 0.0852 | 0.0121 | 0.0082 | 0.0044 | 0.0604 |
| 2.99 to 3.99 | 0.1202 | 0.0273 | 0.0149 | 0.0507 | 0.0273 |
| 3.99 to 4.99 | 0.0887 | 0.0369 | 0.0191 | 0.0281 | 0.0046 |
| 4.99 to 5.98 | 0.0901 | 0.0483 | 0.0277 | 0.0122 | 0.0020 |
| 5.98 to 6.98 | 0.1204 | 0.0675 | 0.0321 | 0.0197 | 0.0011 |
| 6.98 to 7.98 | 0.1301 | 0.0778 | 0.0466 | 0.0049 | 0.0007 |
| 7.98 to 8.98 | 0.1827 | 0.0974 | 0.0825 | 0.0016 | 0.0012 |
| 8.98 to 9.97 | 0.1591 | 0.0733 | 0.0839 | 0.0010 | 0.0009 |
| 9.97 to 10.97 | 0.1147 | 0.0582 | 0.0555 | 0.0003 | 0.0008 |
| 10.97 to 11.97 | 0.1013 | 0.0559 | 0.0451 | 0.0001 | 0.0002 |
| 11.97 to 12.97 | 0.1503 | 0.1033 | 0.0467 | 0.0001 | 0.0002 |
| 12.97 to 13.96 | 0.1712 | 0.1137 | 0.0570 | 0.0002 | 0.0003 |
| 13.96 to 14.96 | 0.1797 | 0.1134 | 0.0659 | 0.0001 | 0.0002 |
| 14.96 to 15.96 | 0.1645 | 0.1037 | 0.0605 | 0.0001 | 0.0002 |
| 15.96 to 16.96 | 0.1343 | 0.0827 | 0.0512 | 0.0001 | 0.0002 |
| 16.96 to 17.95 | 0.1458 | 0.0945 | 0.0510 | 0.0001 | 0.0002 |
| 17.95 to 18.95 | 0.1144 | 0.0624 | 0.0519 | 0.0000 | 0.0001 |
| 18.95 to 19.95 | 0.0994 | 0.0584 | 0.0409 | 0.0000 | 0.0001 |
| 19.95 to 20.95 | 0.0272 | 0.0166 | 0.0106 | 0.0000 | 0.0000 |
| 20.95 to 21.94 | 0.0534 | 0.0413 | 0.0120 | 0.0000 | 0.0000 |
| 21.94 to 22.94 | 0.1224 | 0.0883 | 0.0340 | 0.0000 | 0.0000 |
| 22.94 to 23.94 | 0.0728 | 0.0537 | 0.0190 | 0.0000 | 0.0001 |
| 23.94 to 24.94 | 0.1000 | 0.0774 | 0.0225 | 0.0000 | 0.0001 |
| 24.94 to 25.93 | 0.0796 | 0.0599 | 0.0196 | 0.0000 | 0.0001 |
| 25.93 to 26.93 | 0.0615 | 0.0431 | 0.0183 | 0.0000 | 0.0000 |
| 26.93 to 27.93 | 0.0104 | 0.0071 | 0.0033 | 0.0000 | 0.0000 |
| 27.93 to 28.93 | 0.0509 | 0.0416 | 0.0093 | 0.0000 | 0.0000 |
| 28.93 to 29.92 | 0.0324 | 0.0252 | 0.0072 | 0.0000 | 0.0000 |

#### Heat capacity and entropy

With x = hν/kT, a mode adds k·x²eˣ/(eˣ − 1)² to the heat capacity, k[x/(eˣ − 1) − ln(1 − e⁻ˣ)] to the entropy, and hν/2 + kT ln(1 − e⁻ˣ) to the free energy. These are averaged over the mesh, and given per atom. The mean square frequency is 243.43 THz², which corresponds to a Debye temperature of (h/k)·√(5⟨ν²⟩/3) = 967 K.

| T (K) | Free energy (meV) | Energy (meV) | Entropy (k) | Cv (k) | Cv (J/(g K)) |
| --- | --- | --- | --- | --- | --- |
| 0 | 86.50 | 86.50 | 0.0000 | 0.0000 | 0.0000 |
| 30 | 86.49 | 86.55 | 0.0232 | 0.0680 | 0.0213 |
| 40 | 86.45 | 86.63 | 0.0505 | 0.1261 | 0.0395 |
| 50 | 86.40 | 86.76 | 0.0856 | 0.1917 | 0.0601 |
| 75 | 86.10 | 87.38 | 0.1980 | 0.3806 | 0.1194 |
| 100 | 85.52 | 88.42 | 0.3362 | 0.5933 | 0.1861 |
| 125 | 84.63 | 89.94 | 0.4924 | 0.8148 | 0.2556 |
| 150 | 83.39 | 91.93 | 0.6603 | 1.0326 | 0.3239 |
| 200 | 79.79 | 97.25 | 1.0129 | 1.4263 | 0.4474 |
| 250 | 74.66 | 104.11 | 1.3669 | 1.7460 | 0.5476 |
| 300 | 68.03 | 112.19 | 1.7082 | 1.9945 | 0.6256 |
| 350 | 59.97 | 121.22 | 2.0306 | 2.1850 | 0.6854 |
| 400 | 50.56 | 130.96 | 2.3324 | 2.3311 | 0.7312 |
| 450 | 39.90 | 141.26 | 2.6137 | 2.4440 | 0.7666 |
| 500 | 28.07 | 151.98 | 2.8760 | 2.5322 | 0.7942 |
| 600 | 1.20 | 174.39 | 3.3496 | 2.6578 | 0.8337 |
| 700 | −29.50 | 197.67 | 3.7659 | 2.7403 | 0.8595 |
| 800 | −63.57 | 221.54 | 4.1358 | 2.7968 | 0.8772 |
| 900 | −100.67 | 245.82 | 4.4676 | 2.8370 | 0.8898 |
| 1000 | −140.48 | 270.40 | 4.7681 | 2.8665 | 0.8991 |

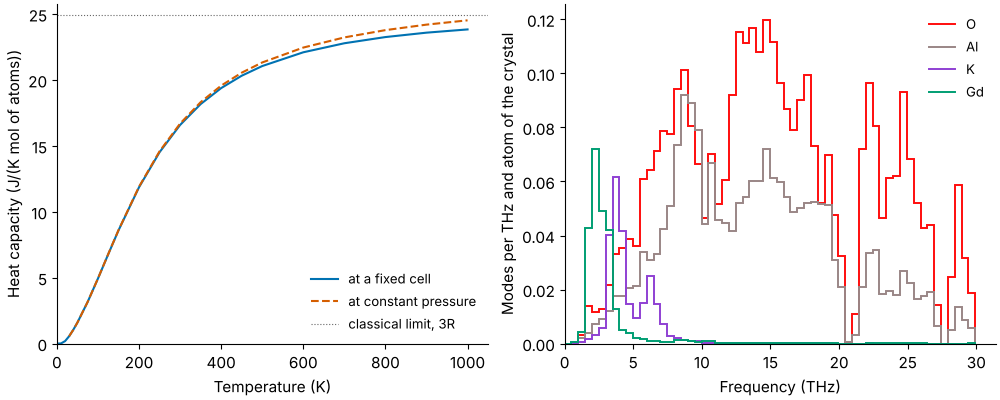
The lattice's heat capacity in F1 (left), and the density of the phonons from which it comes, divided among the elements by their shares of each mode's kinetic energy (right).

#### Stiffness

The cell was strained by ±0.6% in each of the six Voigt directions, with shears as engineering strains, and its atoms were relaxed each time. x, y and z are the Cartesian axes in which the conventional cell's unit vectors are a = (1.000, 0.000, 0.000), b = (0.000, 1.000, 0.000), c = (−0.001, 0.000, 1.000). Stresses are in GPa, and positive in tension.

| Strain | xx | yy | zz | yz | xz | xy | Energy (meV/atom) | Largest shift (Å) |
| --- | --- | --- | --- | --- | --- | --- | --- | --- |
| +xx | 1.855 | 0.476 | 0.743 | 0.000 | 0.001 | 0.000 | 0.387 | 0.010 |
| −xx | −1.910 | −0.493 | −0.778 | 0.000 | 0.000 | 0.000 | 0.389 | 0.010 |
| +yy | 0.473 | 1.895 | 0.467 | 0.000 | 0.009 | 0.000 | 0.395 | 0.009 |
| −yy | −0.495 | −1.945 | −0.489 | 0.000 | −0.011 | 0.000 | 0.402 | 0.010 |
| +zz | 0.748 | 0.471 | 1.868 | 0.000 | 0.029 | 0.000 | 0.390 | 0.017 |
| −zz | −0.772 | −0.486 | −1.928 | 0.000 | −0.028 | 0.000 | 0.398 | 0.016 |
| +yz | −0.003 | −0.004 | −0.001 | 0.493 | −0.001 | 0.006 | 0.107 | 0.005 |
| −yz | −0.003 | −0.003 | −0.001 | −0.493 | −0.001 | −0.006 | 0.107 | 0.005 |
| +xz | −0.009 | 0.010 | 0.028 | 0.000 | 0.552 | 0.000 | 0.119 | 0.019 |
| −xz | −0.009 | −0.010 | −0.029 | 0.000 | −0.552 | 0.000 | 0.119 | 0.018 |
| +xy | −0.001 | −0.004 | −0.004 | 0.006 | 0.002 | 0.457 | 0.099 | 0.007 |
| −xy | −0.001 | −0.004 | −0.004 | −0.006 | 0.002 | −0.457 | 0.099 | 0.007 |

Each column of the stiffness is the difference between two such stresses over 0.012. So C₁₁ = (1.855 − (−1.910))/0.012 = 313.7 GPa. Making the matrix symmetric and giving it the relaxed structure's symmetry changes no entry by more than 0.1 GPa.

| C (GPa) | xx | yy | zz | yz | xz | xy |
| --- | --- | --- | --- | --- | --- | --- |
| xx | 313.7 | 80.7 | 126.7 | 0.0 | 0.1 | 0.0 |
| yy | 80.7 | 320.1 | 79.7 | 0.0 | 1.7 | 0.0 |
| zz | 126.7 | 79.7 | 316.3 | 0.0 | 4.8 | 0.0 |
| yz | 0.0 | 0.0 | 0.0 | 82.2 | 0.0 | 0.9 |
| xz | 0.1 | 1.7 | 4.8 | 0.0 | 92.0 | 0.0 |
| xy | 0.0 | 0.0 | 0.0 | 0.9 | 0.0 | 76.2 |

Its least eigenvalue is 76.0 GPa, so it resists every strain. Its inverse is the compliance S, and one over the sum of S's upper left nine entries is the static bulk modulus under even pressure, 168.8 GPa.

#### Grüneisen parameters

The force constants were calculated again in each of the twelve strained cells. A mode with eigenvector e and angular frequency ω then has γᵢ = −⟨e|∂D/∂εᵢ|e⟩/(2ω²) = −∂ln ω/∂εᵢ, where D is the dynamical matrix, and its volume parameter is the mean of γ along x, y and z. The optical modes at Γ are these. Each tensor is given the relaxed structure's symmetry, since a supercell can have less. Modes within 0.005 THz share their mean. No separate long-range electric term is added to the phonons, so the splitting of longitudinal from transverse optical modes is missing at Γ and rough near it.

| Mode | THz | Mostly | γ xx | γ yy | γ zz | γ volume |
| --- | --- | --- | --- | --- | --- | --- |
| 4 | 1.66 | Gd 91% | 14.57 | 6.63 | 1.97 | 7.72 |
| 5 | 1.72 | Gd 60% | 22.59 | 7.52 | 2.96 | 11.03 |
| 6 | 2.47 | Gd 58% | 2.71 | 13.13 | 4.90 | 6.91 |
| 7 | 2.77 | O 51% | 0.40 | 0.87 | 1.19 | 0.82 |
| 8 | 2.90 | O 44% | 1.40 | 2.11 | 0.60 | 1.37 |
| 9 | 3.04 | Gd 71% | 1.45 | 1.89 | 1.07 | 1.47 |
| 10 | 3.36 | Gd 86% | 1.22 | 4.66 | 1.65 | 2.51 |
| 11 | 3.49 | K 88% | 2.03 | 0.15 | 1.28 | 1.15 |
| 12 | 3.59 | K 62% | 2.27 | 0.28 | 1.19 | 1.25 |
| 13 | 3.73 | K 36% | 1.40 | 2.03 | 2.66 | 2.03 |
| 14 | 3.83 | K 69% | 1.45 | −0.36 | 1.08 | 0.72 |
| 15 | 4.23 | K 47% | 1.88 | 1.28 | 1.39 | 1.52 |
| 16 | 4.58 | O 69% | 1.48 | −0.45 | 0.90 | 0.64 |
| 17 | 4.77 | O 43% | 1.39 | 1.00 | 1.74 | 1.38 |
| 18 | 4.86 | O 70% | 2.95 | 1.23 | −0.37 | 1.27 |
| 19 | 5.22 | O 54% | 1.31 | −0.04 | −1.27 | 0.00 |
| 20 | 5.56 | O 39% | 1.00 | 3.75 | 1.58 | 2.11 |
| 21 | 6.01 | O 61% | 0.98 | 1.26 | 0.46 | 0.90 |
| 22 | 6.16 | O 61% | 1.25 | −0.54 | −1.43 | −0.24 |
| 23 | 6.37 | O 78% | −0.49 | −0.67 | 1.55 | 0.13 |
| 24 | 6.38 | K 71% | 1.80 | 3.87 | 0.25 | 1.98 |
| 25 | 6.65 | O 75% | 1.00 | 1.67 | 1.11 | 1.26 |
| 26 | 6.65 | K 51% | 1.00 | 1.67 | 1.11 | 1.26 |
| 27 | 6.92 | O 63% | −0.01 | −0.54 | 0.20 | −0.12 |
| 28 | 6.98 | O 85% | 1.20 | 0.10 | −0.29 | 0.34 |
| 29 | 7.12 | Al 52% | 0.06 | −0.26 | 0.08 | −0.04 |
| 30 | 7.31 | O 82% | −0.10 | −0.70 | 0.30 | −0.16 |
| 31 | 7.53 | Al 50% | 1.00 | 0.32 | −0.48 | 0.28 |
| 32 | 7.65 | O 64% | 0.51 | 0.48 | 0.38 | 0.46 |
| 33 | 7.71 | O 74% | 0.58 | 0.88 | 0.11 | 0.52 |
| 34 | 8.06 | O 53% | 0.61 | −0.35 | 0.35 | 0.20 |
| 35 | 8.48 | O 70% | 0.45 | 0.44 | 0.59 | 0.49 |
| 36 | 8.56 | O 85% | 0.68 | 0.35 | 0.09 | 0.37 |
| 37 | 8.60 | Al 66% | 0.65 | −1.25 | 0.00 | −0.20 |
| 38 | 8.65 | O 61% | 0.67 | 0.49 | 0.80 | 0.66 |
| 39 | 8.66 | O 52% | 1.06 | 0.26 | 0.07 | 0.47 |
| 40 | 8.70 | Al 56% | 0.23 | 1.22 | 0.55 | 0.67 |
| 41 | 8.89 | Al 59% | 0.76 | −0.52 | 0.15 | 0.13 |
| 42 | 8.92 | Al 57% | 1.17 | 0.95 | 0.85 | 0.99 |
| 43 | 8.97 | Al 61% | 1.07 | 0.67 | 0.97 | 0.90 |
| 44 | 9.15 | O 64% | 0.96 | 0.69 | 0.62 | 0.76 |
| 45 | 9.41 | Al 60% | 0.86 | 0.30 | 0.11 | 0.42 |
| 46 | 9.75 | Al 84% | 0.80 | 0.99 | 0.72 | 0.84 |
| 47 | 9.80 | Al 84% | 0.93 | 0.99 | 0.63 | 0.85 |
| 48 | 10.14 | Al 67% | 0.56 | 0.99 | 0.39 | 0.65 |
| 49 | 10.20 | O 70% | 1.12 | 0.66 | 0.57 | 0.78 |
| 50 | 10.77 | O 54% | 0.54 | 0.50 | 1.91 | 0.99 |
| 51 | 10.84 | O 56% | 0.43 | 0.39 | 1.98 | 0.93 |
| 52 | 10.90 | O 51% | 1.04 | 1.01 | 0.71 | 0.92 |
| 53 | 10.92 | O 70% | 0.88 | 0.83 | 0.70 | 0.80 |
| 54 | 11.15 | O 55% | 1.01 | 0.78 | 0.75 | 0.85 |
| 55 | 11.41 | O 75% | 1.47 | 1.11 | 1.39 | 1.32 |
| 56 | 11.52 | O 77% | 1.21 | 1.20 | 1.52 | 1.31 |
| 57 | 11.59 | O 79% | 0.08 | 0.88 | 1.23 | 0.73 |
| 58 | 11.93 | O 79% | 1.14 | 1.42 | 0.23 | 0.93 |
| 59 | 11.94 | O 74% | 1.30 | 0.86 | 1.45 | 1.20 |
| 60 | 12.05 | O 75% | 1.42 | 0.94 | 1.24 | 1.20 |
| 61 | 12.11 | O 56% | 1.20 | 0.81 | 0.96 | 0.99 |
| 62 | 12.24 | O 70% | 0.67 | 0.96 | 0.83 | 0.82 |
| 63 | 12.39 | Al 57% | 0.94 | 0.75 | 1.49 | 1.06 |
| 64 | 12.48 | O 69% | 1.01 | 1.41 | 0.52 | 0.98 |
| 65 | 12.93 | O 57% | 2.01 | 1.16 | 1.10 | 1.43 |
| 66 | 13.05 | O 74% | 1.10 | 1.48 | 0.74 | 1.11 |
| 67 | 13.22 | O 60% | 1.30 | 1.07 | 1.59 | 1.32 |
| 68 | 13.27 | O 55% | 1.64 | 0.93 | 0.97 | 1.18 |
| 69 | 13.51 | O 59% | 2.50 | 1.22 | 1.51 | 1.75 |
| 70 | 13.64 | O 67% | 2.37 | 1.31 | 1.15 | 1.61 |
| 71 | 13.73 | O 76% | 1.72 | 0.97 | 0.99 | 1.23 |
| 72 | 13.91 | O 73% | 1.46 | 1.06 | 1.03 | 1.18 |
| 73 | 14.08 | Al 51% | 0.89 | 1.09 | 1.04 | 1.00 |
| 74 | 14.10 | Al 64% | 1.07 | 1.02 | 1.23 | 1.11 |
| 75 | 14.12 | O 67% | 0.73 | 1.39 | 1.07 | 1.06 |
| 76 | 14.35 | Al 60% | 0.86 | 1.39 | 0.70 | 0.98 |
| 77 | 14.38 | O 50% | 0.69 | 0.38 | 1.36 | 0.81 |
| 78 | 14.49 | O 54% | 0.76 | 0.51 | 1.28 | 0.85 |
| 79 | 14.50 | Al 72% | 0.68 | 0.67 | 0.84 | 0.73 |
| 80 | 14.72 | O 61% | 1.01 | 1.08 | 0.77 | 0.95 |
| 81 | 14.77 | O 52% | 0.91 | 0.40 | 0.75 | 0.68 |
| 82 | 14.84 | O 71% | 0.80 | 0.89 | 0.71 | 0.80 |
| 83 | 14.85 | Al 65% | 0.70 | 0.72 | 0.59 | 0.67 |
| 84 | 14.88 | O 52% | 0.68 | 0.51 | 0.86 | 0.69 |
| 85 | 15.30 | O 53% | 0.73 | 1.82 | 1.59 | 1.38 |
| 86 | 15.32 | Al 59% | 0.78 | 1.20 | 2.53 | 1.50 |
| 87 | 15.58 | O 94% | 1.42 | 0.40 | 1.00 | 0.94 |
| 88 | 15.65 | O 80% | 1.08 | 0.43 | 1.42 | 0.97 |
| 89 | 15.68 | O 58% | 0.81 | 1.34 | 2.37 | 1.51 |
| 90 | 15.69 | O 64% | 1.00 | 0.84 | 1.05 | 0.96 |
| 91 | 15.99 | O 72% | 0.57 | 0.60 | 0.75 | 0.64 |
| 92 | 16.06 | O 67% | 2.04 | 1.12 | 0.88 | 1.35 |
| 93 | 16.09 | O 81% | 1.20 | 0.48 | 0.87 | 0.85 |
| 94 | 16.46 | O 72% | 1.60 | 1.06 | 1.68 | 1.45 |
| 95 | 16.56 | O 70% | 1.30 | 1.33 | 1.32 | 1.32 |
| 96 | 16.59 | Al 63% | 1.10 | 0.81 | 1.96 | 1.29 |
| 97 | 16.67 | Al 53% | 1.27 | 0.76 | 1.22 | 1.08 |
| 98 | 16.72 | O 61% | 1.13 | 0.93 | 1.65 | 1.24 |
| 99 | 16.77 | O 77% | 1.64 | 0.89 | 1.08 | 1.20 |
| 100 | 16.85 | Al 61% | 0.93 | 0.75 | 1.88 | 1.18 |
| 101 | 17.02 | O 62% | 0.90 | 0.84 | 2.07 | 1.27 |
| 102 | 17.19 | O 75% | 1.49 | 0.70 | 1.04 | 1.08 |
| 103 | 17.53 | O 70% | 2.05 | 0.86 | 0.90 | 1.27 |
| 104 | 17.65 | O 65% | 1.02 | 1.12 | 0.81 | 0.98 |
| 105 | 17.68 | O 80% | 1.63 | 0.96 | 1.70 | 1.43 |
| 106 | 17.91 | O 75% | 1.27 | 0.90 | 1.09 | 1.09 |
| 107 | 18.12 | O 62% | 2.38 | 0.87 | 0.31 | 1.19 |
| 108 | 18.18 | O 70% | 1.05 | 1.04 | 0.86 | 0.98 |
| 109 | 18.47 | Al 70% | 0.88 | 0.68 | 1.48 | 1.01 |
| 110 | 18.63 | Al 53% | 0.85 | 0.73 | 1.53 | 1.04 |
| 111 | 18.83 | O 79% | 1.07 | 0.66 | 1.59 | 1.11 |
| 112 | 18.90 | O 58% | 0.91 | 0.76 | 1.27 | 0.98 |
| 113 | 19.12 | Al 53% | 1.46 | 1.29 | 0.30 | 1.01 |
| 114 | 19.14 | O 62% | 1.47 | 0.85 | 1.49 | 1.27 |
| 115 | 19.27 | O 77% | 1.05 | 0.90 | 1.42 | 1.12 |
| 116 | 19.93 | O 50% | 1.31 | 1.25 | 1.28 | 1.28 |
| 117 | 21.20 | O 75% | 1.76 | 0.58 | 1.41 | 1.25 |
| 118 | 21.71 | O 78% | 1.73 | 0.68 | 1.54 | 1.32 |
| 119 | 22.08 | O 76% | 1.90 | 0.69 | 1.47 | 1.36 |
| 120 | 22.14 | O 80% | 1.22 | 0.73 | 1.62 | 1.19 |
| 121 | 22.32 | O 72% | 1.83 | 0.67 | 1.70 | 1.40 |
| 122 | 22.42 | O 67% | 1.88 | 0.69 | 1.52 | 1.36 |
| 123 | 22.43 | O 71% | 1.59 | 0.45 | 1.34 | 1.13 |
| 124 | 22.64 | O 67% | 1.38 | 0.43 | 1.31 | 1.04 |
| 125 | 22.78 | O 70% | 1.60 | 0.62 | 1.62 | 1.28 |
| 126 | 22.85 | O 72% | 1.74 | 0.60 | 1.49 | 1.28 |
| 127 | 23.23 | O 82% | 1.53 | 0.68 | 1.27 | 1.16 |
| 128 | 23.52 | O 79% | 1.67 | 0.66 | 1.34 | 1.23 |
| 129 | 24.00 | O 74% | 1.48 | 0.64 | 1.31 | 1.14 |
| 130 | 24.25 | O 84% | 1.21 | 0.73 | 1.49 | 1.14 |
| 131 | 24.48 | O 79% | 1.19 | 0.73 | 1.61 | 1.17 |
| 132 | 24.68 | O 74% | 1.11 | 0.77 | 1.53 | 1.14 |
| 133 | 24.72 | O 78% | 1.35 | 0.73 | 1.59 | 1.22 |
| 134 | 24.94 | O 75% | 1.04 | 0.62 | 1.35 | 1.01 |
| 135 | 25.11 | O 75% | 1.23 | 0.72 | 1.57 | 1.17 |
| 136 | 25.21 | O 68% | 1.27 | 0.61 | 1.16 | 1.01 |
| 137 | 25.54 | O 84% | 1.39 | 0.73 | 1.09 | 1.07 |
| 138 | 25.69 | O 81% | 1.37 | 0.71 | 1.03 | 1.04 |
| 139 | 26.24 | O 70% | 1.15 | 0.62 | 1.26 | 1.01 |
| 140 | 26.99 | O 63% | 1.13 | 0.63 | 1.24 | 1.00 |
| 141 | 28.17 | O 84% | 0.82 | 3.13 | 0.87 | 1.61 |
| 142 | 28.72 | O 83% | 0.47 | 2.99 | 0.73 | 1.40 |
| 143 | 28.91 | O 79% | 0.69 | 2.96 | 0.76 | 1.47 |
| 144 | 29.94 | O 76% | 0.49 | 2.84 | 0.76 | 1.37 |

Over the whole mesh, with the branches numbered by frequency at each wave vector:

| Branch | Range (THz) | Mean γ | Its standard deviation | Heat capacity at 300 K (k) | Mostly |
| --- | --- | --- | --- | --- | --- |
| 1 | 0.71 to 1.96 | 8.16 | 2.92 | 0.994 | Gd 61% |
| 2 | 0.84 to 2.19 | 6.17 | 1.91 | 0.992 | Gd 78% |
| 3 | 1.27 to 2.28 | 5.26 | 1.94 | 0.991 | Gd 80% |
| 4 | 1.65 to 2.58 | 4.94 | 1.81 | 0.989 | Gd 70% |
| 5 | 1.88 to 3.00 | 2.12 | 1.54 | 0.984 | Gd 64% |
| 6 | 2.40 to 3.11 | 1.90 | 0.77 | 0.982 | Gd 67% |
| 7 | 2.54 to 3.44 | 1.65 | 0.65 | 0.979 | Gd 43% |
| 8 | 2.92 to 3.54 | 1.52 | 0.56 | 0.977 | K 47% |
| 9 | 3.23 to 3.69 | 1.29 | 0.23 | 0.975 | K 51% |
| 10 | 3.29 to 4.02 | 0.97 | 0.60 | 0.972 | K 44% |
| 11 | 3.51 to 4.09 | 1.18 | 0.35 | 0.969 | K 57% |
| 12 | 3.59 to 4.17 | 1.33 | 0.34 | 0.967 | K 59% |
| 13 | 3.72 to 4.35 | 0.90 | 0.52 | 0.965 | K 38% |
| 14 | 3.87 to 4.90 | 0.86 | 0.34 | 0.960 | O 49% |
| 15 | 4.13 to 5.34 | 1.00 | 0.38 | 0.954 | O 44% |
| 16 | 4.39 to 5.69 | 0.90 | 0.38 | 0.948 | O 50% |
| 17 | 4.47 to 5.77 | 0.90 | 0.29 | 0.944 | O 50% |
| 18 | 4.70 to 6.01 | 0.93 | 0.29 | 0.940 | O 53% |
| 19 | 4.92 to 6.14 | 0.79 | 0.28 | 0.936 | O 56% |
| 20 | 5.08 to 6.23 | 0.81 | 0.31 | 0.931 | O 57% |
| 21 | 5.63 to 6.49 | 0.84 | 0.41 | 0.926 | O 54% |
| 22 | 5.64 to 6.61 | 0.82 | 0.44 | 0.922 | O 53% |
| 23 | 6.02 to 6.79 | 0.95 | 0.46 | 0.917 | O 51% |
| 24 | 6.26 to 6.92 | 0.79 | 0.43 | 0.913 | O 55% |
| 25 | 6.30 to 7.21 | 0.65 | 0.46 | 0.909 | O 57% |
| 26 | 6.50 to 7.30 | 0.60 | 0.35 | 0.905 | O 62% |
| 27 | 6.79 to 7.43 | 0.50 | 0.26 | 0.899 | O 61% |
| 28 | 6.93 to 7.64 | 0.49 | 0.25 | 0.896 | O 61% |
| 29 | 7.00 to 7.85 | 0.47 | 0.27 | 0.891 | O 59% |
| 30 | 7.21 to 7.96 | 0.47 | 0.20 | 0.886 | O 60% |
| 31 | 7.32 to 8.07 | 0.38 | 0.21 | 0.882 | O 61% |
| 32 | 7.42 to 8.20 | 0.46 | 0.14 | 0.879 | O 58% |
| 33 | 7.79 to 8.27 | 0.47 | 0.13 | 0.874 | O 59% |
| 34 | 7.84 to 8.32 | 0.42 | 0.13 | 0.871 | O 55% |
| 35 | 8.08 to 8.48 | 0.43 | 0.14 | 0.866 | O 56% |
| 36 | 8.13 to 8.52 | 0.42 | 0.14 | 0.863 | O 53% |
| 37 | 8.20 to 8.74 | 0.44 | 0.17 | 0.859 | O 54% |
| 38 | 8.30 to 8.83 | 0.38 | 0.16 | 0.856 | O 53% |
| 39 | 8.46 to 8.97 | 0.41 | 0.14 | 0.852 | O 52% |
| 40 | 8.53 to 9.06 | 0.43 | 0.16 | 0.850 | O 50% |
| 41 | 8.73 to 9.21 | 0.46 | 0.15 | 0.846 | Al 50% |
| 42 | 8.83 to 9.30 | 0.54 | 0.14 | 0.842 | Al 51% |
| 43 | 8.90 to 9.44 | 0.60 | 0.21 | 0.838 | Al 54% |
| 44 | 8.99 to 9.53 | 0.62 | 0.19 | 0.835 | Al 53% |
| 45 | 9.11 to 9.68 | 0.56 | 0.17 | 0.831 | Al 53% |
| 46 | 9.22 to 9.78 | 0.60 | 0.18 | 0.827 | Al 57% |
| 47 | 9.34 to 10.09 | 0.64 | 0.18 | 0.822 | Al 51% |
| 48 | 9.41 to 10.32 | 0.63 | 0.19 | 0.819 | Al 50% |
| 49 | 9.54 to 10.76 | 0.69 | 0.12 | 0.810 | O 50% |
| 50 | 9.64 to 10.88 | 0.69 | 0.15 | 0.806 | Al 50% |
| 51 | 9.81 to 10.95 | 0.81 | 0.12 | 0.797 | O 52% |
| 52 | 9.90 to 11.10 | 0.79 | 0.15 | 0.792 | O 51% |
| 53 | 10.04 to 11.51 | 0.79 | 0.15 | 0.785 | O 52% |
| 54 | 10.39 to 11.61 | 0.81 | 0.15 | 0.780 | Al 50% |
| 55 | 10.52 to 11.65 | 0.93 | 0.18 | 0.773 | O 51% |
| 56 | 10.61 to 11.77 | 0.95 | 0.19 | 0.769 | O 53% |
| 57 | 10.83 to 11.96 | 0.93 | 0.14 | 0.764 | O 56% |
| 58 | 10.88 to 12.07 | 0.88 | 0.18 | 0.760 | O 57% |
| 59 | 11.09 to 12.24 | 0.94 | 0.14 | 0.750 | O 60% |
| 60 | 11.34 to 12.29 | 0.95 | 0.17 | 0.745 | O 63% |
| 61 | 11.85 to 12.42 | 1.03 | 0.14 | 0.735 | O 69% |
| 62 | 12.13 to 12.55 | 1.05 | 0.12 | 0.729 | O 72% |
| 63 | 12.29 to 12.73 | 1.08 | 0.12 | 0.724 | O 72% |
| 64 | 12.42 to 12.86 | 1.06 | 0.14 | 0.720 | O 69% |
| 65 | 12.60 to 12.95 | 1.06 | 0.16 | 0.714 | O 68% |
| 66 | 12.69 to 13.08 | 1.07 | 0.16 | 0.711 | O 67% |
| 67 | 12.82 to 13.22 | 1.15 | 0.15 | 0.706 | O 66% |
| 68 | 12.90 to 13.32 | 1.15 | 0.16 | 0.702 | O 67% |
| 69 | 13.06 to 13.58 | 1.13 | 0.13 | 0.696 | O 67% |
| 70 | 13.17 to 13.61 | 1.10 | 0.16 | 0.692 | O 67% |
| 71 | 13.26 to 13.80 | 1.14 | 0.17 | 0.687 | O 67% |
| 72 | 13.44 to 13.88 | 1.15 | 0.17 | 0.683 | O 65% |
| 73 | 13.55 to 13.99 | 1.18 | 0.17 | 0.679 | O 66% |
| 74 | 13.62 to 14.11 | 1.21 | 0.15 | 0.675 | O 66% |
| 75 | 13.74 to 14.25 | 1.21 | 0.16 | 0.669 | O 65% |
| 76 | 13.81 to 14.37 | 1.20 | 0.20 | 0.666 | O 65% |
| 77 | 13.93 to 14.48 | 1.18 | 0.16 | 0.661 | O 63% |
| 78 | 13.95 to 14.58 | 1.16 | 0.16 | 0.657 | O 62% |
| 79 | 14.22 to 14.67 | 1.19 | 0.17 | 0.652 | O 62% |
| 80 | 14.26 to 14.79 | 1.16 | 0.14 | 0.649 | O 61% |
| 81 | 14.44 to 14.93 | 1.13 | 0.12 | 0.643 | O 63% |
| 82 | 14.50 to 14.97 | 1.16 | 0.13 | 0.640 | O 63% |
| 83 | 14.58 to 15.14 | 1.16 | 0.16 | 0.635 | O 63% |
| 84 | 14.67 to 15.22 | 1.14 | 0.15 | 0.632 | O 64% |
| 85 | 14.78 to 15.35 | 1.14 | 0.12 | 0.626 | O 64% |
| 86 | 14.91 to 15.49 | 1.13 | 0.12 | 0.623 | O 65% |
| 87 | 15.00 to 15.63 | 1.15 | 0.12 | 0.618 | O 65% |
| 88 | 15.15 to 15.67 | 1.17 | 0.12 | 0.615 | O 64% |
| 89 | 15.29 to 15.87 | 1.21 | 0.12 | 0.608 | O 61% |
| 90 | 15.41 to 15.97 | 1.16 | 0.14 | 0.605 | O 62% |
| 91 | 15.66 to 16.19 | 1.22 | 0.13 | 0.599 | O 60% |
| 92 | 15.71 to 16.25 | 1.20 | 0.15 | 0.595 | O 60% |
| 93 | 15.97 to 16.50 | 1.22 | 0.11 | 0.588 | O 62% |
| 94 | 16.09 to 16.60 | 1.15 | 0.10 | 0.583 | O 62% |
| 95 | 16.22 to 16.85 | 1.20 | 0.11 | 0.577 | O 64% |
| 96 | 16.30 to 16.93 | 1.18 | 0.09 | 0.572 | O 64% |
| 97 | 16.48 to 17.11 | 1.17 | 0.11 | 0.566 | O 60% |
| 98 | 16.56 to 17.24 | 1.16 | 0.11 | 0.562 | O 59% |
| 99 | 16.92 to 17.33 | 1.12 | 0.13 | 0.555 | O 64% |
| 100 | 16.98 to 17.44 | 1.12 | 0.15 | 0.550 | O 66% |
| 101 | 17.09 to 17.71 | 1.09 | 0.11 | 0.544 | O 65% |
| 102 | 17.36 to 17.87 | 1.09 | 0.09 | 0.538 | O 65% |
| 103 | 17.48 to 18.01 | 1.13 | 0.11 | 0.532 | O 65% |
| 104 | 17.62 to 18.14 | 1.13 | 0.09 | 0.528 | O 65% |
| 105 | 17.78 to 18.23 | 1.14 | 0.09 | 0.524 | O 64% |
| 106 | 17.80 to 18.38 | 1.10 | 0.07 | 0.520 | O 61% |
| 107 | 18.09 to 18.60 | 1.10 | 0.07 | 0.512 | O 57% |
| 108 | 18.11 to 18.76 | 1.09 | 0.07 | 0.507 | O 51% |
| 109 | 18.38 to 18.93 | 1.09 | 0.12 | 0.501 | Al 52% |
| 110 | 18.49 to 19.18 | 1.05 | 0.11 | 0.493 | Al 51% |
| 111 | 18.74 to 19.26 | 1.14 | 0.09 | 0.485 | O 59% |
| 112 | 18.87 to 19.50 | 1.13 | 0.10 | 0.481 | O 57% |
| 113 | 19.06 to 19.69 | 1.10 | 0.08 | 0.474 | O 58% |
| 114 | 19.14 to 19.89 | 1.13 | 0.07 | 0.468 | O 62% |
| 115 | 19.34 to 20.26 | 1.11 | 0.07 | 0.457 | O 62% |
| 116 | 19.70 to 20.46 | 1.13 | 0.06 | 0.448 | O 61% |
| 117 | 21.19 to 21.81 | 1.24 | 0.03 | 0.405 | O 78% |
| 118 | 21.48 to 21.88 | 1.23 | 0.04 | 0.398 | O 77% |
| 119 | 21.71 to 22.13 | 1.24 | 0.03 | 0.391 | O 77% |
| 120 | 21.79 to 22.31 | 1.23 | 0.03 | 0.387 | O 76% |
| 121 | 22.13 to 22.51 | 1.21 | 0.04 | 0.380 | O 73% |
| 122 | 22.25 to 22.57 | 1.19 | 0.04 | 0.377 | O 72% |
| 123 | 22.43 to 22.94 | 1.26 | 0.06 | 0.370 | O 71% |
| 124 | 22.56 to 23.10 | 1.28 | 0.05 | 0.366 | O 68% |
| 125 | 22.73 to 23.20 | 1.25 | 0.03 | 0.361 | O 69% |
| 126 | 23.00 to 23.49 | 1.19 | 0.03 | 0.353 | O 74% |
| 127 | 23.22 to 23.73 | 1.16 | 0.04 | 0.343 | O 76% |
| 128 | 23.53 to 23.97 | 1.14 | 0.06 | 0.337 | O 76% |
| 129 | 23.91 to 24.33 | 1.08 | 0.03 | 0.327 | O 77% |
| 130 | 24.08 to 24.54 | 1.12 | 0.03 | 0.321 | O 78% |
| 131 | 24.42 to 24.80 | 1.12 | 0.02 | 0.315 | O 78% |
| 132 | 24.56 to 24.96 | 1.14 | 0.03 | 0.311 | O 77% |
| 133 | 24.70 to 25.18 | 1.12 | 0.02 | 0.307 | O 77% |
| 134 | 24.82 to 25.32 | 1.11 | 0.02 | 0.303 | O 76% |
| 135 | 25.07 to 25.73 | 1.08 | 0.02 | 0.295 | O 74% |
| 136 | 25.22 to 25.92 | 1.06 | 0.01 | 0.289 | O 75% |
| 137 | 25.56 to 26.30 | 1.05 | 0.01 | 0.280 | O 73% |
| 138 | 25.66 to 26.64 | 1.03 | 0.02 | 0.274 | O 71% |
| 139 | 26.15 to 26.97 | 1.02 | 0.03 | 0.265 | O 70% |
| 140 | 26.46 to 27.31 | 1.00 | 0.03 | 0.258 | O 69% |
| 141 | 28.13 to 28.67 | 1.57 | 0.03 | 0.226 | O 82% |
| 142 | 28.57 to 28.94 | 1.46 | 0.05 | 0.218 | O 82% |
| 143 | 28.73 to 29.62 | 1.43 | 0.06 | 0.212 | O 79% |
| 144 | 29.03 to 29.92 | 1.34 | 0.02 | 0.203 | O 78% |

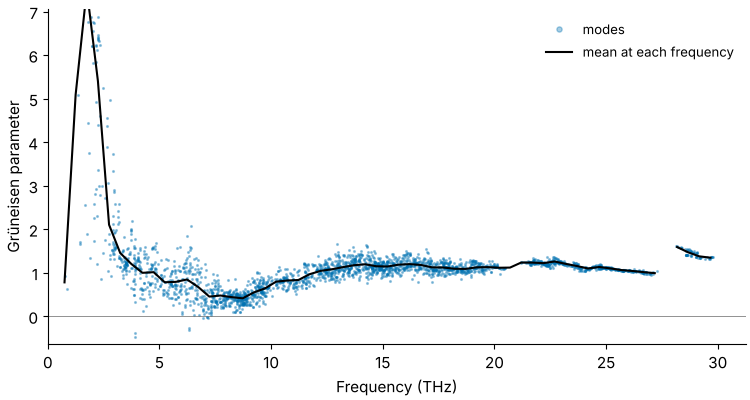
The volume Grüneisen parameters of 2,500 modes of F1 picked at random from the mesh, of which 18 lie outside the plot. A positive one softens as the crystal swells. Modes with a negative one hold 0.5% of the heat capacity at 300 K.

#### Expansion to first order

Warming at a fixed cell builds up a thermal pressure, positive in compression, whose slope with temperature is Σ c·γᵢ/V over the modes, where c is a mode's heat capacity. Letting the cell yield turns that into α = S·Σ c·γ/V. At 300 K, Cv = 1.9945 k per atom and V = 10.930 Å³ per atom, so Cv/V = 2.5194 MPa/K.

| Direction | γ, weighted by heat capacity | Thermal pressure's slope (MPa/K) | α (10⁻⁶/K) |
| --- | --- | --- | --- |
| xx | 1.358 | 3.420 | 7.72 |
| yy | 1.065 | 2.682 | 5.31 |
| zz | 1.122 | 2.826 | 4.49 |
| yz | 0.000 | 0.000 | 0.00 |
| xz | 0.037 | 0.094 | 0.69 |
| xy | 0.000 | 0.000 | 0.00 |

The first three add up to a volume coefficient of 17.5×10⁻⁶/K, and the shears are engineering strains. The tensor's principal values are 4.5, 5.3, 7.8×10⁻⁶/K. Zero-point motion alone swells the static cell by 0.81% in volume. The heat capacity at constant pressure adds T·V·α·C·α, which is 0.0127 k per atom at 300 K.

| T (K) | γ = αBV/Cv | α along a (10⁻⁶/K) | along b | along c | α volume | Volume over the static one (%) | Cp (J/(K mol of atoms)) |
| --- | --- | --- | --- | --- | --- | --- | --- |
| 30 | 4.216 | 1.28 | 0.67 | 0.19 | 2.15 | 0.814 | 0.566 |
| 40 | 3.412 | 1.82 | 1.09 | 0.31 | 3.22 | 0.817 | 1.049 |
| 50 | 2.846 | 2.24 | 1.43 | 0.41 | 4.08 | 0.820 | 1.595 |
| 75 | 2.018 | 3.02 | 2.04 | 0.68 | 5.75 | 0.833 | 3.167 |
| 100 | 1.624 | 3.67 | 2.53 | 1.01 | 7.21 | 0.849 | 4.939 |
| 125 | 1.428 | 4.29 | 2.98 | 1.44 | 8.70 | 0.869 | 6.786 |
| 150 | 1.323 | 4.89 | 3.40 | 1.93 | 10.23 | 0.892 | 8.604 |
| 200 | 1.229 | 6.03 | 4.17 | 2.92 | 13.12 | 0.951 | 11.899 |
| 250 | 1.192 | 6.97 | 4.81 | 3.79 | 15.57 | 1.023 | 14.586 |
| 300 | 1.174 | 7.72 | 5.31 | 4.49 | 17.52 | 1.106 | 16.689 |
| 350 | 1.165 | 8.30 | 5.71 | 5.04 | 19.05 | 1.197 | 18.312 |
| 400 | 1.160 | 8.74 | 6.02 | 5.47 | 20.23 | 1.296 | 19.569 |
| 450 | 1.156 | 9.08 | 6.26 | 5.80 | 21.15 | 1.399 | 20.550 |
| 500 | 1.154 | 9.35 | 6.46 | 6.05 | 21.87 | 1.507 | 21.326 |
| 600 | 1.151 | 9.73 | 6.74 | 6.42 | 22.90 | 1.731 | 22.457 |
| 700 | 1.150 | 9.98 | 6.93 | 6.66 | 23.58 | 1.964 | 23.227 |
| 800 | 1.149 | 10.15 | 7.06 | 6.83 | 24.05 | 2.202 | 23.780 |
| 900 | 1.149 | 10.27 | 7.16 | 6.95 | 24.38 | 2.444 | 24.197 |
| 1000 | 1.148 | 10.36 | 7.23 | 7.03 | 24.63 | 2.689 | 24.523 |

Under 30 K the mesh is too coarse for the few modes that count.

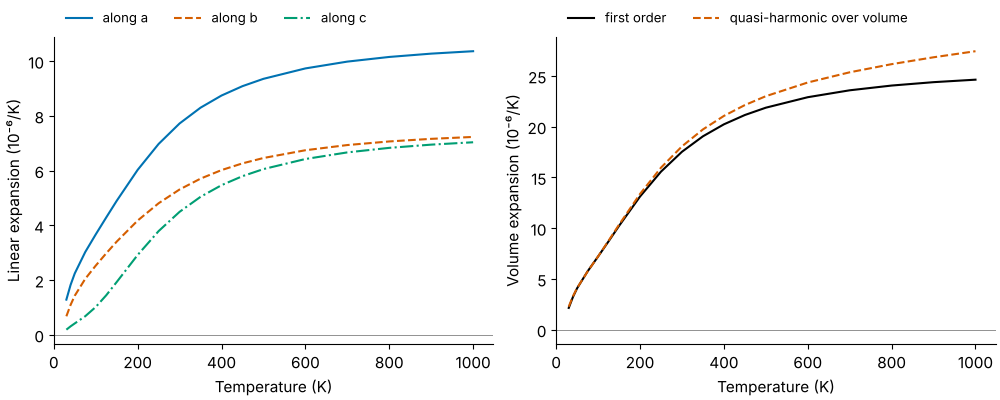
The coefficients of thermal expansion of F1, along the conventional cell's axes to first order (left) and of its volume (right). The quasi-harmonic curve ends where its least free energy leaves the volumes in the fit, or at 1,000 K.

#### The quasi-harmonic approximation over volume

At each of these volumes the cell's shape and the atoms were relaxed in the static potential, and the phonons were calculated again. Energies are in meV per atom, the static one being measured from the static minimum.

| Change (%) | Volume (Å³/atom) | Static energy | Static pressure (GPa) | Lowest mode (THz) | Mean (THz) | Phonons' free energy at 0 K | 300 K | 600 K | 900 K | In the fit |
| --- | --- | --- | --- | --- | --- | --- | --- | --- | --- | --- |
| −3.5 | 10.548 | 7.49 | 6.456 | 0.73 | 14.485 | 89.86 | 72.48 | 8.07 | −91.01 | yes |
| −2.0 | 10.711 | 2.38 | 3.552 | 0.72 | 14.250 | 88.40 | 70.58 | 5.16 | −95.08 | yes |
| −1.0 | 10.821 | 0.59 | 1.731 | 0.71 | 14.095 | 87.44 | 69.31 | 3.19 | −97.86 | yes |
| 0.0 | 10.930 | 0.00 | 0.000 | 0.71 | 13.944 | 86.50 | 68.03 | 1.20 | −100.67 | yes |
| 1.0 | 11.039 | 0.57 | −1.646 | 0.71 | 13.794 | 85.57 | 66.76 | −0.80 | −103.50 | yes |
| 2.0 | 11.149 | 2.23 | −3.210 | 0.69 | 13.647 | 84.66 | 65.50 | −2.79 | −106.30 | yes |
| 3.5 | 11.313 | 6.65 | −5.406 | 0.70 | 13.433 | 83.33 | 63.66 | −5.69 | −110.41 | yes |
| 5.0 | 11.477 | 13.23 | −7.434 | 0.63 | 13.224 | 82.03 | 61.84 | −8.58 | −114.52 | yes |
| 7.0 | 11.695 | 25.08 | −9.891 | 0.47i | 12.954 | 80.36 | 59.52 | −12.16 | −119.48 | no |
| 9.5 | 11.968 | 43.62 | −11.754 | 0.65 | 12.729 | 78.96 | 58.22 | −14.03 | −122.13 | no |

Modes that are imaginary or under 0.1 THz are left out of the sums, and take their entropy with them. So the fit uses the longest run of volumes round the static one in which a real lowest mode keeps a third of its frequency, the share that is left out changes by under 0.05%, the cell relaxed, and the results lie on smooth curves.

The static energy is fitted by a third-order Birch–Murnaghan curve, which gives the calculated pressures within 0.01 GPa, and the phonons' free energy by a parabola, which misses it at 300 K by at most 0.021 meV per atom. Their sum F is least at the equilibrium volume. There B = V·∂²F/∂V², α = (∂s/∂V)/B with s the entropy, and Cp = Cv + T·V·B·α².

| T (K) | Volume (Å³/atom) | B (GPa) | α volume (10⁻⁶/K) | The same to first order | Cp (J/(K mol of atoms)) |
| --- | --- | --- | --- | --- | --- |
| 0 | 11.0193 | 165.4 | 0.0 | 0.0 | 0.000 |
| 50 | 11.0202 | 165.2 | 4.1 | 4.1 | 1.630 |
| 75 | 11.0216 | 165.0 | 5.7 | 5.7 | 3.208 |
| 100 | 11.0234 | 164.8 | 7.2 | 7.2 | 4.994 |
| 125 | 11.0255 | 164.6 | 8.8 | 8.7 | 6.859 |
| 150 | 11.0281 | 164.4 | 10.3 | 10.2 | 8.693 |
| 200 | 11.0348 | 163.8 | 13.4 | 13.1 | 12.012 |
| 250 | 11.0430 | 163.1 | 16.0 | 15.6 | 14.711 |
| 300 | 11.0522 | 162.4 | 18.1 | 17.5 | 16.817 |
| 350 | 11.0627 | 161.6 | 19.7 | 19.0 | 18.439 |
| 400 | 11.0741 | 160.8 | 21.1 | 20.2 | 19.692 |
| 450 | 11.0859 | 160.0 | 22.1 | 21.1 | 20.669 |
| 500 | 11.0985 | 159.1 | 23.0 | 21.9 | 21.443 |
| 600 | 11.1249 | 157.4 | 24.3 | 22.9 | 22.570 |
| 700 | 11.1526 | 155.6 | 25.4 | 23.6 | 23.340 |
| 800 | 11.1814 | 153.8 | 26.2 | 24.0 | 23.898 |
| 900 | 11.2111 | 152.0 | 26.8 | 24.4 | 24.323 |
| 1000 | 11.2415 | 150.2 | 27.4 | 24.6 | 24.663 |

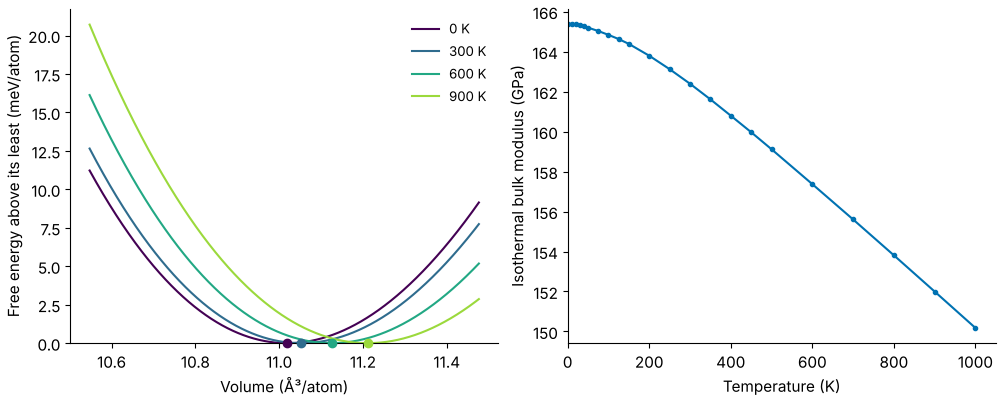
The fitted quasi-harmonic free energy of F1 against volume, each curve measured from its own lowest value, with a dot on each minimum that lies inside the range (left). The bulk modulus is the curvature at the minimum (right).

#### Error bars

The first-order calculation was repeated with a supercell of 1632 atoms, a mesh of 8×4×4 and strains of ±1.0%. Its lowest mode is 0.87 THz. At 300 K the two runs give the following.

| Run | α along a (10⁻⁶/K) | along b | along c | α volume | γ = αBV/Cv | Static B (GPa) | Cp (J/(K mol of atoms)) | Entropy (J/(K mol of atoms)) |
| --- | --- | --- | --- | --- | --- | --- | --- | --- |
| Main | 7.72 | 5.31 | 4.49 | 17.52 | 1.17 | 168.82 | 16.69 | 14.20 |
| Repeated | 7.62 | 5.36 | 4.57 | 17.55 | 1.18 | 168.83 | 16.69 | 14.20 |

The fit over volume was repeated without an outer volume.

| Fit | B (GPa) | α volume (10⁻⁶/K) |
| --- | --- | --- |
| All volumes | 162.39 | 18.06 |
| Without the smallest | 163.03 | 18.10 |
| Without the largest | 162.13 | 18.22 |

The potential was tested against r²SCAN+rVV10 (with parallel spins, and U = 4.40 eV on Gd, from the calculation of U) in a cell of 48 atoms of F1, at rest and with every atom moved at random by about 0.06 Å along each axis, one way and then the opposite way. The part of the forces that changes sign is harmonic, and the part that keeps its sign is anharmonic.

| Part | DFT's rms force (eV/Å) | The potential's over DFT's, by least squares | Rms miss |
| --- | --- | --- | --- |
| Harmonic | 1.5164 | 0.99 | 2% |
| Anharmonic | 0.3992 | 0.98 | 2% |

Scaling each set of constants to match DFT gives a further row. The expansion goes as the cubic constants over the square of the harmonic ones, γ as their plain ratio, B as the harmonic ones, and the entropy as −1.5R times their logarithm.

| Value | Source | Arithmetic | Change |
| --- | --- | --- | --- |
| Volume expansion, first order (10⁻⁶/K) | supercell, mesh and strain | 17.55 − 17.52 | 0.03 |
| Volume expansion, first order (10⁻⁶/K) | the two theories | 18.06 − 17.52 | 0.54 |
| Volume expansion, first order (10⁻⁶/K) | the potential against DFT | 17.52 × (0.99²/0.98 − 1) | 0.00 |
| Volume expansion, quasi-harmonic over volume (10⁻⁶/K) | the two theories | 17.52 − 18.06 | −0.54 |
| Volume expansion, quasi-harmonic over volume (10⁻⁶/K) | the fit's range | 18.22 − 18.06 | 0.16 |
| Volume expansion, quasi-harmonic over volume (10⁻⁶/K) | the potential against DFT | 18.06 × (0.99²/0.98 − 1) | 0.00 |
| Grüneisen parameter, αBV/Cv | supercell, mesh and strain | 1.18 − 1.17 | 0.01 |
| Grüneisen parameter, αBV/Cv | the two theories | 0.54 × 0.0670, which is BV/Cv in 10⁶ K | 0.04 |
| Grüneisen parameter, αBV/Cv | the potential against DFT | 1.17 × (0.99/0.98 − 1) | 0.01 |
| Cp (J/(K mol of atoms)) | supercell, mesh and strain | 16.69 − 16.69 | 0.00 |
| Cp (J/(K mol of atoms)) | the expansion's bar | 2 × 0.54/17.52 × 0.11, which is Cp − Cv | 0.01 |
| Vibrational entropy (J/(K mol of atoms)) | supercell, mesh and strain | 14.20 − 14.20 | 0.00 |
| Vibrational entropy (J/(K mol of atoms)) | the potential against DFT | 1.5R × ln 0.99 | −0.13 |
| Static bulk modulus (GPa) | supercell, mesh and strain | 168.83 − 168.82 | 0.01 |
| Static bulk modulus (GPa) | the potential against DFT | 168.82 × (1/0.99 − 1) | 1.71 |
| Bulk modulus, quasi-harmonic over volume (GPa) | the fit's range | 163.03 − 162.39 | 0.64 |
| Bulk modulus, quasi-harmonic over volume (GPa) | the potential against DFT | 162.39 × (1/0.99 − 1) | 1.64 |

A value's bar is the root of the sum of the squares of its changes, and at least one in the last place that is printed.

### The polymorph's values

| At 300 K | Value | Error bar | The bar covers |
| --- | --- | --- | --- |
| Volume expansion, first order (10⁻⁶/K) | 17.5 | ±0.5 | supercell, mesh and strain; the two theories; the potential against DFT |
| Volume expansion, quasi-harmonic over volume (10⁻⁶/K) | 18.1 | ±0.6 | the two theories; the fit's range; the potential against DFT |
| Grüneisen parameter, αBV/Cv | 1.17 | ±0.04 | supercell, mesh and strain; the two theories; the potential against DFT |
| Cp (J/(K mol of atoms)) | 16.69 | ±0.01 | supercell, mesh and strain; the expansion's bar |
| Vibrational entropy (J/(K mol of atoms)) | 14.20 | ±0.13 | supercell, mesh and strain; the potential against DFT |
| Static bulk modulus (GPa) | 168.8 | ±1.7 | supercell, mesh and strain; the potential against DFT |
| Bulk modulus, quasi-harmonic over volume (GPa) | 162.4 | ±1.8 | the fit's range; the potential against DFT |
| Cp (J/(g K)) | 0.630 | ±0.001 | supercell, mesh and strain; the expansion's bar |
| Debye temperature of the hot limit, from the mean square frequency (K) | 967 | not calculated | nothing |

The linear expansion of F1 at 300 K, to first order and in 10⁻⁶/K, is:

| Run | Along a | Along b | Along c | Least principal value | Middle | Greatest |
| --- | --- | --- | --- | --- | --- | --- |
| Main | 7.7 | 5.3 | 4.5 | 4.5 | 5.3 | 7.8 |
| Repeated with other settings | 7.6 | 5.4 | 4.6 | 4.5 | 5.4 | 7.6 |

As a test, six supercells were drawn from the harmonic phonons' own distribution of displacements, with zero-point motion. This is the rms force that the harmonic constants miss in them, as a share of the whole, at the first of 100, 300 and 600 K where it passes 40%. The test's supercell is smaller than the phonons', and has harmonic constants of its own. A large share need not shift an element's mean frequency much.

| T (K) | All atoms of F1 | O | Al | K | Gd |
| --- | --- | --- | --- | --- | --- |
| 600 | 38% | 37% | 26% | 34% | 83% |

No bar covers anharmonicity beyond the quasi-harmonic level or the functional's error. The test against DFT enters only as overall ratios of the forces in a fixed cell, and strains nothing, so the potential's error can be far over these bars, most of all in the bulk modulus. The potential has no spins, so magnetic order, its heat capacity and its coupling to the lattice are left out. For Gd in F1 83% of the rms force isn't harmonic at 600 K, so that element's motion is rough from there. No separate long-range electric term is added to the phonons, so the splitting of longitudinal from transverse optical modes is missing at Γ and rough near it. Values above room temperature assume that the phase survives.

## Optical properties of KGdAl8O14 in polymorph F1

Values are for ordering F1-1 (P21/m) alone. It stands for 100% of this polymorph's weight at 300 K, which includes any orderings that have no DFT of their own.

#### Set-up

The cell has 48 atoms, and these vectors in Å, which fix the axes x, y and z and all fractional coordinates: a₁ = (-4.8465, 0.0000, 0.0009); a₂ = (0.0129, 0.0000, -8.3899); a₃ = (0.0000, -12.9526, 0.0000). The ground state is that of r²SCAN+rVV10 in VASP, at 600 eV on a 4×2×2 mesh, with 270 valence electrons. A Hubbard U − J of 4.4 eV on the f shell of Gd is added, as calculated in VASP for this composition, from linear response, and the structure is kept as it was relaxed, without a U and with the relaxation's own spins. The spins are in the lowest collinear order that was found for a cell of 48 atoms, with all parallel.

```
       N       E                     dE             d eps       ncg     rms          rms(c)
DAV:   1     0.466273737861E+04    0.46627E+04   -0.12159E+05  9216   0.185E+03
DAV:   2     0.354557716356E+03   -0.43082E+04   -0.39313E+04 12104   0.849E+02
DAV:   3    -0.550536090259E+03   -0.90509E+03   -0.86146E+03 13264   0.341E+02
DAV:   4    -0.633257553575E+03   -0.82721E+02   -0.81145E+02 14832   0.114E+02
DAV:   5    -0.637584196801E+03   -0.43266E+01   -0.42813E+01 15832   0.295E+01
DAV:   6    -0.637840553414E+03   -0.25636E+00   -0.25527E+00 15792   0.659E+00    0.817E+01
DAV:   7    -0.532576672682E+03    0.10526E+03   -0.42946E+01 14320   0.229E+01    0.531E+01
DAV:   8    -0.524354714711E+03    0.82220E+01   -0.23651E+01 15688   0.366E+01    0.391E+01
DAV:   9    -0.522264777417E+03    0.20899E+01   -0.20888E+01 15360   0.268E+01    0.563E+01
DAV:  10    -0.522913071139E+03   -0.64829E+00   -0.29460E+00 14152   0.785E+00    0.106E+02
DAV:  11    -0.522662844814E+03    0.25023E+00   -0.11777E+00 15440   0.749E+00    0.872E+01
DAV:  12    -0.522735675759E+03   -0.72831E-01   -0.11578E+00 14488   0.623E+00    0.572E+01
DAV:  13    -0.522770933146E+03   -0.35257E-01   -0.38249E-01 14080   0.307E+00    0.580E+01
DAV:  14    -0.522754302487E+03    0.16631E-01   -0.59833E-02 17880   0.114E+00    0.535E+01
DAV:  15    -0.522744776326E+03    0.95262E-02   -0.16645E-02 15424   0.783E-01    0.438E+01
DAV:  16    -0.522720382082E+03    0.24394E-01   -0.54359E-02 14680   0.159E+00    0.245E+01
DAV:  17    -0.522715768562E+03    0.46135E-02   -0.23816E-02 15248   0.877E-01    0.821E+00
DAV:  18    -0.522714956168E+03    0.81239E-03   -0.77125E-03 16192   0.346E-01    0.596E+00
DAV:  19    -0.522714743312E+03    0.21286E-03   -0.11505E-03 15456   0.188E-01    0.435E+00
DAV:  20    -0.522714559403E+03    0.18391E-03   -0.10551E-03 14744   0.217E-01    0.515E-01
DAV:  21    -0.522714555994E+03    0.34087E-05   -0.56426E-04 16840   0.137E-01    0.125E+00
DAV:  22    -0.522714559618E+03   -0.36245E-05   -0.77694E-05 10336   0.582E-02
   1 F= -.52271456E+03 E0= -.52271456E+03  d E =-.172235E-19  mag=    14.0000
```

Its density was then held while many empty bands were found on other meshes. ε₂ is the sum of the squared dipoles of all the vertical transitions at each energy, integrated by tetrahedra, and ε₁ follows from it by the Kramers–Kronig relation. This treats electrons and holes as independent, so it has no excitons, no local fields and no transitions that need a phonon. These are the optical run's main settings.

```
ENCUT = 600
NBANDS = 299
ISMEAR = -5
SIGMA = 0.03
ISPIN = 2
LDAU = True
LDAUL = -1 -1 -1 3
LDAUU = 0.0 0.0 0.0 4.4
METAGGA = R2SCAN
LUSE_VDW = True
BPARAM = 11.95
CPARAM = 0.0093
ICHARG = 11
LOPTICS = True
OMEGAMAX = 120
NEDOS = 12001
CSHIFT = 1e-06
```

#### Convergence

On the 4×2×1 mesh VASP's real part begins with the static tensor:

```
  frequency dependent      REAL DIELECTRIC FUNCTION (independent particle, no local field effects) density-density
     E(ev)        X           Y           Z          XY          YZ          ZX
    0.000000    2.854226    2.986999    2.893716    0.000000    0.000000    0.007699
```

On the 6×3×2 mesh VASP's real part begins with the static tensor:

```
  frequency dependent      REAL DIELECTRIC FUNCTION (independent particle, no local field effects) density-density
     E(ev)        X           Y           Z          XY          YZ          ZX
    0.000000    2.853392    2.975675    2.888014    0.000000    0.000000    0.007968
```

| Mesh | Distinct points | Bands | Complete to (eV) | Least direct gap (eV) | ε₁(0) along x | Along y | Along z | Mean |
| --- | --- | --- | --- | --- | --- | --- | --- | --- |
| 4×2×1 | 6 | 304 | 23.93 | 4.925 | 2.854 | 2.987 | 2.894 | 2.912 |
| 6×3×2 | 20 | 304 | 23.89 | 4.925 | 2.853 | 2.976 | 2.888 | 2.906 |

A run is complete up to its top band's lowest level, measured from the valence top. VASP rounds the number of bands up to suit its processors, so two meshes can have unlike numbers. The finer mesh is the one used from here on. As a check, the static limit was also summed directly from the dipoles at the mesh's points, as ε = 1 + (8π e²/V) Σ w r²/ΔE, where r² is the squared dipole as a mean over x, y and z, with e² = 14.400 eV Å, V = 526.67 Å³ and w each point's weight with its spins. That gives 2.906, against 2.906 from VASP. Up to 21 eV, where both runs are complete, this sum is 2.739 on the coarser mesh and 2.734 on the finer. The table shows how this sum and the oscillator strengths build up with the transitions' energy.

| Up to (eV) | ε₁(0) so far | Electrons' worth of strength |
| --- | --- | --- |
| 5 | 1.000 | 0.00 |
| 6 | 1.023 | 0.28 |
| 7 | 1.125 | 1.98 |
| 8 | 1.297 | 5.72 |
| 9 | 1.473 | 10.59 |
| 10 | 1.609 | 15.26 |
| 11 | 1.752 | 21.24 |
| 12 | 1.893 | 28.37 |
| 14 | 2.134 | 43.88 |
| 16 | 2.359 | 63.29 |
| 18 | 2.539 | 83.06 |
| 20 | 2.682 | 102.69 |
| 22 | 2.772 | 117.66 |
| 24 | 2.821 | 127.54 |
| 26 | 2.856 | 135.75 |
| 28 | 2.879 | 142.34 |
| 30 | 2.895 | 147.34 |
| all | 2.906 | 152.31 |

A complete set of bands would give about the cell's 270 electrons, so 118 are missing, all in transitions above 23.89 eV. One electron's strength at the energy ΔE adds (4π e² ħ²/mV)/ΔE² = 2.62 eV²/ΔE² to the static permittivity. So the permittivity here is too low, by at most 118 × 2.62/23.89² = 0.54, and by less as far as those transitions lie higher.

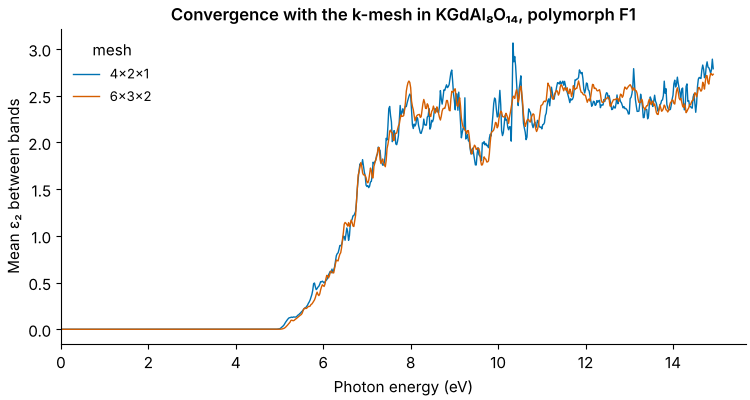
The mean ε₂ of transitions between bands on each k-mesh, as calculated, with no shift and no further smoothing.

#### The gap

The band edges were sought on the finer mesh and in a further run at the held density, at Γ and at the points where the band edges lay without a U. These are VASP's levels in eV round the gap, where the edges and the least direct gap lie.

```
 spin component 1
 k-point     8 :       0.5000    0.3333    0.0000
  band No.  band energies     occupation
    141       4.4685      1.00000
    142       4.5638      1.00000
    143       9.6167      0.00000
    144       9.6637      0.00000
 spin component 1
 k-point     1 :       0.0000    0.0000    0.0000
  band No.  band energies     occupation
    141       4.3586      1.00000
    142       4.4287      1.00000
    143       9.3531      0.00000
    144       9.7362      0.00000
```

So r²SCAN+rVV10+U has the valence top at (0.5, 0.333, 0), spin 1 and the conduction bottom at Γ, spin 1, and its gap is 9.3531 − 4.5638 = 4.789 eV. The least direct gap is 4.924 eV, at Γ, spin 1.

A semilocal functional tends to make gaps too narrow, so the levels were calculated again in the hybrid HSE06, with no U. A gap needs fewer k-points than a spectrum does. It was run at 500 eV on a 3×2×1 mesh, with the points where the band edges lay without a U added at no weight where the mesh lacks them. r²SCAN+U was run first with the same settings and no rVV10, to give the starting orbitals and a gap to compare with.

```
 spin component 1
 k-point     1 :       0.0000    0.0000    0.0000
  band No.  band energies     occupation
    141       4.3759      1.00000
    142       4.4464      1.00000
    143       9.4853      0.00000
    144       9.8326      0.00000
 k-point     2 :       0.3333    0.0000    0.0000
  band No.  band energies     occupation
    141       4.4037      1.00000
    142       4.4725      1.00000
    143       9.8204      0.00000
    144       9.8443      0.00000
 k-point     3 :       0.0000    0.5000    0.0000
  band No.  band energies     occupation
    141       4.4171      1.00000
    142       4.4791      1.00000
    143       9.8539      0.00000
    144       9.9298      0.00000
 k-point     4 :       0.3333    0.5000    0.0000
  band No.  band energies     occupation
    141       4.4805      1.00000
    142       4.5533      1.00000
    143       9.8346      0.00000
    144       9.8865      0.00000
 spin component 2
 k-point     1 :       0.0000    0.0000    0.0000
  band No.  band energies     occupation
    127       4.3704      1.00000
    128       4.4408      1.00000
    129       9.5497      0.00000
    130       9.7313      0.00000
 k-point     2 :       0.3333    0.0000    0.0000
  band No.  band energies     occupation
    127       4.4028      1.00000
    128       4.4592      1.00000
    129       9.7809      0.00000
    130       9.7924      0.00000
 k-point     3 :       0.0000    0.5000    0.0000
  band No.  band energies     occupation
    127       4.4176      1.00000
    128       4.4753      1.00000
    129       9.7140      0.00000
    130       9.7406      0.00000
 k-point     4 :       0.3333    0.5000    0.0000
  band No.  band energies     occupation
    127       4.4803      1.00000
    128       4.5354      1.00000
    129       9.7852      0.00000
    130       9.7909      0.00000
```

Its gap is 9.4853 − 4.5533 = 4.932 eV, and its least direct gap among these few points 5.039 eV. The hybrid then took these settings and cycles.

```
ENCUT = 500
NBANDS = 160
ISPIN = 2
GGA = PE
LHFCALC = True
HFSCREEN = 0.20787
PRECFOCK = Fast
```

```
       N       E                     dE             d eps       ncg     rms          rms(c)
DAV:   1    -0.466285952519E+03   -0.46629E+03   -0.63424E+00  3420   0.109E+01    0.637E+01
DAV:   2    -0.466343004481E+03   -0.57052E-01   -0.63098E-01  4668   0.339E+00    0.532E+01
DAV:   3    -0.466329393834E+03    0.13611E-01   -0.75107E-02  4180   0.130E+00    0.373E+01
DAV:   4    -0.466325619240E+03    0.37746E-02   -0.18694E-02  3824   0.570E-01    0.274E+01
DAV:   5    -0.466323592943E+03    0.20263E-02   -0.29342E-03  2084   0.236E-01    0.204E+01
DAV:   6    -0.466322375584E+03    0.12174E-02   -0.16009E-03  1912   0.212E-01    0.153E+01
DAV:   7    -0.466321750731E+03    0.62485E-03   -0.98431E-04  1784   0.193E-01    0.114E+01
DAV:   8    -0.466321451264E+03    0.29947E-03   -0.82211E-04  1556   0.184E-01
   1 F= -.46632145E+03 E0= -.46632145E+03  d E =-.149482E-36  mag=    14.0000
```

These are its levels at every point that was run.

```
 spin component 1
 k-point     1 :       0.0000    0.0000    0.0000
  band No.  band energies     occupation
    141       3.5361      1.00000
    142       3.5959      1.00000
    143       9.7684      0.00000
    144      10.2114      0.00000
 k-point     2 :       0.3333    0.0000    0.0000
  band No.  band energies     occupation
    141       3.5312      1.00000
    142       3.6075      1.00000
    143      10.2175      0.00000
    144      10.2439      0.00000
 k-point     3 :       0.0000    0.5000    0.0000
  band No.  band energies     occupation
    141       3.5550      1.00000
    142       3.6228      1.00000
    143      10.2137      0.00000
    144      10.3208      0.00000
 k-point     4 :       0.3333    0.5000    0.0000
  band No.  band energies     occupation
    141       3.6132      1.00000
    142       3.6978      1.00000
    143      10.2356      0.00000
    144      10.2889      0.00000
 spin component 2
 k-point     1 :       0.0000    0.0000    0.0000
  band No.  band energies     occupation
    127       3.5227      1.00000
    128       3.5878      1.00000
    129       9.7724      0.00000
    130       9.9798      0.00000
 k-point     2 :       0.3333    0.0000    0.0000
  band No.  band energies     occupation
    127       3.5297      1.00000
    128       3.5897      1.00000
    129      10.0208      0.00000
    130      10.0308      0.00000
 k-point     3 :       0.0000    0.5000    0.0000
  band No.  band energies     occupation
    127       3.5539      1.00000
    128       3.6167      1.00000
    129       9.9573      0.00000
    130       9.9858      0.00000
 k-point     4 :       0.3333    0.5000    0.0000
  band No.  band energies     occupation
    127       3.6124      1.00000
    128       3.6743      1.00000
    129      10.0248      0.00000
    130      10.0303      0.00000
```

The valence top lies at (0.333, 0.5, 0) in spin 1 and the conduction bottom at Γ in spin 1, so the gap is 9.7684 − 3.6978 = 6.071 eV. Among these points the least direct gap is 6.173 eV, at Γ. At the same settings the hybrid thus changes the gap by +1.139 eV. Those settings, with no rVV10, a lower cutoff and fewer points, take the gap from r²SCAN+rVV10+U's 4.789 to 4.932 eV, which no error bar here covers. Against the gap of the spectrum's own bands, HSE06's lies 6.0706 − 4.7893 = 1.2813 eV higher. Moving all their empty levels up by that puts their least direct gap at 4.924 + 1.281 = 6.21 eV.

These are the gaps within each spin, from the levels of those two runs.

| Spin | r²SCAN+U (eV) | HSE06 (eV) | Change |
| --- | --- | --- | --- |
| 1 | 4.932 | 6.071 | +1.139 |
| 2 | 5.014 | 6.098 | +1.084 |

For an error bar both were run again on a 2×1×1 mesh. First r²SCAN+U, then HSE06:

```
 spin component 1
 k-point     3 :       0.3333    0.5000    0.0000
  band No.  band energies     occupation
    141       4.4923      1.00000
    142       4.5643      1.00000
    143       9.8396      0.00000
    144       9.8916      0.00000
 spin component 1
 k-point     1 :       0.0000    0.0000    0.0000
  band No.  band energies     occupation
    141       4.3890      1.00000
    142       4.4580      1.00000
    143       9.4894      0.00000
    144       9.8371      0.00000
```

```
 spin component 1
 k-point     3 :       0.3333    0.5000    0.0000
  band No.  band energies     occupation
    141       3.6387      1.00000
    142       3.7225      1.00000
    143      10.2389      0.00000
    144      10.2921      0.00000
 spin component 1
 k-point     1 :       0.0000    0.0000    0.0000
  band No.  band energies     occupation
    141       3.5308      1.00000
    142       3.6036      1.00000
    143       9.7808      0.00000
    144      10.2211      0.00000
```

Here the gaps are 9.4894 − 4.5643 = 4.925 eV and 9.7808 − 3.7225 = 6.058 eV, so the hybrid's change is +1.133 eV. HSE06's gaps on the two meshes differ by |6.0706 − 6.0583| = 0.0123 eV.

Heavy atoms' orbitals make up part of the band edges, but the run with spin–orbit coupling gave no result, because the electrons didn't settle.

#### Which transitions are allowed

A transition's oscillator strength along an axis is f = ΔE |r|² / (ħ²/2m), with r the dipole between its two states, read from VASP's file WAVEDER. It is added up over degenerate levels, for one spin. ħ²/2m is 3.810 eV Å². Here and below, physical constants are CODATA's. V1 is the highest filled band and C1 the lowest empty one. Here a transition counts as allowed if f reaches 0.05 along some axis, as forbidden if it stays under 0.001, and as weak in between. These are the lowest at the points of the further run, among those from at most the 11 highest filled bands to at most the 7 lowest empty ones, with r²SCAN+rVV10+U's own energies.

At Γ:

| ΔE (eV) | Spin | From | To | r² along x, y, z (Å²) | f along x | f along y | f along z | Kind |
| --- | --- | --- | --- | --- | --- | --- | --- | --- |
| 4.924 | 1 | V1 (O p 98%) | C1 (O s 29%, Gd d 26% and K s 19%) | 0.0989, 0.0000, 0.0000 | 0.1278 | 0.0000 | 0.0001 | allowed |
| 4.994 | 1 | V2 (O p 98%) | C1 (O s 29%, Gd d 26% and K s 19%) | 0.0079, 0.0000, 0.1430 | 0.0103 | 0.0000 | 0.1875 | allowed |
| 5.003 | 1 | V3+4 (O p 97%) | C1 (O s 29%, Gd d 26% and K s 19%) | 0.0000, 0.0690, 0.0000 | 0.0000 | 0.0906 | 0.0000 | allowed |
| 5.023 | 2 | V1 (O p 98%) | C1 (Gd f 53%, O s 16% and K s 11%) | 0.1082, 0.0000, 0.0005 | 0.1426 | 0.0000 | 0.0006 | allowed |
| 5.065 | 1 | V5 (O p 98%) | C1 (O s 29%, Gd d 26% and K s 19%) | 0.0000, 0.0009, 0.0000 | 0.0000 | 0.0012 | 0.0000 | weak |
| 5.094 | 1 | V6 (O p 97%) | C1 (O s 29%, Gd d 26% and K s 19%) | 0.0000, 0.0000, 0.0000 | 0.0000 | 0.0000 | 0.0000 | forbidden |
| 5.095 | 2 | V2 (O p 97%) | C1 (Gd f 53%, O s 16% and K s 11%) | 0.0000, 0.0677, 0.0000 | 0.0000 | 0.0905 | 0.0000 | allowed |
| 5.100 | 2 | V3+4 (O p 98%) | C1 (Gd f 53%, O s 16% and K s 11%) | 0.0150, 0.0000, 0.1630 | 0.0200 | 0.0000 | 0.2182 | allowed |
| 5.163 | 1 | V7 (O p 96%) | C1 (O s 29%, Gd d 26% and K s 19%) | 0.0000, 0.0000, 0.0000 | 0.0000 | 0.0000 | 0.0000 | forbidden |
| 5.163 | 2 | V5 (O p 98%) | C1 (Gd f 53%, O s 16% and K s 11%) | 0.0000, 0.0000, 0.0000 | 0.0000 | 0.0000 | 0.0000 | forbidden |
| 5.169 | 1 | V8 (O p 97%) | C1 (O s 29%, Gd d 26% and K s 19%) | 0.0000, 0.0000, 0.0000 | 0.0000 | 0.0000 | 0.0000 | forbidden |
| 5.187 | 2 | V6 (O p 97%) | C1 (Gd f 53%, O s 16% and K s 11%) | 0.0000, 0.0000, 0.0000 | 0.0000 | 0.0000 | 0.0000 | forbidden |

At (0.333, 0.5, 0):

| ΔE (eV) | Spin | From | To | r² along x, y, z (Å²) | f along x | f along y | f along z | Kind |
| --- | --- | --- | --- | --- | --- | --- | --- | --- |
| 5.253 | 1 | V1 (O p 98%) | C1 (Gd d 81% and O p 13%) | 0.0005, 0.0000, 0.0057 | 0.0007 | 0.0000 | 0.0078 | weak |
| 5.255 | 2 | V1 (O p 98%) | C1 (Gd f 97%) | 0.0002, 0.0000, 0.0002 | 0.0003 | 0.0000 | 0.0003 | forbidden |
| 5.262 | 2 | V1 (O p 98%) | C2 (Gd f 97%) | 0.0001, 0.0000, 0.0002 | 0.0002 | 0.0000 | 0.0002 | forbidden |
| 5.306 | 1 | V1 (O p 98%) | C2 (Gd d 80% and O p 14%) | 0.0000, 0.0000, 0.0001 | 0.0000 | 0.0000 | 0.0001 | forbidden |
| 5.310 | 2 | V2 (O p 98%) | C1 (Gd f 97%) | 0.0000, 0.0002, 0.0000 | 0.0000 | 0.0003 | 0.0000 | forbidden |
| 5.317 | 2 | V2 (O p 98%) | C2 (Gd f 97%) | 0.0000, 0.0000, 0.0000 | 0.0000 | 0.0000 | 0.0000 | forbidden |
| 5.325 | 1 | V2 (O p 98%) | C1 (Gd d 81% and O p 13%) | 0.0000, 0.0032, 0.0000 | 0.0000 | 0.0044 | 0.0000 | weak |
| 5.332 | 2 | V1 (O p 98%) | C3 (Gd f 98%) | 0.0000, 0.0005, 0.0000 | 0.0000 | 0.0007 | 0.0000 | forbidden |
| 5.339 | 2 | V1 (O p 98%) | C4 (Gd f 98%) | 0.0001, 0.0000, 0.0003 | 0.0002 | 0.0000 | 0.0005 | forbidden |
| 5.341 | 2 | V1 (O p 98%) | C5+6 (Gd f 98%) | 0.0001, 0.0004, 0.0002 | 0.0002 | 0.0005 | 0.0003 | forbidden |
| 5.370 | 2 | V1 (O p 98%) | C7 (Gd f 99%) | 0.0000, 0.0010, 0.0000 | 0.0000 | 0.0014 | 0.0000 | weak |
| 5.378 | 1 | V2 (O p 98%) | C2 (Gd d 80% and O p 14%) | 0.0000, 0.0023, 0.0000 | 0.0000 | 0.0032 | 0.0000 | weak |

The lowest transition, at Γ, goes from O p 98% to O s 29%, Gd d 26% and K s 19%. It is allowed, with f = 0.128 along x.

#### The spectrum

These are rows of VASP's imaginary part, every 0.1 eV and then every 0.5, on the 6×3×2 mesh, from just under the gap, before any shift.

```
  frequency dependent IMAGINARY DIELECTRIC FUNCTION (independent particle, no local field effects) density-density
     E(ev)      X         Y         Z        XY        YZ        ZX
    4.700000    0.000000    0.000000    0.000000    0.000000    0.000000    0.000000
    4.800000    0.000000    0.000000    0.000000    0.000000    0.000000    0.000000
    4.900000    0.000000    0.000000    0.000000    0.000000    0.000000    0.000000
    5.000000    0.001335    0.000010    0.000057    0.000000    0.000000   -0.000038
    5.100000    0.014680    0.004823    0.008626    0.000000    0.000000   -0.000087
    5.200000    0.062912    0.048461    0.051810    0.000000    0.000000    0.002696
    5.300000    0.055750    0.112845    0.109841    0.000000    0.000000    0.011891
    5.400000    0.056584    0.183614    0.123133    0.000000    0.000000    0.009783
    5.500000    0.058006    0.275917    0.139899    0.000000    0.000000    0.010636
    5.600000    0.128573    0.407401    0.128794    0.000000    0.000000   -0.000779
    5.700000    0.156383    0.452710    0.130639    0.000000    0.000000   -0.033055
    5.800000    0.189209    0.602800    0.147651    0.000000    0.000000   -0.007324
    5.900000    0.219973    0.671421    0.179688    0.000000    0.000000   -0.000867
    6.000000    0.320090    0.765939    0.311191    0.000000    0.000000    0.018238
    6.100000    0.443903    0.848216    0.436984    0.000000    0.000000    0.008683
    6.200000    0.517923    0.785378    0.534248    0.000000    0.000000    0.006157
    6.300000    0.643379    1.000182    0.604647    0.000000    0.000000    0.065902
    6.400000    0.568829    1.293695    0.600449    0.000000    0.000000    0.082058
    6.500000    0.885477    1.847571    0.657131    0.000000    0.000000    0.117012
    6.600000    0.867671    1.773722    0.623469    0.000000    0.000000    0.018735
    6.700000    0.919516    1.713138    0.652139    0.000000    0.000000   -0.020119
    6.800000    1.360587    2.660279    0.976369    0.000000    0.000000   -0.057517
    6.900000    1.329473    2.535873    1.142742    0.000000    0.000000   -0.051614
    7.000000    1.400349    2.060266    1.253661    0.000000    0.000000    0.103267
    7.100000    1.416343    2.367967    1.355595    0.000000    0.000000    0.151419
    7.200000    1.462744    2.518029    1.463656    0.000000    0.000000    0.085575
    7.300000    1.570586    2.214705    1.624032    0.000000    0.000000    0.075486
    7.400000    1.604674    2.177547    1.510253    0.000000    0.000000    0.099714
    7.500000    1.767176    2.719349    1.646654    0.000000    0.000000    0.157574
    7.600000    1.799466    2.588111    1.665487    0.000000    0.000000   -0.008081
    7.700000    1.846366    2.690991    1.865380    0.000000    0.000000   -0.047542
    7.800000    1.900546    2.907861    2.031358    0.000000    0.000000    0.080826
    7.900000    2.075400    3.234306    2.387159    0.000000    0.000000    0.141370
    8.000000    2.217092    3.110904    2.451996    0.000000    0.000000    0.063576
    8.100000    2.050470    2.516481    2.108909    0.000000    0.000000   -0.012466
    8.200000    2.130703    2.608024    2.173506    0.000000    0.000000   -0.051897
    8.300000    2.451063    2.589347    2.387243    0.000000    0.000000   -0.126235
    8.400000    2.455503    2.350617    2.416351    0.000000    0.000000   -0.050494
    8.500000    2.399090    2.263735    2.367974    0.000000    0.000000   -0.045249
    8.600000    2.290803    2.395259    2.526678    0.000000    0.000000    0.042962
    8.700000    2.117894    2.242261    2.470766    0.000000    0.000000   -0.073314
    8.800000    2.267565    2.249453    2.669538    0.000000    0.000000   -0.045090
    8.900000    1.995567    2.455873    2.543882    0.000000    0.000000    0.074186
    9.000000    2.031997    2.944495    2.690579    0.000000    0.000000    0.159555
    9.100000    2.134707    2.532344    2.567528    0.000000    0.000000    0.018110
    9.200000    1.927875    1.964317    2.586883    0.000000    0.000000    0.199753
    9.300000    2.174491    1.816513    2.391710    0.000000    0.000000    0.019130
    9.400000    1.962737    1.577853    2.063460    0.000000    0.000000    0.093435
    9.500000    2.019655    1.614749    2.150164    0.000000    0.000000    0.050124
    9.600000    1.960187    1.457402    1.976895    0.000000    0.000000    0.075045
    9.700000    1.818799    1.635162    2.025819    0.000000    0.000000    0.053020
    9.800000    1.908719    1.676761    2.069090    0.000000    0.000000    0.100103
    9.900000    2.047483    2.107569    2.247723    0.000000    0.000000    0.189794
   10.000000    1.930529    2.136076    2.437909    0.000000    0.000000    0.125821
   10.100000    2.138831    2.269729    2.418448    0.000000    0.000000    0.166882
   10.200000    2.176755    2.239440    2.416322    0.000000    0.000000   -0.009447
   10.300000    2.341849    2.277040    2.530640    0.000000    0.000000   -0.167750
   10.400000    2.528557    2.452114    2.593007    0.000000    0.000000   -0.309435
   10.500000    2.345304    2.709925    2.664414    0.000000    0.000000   -0.100997
   10.600000    2.153273    2.370107    2.178089    0.000000    0.000000   -0.020619
   10.700000    2.193144    2.276328    2.275999    0.000000    0.000000    0.015306
   10.800000    2.276534    2.193060    2.421998    0.000000    0.000000    0.037309
   10.900000    2.092270    2.143572    2.170929    0.000000    0.000000   -0.052014
   11.000000    2.262267    2.385473    2.554340    0.000000    0.000000   -0.074094
   11.100000    2.380884    2.275281    2.675350    0.000000    0.000000   -0.009571
   11.200000    2.649109    2.255694    2.699773    0.000000    0.000000   -0.149422
   11.300000    2.558757    2.224008    2.819365    0.000000    0.000000   -0.175990
   11.400000    2.632126    2.265696    2.693736    0.000000    0.000000   -0.078584
   11.500000    2.687038    2.399131    2.549055    0.000000    0.000000    0.057444
   11.600000    2.755610    2.398461    2.429373    0.000000    0.000000    0.119429
   11.700000    2.752934    2.247531    2.566560    0.000000    0.000000    0.118088
   11.800000    2.754180    2.181785    2.790178    0.000000    0.000000   -0.009267
   11.900000    2.564182    2.097673    2.944527    0.000000    0.000000   -0.080573
   12.000000    2.621311    2.075539    2.761039    0.000000    0.000000   -0.035903
   12.100000    2.453449    2.127030    2.726935    0.000000    0.000000   -0.108213
   12.200000    2.627466    2.156916    2.933364    0.000000    0.000000   -0.065896
   12.300000    2.639890    2.300676    2.735629    0.000000    0.000000   -0.020860
   12.400000    2.540530    2.156448    2.604626    0.000000    0.000000    0.020159
   12.500000    2.588339    2.194256    2.674400    0.000000    0.000000   -0.073003
   12.600000    2.514360    2.064885    2.705053    0.000000    0.000000   -0.227852
   12.700000    2.409806    2.187885    2.797776    0.000000    0.000000   -0.208488
   12.800000    2.670494    2.222014    2.669621    0.000000    0.000000   -0.092110
   12.900000    2.771080    2.293074    2.719613    0.000000    0.000000   -0.059376
   13.000000    2.771587    2.439683    2.615491    0.000000    0.000000   -0.075279
   13.100000    2.950689    2.342053    2.453314    0.000000    0.000000   -0.079731
   13.200000    2.823150    2.170189    2.400763    0.000000    0.000000   -0.126800
   13.300000    2.574711    2.245209    2.524999    0.000000    0.000000   -0.145800
   13.400000    2.416444    2.336652    2.445434    0.000000    0.000000   -0.070105
   13.500000    2.478101    2.174982    2.544538    0.000000    0.000000    0.048616
   13.600000    2.399355    2.106524    2.630996    0.000000    0.000000    0.061309
   13.700000    2.414712    2.291884    2.520141    0.000000    0.000000    0.037128
   13.800000    2.346208    2.324210    2.519122    0.000000    0.000000    0.019209
   13.900000    2.296339    2.177187    2.561203    0.000000    0.000000    0.106344
   14.000000    2.455163    2.297978    2.611608    0.000000    0.000000    0.063864
   14.100000    2.692736    2.382199    2.696635    0.000000    0.000000    0.081029
   14.200000    2.492261    2.263806    2.536678    0.000000    0.000000    0.038020
   14.300000    2.232131    2.177535    2.512825    0.000000    0.000000    0.017618
   14.400000    2.390379    2.245535    2.567339    0.000000    0.000000   -0.032975
   14.500000    2.538527    2.395971    2.652249    0.000000    0.000000   -0.017242
   14.600000    2.683361    2.408115    2.680895    0.000000    0.000000   -0.070111
   14.700000    2.637383    2.602150    2.594288    0.000000    0.000000   -0.086705
   14.800000    2.599143    2.800580    2.496620    0.000000    0.000000   -0.031011
   14.900000    2.571899    3.050759    2.528946    0.000000    0.000000    0.006923
   15.000000    2.580317    2.953216    2.614169    0.000000    0.000000    0.078389
   15.500000    2.734190    2.737576    2.843603    0.000000    0.000000   -0.066230
   16.000000    2.518185    2.750820    2.688312    0.000000    0.000000    0.050053
   16.500000    2.508344    2.794948    2.348160    0.000000    0.000000   -0.045542
   17.000000    2.258135    2.455560    2.183764    0.000000    0.000000   -0.048067
   17.500000    2.394182    2.151510    2.310753    0.000000    0.000000   -0.007240
   18.000000    2.242343    2.149302    2.341327    0.000000    0.000000   -0.007537
   18.500000    2.222840    2.010764    2.300745    0.000000    0.000000    0.115209
   19.000000    2.213509    1.744466    2.153601    0.000000    0.000000    0.032506
   19.500000    2.151790    2.037200    2.017895    0.000000    0.000000   -0.036165
   20.000000    2.036070    1.817296    2.329901    0.000000    0.000000    0.055418
   20.500000    1.491454    1.417079    1.562078    0.000000    0.000000    0.009098
   21.000000    1.518946    1.519408    1.804729    0.000000    0.000000   -0.193348
   21.500000    1.343120    1.125617    1.136349    0.000000    0.000000    0.142064
   22.000000    1.194645    1.120950    0.959678    0.000000    0.000000   -0.004132
   22.500000    0.952082    0.949099    0.894550    0.000000    0.000000   -0.038693
   23.000000    0.828684    0.774528    0.797515    0.000000    0.000000    0.034182
   23.500000    0.838586    0.804520    0.838426    0.000000    0.000000    0.036864
```

Every transition under 30 eV was moved up by the 1.281 eV that brings the gap to HSE06's, with its dipole kept, and ε₁ was found again. That takes the mean static permittivity from 2.91 to 2.72, with principal values from 2.67 to 2.77.

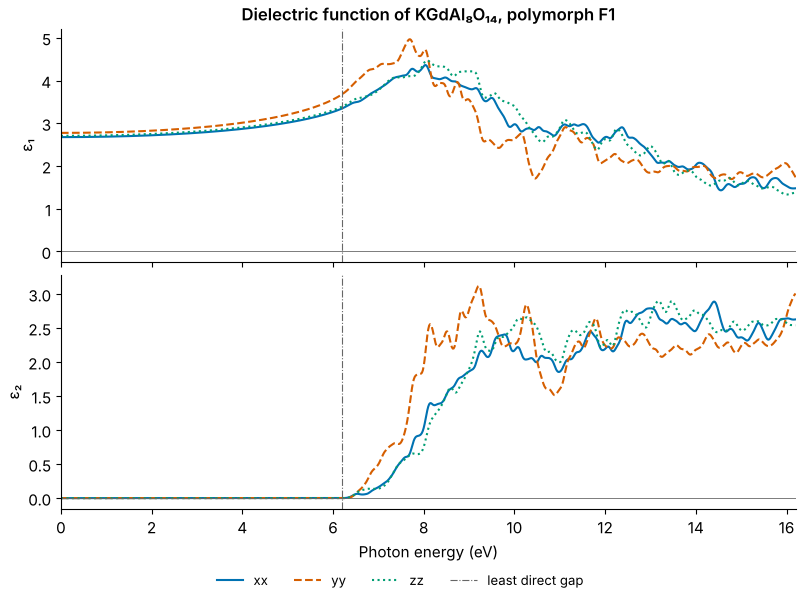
The real (top) and imaginary (bottom) diagonal parts of the dielectric tensor from independent transitions in r²SCAN+rVV10+U, moved up by 1.28 eV to HSE06's gap, smoothed by 0.05 eV.

The table gives the tensor that results, in the axes above, each value as a mean over 0.02 eV. The complex index is n + ik = √ε, the absorption coefficient is α = 4πk/λ, and the reflectance face on is |(√ε − 1)/(√ε + 1)|². In the table n, k and α are those of the mean of the tensor's diagonal, and R is the mean over its three principal polarisations.

| Energy (eV) | ε₁ xx | ε₁ yy | ε₁ zz | ε₁ xz | ε₂ xx | ε₂ yy | ε₂ zz | ε₂ xz | n | k | α (1/µm) | R (%) |
| --- | --- | --- | --- | --- | --- | --- | --- | --- | --- | --- | --- | --- |
| 0.0 | 2.68 | 2.77 | 2.71 | 0.01 | 0.00 | 0.00 | 0.00 | 0.00 | 1.649 | 0.000 | 0.00 | 6.0 |
| 0.5 | 2.68 | 2.78 | 2.71 | 0.01 | 0.00 | 0.00 | 0.00 | 0.00 | 1.650 | 0.000 | 0.00 | 6.0 |
| 1.0 | 2.69 | 2.79 | 2.72 | 0.01 | 0.00 | 0.00 | 0.00 | 0.00 | 1.652 | 0.000 | 0.00 | 6.0 |
| 1.5 | 2.70 | 2.80 | 2.73 | 0.01 | 0.00 | 0.00 | 0.00 | 0.00 | 1.657 | 0.000 | 0.00 | 6.1 |
| 2.0 | 2.72 | 2.83 | 2.75 | 0.01 | 0.00 | 0.00 | 0.00 | 0.00 | 1.663 | 0.000 | 0.00 | 6.2 |
| 2.5 | 2.74 | 2.86 | 2.78 | 0.01 | 0.00 | 0.00 | 0.00 | 0.00 | 1.671 | 0.000 | 0.00 | 6.3 |
| 3.0 | 2.78 | 2.90 | 2.81 | 0.01 | 0.00 | 0.00 | 0.00 | 0.00 | 1.681 | 0.000 | 0.00 | 6.5 |
| 3.5 | 2.82 | 2.95 | 2.85 | 0.01 | 0.00 | 0.00 | 0.00 | 0.00 | 1.695 | 0.000 | 0.00 | 6.6 |
| 4.0 | 2.87 | 3.01 | 2.90 | 0.01 | 0.00 | 0.00 | 0.00 | 0.00 | 1.711 | 0.000 | 0.00 | 6.9 |
| 4.5 | 2.93 | 3.09 | 2.97 | 0.01 | 0.00 | 0.00 | 0.00 | 0.00 | 1.732 | 0.000 | 0.00 | 7.2 |
| 5.0 | 3.01 | 3.20 | 3.05 | 0.01 | 0.00 | 0.00 | 0.00 | 0.00 | 1.757 | 0.000 | 0.00 | 7.5 |
| 5.3 | 3.07 | 3.28 | 3.11 | 0.01 | 0.00 | 0.00 | 0.00 | 0.00 | 1.776 | 0.000 | 0.00 | 7.8 |
| 5.4 | 3.10 | 3.31 | 3.13 | 0.01 | 0.00 | 0.00 | 0.00 | 0.00 | 1.783 | 0.000 | 0.00 | 7.9 |
| 5.5 | 3.12 | 3.34 | 3.16 | 0.01 | 0.00 | 0.00 | 0.00 | 0.00 | 1.791 | 0.000 | 0.00 | 8.0 |
| 5.6 | 3.14 | 3.38 | 3.18 | 0.01 | 0.00 | 0.00 | 0.00 | 0.00 | 1.799 | 0.000 | 0.00 | 8.1 |
| 5.7 | 3.17 | 3.42 | 3.21 | 0.01 | 0.00 | 0.00 | 0.00 | 0.00 | 1.807 | 0.000 | 0.00 | 8.3 |
| 5.8 | 3.20 | 3.46 | 3.24 | 0.01 | 0.00 | 0.00 | 0.00 | 0.00 | 1.816 | 0.000 | 0.00 | 8.4 |
| 5.9 | 3.23 | 3.50 | 3.27 | 0.02 | 0.00 | 0.00 | 0.00 | 0.00 | 1.826 | 0.000 | 0.00 | 8.5 |
| 6.0 | 3.26 | 3.55 | 3.31 | 0.02 | 0.00 | 0.00 | 0.00 | 0.00 | 1.837 | 0.000 | 0.00 | 8.7 |
| 6.1 | 3.30 | 3.61 | 3.34 | 0.02 | 0.00 | 0.00 | 0.00 | 0.00 | 1.849 | 0.000 | 0.00 | 8.9 |
| 6.2 | 3.34 | 3.68 | 3.39 | 0.02 | 0.00 | 0.00 | 0.00 | 0.00 | 1.863 | 0.000 | 0.00 | 9.1 |
| 6.3 | 3.40 | 3.75 | 3.44 | 0.02 | 0.00 | 0.00 | 0.00 | 0.00 | 1.879 | 0.000 | 0.02 | 9.3 |
| 6.4 | 3.46 | 3.86 | 3.51 | 0.02 | 0.02 | 0.01 | 0.01 | 0.00 | 1.900 | 0.004 | 0.25 | 9.6 |
| 6.5 | 3.49 | 3.98 | 3.57 | 0.03 | 0.07 | 0.06 | 0.06 | 0.01 | 1.919 | 0.017 | 1.10 | 9.9 |
| 6.6 | 3.51 | 4.05 | 3.59 | 0.02 | 0.05 | 0.12 | 0.11 | 0.01 | 1.929 | 0.024 | 1.59 | 10.0 |
| 6.7 | 3.59 | 4.16 | 3.62 | 0.02 | 0.06 | 0.20 | 0.13 | 0.01 | 1.947 | 0.033 | 2.23 | 10.3 |
| 6.8 | 3.68 | 4.28 | 3.64 | 0.01 | 0.07 | 0.31 | 0.14 | 0.01 | 1.967 | 0.044 | 3.02 | 10.6 |
| 6.9 | 3.72 | 4.26 | 3.70 | 0.00 | 0.13 | 0.42 | 0.13 | -0.01 | 1.974 | 0.057 | 3.97 | 10.8 |
| 7.0 | 3.79 | 4.34 | 3.77 | 0.03 | 0.17 | 0.48 | 0.14 | -0.03 | 1.993 | 0.066 | 4.69 | 11.0 |
| 7.1 | 3.88 | 4.42 | 3.88 | 0.05 | 0.22 | 0.63 | 0.17 | 0.00 | 2.016 | 0.084 | 6.02 | 11.4 |
| 7.2 | 3.95 | 4.40 | 3.98 | 0.07 | 0.23 | 0.70 | 0.20 | 0.01 | 2.029 | 0.093 | 6.77 | 11.6 |
| 7.3 | 4.02 | 4.38 | 4.05 | 0.05 | 0.32 | 0.73 | 0.33 | 0.03 | 2.040 | 0.112 | 8.32 | 11.8 |
| 7.4 | 4.08 | 4.38 | 4.08 | 0.04 | 0.46 | 0.75 | 0.44 | 0.00 | 2.049 | 0.134 | 10.08 | 12.0 |
| 7.5 | 4.09 | 4.58 | 4.04 | 0.09 | 0.52 | 0.77 | 0.53 | 0.03 | 2.063 | 0.146 | 11.13 | 12.2 |
| 7.6 | 4.09 | 4.80 | 4.07 | 0.04 | 0.65 | 0.98 | 0.58 | 0.05 | 2.086 | 0.177 | 13.61 | 12.7 |
| 7.7 | 4.26 | 5.03 | 4.13 | 0.05 | 0.60 | 1.36 | 0.64 | 0.09 | 2.126 | 0.204 | 15.96 | 13.3 |
| 7.8 | 4.23 | 4.66 | 4.09 | -0.02 | 0.93 | 1.83 | 0.64 | 0.12 | 2.098 | 0.271 | 21.40 | 13.3 |
| 7.9 | 4.21 | 4.59 | 4.21 | -0.07 | 0.89 | 1.86 | 0.63 | 0.01 | 2.100 | 0.268 | 21.49 | 13.3 |
| 8.0 | 4.36 | 4.72 | 4.42 | -0.03 | 0.96 | 1.79 | 0.72 | -0.02 | 2.138 | 0.270 | 21.92 | 13.9 |
| 8.1 | 4.30 | 4.50 | 4.51 | 0.05 | 1.41 | 2.61 | 1.03 | -0.04 | 2.142 | 0.393 | 32.24 | 14.7 |
| 8.2 | 4.04 | 3.90 | 4.37 | 0.14 | 1.33 | 2.47 | 1.17 | -0.01 | 2.065 | 0.401 | 33.30 | 13.8 |
| 8.3 | 4.03 | 3.94 | 4.32 | 0.12 | 1.41 | 2.04 | 1.25 | 0.12 | 2.059 | 0.381 | 32.03 | 13.4 |
| 8.4 | 4.02 | 3.82 | 4.32 | -0.02 | 1.37 | 2.16 | 1.35 | 0.14 | 2.052 | 0.397 | 33.76 | 13.5 |
| 8.5 | 4.10 | 3.86 | 4.32 | -0.03 | 1.51 | 2.53 | 1.48 | 0.07 | 2.071 | 0.444 | 38.29 | 14.1 |
| 8.6 | 3.99 | 3.55 | 4.15 | 0.02 | 1.58 | 2.10 | 1.65 | 0.07 | 2.023 | 0.439 | 38.30 | 13.4 |
| 8.7 | 4.02 | 3.91 | 4.11 | 0.01 | 1.60 | 2.16 | 1.46 | 0.12 | 2.048 | 0.425 | 37.49 | 13.6 |
| 8.8 | 3.87 | 3.93 | 4.21 | -0.14 | 1.76 | 2.92 | 1.67 | 0.11 | 2.065 | 0.512 | 45.70 | 14.6 |
| 8.9 | 3.86 | 3.51 | 4.24 | -0.13 | 1.79 | 2.56 | 1.72 | -0.05 | 2.029 | 0.498 | 44.92 | 14.0 |
| 9.0 | 3.79 | 3.62 | 4.20 | 0.03 | 1.85 | 2.79 | 1.88 | -0.02 | 2.039 | 0.533 | 48.66 | 14.5 |
| 9.1 | 3.75 | 3.35 | 4.20 | 0.03 | 1.85 | 2.95 | 2.04 | 0.09 | 2.022 | 0.564 | 52.01 | 14.6 |
| 9.2 | 3.83 | 3.09 | 4.11 | -0.05 | 2.12 | 3.16 | 2.51 | 0.14 | 2.022 | 0.643 | 59.96 | 15.5 |
| 9.3 | 3.54 | 2.46 | 3.54 | -0.13 | 2.17 | 2.87 | 2.32 | 0.04 | 1.897 | 0.646 | 60.94 | 14.2 |
| 9.4 | 3.51 | 2.69 | 3.65 | -0.13 | 2.05 | 2.60 | 2.14 | -0.03 | 1.907 | 0.594 | 56.57 | 13.6 |
| 9.5 | 3.61 | 2.57 | 3.62 | -0.08 | 2.12 | 2.61 | 2.08 | -0.04 | 1.903 | 0.597 | 57.44 | 13.6 |
| 9.6 | 3.38 | 2.41 | 3.66 | -0.02 | 2.41 | 2.49 | 2.39 | -0.11 | 1.888 | 0.643 | 62.60 | 13.9 |
| 9.7 | 3.24 | 2.37 | 3.50 | 0.00 | 2.43 | 2.20 | 2.39 | -0.08 | 1.853 | 0.631 | 62.00 | 13.2 |
| 9.8 | 3.13 | 2.54 | 3.51 | 0.07 | 2.48 | 2.26 | 2.43 | -0.04 | 1.863 | 0.641 | 63.62 | 13.5 |
| 9.9 | 2.85 | 2.59 | 3.43 | -0.02 | 2.21 | 2.32 | 2.54 | 0.02 | 1.836 | 0.643 | 64.49 | 13.2 |
| 10.0 | 3.02 | 2.64 | 3.46 | 0.06 | 2.17 | 2.26 | 2.56 | -0.06 | 1.854 | 0.629 | 63.77 | 13.2 |
| 10.1 | 2.87 | 2.76 | 3.24 | 0.12 | 2.33 | 2.33 | 2.68 | -0.02 | 1.843 | 0.664 | 67.93 | 13.5 |
| 10.2 | 2.84 | 2.90 | 3.15 | 0.08 | 2.01 | 2.73 | 2.64 | 0.05 | 1.846 | 0.666 | 68.84 | 13.6 |
| 10.3 | 2.86 | 2.06 | 2.92 | 0.06 | 2.06 | 2.90 | 2.76 | 0.22 | 1.772 | 0.726 | 75.80 | 13.9 |
| 10.4 | 2.83 | 1.78 | 2.83 | 0.08 | 2.13 | 2.69 | 2.61 | 0.04 | 1.730 | 0.716 | 75.44 | 13.5 |
| 10.5 | 2.91 | 1.77 | 2.63 | -0.06 | 1.95 | 1.96 | 2.57 | 0.20 | 1.688 | 0.640 | 68.12 | 11.8 |
| 10.6 | 2.84 | 1.88 | 2.56 | -0.01 | 2.21 | 1.77 | 2.40 | 0.04 | 1.681 | 0.632 | 67.95 | 11.4 |
| 10.7 | 2.89 | 2.14 | 2.70 | -0.05 | 2.09 | 1.56 | 2.10 | 0.09 | 1.701 | 0.563 | 61.08 | 10.6 |
| 10.8 | 2.79 | 2.26 | 2.71 | -0.07 | 2.04 | 1.61 | 2.15 | 0.04 | 1.706 | 0.567 | 62.10 | 10.7 |
| 10.9 | 2.65 | 2.49 | 2.73 | -0.07 | 1.88 | 1.44 | 1.97 | 0.05 | 1.700 | 0.518 | 57.23 | 10.0 |
| 11.0 | 2.87 | 2.64 | 2.83 | -0.02 | 1.86 | 1.63 | 1.98 | 0.05 | 1.748 | 0.521 | 58.09 | 10.6 |
| 11.1 | 3.04 | 2.98 | 3.19 | 0.06 | 1.98 | 1.77 | 2.23 | 0.15 | 1.834 | 0.544 | 61.15 | 11.9 |
| 11.2 | 2.93 | 2.80 | 3.11 | -0.06 | 2.05 | 2.09 | 2.36 | 0.21 | 1.817 | 0.596 | 67.66 | 12.3 |
| 11.3 | 3.05 | 2.86 | 2.88 | -0.12 | 2.03 | 2.29 | 2.44 | 0.16 | 1.820 | 0.619 | 70.90 | 12.7 |
| 11.4 | 2.91 | 2.69 | 2.70 | -0.33 | 2.14 | 2.29 | 2.39 | 0.13 | 1.782 | 0.638 | 73.76 | 12.6 |
| 11.5 | 2.97 | 2.45 | 2.74 | -0.29 | 2.21 | 2.15 | 2.43 | -0.06 | 1.769 | 0.640 | 74.56 | 12.4 |
| 11.6 | 2.95 | 2.70 | 2.83 | -0.34 | 2.39 | 2.31 | 2.56 | -0.25 | 1.809 | 0.669 | 78.66 | 13.2 |
| 11.7 | 2.69 | 2.59 | 2.56 | -0.04 | 2.55 | 2.54 | 2.59 | -0.31 | 1.771 | 0.723 | 85.77 | 13.6 |
| 11.8 | 2.67 | 2.34 | 2.29 | 0.04 | 2.47 | 2.78 | 2.54 | -0.12 | 1.731 | 0.751 | 89.80 | 13.7 |
| 11.9 | 2.59 | 2.03 | 2.51 | 0.01 | 2.11 | 2.31 | 2.10 | -0.06 | 1.673 | 0.650 | 78.40 | 11.7 |
| 12.0 | 2.66 | 2.12 | 2.64 | 0.04 | 2.13 | 2.26 | 2.27 | 0.02 | 1.702 | 0.653 | 79.42 | 12.0 |
| 12.1 | 2.58 | 2.21 | 2.49 | -0.11 | 2.26 | 2.27 | 2.37 | 0.02 | 1.698 | 0.677 | 83.00 | 12.2 |
| 12.2 | 2.79 | 2.35 | 2.84 | -0.06 | 2.13 | 2.21 | 2.20 | -0.03 | 1.746 | 0.624 | 77.17 | 12.0 |
| 12.3 | 2.83 | 2.18 | 2.86 | -0.06 | 2.23 | 2.41 | 2.59 | -0.10 | 1.758 | 0.685 | 85.41 | 13.0 |
| 12.4 | 3.00 | 2.15 | 2.75 | -0.09 | 2.51 | 2.32 | 2.78 | -0.05 | 1.773 | 0.715 | 89.87 | 13.6 |
| 12.5 | 2.62 | 2.03 | 2.46 | -0.08 | 2.62 | 2.20 | 2.69 | -0.16 | 1.705 | 0.734 | 93.00 | 13.2 |
| 12.6 | 2.71 | 2.14 | 2.38 | 0.09 | 2.61 | 2.25 | 2.77 | -0.16 | 1.720 | 0.740 | 94.47 | 13.4 |
| 12.7 | 2.64 | 2.19 | 2.32 | 0.15 | 2.71 | 2.33 | 2.73 | -0.05 | 1.719 | 0.753 | 96.94 | 13.6 |
| 12.8 | 2.49 | 2.05 | 2.26 | 0.08 | 2.71 | 2.45 | 2.58 | 0.05 | 1.689 | 0.765 | 99.22 | 13.6 |
| 12.9 | 2.44 | 1.87 | 2.36 | -0.01 | 2.76 | 2.37 | 2.43 | 0.12 | 1.671 | 0.755 | 98.68 | 13.3 |
| 13.0 | 2.31 | 1.83 | 2.53 | -0.11 | 2.85 | 2.26 | 2.69 | 0.08 | 1.680 | 0.774 | 102.03 | 13.7 |
| 13.1 | 2.18 | 1.91 | 2.39 | -0.13 | 2.80 | 2.21 | 2.84 | -0.03 | 1.666 | 0.786 | 104.32 | 13.7 |
| 13.2 | 2.11 | 1.83 | 2.14 | -0.08 | 2.58 | 2.08 | 2.94 | -0.09 | 1.624 | 0.780 | 104.42 | 13.3 |
| 13.3 | 2.03 | 1.99 | 1.99 | -0.06 | 2.59 | 2.11 | 2.70 | -0.04 | 1.610 | 0.766 | 103.29 | 13.0 |
| 13.4 | 2.19 | 2.01 | 2.20 | -0.06 | 2.53 | 2.13 | 2.81 | -0.13 | 1.645 | 0.757 | 102.84 | 13.0 |
| 13.5 | 2.02 | 2.02 | 1.89 | -0.02 | 2.61 | 2.17 | 2.97 | -0.04 | 1.617 | 0.799 | 109.26 | 13.6 |
| 13.6 | 1.96 | 1.87 | 1.82 | 0.05 | 2.64 | 2.27 | 2.78 | 0.03 | 1.591 | 0.806 | 111.06 | 13.6 |
| 13.7 | 2.03 | 1.92 | 1.83 | -0.12 | 2.54 | 2.20 | 2.57 | 0.00 | 1.586 | 0.768 | 106.67 | 12.8 |
| 13.8 | 1.91 | 1.86 | 1.87 | -0.17 | 2.59 | 2.18 | 2.68 | -0.09 | 1.581 | 0.786 | 109.88 | 13.1 |
| 13.9 | 1.94 | 1.97 | 1.91 | -0.06 | 2.51 | 2.08 | 2.73 | -0.23 | 1.590 | 0.767 | 108.08 | 12.8 |
| 14.0 | 2.03 | 1.96 | 1.74 | 0.09 | 2.42 | 2.20 | 2.80 | -0.18 | 1.587 | 0.780 | 110.61 | 13.1 |
| 14.1 | 2.02 | 1.97 | 1.71 | 0.11 | 2.60 | 2.23 | 2.70 | -0.04 | 1.588 | 0.790 | 112.90 | 13.3 |
| 14.2 | 1.98 | 2.02 | 1.57 | 0.03 | 2.75 | 2.32 | 2.68 | -0.05 | 1.588 | 0.814 | 117.11 | 13.8 |
| 14.3 | 1.92 | 1.84 | 1.55 | 0.02 | 2.77 | 2.46 | 2.63 | -0.08 | 1.570 | 0.834 | 120.89 | 14.0 |
| 14.4 | 1.72 | 1.73 | 1.57 | 0.02 | 2.97 | 2.32 | 2.43 | -0.11 | 1.540 | 0.836 | 121.98 | 13.8 |
| 14.5 | 1.40 | 1.76 | 1.66 | 0.07 | 2.77 | 2.12 | 2.41 | -0.14 | 1.504 | 0.808 | 118.75 | 13.2 |
| 14.6 | 1.40 | 1.78 | 1.62 | 0.13 | 2.48 | 2.19 | 2.47 | -0.16 | 1.496 | 0.796 | 117.85 | 12.9 |
| 14.7 | 1.63 | 1.77 | 1.71 | 0.22 | 2.45 | 2.31 | 2.42 | -0.06 | 1.523 | 0.785 | 117.03 | 12.8 |
| 14.8 | 1.55 | 1.69 | 1.72 | 0.16 | 2.53 | 2.18 | 2.60 | 0.07 | 1.516 | 0.803 | 120.46 | 13.1 |
| 14.9 | 1.49 | 1.80 | 1.49 | 0.08 | 2.32 | 2.10 | 2.55 | 0.06 | 1.485 | 0.782 | 118.11 | 12.5 |
| 15.0 | 1.57 | 1.84 | 1.52 | 0.07 | 2.40 | 2.24 | 2.47 | 0.04 | 1.505 | 0.788 | 119.77 | 12.8 |
| 15.1 | 1.58 | 1.77 | 1.62 | 0.04 | 2.33 | 2.31 | 2.51 | 0.01 | 1.510 | 0.790 | 120.91 | 12.8 |
| 15.2 | 1.77 | 1.82 | 1.67 | 0.04 | 2.38 | 2.17 | 2.61 | 0.10 | 1.535 | 0.778 | 119.86 | 12.7 |
| 15.3 | 1.74 | 1.78 | 1.52 | 0.04 | 2.46 | 2.24 | 2.56 | 0.10 | 1.521 | 0.796 | 123.41 | 13.0 |
| 15.4 | 1.51 | 1.76 | 1.44 | -0.03 | 2.65 | 2.35 | 2.62 | 0.07 | 1.509 | 0.842 | 131.41 | 13.9 |
| 15.5 | 1.44 | 1.73 | 1.47 | -0.04 | 2.43 | 2.24 | 2.50 | 0.02 | 1.483 | 0.807 | 126.72 | 13.0 |
| 15.6 | 1.61 | 1.81 | 1.49 | -0.08 | 2.25 | 2.21 | 2.54 | -0.01 | 1.498 | 0.778 | 123.08 | 12.5 |
| 15.7 | 1.72 | 1.88 | 1.53 | -0.04 | 2.43 | 2.26 | 2.59 | -0.06 | 1.530 | 0.793 | 126.20 | 13.0 |
| 15.8 | 1.72 | 1.91 | 1.39 | -0.03 | 2.54 | 2.38 | 2.65 | -0.03 | 1.534 | 0.823 | 131.81 | 13.7 |
| 15.9 | 1.54 | 2.05 | 1.32 | -0.02 | 2.62 | 2.44 | 2.64 | -0.10 | 1.531 | 0.839 | 135.16 | 14.0 |
| 16.0 | 1.53 | 2.11 | 1.31 | 0.08 | 2.57 | 2.63 | 2.52 | -0.08 | 1.534 | 0.839 | 136.03 | 14.1 |
| 16.1 | 1.48 | 1.93 | 1.37 | 0.09 | 2.57 | 2.81 | 2.49 | -0.01 | 1.527 | 0.860 | 140.31 | 14.3 |
| 16.2 | 1.49 | 1.67 | 1.39 | 0.09 | 2.64 | 3.02 | 2.53 | -0.01 | 1.522 | 0.896 | 147.19 | 15.0 |
| 16.5 | 1.32 | 1.40 | 1.30 | -0.01 | 2.70 | 2.71 | 2.72 | 0.03 | 1.477 | 0.918 | 153.58 | 15.3 |
| 17.0 | 0.96 | 1.15 | 0.94 | 0.10 | 2.93 | 2.91 | 2.79 | 0.03 | 1.426 | 1.009 | 173.80 | 17.4 |
| 17.5 | 0.72 | 0.80 | 0.46 | 0.01 | 2.63 | 3.15 | 2.52 | 0.01 | 1.324 | 1.045 | 185.42 | 18.5 |
| 18.0 | 0.51 | 0.33 | 0.54 | 0.00 | 2.35 | 2.53 | 2.25 | 0.03 | 1.201 | 0.990 | 180.58 | 17.5 |
| 18.5 | 0.70 | 0.35 | 0.71 | 0.01 | 2.17 | 2.44 | 2.24 | -0.04 | 1.214 | 0.940 | 176.34 | 16.1 |
| 19.0 | 0.59 | 0.20 | 0.59 | 0.06 | 2.34 | 2.14 | 2.22 | 0.05 | 1.171 | 0.954 | 183.69 | 16.9 |
| 19.5 | 0.68 | 0.17 | 0.50 | -0.02 | 2.31 | 1.89 | 2.29 | 0.01 | 1.154 | 0.938 | 185.47 | 16.6 |
| 20.0 | 0.41 | 0.01 | 0.21 | -0.03 | 2.33 | 2.07 | 2.46 | 0.07 | 1.120 | 1.021 | 207.04 | 19.2 |
| 20.5 | 0.05 | 0.26 | 0.06 | 0.00 | 2.11 | 1.88 | 2.06 | 0.07 | 1.035 | 0.974 | 202.34 | 18.6 |
| 21.0 | 0.04 | -0.04 | 0.05 | -0.05 | 2.14 | 2.12 | 2.07 | 0.02 | 1.031 | 1.022 | 217.54 | 20.2 |
| 21.5 | -0.63 | -0.30 | -0.75 | 0.00 | 1.85 | 1.63 | 1.84 | 0.01 | 0.807 | 1.100 | 239.73 | 27.8 |
| 22.0 | -0.17 | 0.06 | -0.32 | -0.06 | 1.57 | 1.40 | 1.47 | 0.06 | 0.820 | 0.903 | 201.33 | 20.6 |
| 22.5 | -0.46 | -0.33 | -0.70 | 0.19 | 1.62 | 1.79 | 1.43 | -0.01 | 0.771 | 1.044 | 238.13 | 27.4 |
| 23.0 | -0.38 | -0.26 | -0.46 | -0.07 | 1.16 | 1.20 | 1.03 | 0.07 | 0.643 | 0.882 | 205.59 | 26.2 |
| 23.5 | -0.29 | -0.29 | -0.23 | -0.04 | 1.01 | 1.23 | 0.93 | -0.04 | 0.640 | 0.825 | 196.41 | 24.2 |
| 24.0 | -0.23 | -0.19 | -0.18 | 0.02 | 0.89 | 0.87 | 0.83 | 0.00 | 0.586 | 0.736 | 179.03 | 23.3 |
| 24.5 | -0.09 | -0.08 | -0.03 | -0.02 | 0.82 | 0.76 | 0.81 | 0.01 | 0.605 | 0.659 | 163.66 | 19.6 |
| 25.0 | -0.02 | 0.06 | 0.08 | -0.05 | 0.81 | 0.79 | 0.83 | 0.00 | 0.651 | 0.622 | 157.72 | 16.4 |

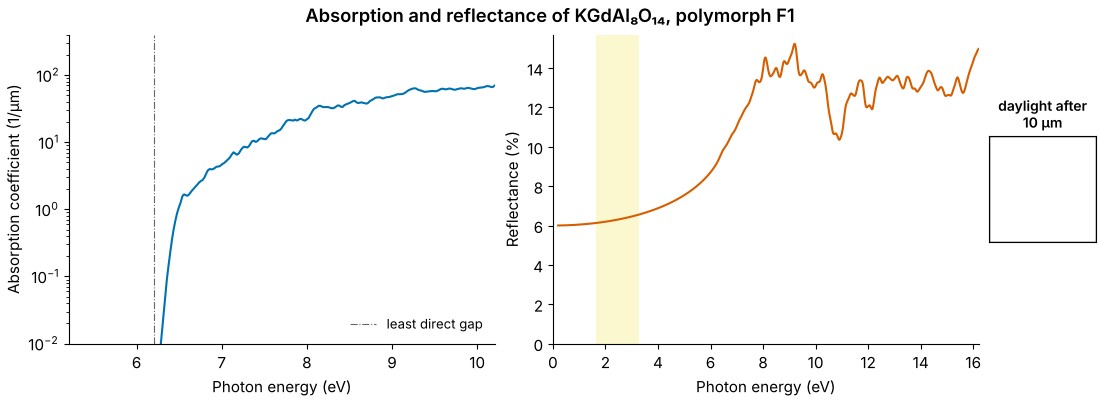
The absorption coefficient of the mean permittivity (left), and the reflectance face on as a mean over polarisations, smoothed by 0.05 eV (middle), moved up by 1.28 eV to HSE06's gap. Yellow marks the visible range. The square is the colour of daylight after 10 µm of the crystal, with no loss to reflection.

Daylight that has passed 10 µm of the crystal has the CIELAB coordinates L* 100, a* 0, b* 0, which is colourless. With no shift it has L* 100, a* 0, b* 0, which is colourless. Daylight and the eye are the CIE's standards, D65 and the observer of 1931.

These are the most prominent peaks of the mean ε₂ between bands below 16 eV, after smoothing by 0.1 eV. The shares are those of the transitions within 0.25 eV of each, by the shells on which they start and end.

| Energy (eV) | ε₂ | Largest shares |
| --- | --- | --- |
| 9.24 | 2.46 | O p → Gd d 52% and O p → O p 16% |
| 11.72 | 2.46 | O p → O p 24%, O p → K d 18% and O p → Gd d 14% |

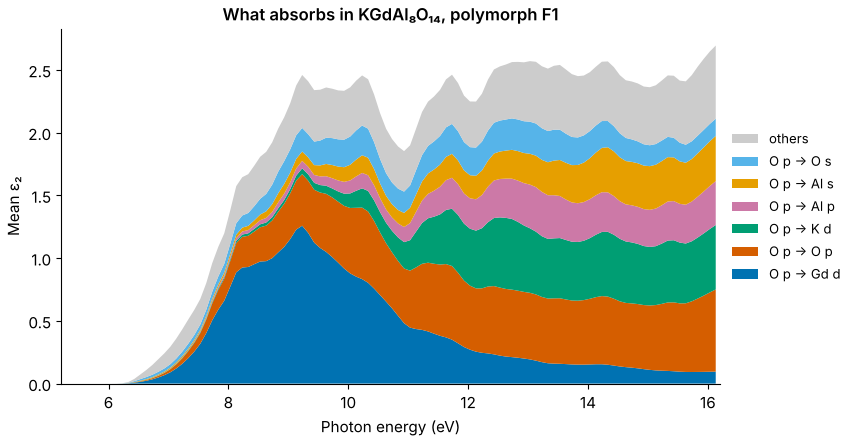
The mean ε₂, moved up by 1.28 eV to HSE06's gap, smoothed by 0.1 eV and split by the shells on which its transitions start and end. The shares are those at the coarser mesh's points, by the states' weights in the atoms' spheres.

#### Energy loss and films

A fast electron loses energy in proportion to −Im(1/ε), which peaks at a plasmon, where ε₁ passes through zero. A peak at which ε₁ stays far from zero comes from transitions between bands, and the main plasmon can lie above the range shown. Local fields, which are left out, move such peaks, and transitions above 30 eV count here only by their static part. The curve is highest near the end of its range, and isn't reliable there, since local fields can damp such a rise strongly and the calculated bands are running out.

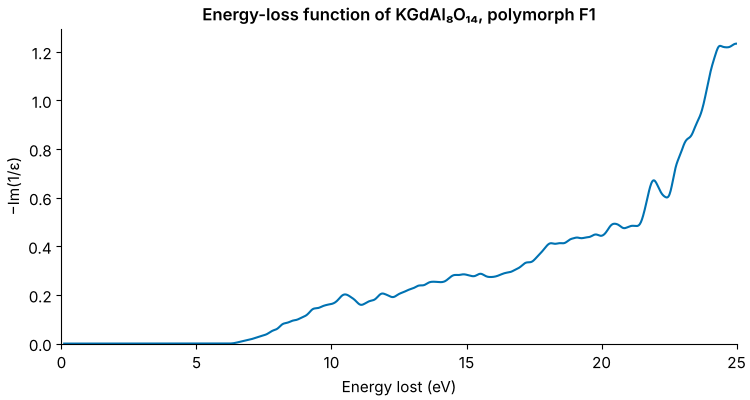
The loss function of the mean permittivity, as fast electrons would see it at small angles, moved up by 1.28 eV to HSE06's gap, smoothed by 0.1 eV.

A free-standing film of thickness d passes the share |(1 − r²) e^(iδ) / (1 − r² e^(2iδ))|² of the light, with r = (√ε − 1)/(√ε + 1) and δ = 2π √ε d/λ. The table gives it in %, for the mean permittivity.

| Wavelength (nm) | 50 nm | 200 nm | 1000 nm |
| --- | --- | --- | --- |
| 193 | 97.5 | 89.6 | 53.6 |
| 248 | 81.8 | 92.0 | 91.5 |
| 355 | 76.7 | 97.6 | 77.0 |
| 405 | 78.4 | 81.6 | 83.1 |
| 486 | 81.7 | 80.2 | 96.2 |
| 589 | 85.5 | 95.7 | 81.7 |
| 656 | 87.5 | 100.0 | 98.9 |
| 1064 | 94.3 | 80.9 | 97.0 |
| 1550 | 97.1 | 79.4 | 95.9 |
| 2500 | 98.9 | 87.1 | 83.8 |

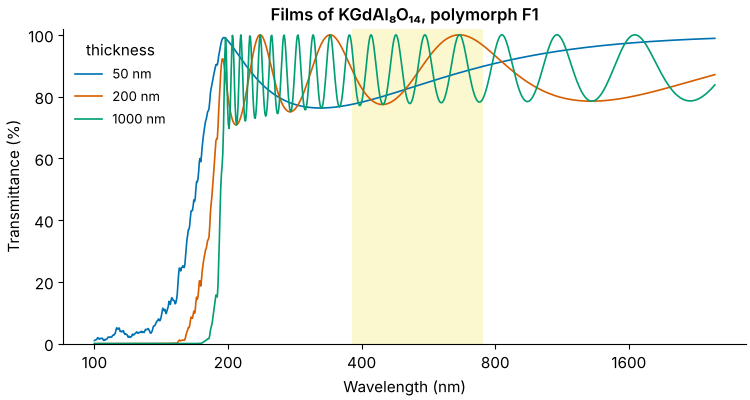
The transmittance of free-standing films of fine grains, with their interference fringes, moved up by 1.28 eV to HSE06's gap. Yellow marks the visible range.

#### Refractive index

Under the gap the principal indices are the roots of the tensor's eigenvalues, and the birefringence is the greatest less the least. The lattice's part, which lowers the index in the infrared, is left out.

| Wavelength (nm) | Least | Middle | Greatest | Mean | Birefringence |
| --- | --- | --- | --- | --- | --- |
| 248 | 1.735 | 1.747 | 1.789 | 1.757 | 0.054 |
| 355 | 1.678 | 1.689 | 1.717 | 1.694 | 0.039 |
| 405 | 1.667 | 1.678 | 1.704 | 1.683 | 0.037 |
| 486 | 1.657 | 1.667 | 1.691 | 1.672 | 0.035 |
| 589 | 1.650 | 1.660 | 1.683 | 1.664 | 0.033 |
| 656 | 1.647 | 1.657 | 1.679 | 1.661 | 0.033 |
| 1064 | 1.640 | 1.650 | 1.671 | 1.653 | 0.031 |
| 1550 | 1.637 | 1.648 | 1.668 | 1.651 | 0.031 |
| 2500 | 1.636 | 1.646 | 1.667 | 1.650 | 0.031 |
| 5000 | 1.635 | 1.646 | 1.666 | 1.649 | 0.030 |

The Abbe number is (n₅₈₉ − 1)/(n₄₈₆ − n₆₅₆) = 0.6642/0.01071 = 62. Infrared phonons and excitons, which are missing, would both lower it.

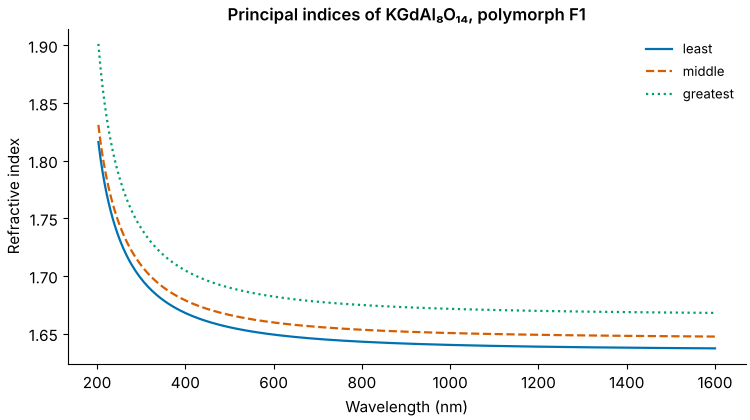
The three principal refractive indices where the crystal doesn't absorb by direct transitions, moved up by 1.28 eV to HSE06's gap. The lattice's part is left out.

Up to 4.65 eV the mean permittivity fits Sellmeier's form n² = 1.6558 + 1.0631 λ²/(λ² − 0.01580), with λ in µm, and misses by 1.2e-04 as a root mean square. From it come the group index, n − λ dn/dλ, and the dispersion of the group velocity, λ³/(2πc²) d²n/dλ². The lattice's part, which turns the dispersion negative in the infrared, is left out.

| Wavelength (nm) | Index | Group index | Dispersion (fs²/mm) |
| --- | --- | --- | --- |
| 355 | 1.694 | 1.797 | 227 |
| 405 | 1.683 | 1.757 | 181 |
| 486 | 1.672 | 1.721 | 137 |
| 589 | 1.664 | 1.696 | 106 |
| 656 | 1.661 | 1.686 | 92 |
| 1064 | 1.653 | 1.663 | 53 |
| 1550 | 1.651 | 1.655 | 36 |
| 2500 | 1.650 | 1.651 | 22 |

#### Error bars

Each value was found again from the coarser mesh's spectrum, and with the gap raised by its own error bar. Its error bar is the root of the sum of the two changes' squares. That covers the sampling of the Brillouin zone alone. The last column has each value with r²SCAN+rVV10+U's own gap, and so shows how much it hangs on the functional. Neither covers excitons, local fields or the lattice's motion.

|  | Finer mesh | Coarser mesh | Gap raised by its error bar | ± | With no shift |
| --- | --- | --- | --- | --- | --- |
| Mean electronic permittivity after the shift | 2.719 | 2.724 | 2.717 | 0.005 | 2.906 |
| Least principal permittivity | 2.674 | 2.676 | 2.673 | 0.002 | 2.852 |
| Greatest principal permittivity | 2.774 | 2.785 | 2.773 | 0.011 | 2.976 |
| Mean index at 589 nm | 1.6642 | 1.6658 | 1.6636 | 0.0017 | 1.7269 |
| Birefringence at 589 nm without local fields | 0.0331 | 0.0361 | 0.0330 | 0.0030 | 0.0410 |
| Abbe number | 62.0 | 61.6 | 62.2 | 0.4 | 45.6 |
| Energy at which absorption first reaches 1 per µm (eV) | 6.489 | 6.400 | 6.501 | 0.090 | 5.236 |
| Absorption 0.5 eV above the least direct gap (1/µm) | 2.27 | 2.64 | 2.28 | 0.37 | 1.82 |
| Absorption 1 eV above the least direct gap (1/µm) | 6.98 | 8.84 | 7.01 | 1.85 | 5.67 |
| Reflectance at 589 nm (%) | 6.22 | 6.24 | 6.21 | 0.02 | 7.11 |

The error bar of HSE06's gaps is the 0.0123 eV between its two meshes, and covers the mesh alone.

#### Limits

The r²SCAN+U run that starts HSE06 has a gap of 4.93 eV, against the spectrum's 4.79. It may have filled other orbitals of the open shell, or missed an edge's k-point, so what rests on it is uncertain by about that difference.

The run with spin–orbit coupling gave no result, because the electrons didn't settle.

The least gap is 0.14 eV under the least direct one, and absorption between the two, which needs a phonon, a turned spin or both, is left out.

HSE06's own direct gap is as low as 6.17 eV at its few points, so the single shift's 6.21 eV is too high.

The filling of the f shell comes from one start, and other fillings weren't searched here.

The shift rests on HSE06. Another hybrid can give another gap, which the error bars don't cover.

Local fields differ between the axes, so they can change the birefringence by far more than its error bar here. A self-consistent response to a field includes them, and this spectrum doesn't.

Transitions within an open shell (d–d or f–f), which are weak but can set a crystal's colour, aren't described by independent electrons. Nor are the multiplets and the pull of a hole left in such a shell, so an edge that starts on one is rough.



Further known sources of error: the limited number of empty bands.

## Carrier masses and polarons of KGdAl8O14 (F1)

The bands are VASP's, in r²SCAN, with a Hubbard U where the polymorph has one.

The values are those of state F1-1, which stands for the polymorph.

### The bands

The cell, in Å, is the one relaxed in r²SCAN+rVV10, with 48 atoms. Tensors below are in its Cartesian frame, directions in square brackets are the nearest short multiples of its vectors, within 8°, and k-points are fractions of its reciprocal vectors.

```
   -4.8465     0.0000     0.0009
    0.0129     0.0000    -8.3899
    0.0000   -12.9526     0.0000
```

The density was found in r²SCAN+U without spin–orbit coupling, in VASP, with plane waves to 500 eV on a 5×3×2 mesh. rVV10, which serves the forces, is left out. The last run stopped on the change in energy, with the density's residual still at 0.066. U − J is 4.4 eV on Gd f, as fixed by linear response in this compound. The moments were started parallel, as in the lowest of the calculated orders that fit this cell, and the cell ended with 14.0 μB. That state is kept at every temperature. That parts the two spins' edges by 25 meV for holes and 65 meV for electrons. Once heat disorders the moments both spins would count alike, which can double a band's effective density of states and add up to (k/e) ln 2 to the size of its Seebeck coefficient.

VASP printed these iterations, with the energy, its change and the residuals:

```
       N       E                     dE             d eps       ncg     rms          rms(c)
DAV:   1     0.400753683108E+04    0.40075E+04   -0.11097E+05 12288   0.160E+03
DAV:   2     0.164204516909E+03   -0.38433E+04   -0.34802E+04 15432   0.672E+02
DAV:   3    -0.575340264453E+03   -0.73954E+03   -0.70879E+03 15976   0.270E+02
DAV:   4    -0.642925143953E+03   -0.67585E+02   -0.66343E+02 20424   0.103E+02
DAV:   5    -0.645952092631E+03   -0.30269E+01   -0.29951E+01 20312   0.230E+01
DAV:   6    -0.646191686845E+03   -0.23959E+00   -0.23882E+00 22280   0.592E+00    0.794E+01
DAV:   7    -0.540703184738E+03    0.10549E+03   -0.42688E+01 18704   0.223E+01    0.525E+01
DAV:   8    -0.532038887455E+03    0.86643E+01   -0.24599E+01 20904   0.355E+01    0.390E+01
DAV:   9    -0.530142116791E+03    0.18968E+01   -0.19592E+01 20368   0.244E+01    0.571E+01
DAV:  10    -0.530717928433E+03   -0.57581E+00   -0.27368E+00 18256   0.727E+00    0.106E+02
DAV:  11    -0.530555453389E+03    0.16248E+00   -0.12949E+00 20360   0.739E+00    0.834E+01
DAV:  12    -0.530702960681E+03   -0.14751E+00   -0.11922E+00 18976   0.583E+00    0.515E+01
DAV:  13    -0.530741687894E+03   -0.38727E-01   -0.35620E-01 18512   0.264E+00    0.513E+01
DAV:  14    -0.530727772415E+03    0.13915E-01   -0.58017E-02 23760   0.105E+00    0.463E+01
DAV:  15    -0.530719705134E+03    0.80673E-02   -0.20541E-02 20432   0.828E-01    0.358E+01
DAV:  16    -0.530702755565E+03    0.16950E-01   -0.43866E-02 19608   0.136E+00    0.193E+01
DAV:  17    -0.530699712922E+03    0.30426E-02   -0.24719E-02 20520   0.905E-01    0.295E+00
DAV:  18    -0.530699767647E+03   -0.54726E-04   -0.71496E-03 18776   0.272E-01    0.305E+00
DAV:  19    -0.530699693754E+03    0.73893E-04   -0.57744E-04 17024   0.158E-01    0.319E+00
DAV:  20    -0.530699565007E+03    0.12875E-03   -0.13604E-03 17648   0.241E-01    0.485E-01
DAV:  21    -0.530699567843E+03   -0.28365E-05   -0.26136E-04 12216   0.756E-02    0.656E-01
DAV:  22    -0.530699558878E+03    0.89654E-05   -0.46658E-05  7928   0.479E-02
   1 F= -.53069956E+03 E0= -.53069956E+03  d E =-.258351E-30  mag=    14.0000
```

Transport needs the bands' slopes within a few kT of each edge, which a uniform mesh smooths over where a valley is narrow. So the levels were found on an 8×6×4 mesh, and its spacing was then halved, up to three times, wherever a band bends sharply near an edge. That gave 117 distinct k-points, 78 of them on the uniform mesh. 40 valence and 23 conduction levels come within 1.2 eV of the edges, and BoltzTraP2 fitted each by a Fourier series that reaches 96 Å in real space.

These are the levels in eV that VASP returned at those k-points, beginning with the nearest to either edge. V1 is the highest valence level and C1 the lowest conduction level.

| k | V3 | V2 | V1 | C1 | C2 | C3 |
| --- | --- | --- | --- | --- | --- | --- |
| (0.5, 0.5, 0) | 4.5023 | 4.5722 | 4.5974 | 9.6646 | 9.7178 | 9.8082 |
| (0, 0, 0) | 4.3747 | 4.4394 | 4.4451 | 9.4849 | 9.5497 | 9.7319 |
| (0.5, 0.333, 0) | 4.4862 | 4.5570 | 4.5811 | 9.6649 | 9.7125 | 9.8087 |
| (0, 0, 0.125) | 4.3823 | 4.4374 | 4.4427 | 9.5032 | 9.5631 | 9.7292 |
| (0.5, 0.5, 0.25) | 4.5110 | 4.5572 | 4.5783 | 9.6683 | 9.7066 | 9.8087 |
| (0, 0.083, 0) | 4.3930 | 4.4426 | 4.4483 | 9.5072 | 9.5645 | 9.7329 |
| (0.375, 0.5, 0) | 4.4876 | 4.5469 | 4.5681 | 9.7636 | 9.7930 | 9.7981 |
| (0.5, 0.333, 0.25) | 4.4961 | 4.5428 | 4.5632 | 9.6685 | 9.7027 | 9.8092 |
| (0, 0.083, 0.125) | 4.3951 | 4.4406 | 4.4459 | 9.5248 | 9.5769 | 9.7303 |
| (0.375, −0.333, 0) | 4.4666 | 4.5326 | 4.5535 | 9.7658 | 9.7922 | 9.7984 |
| (0.375, 0.333, 0) | 4.4762 | 4.5328 | 4.5529 | 9.7577 | 9.7929 | 9.7991 |
| (0.375, 0.5, 0.25) | 4.4940 | 4.5337 | 4.5514 | 9.7676 | 9.7936 | 9.7972 |
| (0.062, 0, 0) | 4.3727 | 4.4332 | 4.4374 | 9.5320 | 9.5786 | 9.7368 |
| (0.5, 0.167, 0) | 4.4473 | 4.5190 | 4.5401 | 9.6659 | 9.7013 | 9.8095 |
| (0.5, 0.5, 0.5) | 4.5279 | 4.5393 | 4.5393 | 9.6838 | 9.6838 | 9.8099 |
| (0.375, 0.333, 0.25) | 4.4829 | 4.5208 | 4.5377 | 9.7613 | 9.7937 | 9.7937 |
| (0.375, −0.333, 0.25) | 4.4752 | 4.5192 | 4.5368 | 9.7700 | 9.7930 | 9.7974 |
| (0.25, 0.5, 0) | 4.4653 | 4.5222 | 4.5331 | 9.7706 | 9.7783 | 9.8447 |
| (0.062, 0, 0.125) | 4.3736 | 4.4313 | 4.4352 | 9.5493 | 9.5904 | 9.7345 |
| (0.062, −0.083, 0) | 4.3724 | 4.4410 | 4.4476 | 9.5531 | 9.5910 | 9.7373 |
| (0, 0, 0.25) | 4.3935 | 4.4320 | 4.4361 | 9.5533 | 9.5979 | 9.7206 |
| (0.062, 0.083, 0) | 4.3732 | 4.4476 | 4.4520 | 9.5539 | 9.5921 | 9.7380 |
| (0.5, 0.333, 0.5) | 4.5142 | 4.5257 | 4.5257 | 9.6825 | 9.6825 | 9.8106 |
| (0.5, 0.167, 0.25) | 4.4611 | 4.5072 | 4.5255 | 9.6689 | 9.6943 | 9.8103 |
| (0.125, 0.5, 0) | 4.4436 | 4.5159 | 4.5219 | 9.7369 | 9.7548 | 9.8370 |
| (0.25, 0.5, 0.25) | 4.4704 | 4.5106 | 4.5199 | 9.7717 | 9.7771 | 9.8456 |
| (0.375, 0.5, 0.5) | 4.5077 | 4.5174 | 4.5174 | 9.7833 | 9.7833 | 9.7952 |
| (0.25, −0.333, 0) | 4.4413 | 4.5052 | 4.5165 | 9.7664 | 9.7771 | 9.8451 |
| (0.25, 0.333, 0) | 4.4505 | 4.5065 | 4.5164 | 9.7674 | 9.7795 | 9.8449 |
| (0.375, 0.167, 0) | 4.4420 | 4.4983 | 4.5157 | 9.7539 | 9.7867 | 9.7920 |
| (0.375, −0.167, 0) | 4.4243 | 4.4952 | 4.5140 | 9.7626 | 9.7912 | 9.7995 |
| (0, 0.167, 0) | 4.3991 | 4.4508 | 4.4563 | 9.5696 | 9.6022 | 9.7353 |
| (0.062, −0.083, 0.125) | 4.3753 | 4.4389 | 4.4450 | 9.5698 | 9.6018 | 9.7351 |
| (0.062, 0.083, 0.125) | 4.3787 | 4.4454 | 4.4496 | 9.5704 | 9.6029 | 9.7358 |
| (0.5, 0, 0) | 4.4220 | 4.4926 | 4.5109 | 9.6667 | 9.6952 | 9.8099 |
| (0.125, −0.333, 0) | 4.4310 | 4.5034 | 4.5098 | 9.7187 | 9.7534 | 9.8369 |
| (0, 0.083, 0.25) | 4.4002 | 4.4348 | 4.4389 | 9.5728 | 9.6089 | 9.7222 |
| (0.125, 0.333, 0) | 4.4245 | 4.5031 | 4.5088 | 9.7209 | 9.7555 | 9.8369 |
| (0.125, 0.5, 0.25) | 4.4514 | 4.5036 | 4.5086 | 9.7402 | 9.7528 | 9.8383 |
| (0.375, 0.333, 0.5) | 4.4962 | 4.5061 | 4.5061 | 9.7748 | 9.7748 | 9.7958 |
| (0.25, 0.333, 0.25) | 4.4560 | 4.4956 | 4.5044 | 9.7694 | 9.7779 | 9.8457 |
| (0.375, 0.167, 0.25) | 4.4513 | 4.4883 | 4.5034 | 9.7569 | 9.7803 | 9.7933 |
| (0.25, −0.333, 0.25) | 4.4473 | 4.4925 | 4.5022 | 9.7683 | 9.7758 | 9.8457 |
| (0.375, −0.333, 0.5) | 4.4919 | 4.5018 | 4.5018 | 9.7849 | 9.7849 | 9.7951 |
| (0.375, −0.167, 0.25) | 4.4371 | 4.4831 | 4.4994 | 9.7660 | 9.7924 | 9.7925 |
| (0.5, 0, 0.25) | 4.4391 | 4.4829 | 4.4994 | 9.6694 | 9.6897 | 9.8108 |
| (0, 0.167, 0.125) | 4.4019 | 4.4486 | 4.4537 | 9.5850 | 9.6119 | 9.7332 |
| (0.125, −0.333, 0.25) | 4.4393 | 4.4916 | 4.4969 | 9.7261 | 9.7500 | 9.8381 |
| (0.125, 0.333, 0.25) | 4.4342 | 4.4907 | 4.4956 | 9.7282 | 9.7520 | 9.8382 |
| (0.5, 0.167, 0.5) | 4.4812 | 4.4927 | 4.4927 | 9.6797 | 9.6797 | 9.8120 |
| (0.25, 0.5, 0.5) | 4.4860 | 4.4916 | 4.4916 | 9.7744 | 9.7744 | 9.8482 |
| (0.375, 0, 0) | 4.4105 | 4.4715 | 4.4872 | 9.7568 | 9.7838 | 9.7911 |
| (0.062, 0, 0.25) | 4.3818 | 4.4257 | 4.4288 | 9.5966 | 9.6206 | 9.7268 |
| (0.062, −0.25, 0) | 4.4061 | 4.4772 | 4.4833 | 9.6619 | 9.6978 | 9.7418 |
| (0.062, −0.25, 0.125) | 4.4088 | 4.4746 | 4.4804 | 9.6674 | 9.7093 | 9.7403 |
| (0.125, 0.5, 0.5) | 4.4754 | 4.4782 | 4.4782 | 9.7471 | 9.7471 | 9.8419 |
| (0, 0.5, 0) | 4.4162 | 4.4739 | 4.4778 | 9.7146 | 9.7412 | 9.8339 |
| (0.25, 0.167, 0) | 4.4150 | 4.4694 | 4.4777 | 9.7592 | 9.7791 | 9.8455 |
| (0.25, 0.333, 0.5) | 4.4719 | 4.4776 | 4.4776 | 9.7739 | 9.7739 | 9.8483 |
| (0.375, 0, 0.25) | 4.4242 | 4.4623 | 4.4763 | 9.7594 | 9.7787 | 9.7926 |
| (0.375, 0.167, 0.5) | 4.4660 | 4.4759 | 4.4759 | 9.7669 | 9.7669 | 9.7963 |
| (0.125, 0.167, 0) | 4.3917 | 4.4704 | 4.4753 | 9.6771 | 9.7382 | 9.7523 |
| (0, 0.333, 0) | 4.4084 | 4.4678 | 4.4722 | 9.6841 | 9.7406 | 9.7519 |
| (0.062, −0.25, 0.25) | 4.4166 | 4.4668 | 4.4718 | 9.6814 | 9.7356 | 9.7406 |
| (0.5, 0, 0.5) | 4.4601 | 4.4715 | 4.4715 | 9.6781 | 9.6781 | 9.8127 |
| (0.25, −0.333, 0.5) | 4.4655 | 4.4712 | 4.4712 | 9.7722 | 9.7722 | 9.8481 |
| (0.062, −0.167, 0) | 4.3848 | 4.4614 | 4.4681 | 9.6129 | 9.6234 | 9.7393 |
| (0.25, −0.167, 0) | 4.3882 | 4.4581 | 4.4693 | 9.7578 | 9.7768 | 9.8458 |
| (0.125, −0.167, 0) | 4.3786 | 4.4616 | 4.4687 | 9.6742 | 9.7366 | 9.7503 |
| (0.062, 0.167, 0) | 4.3840 | 4.4629 | 4.4677 | 9.6143 | 9.6254 | 9.7404 |
| (0.25, 0.167, 0.25) | 4.4216 | 4.4597 | 4.4673 | 9.7631 | 9.7770 | 9.8460 |
| (0.375, −0.167, 0.5) | 4.4569 | 4.4672 | 4.4672 | 9.7773 | 9.7773 | 9.7955 |
| (0.062, −0.083, 0.25) | 4.3835 | 4.4323 | 4.4374 | 9.6152 | 9.6296 | 9.7279 |
| (0.125, −0.333, 0.5) | 4.4636 | 4.4666 | 4.4666 | 9.7400 | 9.7400 | 9.8414 |
| (0.062, 0.083, 0.25) | 4.3903 | 4.4389 | 4.4424 | 9.6157 | 9.6306 | 9.7286 |
| (0, 0.25, 0) | 4.4000 | 4.4604 | 4.4654 | 9.6471 | 9.6583 | 9.7383 |
| (0.062, −0.167, 0.125) | 4.3894 | 4.4588 | 4.4652 | 9.6275 | 9.6318 | 9.7374 |
| (0.062, 0.167, 0.125) | 4.3882 | 4.4601 | 4.4647 | 9.6288 | 9.6338 | 9.7385 |
| (0.125, 0.333, 0.5) | 4.4613 | 4.4642 | 4.4642 | 9.7419 | 9.7419 | 9.8417 |
| (0, 0.5, 0.25) | 4.4232 | 4.4618 | 4.4641 | 9.7198 | 9.7383 | 9.8356 |
| (0.125, 0.167, 0.25) | 4.4043 | 4.4598 | 4.4641 | 9.6957 | 9.7466 | 9.7815 |
| (0, 0.25, 0.125) | 4.4070 | 4.4577 | 4.4623 | 9.6534 | 9.6706 | 9.7366 |
| (0, 0, 0.375) | 4.4044 | 4.4237 | 4.4265 | 9.6223 | 9.6404 | 9.7043 |
| (0, 0.333, 0.25) | 4.4185 | 4.4567 | 4.4596 | 9.6968 | 9.7356 | 9.7833 |
| (0.062, −0.25, 0.375) | 4.4287 | 4.4550 | 4.4588 | 9.6988 | 9.7272 | 9.7826 |
| (0.062, −0.167, 0.25) | 4.3995 | 4.4516 | 4.4571 | 9.6533 | 9.6673 | 9.7312 |
| (0.062, 0.167, 0.25) | 4.3992 | 4.4525 | 4.4564 | 9.6551 | 9.6683 | 9.7324 |
| (0.125, −0.167, 0.25) | 4.3904 | 4.4500 | 4.4559 | 9.6931 | 9.7445 | 9.7810 |
| (0, 0.167, 0.25) | 4.4070 | 4.4420 | 4.4460 | 9.6272 | 9.6368 | 9.7263 |
| (0.25, −0.167, 0.25) | 4.3957 | 4.4449 | 4.4546 | 9.7616 | 9.7749 | 9.8460 |
| (0, 0.25, 0.25) | 4.4131 | 4.4503 | 4.4538 | 9.6697 | 9.7038 | 9.7314 |
| (0.375, 0, 0.5) | 4.4412 | 4.4512 | 4.4512 | 9.7678 | 9.7678 | 9.7961 |
| (0.062, −0.167, 0.375) | 4.4133 | 4.4402 | 4.4444 | 9.6794 | 9.7200 | 9.7215 |
| (0.062, 0.167, 0.375) | 4.4135 | 4.4408 | 4.4437 | 9.6810 | 9.7213 | 9.7220 |
| (0.25, 0.167, 0.5) | 4.4377 | 4.4435 | 4.4435 | 9.7709 | 9.7709 | 9.8482 |
| (0, 0.083, 0.375) | 4.4080 | 4.4262 | 4.4290 | 9.6389 | 9.6480 | 9.7069 |
| (0, 0.25, 0.375) | 4.4203 | 4.4400 | 4.4421 | 9.6896 | 9.7220 | 9.7488 |
| (0.25, 0, 0) | 4.3829 | 4.4329 | 4.4402 | 9.7535 | 9.7777 | 9.8460 |
| (0, 0.5, 0.5) | 4.4382 | 4.4384 | 4.4384 | 9.7302 | 9.7302 | 9.8397 |
| (0.125, 0, 0) | 4.3656 | 4.4256 | 4.4288 | 9.6465 | 9.6647 | 9.7493 |
| (0.125, 0.167, 0.5) | 4.4324 | 4.4355 | 4.4355 | 9.7272 | 9.7272 | 9.8411 |
| (0, 0.167, 0.375) | 4.4141 | 4.4327 | 4.4353 | 9.6671 | 9.6848 | 9.7137 |
| (0, 0.333, 0.5) | 4.4345 | 4.4349 | 4.4349 | 9.7199 | 9.7199 | 9.8394 |
| (0.062, 0.083, 0.375) | 4.4043 | 4.4289 | 4.4316 | 9.6643 | 9.6777 | 9.7151 |
| (0.25, 0, 0.25) | 4.3910 | 4.4242 | 4.4309 | 9.7586 | 9.7754 | 9.8462 |
| (0.062, −0.083, 0.375) | 4.3961 | 4.4220 | 4.4256 | 9.6633 | 9.6774 | 9.7144 |
| (0.062, 0, 0.375) | 4.3939 | 4.4167 | 4.4189 | 9.6573 | 9.6615 | 9.7125 |
| (0, 0.167, 0.5) | 4.4224 | 4.4238 | 4.4238 | 9.6940 | 9.6940 | 9.7441 |
| (0.125, −0.167, 0.5) | 4.4202 | 4.4237 | 4.4237 | 9.7250 | 9.7250 | 9.8408 |
| (0.25, −0.167, 0.5) | 4.4161 | 4.4223 | 4.4223 | 9.7691 | 9.7691 | 9.8479 |
| (0.125, 0, 0.25) | 4.3753 | 4.4176 | 4.4203 | 9.6732 | 9.7183 | 9.7422 |
| (0, 0.083, 0.5) | 4.4164 | 4.4180 | 4.4180 | 9.6824 | 9.6824 | 9.7073 |
| (0, 0, 0.5) | 4.4140 | 4.4156 | 4.4156 | 9.6778 | 9.6778 | 9.6939 |
| (0.062, −0.083, 0.5) | 4.4089 | 4.4111 | 4.4111 | 9.6930 | 9.6930 | 9.7415 |
| (0.25, 0, 0.5) | 4.4043 | 4.4101 | 4.4101 | 9.7683 | 9.7683 | 9.8480 |
| (0.062, 0, 0.5) | 4.4054 | 4.4068 | 4.4068 | 9.6895 | 9.6895 | 9.7287 |
| (0.125, 0, 0.5) | 4.3955 | 4.3978 | 4.3978 | 9.7171 | 9.7171 | 9.8248 |

BoltzTraP2 returned 4.5973 eV for the valence band's top and 9.4849 eV for the conduction band's bottom. Their difference is a gap of 4.888 eV, against 3.307 eV in the run that relaxed the cell, which had rVV10 and other settings, and no Hubbard term. The gap is left as it is, with no hybrid's correction.

A series can swing between its points, so 40 further k-points beside the edges were calculated and kept out of the fit:

| k | V1 calculated | V1 fitted | C1 calculated | C1 fitted |
| --- | --- | --- | --- | --- |
| (0.004, −0.012, −0.011) | 4.4451 | 4.4451 | 9.4856 | 9.4856 |
| (−0.02, −0.009, 0.028) | 4.4440 | 4.4441 | 9.4908 | 9.4907 |
| (−0.012, 0.032, −0.071) | 4.4443 | 4.4443 | 9.4958 | 9.4954 |
| (−0.051, 0.059, 0.057) | 4.4430 | 4.4431 | 9.5309 | 9.5306 |
| (0.004, −0.012, 0.239) | 4.4369 | 4.4367 | 9.5485 | 9.5493 |
| (−0.02, −0.009, 0.278) | 4.4334 | 4.4338 | 9.5722 | 9.5699 |
| (−0.012, 0.032, 0.179) | 4.4404 | 4.4399 | 9.5264 | 9.5280 |
| (−0.051, 0.059, 0.307) | 4.4294 | 4.4304 | 9.6201 | 9.6156 |
| (0.004, 0.155, −0.011) | 4.4549 | 4.4550 | 9.5590 | 9.5590 |
| (−0.02, 0.158, 0.028) | 4.4580 | 4.4572 | 9.5666 | 9.5665 |
| (−0.012, 0.199, −0.071) | 4.4607 | 4.4604 | 9.6075 | 9.6072 |
| (−0.051, 0.226, 0.057) | 4.4758 | 4.4755 | 9.6468 | 9.6468 |
| (0.004, 0.155, 0.239) | 4.4456 | 4.4456 | 9.6134 | 9.6139 |
| (−0.02, 0.158, 0.278) | 4.4456 | 4.4452 | 9.6365 | 9.6347 |
| (−0.012, 0.199, 0.179) | 4.4559 | 4.4553 | 9.6316 | 9.6324 |
| (−0.051, 0.226, 0.307) | 4.4599 | 4.4602 | 9.6784 | 9.6779 |
| (0.129, −0.012, −0.011) | 4.4264 | 4.4282 | 9.6508 | 9.6508 |
| (0.105, −0.009, 0.028) | 4.4293 | 4.4307 | 9.6160 | 9.6156 |
| (0.113, 0.032, −0.071) | 4.4372 | 4.4340 | 9.6367 | 9.6366 |
| (0.074, 0.059, 0.057) | 4.4464 | 4.4451 | 9.5647 | 9.5645 |
| (0.379, 0.488, −0.011) | 4.5694 | 4.5693 | 9.7578 | 9.7571 |
| (0.355, 0.491, 0.028) | 4.5601 | 4.5603 | 9.7897 | 9.7896 |
| (0.363, −0.468, −0.071) | 4.5615 | 4.5622 | 9.7838 | 9.7867 |
| (0.324, −0.441, 0.057) | 4.5464 | 4.5474 | 9.7841 | 9.7839 |
| (−0.496, 0.322, −0.011) | 4.5788 | 4.5788 | 9.6652 | 9.6651 |
| (0.48, 0.325, 0.028) | 4.5784 | 4.5785 | 9.6668 | 9.6661 |
| (0.488, 0.365, −0.071) | 4.5848 | 4.5853 | 9.6657 | 9.6652 |
| (0.449, 0.392, 0.057) | 4.5840 | 4.5843 | 9.6807 | 9.6772 |
| (−0.496, 0.322, 0.239) | 4.5624 | 4.5628 | 9.6684 | 9.6683 |
| (0.48, 0.325, 0.278) | 4.5573 | 4.5560 | 9.6713 | 9.6710 |
| (0.488, 0.365, 0.179) | 4.5766 | 4.5779 | 9.6671 | 9.6665 |
| (0.449, 0.392, 0.307) | 4.5590 | 4.5561 | 9.6864 | 9.6843 |
| (−0.496, 0.488, −0.011) | 4.5973 | 4.5973 | 9.6647 | 9.6647 |
| (0.48, 0.491, 0.028) | 4.5963 | 4.5964 | 9.6672 | 9.6665 |
| (0.488, −0.468, −0.071) | 4.5948 | 4.5954 | 9.6659 | 9.6654 |
| (0.449, −0.441, 0.057) | 4.5888 | 4.5893 | 9.6826 | 9.6790 |
| (−0.496, 0.488, 0.239) | 4.5796 | 4.5800 | 9.6681 | 9.6679 |
| (0.48, 0.491, 0.278) | 4.5735 | 4.5721 | 9.6719 | 9.6717 |
| (0.488, −0.468, 0.179) | 4.5862 | 4.5877 | 9.6674 | 9.6667 |
| (0.449, −0.441, 0.307) | 4.5631 | 4.5600 | 9.6886 | 9.6865 |

Over all the bands, weighted by how near each level is to its edge, the root mean square miss is 1.4 meV. The series doesn't overshoot the calculated edges.

### Valleys and band edges

A valley is a minimum of a band's distance from the gap. Minima with a barrier of under 15 meV between them count as one valley, which is placed at a point of symmetry if it holds one, and its depth is that of its lowest point. These lie within 0.3 eV of their edge. Copies are those that symmetry makes, less any that are joined in that way, and more copies or bands hold more carriers at the same energy. Each band here holds one electron to a cell, since the two spins are counted apart.

| Carriers | k | Depth (eV) | Copies | Bands |
| --- | --- | --- | --- | --- |
| holes | (0.5, 0.5, 0) | 0.000 | 1 | 1 |
| holes | (0.5, 0.5, 0) | 0.025 | 1 | 1 |
| holes | (0.5, 0.5, 0.5) | 0.058 | 1 | 2 |
| holes | (0, 0.5, 0) | 0.198 | 1 | 2 |
| holes | (0, 0, 0) | 0.229 | 1 | 2 |
| holes | (0, 0, 0.5) | 0.248 | 1 | 2 |
| holes | (0, 0, 0.5) | 0.297 | 1 | 1 |
| electrons | (0, 0, 0) | 0.000 | 1 | 1 |
| electrons | (0, 0, 0) | 0.065 | 1 | 1 |
| electrons | (0.5, 0.5, 0) | 0.180 | 1 | 1 |
| electrons | (0.5, 0, 0.5) | 0.193 | 1 | 1 |
| electrons | (0, 0, 0.5) | 0.209 | 1 | 1 |

The highest valence band is 0.20 eV wide among the calculated points, and the lowest conduction band 0.52 eV.

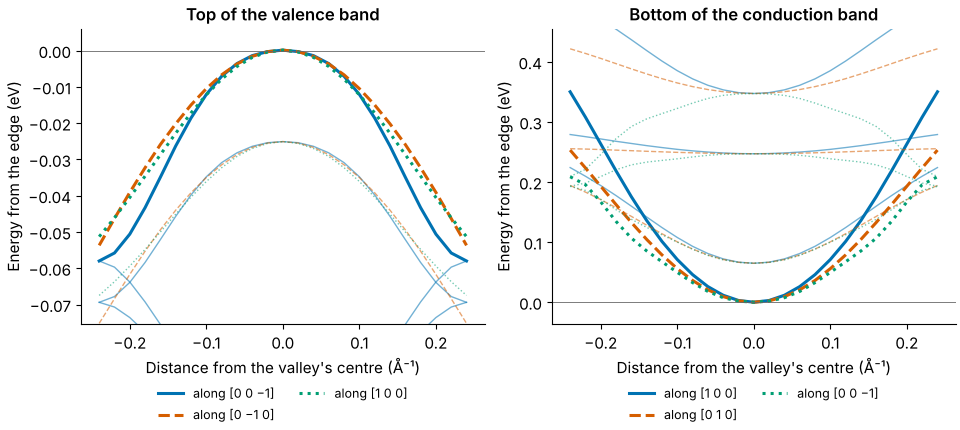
The interpolated bands of KGdAl8O14 (F1) near each edge, in r²SCAN+U, along the three principal axes of that side's conductivity. Thick lines are the band at the edge, and thin ones any of the next three that come into view. The two panels have their own scales.

The band at the holes' edge, in eV from that edge, through k = (0.5, 0.5, 0):

| Distance (Å⁻¹) | Along [0 0 −1] | Along [0 −1 0] | Along [1 0 0] |
| --- | --- | --- | --- |
| −0.24 | −0.0580 | −0.0537 | −0.0513 |
| −0.22 | −0.0558 | −0.0463 | −0.0461 |
| −0.20 | −0.0506 | −0.0391 | −0.0405 |
| −0.18 | −0.0433 | −0.0323 | −0.0346 |
| −0.16 | −0.0349 | −0.0259 | −0.0287 |
| −0.14 | −0.0263 | −0.0202 | −0.0228 |
| −0.12 | −0.0186 | −0.0150 | −0.0172 |
| −0.10 | −0.0121 | −0.0105 | −0.0122 |
| −0.08 | −0.0071 | −0.0067 | −0.0079 |
| −0.06 | −0.0036 | −0.0037 | −0.0044 |
| −0.04 | −0.0014 | −0.0016 | −0.0019 |
| −0.02 | −0.0003 | −0.0003 | −0.0004 |
| 0.00 | 0.0001 | 0.0001 | 0.0001 |
| 0.02 | −0.0003 | −0.0003 | −0.0004 |
| 0.04 | −0.0014 | −0.0016 | −0.0019 |
| 0.06 | −0.0036 | −0.0037 | −0.0044 |
| 0.08 | −0.0071 | −0.0067 | −0.0079 |
| 0.10 | −0.0121 | −0.0105 | −0.0122 |
| 0.12 | −0.0186 | −0.0150 | −0.0172 |
| 0.14 | −0.0263 | −0.0202 | −0.0228 |
| 0.16 | −0.0349 | −0.0259 | −0.0287 |
| 0.18 | −0.0433 | −0.0323 | −0.0346 |
| 0.20 | −0.0506 | −0.0391 | −0.0405 |
| 0.22 | −0.0558 | −0.0463 | −0.0461 |
| 0.24 | −0.0580 | −0.0537 | −0.0513 |

Its rise is its mean move away from the gap at ±0.04 Å⁻¹, and a parabola has m/mₑ = 3.81 eV Å² × k² over that rise. These masses are the fitted series' at this one point, and the next section's average over all the warm carriers.

| Along | Rise (meV) | Mass (mₑ) |
| --- | --- | --- |
| [0 0 −1] | 1.50 | 4.1 |
| [0 −1 0] | 1.70 | 3.6 |
| [1 0 0] | 2.00 | 3.0 |

The band at the electrons' edge, in eV from that edge, through k = (0, 0, 0):

| Distance (Å⁻¹) | Along [1 0 0] | Along [0 1 0] | Along [0 0 −1] |
| --- | --- | --- | --- |
| −0.24 | 0.3501 | 0.2531 | 0.2088 |
| −0.22 | 0.3079 | 0.2234 | 0.1955 |
| −0.20 | 0.2633 | 0.1929 | 0.1669 |
| −0.18 | 0.2185 | 0.1624 | 0.1344 |
| −0.16 | 0.1755 | 0.1327 | 0.1067 |
| −0.14 | 0.1360 | 0.1045 | 0.0853 |
| −0.12 | 0.1011 | 0.0787 | 0.0673 |
| −0.10 | 0.0710 | 0.0558 | 0.0497 |
| −0.08 | 0.0459 | 0.0362 | 0.0326 |
| −0.06 | 0.0260 | 0.0206 | 0.0179 |
| −0.04 | 0.0116 | 0.0093 | 0.0075 |
| −0.02 | 0.0029 | 0.0023 | 0.0018 |
| 0.00 | 0.0000 | 0.0000 | 0.0000 |
| 0.02 | 0.0029 | 0.0023 | 0.0018 |
| 0.04 | 0.0116 | 0.0093 | 0.0075 |
| 0.06 | 0.0260 | 0.0206 | 0.0179 |
| 0.08 | 0.0459 | 0.0362 | 0.0326 |
| 0.10 | 0.0710 | 0.0558 | 0.0497 |
| 0.12 | 0.1011 | 0.0787 | 0.0673 |
| 0.14 | 0.1360 | 0.1045 | 0.0853 |
| 0.16 | 0.1755 | 0.1327 | 0.1067 |
| 0.18 | 0.2185 | 0.1624 | 0.1344 |
| 0.20 | 0.2633 | 0.1929 | 0.1669 |
| 0.22 | 0.3079 | 0.2234 | 0.1955 |
| 0.24 | 0.3501 | 0.2531 | 0.2088 |

Its rises and masses are found in the same way.

| Along | Rise (meV) | Mass (mₑ) |
| --- | --- | --- |
| [1 0 0] | 11.60 | 0.53 |
| [0 1 0] | 9.30 | 0.66 |
| [0 0 −1] | 7.50 | 0.81 |

### Effective masses

The mass that counts for conduction averages over every valley and band that the carriers occupy. With one time τ between collisions, σ = ne²τ/m, so the calculated σ/τ and n give the tensor 1/m without any knowledge of τ.

For holes at 300 K, BoltzTraP2 returned these densities and conductivities, with σ/τ in 10¹⁶ S/(m s):

| Fermi level into the band (eV) | Holes per cm³ | xx | xy | xz | yy | yz | zz |
| --- | --- | --- | --- | --- | --- | --- | --- |
| −0.250 | 1.09×10¹⁶ | 0.0044 | 0.0000 | −0.0001 | 0.0057 | 0.0000 | 0.0057 |
| −0.230 | 2.37×10¹⁶ | 0.0095 | 0.0000 | −0.0002 | 0.0124 | 0.0000 | 0.0123 |
| −0.210 | 5.14×10¹⁶ | 0.0206 | 0.0000 | −0.0004 | 0.0270 | 0.0000 | 0.0267 |
| −0.190 | 1.12×10¹⁷ | 0.0446 | 0.0000 | −0.0008 | 0.0584 | 0.0000 | 0.0578 |
| −0.170 | 2.42×10¹⁷ | 0.0967 | 0.0000 | −0.0017 | 0.1266 | 0.0000 | 0.1253 |
| −0.150 | 5.24×10¹⁷ | 0.2095 | 0.0000 | −0.0036 | 0.2743 | 0.0000 | 0.2716 |
| −0.130 | 1.13×10¹⁸ | 0.4536 | 0.0000 | −0.0079 | 0.5939 | 0.0000 | 0.5882 |
| −0.110 | 2.46×10¹⁸ | 0.9806 | 0.0000 | −0.0170 | 1.2842 | 0.0000 | 1.2724 |
| −0.090 | 5.30×10¹⁸ | 2.1136 | 0.0000 | −0.0369 | 2.7688 | 0.0000 | 2.7464 |
| −0.070 | 1.14×10¹⁹ | 4.5271 | 0.0000 | −0.0798 | 5.9335 | 0.0000 | 5.8994 |
| −0.050 | 2.44×10¹⁹ | 9.5712 | 0.0000 | −0.1721 | 12.5584 | 0.0000 | 12.5483 |
| −0.030 | 5.14×10¹⁹ | 19.7357 | 0.0000 | −0.3685 | 25.9442 | 0.0000 | 26.1880 |

Between those rows, the 1.0×10¹⁷ holes per cm³ of a net doping of 10¹⁷ have this σ/τ, in the same unit:

```
    0.040018     0.000000    -0.000692
    0.000000     0.052396     0.000000
   -0.000692     0.000000     0.051868
```

Dividing by ne²/mₑ = 0.2818, also in that unit, gives 1/m in 1/mₑ:

```
    0.14201     0.00000    -0.00246
    0.00000     0.18594     0.00000
   -0.00246     0.00000     0.18406
```

Its principal masses are 5.4 along [0 0 −1], 5.4 along [0 −1 0] and 7.0 along [−1 0 0]. The conductivity mass of grains side by side is their harmonic mean, 5.86 mₑ. The Fermi level lies 0.193 eV from the edge, inside the gap, where one parabolic band of free electrons would hold 1.45×10¹⁶ per cm³. The density-of-states mass is therefore (1.00×10¹⁷/1.45×10¹⁶)^(2/3) = 3.63 mₑ.

With four different tenths of the k-points left out of the fit, though never the two at the edges, the conductivity mass is 5.863, 6.056, 5.923 and 5.898. Its largest change, 0.20 mₑ, is taken as the error from the sampling.

For electrons at 300 K, BoltzTraP2 returned these densities and conductivities, with σ/τ in 10¹⁶ S/(m s):

| Fermi level into the band (eV) | Electrons per cm³ | xx | xy | xz | yy | yz | zz |
| --- | --- | --- | --- | --- | --- | --- | --- |
| −0.170 | 1.18×10¹⁶ | 0.0537 | 0.0000 | 0.0002 | 0.0344 | 0.0000 | 0.0402 |
| −0.150 | 2.55×10¹⁶ | 0.1164 | 0.0000 | 0.0005 | 0.0746 | 0.0000 | 0.0870 |
| −0.130 | 5.52×10¹⁶ | 0.2520 | 0.0000 | 0.0011 | 0.1616 | 0.0000 | 0.1884 |
| −0.110 | 1.19×10¹⁷ | 0.5450 | 0.0000 | 0.0024 | 0.3493 | 0.0000 | 0.4073 |
| −0.090 | 2.58×10¹⁷ | 1.1752 | 0.0000 | 0.0053 | 0.7529 | 0.0000 | 0.8780 |
| −0.070 | 5.53×10¹⁷ | 2.5190 | 0.0000 | 0.0113 | 1.6126 | 0.0000 | 1.8812 |
| −0.050 | 1.18×10¹⁸ | 5.3348 | 0.0000 | 0.0239 | 3.4096 | 0.0000 | 3.9801 |
| −0.030 | 2.45×10¹⁸ | 11.0391 | 0.0000 | 0.0497 | 7.0314 | 0.0000 | 8.2195 |
| −0.010 | 4.92×10¹⁸ | 21.9483 | 0.0000 | 0.0996 | 13.8873 | 0.0000 | 16.2794 |
| +0.010 | 9.43×10¹⁸ | 41.1704 | 0.0000 | 0.1904 | 25.7413 | 0.0000 | 30.3230 |
| +0.030 | 1.71×10¹⁹ | 72.0875 | 0.0000 | 0.3454 | 44.2369 | 0.0000 | 52.4721 |
| +0.050 | 2.93×10¹⁹ | 118.0880 | 0.0000 | 0.5982 | 70.6523 | 0.0000 | 84.3773 |
| +0.070 | 4.84×10¹⁹ | 182.8800 | 0.0000 | 0.9947 | 106.0640 | 0.0000 | 127.0530 |
| +0.090 | 7.74×10¹⁹ | 270.9060 | 0.0000 | 1.5792 | 151.1500 | 0.0000 | 180.4210 |

Between those rows, the 1.0×10¹⁷ electrons per cm³ of a net doping of 10¹⁷ have this σ/τ, in the same unit:

```
    0.4564     0.0000     0.0020
    0.0000     0.2925     0.0000
    0.0020     0.0000     0.3411
```

Dividing by ne²/mₑ = 0.2818, also in that unit, gives 1/m in 1/mₑ:

```
    1.620     0.000     0.007
    0.000     1.038     0.000
    0.007     0.000     1.210
```

Its principal masses are 0.62 along [−1 0 0], 0.83 along [0 −1 0] and 0.96 along [0 0 −1]. The conductivity mass of grains side by side is their harmonic mean, 0.776 mₑ. The Fermi level lies 0.115 eV from the edge, inside the gap, where one parabolic band of free electrons would hold 2.97×10¹⁷ per cm³. The density-of-states mass is therefore (1.00×10¹⁷/2.97×10¹⁷)^(2/3) = 0.484 mₑ.

With four different tenths of the k-points left out of the fit, though never the two at the edges, the conductivity mass is 0.7782, 0.7748, 0.7787 and 0.7770. Its largest change, 0.0032 mₑ, is taken as the error from the sampling. BoltzTraP2's four fits and sums, for both carriers, took 37 s on 4 CPUs (Intel Xeon).

Hotter carriers reach further from the edge, where a band is no longer a parabola and other valleys begin:

| Carriers | T (K) | Lightest | Middle | Heaviest | Conductivity mass | Density-of-states mass |
| --- | --- | --- | --- | --- | --- | --- |
| holes | 300 | 5.38 | 5.43 | 7.05 | 5.86 | 3.63 |
| holes | 600 | 8.70 | 11.4 | 13.8 | 10.9 | 5.14 |
| holes | 900 | 11.9 | 18.2 | 19.0 | 15.7 | 5.65 |
| electrons | 300 | 0.617 | 0.826 | 0.963 | 0.776 | 0.484 |
| electrons | 600 | 1.30 | 2.46 | 2.92 | 1.98 | 1.05 |
| electrons | 900 | 2.58 | 6.80 | 8.32 | 4.58 | 1.97 |

### Polarons

A carrier in a polar crystal polarises the ions round it, and drags that cloud along. The coupling comes from the gap between the electronic permittivity ε∞ and the static one ε₀, which were calculated with the infrared response:

```
    2.875     0.000     0.006
    0.000     2.964     0.000
    0.006     0.000     2.885
```

```
   16.185     0.000     0.849
    0.000    17.191     0.000
    0.849     0.000     7.950
```

For long waves along x, y and z the longitudinal modes are the zeros of ε(ω), and each contributes a part of 1/ε∞ − 1/ε₀, here divided by three for the mean over the directions. The strongest are:

| Wave along | Energy (meV) | Frequency (THz) | Part of 1/ε∞ − 1/ε₀ |
| --- | --- | --- | --- |
| z | 112.5 | 27.20 | 0.0413 |
| x | 111.7 | 27.01 | 0.0321 |
| x | 10.4 | 2.51 | 0.0195 |
| y | 102.6 | 24.80 | 0.0184 |
| y | 122.7 | 29.67 | 0.0181 |
| y | 15.3 | 3.69 | 0.0174 |
| x | 110.7 | 26.77 | 0.0121 |
| y | 40.8 | 9.87 | 0.0109 |
| x | 79.0 | 19.11 | 0.0091 |
| x | 16.2 | 3.91 | 0.0061 |
| z | 80.3 | 19.42 | 0.0057 |
| y | 75.1 | 18.16 | 0.0054 |
| z | 18.4 | 4.46 | 0.0051 |
| y | 99.6 | 24.09 | 0.0047 |
| y | 24.4 | 5.90 | 0.0046 |
| z | 100.1 | 24.19 | 0.0046 |
| y | 28.5 | 6.88 | 0.0041 |
| x | 56.0 | 13.54 | 0.0031 |
| z | 75.6 | 18.29 | 0.0028 |
| y | 37.3 | 9.02 | 0.0025 |
| z | 55.6 | 13.45 | 0.0024 |
| z | 69.7 | 16.84 | 0.0022 |
| x | 79.0 | 19.09 | 0.0020 |
| z | 78.1 | 18.88 | 0.0019 |
| x | 53.0 | 12.81 | 0.0018 |
| x | 101.4 | 24.53 | 0.0016 |
| x | 76.1 | 18.39 | 0.0014 |
| z | 77.2 | 18.66 | 0.0012 |
| x | 17.5 | 4.24 | 0.0012 |
| x | 70.6 | 17.06 | 0.0011 |

All of them add up to 0.2620. They are replaced by the one phonon that a slow carrier would absorb as often, which is 44.3 meV at 300 K.

For holes, with their conductivity mass at 300 K, Fröhlich's coupling is α = (1/ε∞ − 1/ε₀) √(m Ry/ħω) = 0.2620 × √(5.86 × 13.606/0.0443) = 11.12. Feynman's model ties the carrier by a spring to a second particle that stands for the cloud, and chooses its two frequencies v and w, in units of ω, to make the energy least. At 0 K they are 15.78 and 1.16, which binds the polaron by 708 meV. At 300 K the free energy is least for 19.06 and 1.61. The length √(ħ/mω) is 5.4 Å, so the radius is 5.4 × √(3v/(2(v² − w²))) = 1.5 Å. That is under 5 Å, no more than a few bonds, so the continuum fails: its binding isn't to be believed, and its mass and mobility aren't given. Such a carrier is likely to trap itself on one site and move by hopping.

For electrons, with their conductivity mass at 300 K, Fröhlich's coupling is α = (1/ε∞ − 1/ε₀) √(m Ry/ħω) = 0.2620 × √(0.776 × 13.606/0.0443) = 4.04. Feynman's model ties the carrier by a spring to a second particle that stands for the cloud, and chooses its two frequencies v and w, in units of ω, to make the energy least. At 0 K they are 3.68 and 2.36, which binds the polaron by 191 meV. At 300 K the free energy is least for 6.13 and 3.27. The length √(ħ/mω) is 14.9 Å, so the radius is 14.9 × √(3v/(2(v² − w²))) = 8.7 Å. That is only a few atoms, so the continuum is marginal. The mass rises by a factor of about (v/w)² = 3.51, and Hellwarth and Biaggio's formula gives a mobility of 4.7 cm²/(V s).

| Carriers | T (K) | Phonon (meV) | α | v | w | Radius (Å) | Mobility (cm²/(V s)) |
| --- | --- | --- | --- | --- | --- | --- | --- |
| holes | 300 | 44.3 | 11.12 | 19.06 | 1.61 | 1.5 | none |
| holes | 600 | 50.2 | 10.44 | 19.30 | 3.14 | 1.4 | none |
| holes | 900 | 51.3 | 10.33 | 21.81 | 5.36 | 1.4 | none |
| electrons | 300 | 44.3 | 4.04 | 6.13 | 3.27 | 8.7 | 4.7 |
| electrons | 600 | 50.2 | 3.80 | 9.01 | 5.76 | 7.4 | 3.0 |
| electrons | 900 | 51.3 | 3.76 | 12.32 | 8.59 | 6.7 | 2.5 |

The model takes one round, parabolic band, with its mass at 300 K in every row, and one phonon, and leaves out the short-range pull of the lattice, which can trap a carrier even where the radius is large.

### The undoped crystal, and its dopants

A band holds carriers as N = 2(m kT/2πħ²)^(3/2) levels at its edge would, with m the density-of-states mass above. Heat then excites nᵢ = √(N_c N_v) exp(−E_g/2kT) of each kind. The gap is 4.888 eV, as these bands have it, and is kept at its value for atoms at rest.

| T (K) | N_c (per cm³) | N_v (per cm³) | E_g/2kT | nᵢ (per cm³) | Fermi level above the valence top (eV) |
| --- | --- | --- | --- | --- | --- |
| 300 | 8.45×10¹⁸ | 1.73×10²⁰ | 94.53 | 3.38×10⁻²² | 2.483 |
| 600 | 7.63×10¹⁹ | 8.27×10²⁰ | 47.27 | 0.746 | 2.505 |
| 900 | 3.61×10²⁰ | 1.75×10²¹ | 31.51 | 1.65×10⁷ | 2.505 |

A singly charged acceptor that kept the band's shape would hold one of its holes as a hydrogen atom does. With the mean static permittivity of 13.78, it is bound by 13.606 eV × 5.86/13.78² = 420 meV, at a radius of 0.529 Å × 13.78/5.86 = 1.2 Å. That is under 5 Å, too small for this picture, so the real level depends on the dopant and is likely to be deep.

A singly charged donor that kept the band's shape would hold one of its electrons as a hydrogen atom does. With the mean static permittivity of 13.78, it is bound by 13.606 eV × 0.776/13.78² = 55.6 meV, at a radius of 0.529 Å × 13.78/0.776 = 9.4 Å.

Doping fills the band, which moves the absorption edge up once the Fermi level is inside it, and the free carriers reflect light below their plasma energy ħ√((σ/τ)/(ε_vac ε∞)), where ε_vac is the vacuum's permittivity. Carriers with a mass over 3 are left out. With a mean ε∞ of 2.91, at 300 K:

| Carriers | Per cm³ | Fermi level into the band (eV) | Mean σ/τ (10¹⁶ S/(m s)) | Plasma energy (eV) |
| --- | --- | --- | --- | --- |
| electrons | 10¹⁸ | −0.054 | 3.61 | 0.0247 |
| electrons | 10¹⁹ | +0.012 | 34.2 | 0.0759 |
| electrons | 10²⁰ | +0.101 | 243 | 0.202 |
| electrons | 10²¹ | +0.208 | 973 | 0.405 |

### The Hall effect

With one kind of carrier alone, a Hall measurement gives n/r in place of the carriers' density n. With one time between collisions, the factor r is 1 for a single parabolic band, and departs from it where bands are warped or where light and heavy carriers conduct together. The sums were taken on a mesh of 99×63×45. For each carrier, S is the sum of v²(−∂f/∂E) along an axis, in 1/mₑ, and A is that of the slopes times the band's curvature in the plane of two axes, in 1/mₑ². For a field along axis 3, r₃ = A₁₂/(S₁S₂), and likewise for the others. None is given where the carriers would have to move along an axis with a mass over 3, since they would hop. A time that changes with energy would raise r.

For electrons, axes 1, 2 and 3 lie along [1 0 0], [0 −1 0] and [0 0 1].

| T (K) | Per cm³ | S₁ | S₂ | S₃ | A₂₃ | A₁₃ | A₁₂ | r₁ | r₂ | r₃ |
| --- | --- | --- | --- | --- | --- | --- | --- | --- | --- | --- |
| 300 | 10¹⁷ | 1.619 | 1.210 | 1.038 | 1.381 | 1.807 | 2.114 | 1.10 | 1.08 | 1.08 |
| 300 | 10¹⁹ | 1.545 | 1.137 | 0.9646 | 1.238 | 1.633 | 1.936 | 1.13 | 1.10 | 1.10 |
| 300 | 10²⁰ | 1.182 | 0.7616 | 0.6414 | 0.6770 | 0.9405 | 1.145 | 1.39 | 1.24 | 1.27 |
| 600 | 10¹⁷ | 0.7682 | 0.4064 | 0.3420 | 0.3762 | 0.5206 | 0.6296 | 2.71 | 1.98 | 2.02 |
| 600 | 10¹⁹ | 0.7565 | 0.3953 | 0.3324 | 0.3624 | 0.5030 | 0.6092 | 2.76 | 2.00 | 2.04 |
| 600 | 10²⁰ | 0.6796 | 0.3234 | 0.2709 | 0.2776 | 0.3934 | 0.4807 | 3.17 | 2.14 | 2.19 |
| 900 | 10¹⁷ | 0.3870 | 0.1471 | 0.1202 | 0.1179 | 0.1700 | 0.2113 | 6.67 | 3.66 | 3.71 |
| 900 | 10¹⁹ | 0.3855 | 0.1459 | 0.1191 | 0.1166 | 0.1683 | 0.2093 | 6.71 | 3.66 | 3.72 |
| 900 | 10²⁰ | 0.3727 | 0.1361 | 0.1108 | 0.1063 | 0.1546 | 0.1930 | 7.05 | 3.74 | 3.80 |

### Limits

A mass's error bar is its largest change when a tenth of the k-points is left out of the fit. That covers the sampling alone, and not the functional or the model. Two of the holes' bands meet within 0.1 eV of the edge. The series rounds such a crossing, which can move the mass by more than its error bar. Spin–orbit coupling is left out of F1-1, though heavy elements make up much of a band edge in the run that relaxed the cell, so that side's mass is uncertain. Spin–orbit coupling is left out, though it's strong in the open f shell of Gd. So the moments are of spin alone, and wherever f states carry the current these values may be off by far more than their error bars. Any open shell's filling is the one in which the run settled, and wasn't compared with others. No Boltzmann mobility is given. Moments that heat has disordered would scatter the carriers and change their bands, which this calculation leaves out. Whether the crystal can be doped is a question for its defects.

## Molecular dynamics of KGdAl8O14, polymorph F1

Classical molecular dynamics in a learned interatomic potential, by velocity Verlet with stochastic rescaling of the velocities and of the cell, which sample the constant-temperature, constant-pressure ensemble. It asks whether the structure survives heat, where it melts, and how its atoms move. The nuclei are classical, which overstates the heat capacity and the expansion of light or stiffly bound atoms near room temperature, and understates their motion. The potential has no explicit electrons or spins. The runs last tens of picoseconds in small boxes, so surviving them shows that nothing happens quickly, and says nothing of slow decomposition.

Polymorph F1 has several orderings. Only F1-1 was run, and it stands for orderings that have 100% of the weight at 300 K. No run is long enough for the orderings to come to equilibrium, so each keeps the one that it began with unless atoms are seen to move.

### The box

Relaxed again in the learned potential, the cell has 48 atoms, with a = 4.841, b = 8.379 and c = 12.935 Å, α = 90.0°, β = 90.0° and γ = 90.1°. Its volume is 10.930 Å³ per atom, 0.4% less than in r²SCAN+rVV10. This is the smallest cell with its shortest edges, and all directions below refer to it.

| Atom | Element | x | y | z |
| --- | --- | --- | --- | --- |
| 1 | O | 0.9775 | 0.4540 | 0.7500 |
| 2 | O | 0.0225 | 0.5460 | 0.2500 |
| 3 | O | 0.1682 | 0.6720 | 0.9173 |
| 4 | O | 0.3408 | 0.4948 | 0.4241 |
| 5 | O | 0.3425 | 0.1674 | 0.4245 |
| 6 | O | 0.6575 | 0.8326 | 0.9245 |
| 7 | O | 0.6592 | 0.5052 | 0.9241 |
| 8 | O | 0.8318 | 0.3280 | 0.4173 |
| 9 | O | 0.8318 | 0.3280 | 0.0827 |
| 10 | O | 0.6592 | 0.5052 | 0.5759 |
| 11 | O | 0.6575 | 0.8326 | 0.5755 |
| 12 | O | 0.3425 | 0.1674 | 0.0755 |
| 13 | O | 0.3408 | 0.4948 | 0.0759 |
| 14 | O | 0.1682 | 0.6720 | 0.5827 |
| 15 | O | 0.5130 | 0.0397 | 0.7500 |
| 16 | O | 0.4870 | 0.9603 | 0.2500 |
| 17 | O | 0.6957 | 0.1760 | 0.9175 |
| 18 | O | 0.8598 | 0.9961 | 0.4112 |
| 19 | O | 0.8215 | 0.6842 | 0.4132 |
| 20 | O | 0.1785 | 0.3158 | 0.9132 |
| 21 | O | 0.1402 | 0.0039 | 0.9112 |
| 22 | O | 0.3043 | 0.8240 | 0.4175 |
| 23 | O | 0.3043 | 0.8240 | 0.0825 |
| 24 | O | 0.1402 | 0.0039 | 0.5888 |
| 25 | O | 0.1785 | 0.3158 | 0.5868 |
| 26 | O | 0.8215 | 0.6842 | 0.0868 |
| 27 | O | 0.8598 | 0.9961 | 0.0888 |
| 28 | O | 0.6957 | 0.1760 | 0.5825 |
| 29 | Al | 0.0012 | 0.4954 | 0.8818 |
| 30 | Al | 0.9988 | 0.5046 | 0.3818 |
| 31 | Al | 0.9988 | 0.5046 | 0.1182 |
| 32 | Al | 0.0012 | 0.4954 | 0.6182 |
| 33 | Al | 0.5075 | 0.3345 | 0.9964 |
| 34 | Al | 0.4925 | 0.6655 | 0.4964 |
| 35 | Al | 0.4925 | 0.6655 | 0.0036 |
| 36 | Al | 0.5075 | 0.3345 | 0.5036 |
| 37 | Al | 0.4967 | 0.0068 | 0.8827 |
| 38 | Al | 0.5033 | 0.9932 | 0.3827 |
| 39 | Al | 0.5033 | 0.9932 | 0.1173 |
| 40 | Al | 0.4967 | 0.0068 | 0.6173 |
| 41 | Al | 0.9936 | 0.8323 | 0.9923 |
| 42 | Al | 0.0064 | 0.1677 | 0.4923 |
| 43 | Al | 0.0064 | 0.1677 | 0.0077 |
| 44 | Al | 0.9936 | 0.8323 | 0.5077 |
| 45 | K | 0.5079 | 0.6648 | 0.7500 |
| 46 | K | 0.4921 | 0.3352 | 0.2500 |
| 47 | Gd | 0.9933 | 0.1770 | 0.7500 |
| 48 | Gd | 0.0067 | 0.8230 | 0.2500 |

It was repeated 3×2×1 times, which gives 288 atoms and a box 12.9 Å wide at its narrowest. The time step was 2 fs, set by the lightest atom.

### Heating until it flows

Three independent runs began at 100 K and were heated at 20 K/ps at zero pressure, with the cell free to change size and shape. The first run's table has every element. Each row is a mean over 2 ps. An element's order is the projection of its 20 strongest Bragg amplitudes on those of the crystal at rest, Re Σ F(hkl) F₀(hkl)* / Σ |F₀(hkl)|². Vibration lowers it gently, and melting takes it to 0. Its move is the mean squared shift, in Å², of its atoms' mean positions since two rows before. The order counts as lost from where its mean over the atoms stays under 0.25, which sliding layers or turning groups can bring about too. The box flows from where every element's move stays over 1.5 Å².

| T (K) | Enthalpy (meV/atom) | V (Å³/atom) | O order | Al order | K order | Gd order | Mean order | O move | Al move | K move | Gd move |
| --- | --- | --- | --- | --- | --- | --- | --- | --- | --- | --- | --- |
| 120 | 0.0 | 10.964 | 0.99 | 1.00 | 0.99 | 1.00 | 0.99 | 0.00 | 0.00 | 0.00 | 0.00 |
| 160 | 11.5 | 10.980 | 0.99 | 0.99 | 0.99 | 0.99 | 0.99 | 0.00 | 0.00 | 0.00 | 0.00 |
| 200 | 21.5 | 10.989 | 0.99 | 0.99 | 0.99 | 0.99 | 0.99 | 0.00 | 0.00 | 0.00 | 0.00 |
| 240 | 32.5 | 10.997 | 0.99 | 0.99 | 0.99 | 0.99 | 0.99 | 0.00 | 0.00 | 0.00 | 0.00 |
| 280 | 43.0 | 11.012 | 0.98 | 0.99 | 0.99 | 0.99 | 0.99 | 0.00 | 0.00 | 0.00 | 0.00 |
| 320 | 49.9 | 11.021 | 0.98 | 0.99 | 0.99 | 0.99 | 0.98 | 0.00 | 0.00 | 0.00 | 0.00 |
| 360 | 63.2 | 11.032 | 0.98 | 0.99 | 0.98 | 0.99 | 0.98 | 0.00 | 0.00 | 0.00 | 0.00 |
| 400 | 72.7 | 11.026 | 0.97 | 0.99 | 0.98 | 0.99 | 0.98 | 0.00 | 0.00 | 0.00 | 0.00 |
| 440 | 83.2 | 11.064 | 0.97 | 0.98 | 0.98 | 0.99 | 0.97 | 0.00 | 0.00 | 0.00 | 0.00 |
| 480 | 92.9 | 11.073 | 0.97 | 0.98 | 0.98 | 0.99 | 0.98 | 0.00 | 0.00 | 0.00 | 0.00 |
| 520 | 107.3 | 11.081 | 0.97 | 0.98 | 0.98 | 0.98 | 0.97 | 0.00 | 0.00 | 0.00 | 0.00 |
| 560 | 112.6 | 11.082 | 0.96 | 0.98 | 0.98 | 0.98 | 0.97 | 0.00 | 0.00 | 0.00 | 0.00 |
| 600 | 122.4 | 11.080 | 0.96 | 0.98 | 0.97 | 0.99 | 0.97 | 0.00 | 0.00 | 0.00 | 0.00 |
| 640 | 138.1 | 11.126 | 0.95 | 0.98 | 0.97 | 0.98 | 0.96 | 0.00 | 0.00 | 0.00 | 0.00 |
| 680 | 147.2 | 11.120 | 0.96 | 0.98 | 0.97 | 0.98 | 0.96 | 0.00 | 0.00 | 0.00 | 0.00 |
| 720 | 159.7 | 11.121 | 0.94 | 0.97 | 0.97 | 0.97 | 0.95 | 0.00 | 0.00 | 0.00 | 0.00 |
| 760 | 170.6 | 11.147 | 0.95 | 0.97 | 0.96 | 0.98 | 0.96 | 0.00 | 0.00 | 0.00 | 0.00 |
| 800 | 183.5 | 11.164 | 0.95 | 0.97 | 0.97 | 0.97 | 0.96 | 0.00 | 0.00 | 0.00 | 0.00 |
| 840 | 185.7 | 11.156 | 0.94 | 0.97 | 0.97 | 0.97 | 0.95 | 0.00 | 0.00 | 0.00 | 0.00 |
| 880 | 197.1 | 11.189 | 0.94 | 0.97 | 0.97 | 0.97 | 0.95 | 0.00 | 0.00 | 0.00 | 0.00 |
| 920 | 207.9 | 11.174 | 0.94 | 0.97 | 0.96 | 0.97 | 0.95 | 0.00 | 0.00 | 0.00 | 0.00 |
| 960 | 217.8 | 11.245 | 0.94 | 0.97 | 0.96 | 0.97 | 0.95 | 0.00 | 0.00 | 0.00 | 0.00 |
| 1000 | 230.6 | 11.236 | 0.94 | 0.96 | 0.96 | 0.97 | 0.95 | 0.00 | 0.00 | 0.00 | 0.00 |
| 1040 | 233.2 | 11.226 | 0.94 | 0.96 | 0.96 | 0.97 | 0.95 | 0.00 | 0.00 | 0.00 | 0.00 |
| 1080 | 254.6 | 11.253 | 0.93 | 0.96 | 0.95 | 0.97 | 0.94 | 0.00 | 0.00 | 0.00 | 0.00 |
| 1120 | 261.8 | 11.240 | 0.93 | 0.96 | 0.95 | 0.96 | 0.94 | 0.00 | 0.00 | 0.00 | 0.00 |
| 1160 | 278.3 | 11.290 | 0.92 | 0.95 | 0.94 | 0.96 | 0.94 | 0.00 | 0.00 | 0.00 | 0.00 |
| 1200 | 290.2 | 11.303 | 0.92 | 0.95 | 0.95 | 0.96 | 0.93 | 0.00 | 0.00 | 0.01 | 0.00 |
| 1240 | 290.3 | 11.275 | 0.92 | 0.95 | 0.94 | 0.96 | 0.93 | 0.00 | 0.00 | 0.00 | 0.00 |
| 1280 | 307.8 | 11.266 | 0.91 | 0.95 | 0.95 | 0.96 | 0.93 | 0.00 | 0.00 | 0.01 | 0.00 |
| 1320 | 308.7 | 11.310 | 0.91 | 0.95 | 0.94 | 0.96 | 0.93 | 0.00 | 0.00 | 0.00 | 0.00 |
| 1360 | 336.5 | 11.312 | 0.91 | 0.95 | 0.93 | 0.95 | 0.92 | 0.00 | 0.00 | 0.01 | 0.00 |
| 1400 | 347.8 | 11.376 | 0.91 | 0.95 | 0.94 | 0.95 | 0.93 | 0.00 | 0.00 | 0.01 | 0.00 |
| 1440 | 345.6 | 11.326 | 0.90 | 0.94 | 0.93 | 0.95 | 0.92 | 0.00 | 0.00 | 0.01 | 0.00 |
| 1480 | 370.2 | 11.408 | 0.89 | 0.94 | 0.92 | 0.95 | 0.91 | 0.00 | 0.00 | 0.00 | 0.00 |
| 1520 | 374.6 | 11.327 | 0.89 | 0.94 | 0.93 | 0.94 | 0.91 | 0.00 | 0.00 | 0.01 | 0.00 |
| 1560 | 384.8 | 11.394 | 0.88 | 0.93 | 0.91 | 0.95 | 0.90 | 0.00 | 0.00 | 0.01 | 0.00 |
| 1600 | 385.2 | 11.370 | 0.89 | 0.94 | 0.94 | 0.95 | 0.91 | 0.00 | 0.00 | 0.01 | 0.00 |
| 1640 | 415.8 | 11.445 | 0.88 | 0.93 | 0.92 | 0.94 | 0.90 | 0.00 | 0.00 | 0.00 | 0.00 |
| 1680 | 431.3 | 11.490 | 0.87 | 0.93 | 0.92 | 0.94 | 0.90 | 0.00 | 0.00 | 0.01 | 0.01 |
| 1720 | 426.2 | 11.430 | 0.88 | 0.93 | 0.91 | 0.95 | 0.90 | 0.00 | 0.00 | 0.01 | 0.00 |
| 1760 | 451.3 | 11.450 | 0.87 | 0.92 | 0.90 | 0.94 | 0.89 | 0.00 | 0.00 | 0.01 | 0.00 |
| 1800 | 443.6 | 11.447 | 0.87 | 0.93 | 0.89 | 0.94 | 0.90 | 0.00 | 0.00 | 0.01 | 0.00 |
| 1840 | 473.8 | 11.520 | 0.86 | 0.92 | 0.91 | 0.94 | 0.88 | 0.00 | 0.00 | 0.01 | 0.01 |
| 1880 | 475.1 | 11.482 | 0.87 | 0.92 | 0.92 | 0.95 | 0.89 | 0.00 | 0.00 | 0.03 | 0.00 |
| 1920 | 489.0 | 11.522 | 0.86 | 0.92 | 0.92 | 0.94 | 0.89 | 0.00 | 0.00 | 0.01 | 0.01 |
| 1960 | 494.8 | 11.481 | 0.85 | 0.91 | 0.90 | 0.94 | 0.88 | 0.00 | 0.00 | 0.01 | 0.00 |
| 2000 | 520.4 | 11.551 | 0.84 | 0.90 | 0.90 | 0.93 | 0.86 | 0.00 | 0.00 | 0.01 | 0.00 |
| 2040 | 511.0 | 11.532 | 0.85 | 0.91 | 0.87 | 0.91 | 0.87 | 0.00 | 0.00 | 0.01 | 0.00 |
| 2080 | 552.5 | 11.626 | 0.84 | 0.90 | 0.84 | 0.91 | 0.87 | 0.00 | 0.00 | 0.05 | 0.01 |
| 2120 | 555.6 | 11.625 | 0.84 | 0.90 | 0.87 | 0.91 | 0.86 | 0.00 | 0.00 | 0.04 | 0.01 |
| 2160 | 571.4 | 11.607 | 0.83 | 0.90 | 0.86 | 0.93 | 0.86 | 0.00 | 0.00 | 0.06 | 0.01 |
| 2200 | 571.8 | 11.651 | 0.83 | 0.89 | 0.85 | 0.92 | 0.85 | 0.00 | 0.00 | 0.02 | 0.01 |
| 2240 | 570.6 | 11.637 | 0.83 | 0.89 | 0.89 | 0.94 | 0.86 | 0.01 | 0.00 | 0.02 | 0.01 |
| 2280 | 588.8 | 11.695 | 0.83 | 0.89 | 0.87 | 0.92 | 0.86 | 0.01 | 0.00 | 0.02 | 0.01 |
| 2320 | 614.3 | 11.721 | 0.81 | 0.89 | 0.86 | 0.91 | 0.84 | 0.01 | 0.01 | 0.07 | 0.01 |
| 2360 | 613.2 | 11.633 | 0.82 | 0.89 | 0.85 | 0.92 | 0.85 | 0.01 | 0.00 | 0.03 | 0.01 |
| 2400 | 640.6 | 11.670 | 0.81 | 0.87 | 0.86 | 0.90 | 0.84 | 0.01 | 0.00 | 0.09 | 0.01 |
| 2440 | 646.4 | 11.709 | 0.81 | 0.88 | 0.88 | 0.89 | 0.84 | 0.00 | 0.00 | 0.03 | 0.01 |
| 2480 | 671.9 | 11.771 | 0.80 | 0.87 | 0.85 | 0.90 | 0.83 | 0.00 | 0.00 | 0.09 | 0.01 |
| 2520 | 690.3 | 11.801 | 0.78 | 0.86 | 0.81 | 0.90 | 0.81 | 0.01 | 0.01 | 0.09 | 0.01 |
| 2560 | 681.7 | 11.724 | 0.78 | 0.86 | 0.81 | 0.90 | 0.82 | 0.01 | 0.00 | 0.18 | 0.01 |
| 2600 | 712.5 | 11.892 | 0.78 | 0.86 | 0.87 | 0.88 | 0.82 | 0.01 | 0.01 | 0.10 | 0.02 |
| 2640 | 716.2 | 11.893 | 0.78 | 0.86 | 0.76 | 0.80 | 0.81 | 0.01 | 0.01 | 0.32 | 0.50 |
| 2680 | 734.0 | 11.834 | 0.77 | 0.85 | 0.65 | 0.74 | 0.79 | 0.02 | 0.01 | 1.58 | 0.69 |
| 2720 | 738.4 | 11.879 | 0.76 | 0.85 | 0.56 | 0.70 | 0.78 | 0.02 | 0.01 | 1.97 | 1.16 |
| 2760 | 758.2 | 11.861 | 0.76 | 0.85 | 0.56 | 0.69 | 0.78 | 0.03 | 0.01 | 3.65 | 1.10 |
| 2800 | 791.1 | 11.889 | 0.75 | 0.84 | 0.54 | 0.69 | 0.77 | 0.02 | 0.02 | 1.79 | 0.41 |
| 2840 | 778.7 | 12.016 | 0.76 | 0.84 | 0.62 | 0.70 | 0.78 | 0.02 | 0.01 | 0.28 | 0.48 |
| 2880 | 801.6 | 11.985 | 0.74 | 0.84 | 0.60 | 0.70 | 0.77 | 0.02 | 0.01 | 1.31 | 0.03 |
| 2920 | 797.7 | 11.970 | 0.76 | 0.84 | 0.65 | 0.69 | 0.78 | 0.01 | 0.01 | 0.13 | 0.02 |
| 2960 | 805.1 | 11.979 | 0.73 | 0.83 | 0.62 | 0.70 | 0.76 | 0.02 | 0.01 | 0.14 | 0.02 |
| 3000 | 819.1 | 11.937 | 0.74 | 0.83 | 0.64 | 0.60 | 0.76 | 0.04 | 0.01 | 0.13 | 0.43 |
| 3040 | 885.6 | 12.122 | 0.69 | 0.78 | 0.62 | 0.66 | 0.72 | 0.20 | 0.03 | 2.10 | 3.06 |
| 3080 | 893.8 | 12.304 | 0.68 | 0.75 | 0.52 | 0.45 | 0.69 | 0.17 | 0.10 | 2.48 | 1.54 |
| 3120 | 940.3 | 12.526 | 0.57 | 0.64 | 0.34 | 0.36 | 0.57 | 0.58 | 0.27 | 2.43 | 2.18 |
| 3160 | 1019.0 | 13.466 | 0.16 | 0.25 | 0.24 | 0.16 | 0.19 | 2.56 | 1.72 | 1.89 | 3.03 |
| 3200 | 1046.8 | 13.758 | 0.03 | 0.02 | 0.10 | 0.05 | 0.03 | 6.47 | 4.66 | 9.51 | 5.47 |
| 3240 | 1073.9 | 13.892 | 0.02 | 0.01 | 0.12 | 0.07 | 0.02 | 7.53 | 5.27 | 10.54 | 6.01 |
| 3280 | 1121.0 | 14.213 | 0.00 | 0.00 | 0.05 | -0.02 | 0.00 | 7.54 | 6.56 | 9.20 | 9.44 |
| 3320 | 1121.4 | 14.524 | 0.01 | 0.00 | 0.03 | -0.02 | 0.00 | 8.07 | 8.52 | 10.69 | 11.08 |

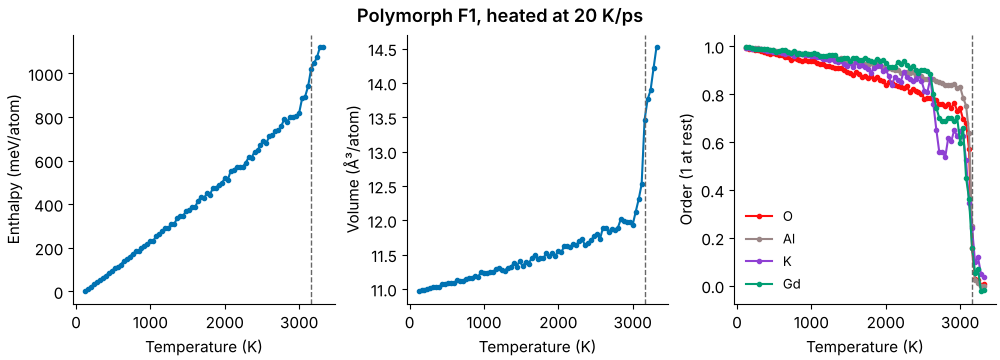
The enthalpy (from the first point), volume and each element's order as polymorph F1 is heated at 20 K/ps in the learned potential. The dashed line, at 3160 K, is where the order's mean over the atoms falls under 0.25 for good.

Heated at 20 K/ps, the crystal lost its order at about 3160 K and flowed from there. A perfect crystal with no surface superheats at this rate, so it would melt below where it flowed.

Another run, with the order's mean over the atoms, and the least move among the elements:

| T (K) | Enthalpy (meV/atom) | V (Å³/atom) | Mean order | Move |
| --- | --- | --- | --- | --- |
| 120 | 0.0 | 10.977 | 0.99 | 0.00 |
| 160 | 9.9 | 10.974 | 0.99 | 0.00 |
| 200 | 20.3 | 10.979 | 0.99 | 0.00 |
| 240 | 30.7 | 10.981 | 0.99 | 0.00 |
| 280 | 43.4 | 11.000 | 0.98 | 0.00 |
| 320 | 53.3 | 11.014 | 0.98 | 0.00 |
| 360 | 66.2 | 11.033 | 0.98 | 0.00 |
| 400 | 74.8 | 11.052 | 0.98 | 0.00 |
| 440 | 85.0 | 11.037 | 0.98 | 0.00 |
| 480 | 98.5 | 11.081 | 0.97 | 0.00 |
| 520 | 105.7 | 11.084 | 0.97 | 0.00 |
| 560 | 113.4 | 11.094 | 0.97 | 0.00 |
| 600 | 126.7 | 11.109 | 0.97 | 0.00 |
| 640 | 141.4 | 11.134 | 0.96 | 0.00 |
| 680 | 147.3 | 11.134 | 0.96 | 0.00 |
| 720 | 157.1 | 11.131 | 0.96 | 0.00 |
| 760 | 164.4 | 11.161 | 0.96 | 0.00 |
| 800 | 179.4 | 11.145 | 0.96 | 0.00 |
| 840 | 195.7 | 11.168 | 0.95 | 0.00 |
| 880 | 203.4 | 11.187 | 0.95 | 0.00 |
| 920 | 204.5 | 11.187 | 0.95 | 0.00 |
| 960 | 219.2 | 11.182 | 0.95 | 0.00 |
| 1000 | 238.7 | 11.232 | 0.94 | 0.00 |
| 1040 | 248.9 | 11.230 | 0.94 | 0.00 |
| 1080 | 252.2 | 11.215 | 0.94 | 0.00 |
| 1120 | 265.6 | 11.274 | 0.94 | 0.00 |
| 1160 | 263.0 | 11.234 | 0.94 | 0.00 |
| 1200 | 294.2 | 11.333 | 0.93 | 0.00 |
| 1240 | 298.2 | 11.309 | 0.93 | 0.00 |
| 1280 | 313.6 | 11.283 | 0.92 | 0.00 |
| 1320 | 316.7 | 11.270 | 0.93 | 0.00 |
| 1360 | 340.8 | 11.315 | 0.92 | 0.00 |
| 1400 | 338.6 | 11.301 | 0.91 | 0.00 |
| 1440 | 357.2 | 11.360 | 0.92 | 0.00 |
| 1480 | 371.4 | 11.362 | 0.91 | 0.00 |
| 1520 | 380.2 | 11.400 | 0.91 | 0.00 |
| 1560 | 383.6 | 11.403 | 0.90 | 0.00 |
| 1600 | 389.1 | 11.389 | 0.90 | 0.00 |
| 1640 | 391.8 | 11.397 | 0.91 | 0.00 |
| 1680 | 419.6 | 11.378 | 0.89 | 0.00 |
| 1720 | 432.7 | 11.518 | 0.89 | 0.00 |
| 1760 | 436.8 | 11.405 | 0.90 | 0.00 |
| 1800 | 462.0 | 11.513 | 0.89 | 0.00 |
| 1840 | 452.4 | 11.457 | 0.89 | 0.00 |
| 1880 | 476.0 | 11.510 | 0.88 | 0.00 |
| 1920 | 484.8 | 11.481 | 0.88 | 0.00 |
| 1960 | 497.0 | 11.486 | 0.88 | 0.00 |
| 2000 | 519.1 | 11.546 | 0.87 | 0.00 |
| 2040 | 532.1 | 11.585 | 0.87 | 0.00 |
| 2080 | 531.7 | 11.605 | 0.87 | 0.00 |
| 2120 | 561.9 | 11.643 | 0.86 | 0.00 |
| 2160 | 546.9 | 11.587 | 0.87 | 0.00 |
| 2200 | 550.7 | 11.586 | 0.86 | 0.00 |
| 2240 | 577.5 | 11.679 | 0.85 | 0.00 |
| 2280 | 604.0 | 11.724 | 0.85 | 0.00 |
| 2320 | 627.2 | 11.730 | 0.83 | 0.01 |
| 2360 | 612.6 | 11.687 | 0.85 | 0.00 |
| 2400 | 623.2 | 11.649 | 0.83 | 0.01 |
| 2440 | 642.6 | 11.668 | 0.83 | 0.00 |
| 2480 | 658.1 | 11.713 | 0.83 | 0.00 |
| 2520 | 660.0 | 11.723 | 0.82 | 0.00 |
| 2560 | 670.6 | 11.729 | 0.82 | 0.00 |
| 2600 | 690.1 | 11.709 | 0.82 | 0.00 |
| 2640 | 699.7 | 11.762 | 0.82 | 0.00 |
| 2680 | 743.2 | 11.895 | 0.81 | 0.01 |
| 2720 | 745.4 | 11.865 | 0.81 | 0.01 |
| 2760 | 725.2 | 11.882 | 0.82 | 0.01 |
| 2800 | 731.6 | 11.856 | 0.81 | 0.01 |
| 2840 | 767.3 | 11.937 | 0.80 | 0.01 |
| 2880 | 776.2 | 11.893 | 0.80 | 0.01 |
| 2920 | 815.8 | 11.983 | 0.74 | 0.03 |
| 2960 | 877.2 | 12.263 | 0.68 | 0.14 |
| 3000 | 880.5 | 12.147 | 0.70 | 0.10 |
| 3040 | 867.9 | 12.268 | 0.66 | 0.19 |
| 3080 | 948.2 | 12.865 | 0.46 | 0.38 |
| 3120 | 1028.9 | 13.913 | 0.09 | 2.13 |
| 3160 | 1041.9 | 14.381 | 0.01 | 5.13 |
| 3200 | 1067.6 | 14.206 | -0.01 | 5.51 |
| 3240 | 1096.2 | 14.051 | 0.00 | 6.44 |
| 3280 | 1093.4 | 14.048 | 0.01 | 6.13 |
| 3320 | 1127.8 | 14.508 | 0.00 | 7.65 |

Another run, with the order's mean over the atoms, and the least move among the elements:

| T (K) | Enthalpy (meV/atom) | V (Å³/atom) | Mean order | Move |
| --- | --- | --- | --- | --- |
| 120 | 0.0 | 10.964 | 0.99 | 0.00 |
| 160 | 9.3 | 10.972 | 0.99 | 0.00 |
| 200 | 20.3 | 10.979 | 0.99 | 0.00 |
| 240 | 30.5 | 11.012 | 0.99 | 0.00 |
| 280 | 38.3 | 10.999 | 0.99 | 0.00 |
| 320 | 48.6 | 11.008 | 0.98 | 0.00 |
| 360 | 60.5 | 11.031 | 0.98 | 0.00 |
| 400 | 73.5 | 11.040 | 0.98 | 0.00 |
| 440 | 82.8 | 11.030 | 0.98 | 0.00 |
| 480 | 94.6 | 11.071 | 0.97 | 0.00 |
| 520 | 106.1 | 11.082 | 0.97 | 0.00 |
| 560 | 110.5 | 11.075 | 0.97 | 0.00 |
| 600 | 120.3 | 11.090 | 0.97 | 0.00 |
| 640 | 134.7 | 11.098 | 0.97 | 0.00 |
| 680 | 140.9 | 11.119 | 0.97 | 0.00 |
| 720 | 159.4 | 11.159 | 0.96 | 0.00 |
| 760 | 160.2 | 11.109 | 0.96 | 0.00 |
| 800 | 176.6 | 11.137 | 0.96 | 0.00 |
| 840 | 187.4 | 11.166 | 0.95 | 0.00 |
| 880 | 202.1 | 11.191 | 0.95 | 0.00 |
| 920 | 213.3 | 11.153 | 0.94 | 0.00 |
| 960 | 226.5 | 11.213 | 0.95 | 0.00 |
| 1000 | 228.2 | 11.169 | 0.95 | 0.00 |
| 1040 | 244.2 | 11.230 | 0.94 | 0.00 |
| 1080 | 250.1 | 11.278 | 0.94 | 0.00 |
| 1120 | 264.4 | 11.229 | 0.94 | 0.00 |
| 1160 | 288.8 | 11.332 | 0.93 | 0.00 |
| 1200 | 284.8 | 11.270 | 0.93 | 0.00 |
| 1240 | 298.6 | 11.296 | 0.93 | 0.00 |
| 1280 | 312.2 | 11.282 | 0.92 | 0.00 |
| 1320 | 315.9 | 11.328 | 0.93 | 0.00 |
| 1360 | 331.2 | 11.329 | 0.92 | 0.00 |
| 1400 | 348.6 | 11.341 | 0.92 | 0.00 |
| 1440 | 357.8 | 11.356 | 0.91 | 0.00 |
| 1480 | 364.3 | 11.363 | 0.91 | 0.00 |
| 1520 | 382.3 | 11.353 | 0.91 | 0.00 |
| 1560 | 379.3 | 11.421 | 0.91 | 0.00 |
| 1600 | 404.1 | 11.483 | 0.90 | 0.00 |
| 1640 | 407.3 | 11.410 | 0.91 | 0.00 |
| 1680 | 421.8 | 11.413 | 0.90 | 0.00 |
| 1720 | 409.5 | 11.439 | 0.91 | 0.00 |
| 1760 | 417.2 | 11.401 | 0.90 | 0.00 |
| 1800 | 455.3 | 11.511 | 0.90 | 0.00 |
| 1840 | 475.6 | 11.439 | 0.88 | 0.00 |
| 1880 | 486.9 | 11.498 | 0.89 | 0.00 |
| 1920 | 484.0 | 11.525 | 0.88 | 0.00 |
| 1960 | 489.4 | 11.556 | 0.88 | 0.00 |
| 2000 | 505.6 | 11.519 | 0.87 | 0.00 |
| 2040 | 529.7 | 11.530 | 0.87 | 0.00 |
| 2080 | 537.1 | 11.604 | 0.88 | 0.00 |
| 2120 | 550.0 | 11.604 | 0.85 | 0.00 |
| 2160 | 570.7 | 11.590 | 0.84 | 0.00 |
| 2200 | 563.2 | 11.658 | 0.86 | 0.01 |
| 2240 | 579.8 | 11.601 | 0.85 | 0.00 |
| 2280 | 598.1 | 11.680 | 0.86 | 0.00 |
| 2320 | 625.3 | 11.691 | 0.84 | 0.00 |
| 2360 | 626.1 | 11.713 | 0.83 | 0.00 |
| 2400 | 650.8 | 11.730 | 0.83 | 0.00 |
| 2440 | 633.8 | 11.747 | 0.84 | 0.00 |
| 2480 | 648.1 | 11.730 | 0.84 | 0.00 |
| 2520 | 685.5 | 11.801 | 0.82 | 0.01 |
| 2560 | 703.6 | 11.806 | 0.82 | 0.00 |
| 2600 | 704.3 | 11.846 | 0.82 | 0.00 |
| 2640 | 716.9 | 11.878 | 0.82 | 0.00 |
| 2680 | 727.9 | 11.960 | 0.80 | 0.01 |
| 2720 | 756.1 | 11.922 | 0.79 | 0.01 |
| 2760 | 734.9 | 11.834 | 0.80 | 0.01 |
| 2800 | 741.3 | 11.886 | 0.79 | 0.01 |
| 2840 | 774.4 | 11.962 | 0.79 | 0.01 |
| 2880 | 780.0 | 11.872 | 0.78 | 0.01 |
| 2920 | 800.7 | 12.007 | 0.77 | 0.01 |
| 2960 | 833.3 | 11.987 | 0.76 | 0.01 |
| 3000 | 855.8 | 12.163 | 0.74 | 0.04 |
| 3040 | 848.0 | 12.134 | 0.72 | 0.08 |
| 3080 | 910.3 | 12.085 | 0.67 | 0.13 |
| 3120 | 963.8 | 12.678 | 0.53 | 0.36 |
| 3160 | 1022.8 | 13.678 | 0.16 | 1.83 |
| 3200 | 1077.6 | 13.844 | 0.03 | 4.32 |
| 3240 | 1095.4 | 14.280 | 0.03 | 4.68 |
| 3280 | 1122.1 | 14.958 | 0.01 | 4.44 |
| 3320 | 1145.9 | 14.971 | 0.01 | 6.23 |
| 3360 | 1108.2 | 14.500 | 0.01 | 5.91 |

Read in the same way, the runs give:

| Run | Order lost (K) | Flows (K) |
| --- | --- | --- |
| 1 | 3160 | 3160 |
| 2 | 3120 | 3120 |
| 3 | 3160 | 3160 |

Over 3 independent heating runs the order was lost at 3147 ± 20 K. That error is the runs' scatter, and leaves out the potential's own. It is the standard error of the mean, or half the step between rows if that is larger.

### The crystal beside its own melt

A second copy of the box was melted, and cooled to 2200 K. That melt and the crystal were each followed there for 8 ps at zero pressure. The enthalpy is from the crystal at rest. Errors are from five blocks, and are doubled, since blocks so short are correlated.

|  | Enthalpy (meV/atom) | V (Å³/atom) |
| --- | --- | --- |
| Crystal | 606.4 ± 8.8 | 11.636 ± 0.025 |
| Melt | 741.5 ± 11.4 | 13.699 ± 0.051 |

So the heat of melting at that temperature is 741.5 − 606.4 = 135 ± 14 meV per atom, and the volume changes by 13.699/11.636 − 1 = 18%. A melt that is thick at that temperature may not have had time to settle, which those errors leave out.

A surface takes away the barrier to melting, so such a melt was stacked on a slab of the crystal 26.3 Å thick, cut across the c axis where that leaves the least dipole. That gave 864 atoms, 42.9 Å long, with two interfaces of 255 Å². Copies settled for 4 ps at each temperature and then ran for 40 ps at zero pressure. Melting takes up heat and freezing gives it out, so the enthalpy shows which side grows. The table has it in meV per atom, from the mean of each run's first three values.

| Time (ps) | 1770 K | 1990 K | 2210 K | 2430 K | 2650 K | 2880 K |
| --- | --- | --- | --- | --- | --- | --- |
| 1 | -2.7 | 0.9 | 2.9 | 10.3 | -16.3 | -1.2 |
| 3 | 5.5 | -3.8 | 8.9 | -11.0 | 0.2 | -9.1 |
| 5 | -2.8 | 2.9 | -11.8 | 0.7 | 16.1 | 10.4 |
| 7 | -4.2 | -14.3 | 6.3 | -5.7 | 4.1 | 15.2 |
| 9 | -0.5 | -17.7 | 4.6 | 0.6 | 31.1 | 7.1 |
| 11 | -0.5 | -0.2 | 10.1 | -11.7 | 12.9 | 17.8 |
| 13 | 5.9 | -0.5 | 9.2 | 7.6 | 18.0 | 23.4 |
| 15 | -3.9 | -21.2 | 6.9 | 1.6 | 22.9 | 6.6 |
| 17 | -5.2 | -5.4 | 11.3 | 4.6 | 19.9 | 26.0 |
| 19 | -2.7 | -16.3 | -5.1 | 9.5 | 55.4 | 17.8 |
| 21 | -4.7 | -3.4 | 8.2 | 16.5 | 85.4 | 27.0 |
| 23 | -3.1 | -5.6 | 14.6 | 14.7 | 70.8 | 29.3 |
| 25 | -0.6 | -0.1 | 0.6 | 28.1 | 82.6 | 51.7 |
| 27 | -2.8 | 6.3 | -7.0 | 10.3 | 85.7 | 41.3 |
| 29 | -3.5 | 0.9 | 5.7 | 19.9 | 71.8 | 52.3 |
| 31 | -7.3 | -7.3 | -0.6 | 4.8 | 71.0 | 42.4 |
| 33 | 0.6 | -12.1 | -12.2 | 22.1 | 46.0 | 38.8 |
| 35 | -5.0 | -5.9 | -0.7 | 26.0 | 59.2 | 27.8 |
| 37 | -2.1 | -21.9 | -7.0 | 14.1 | 68.0 | 37.8 |
| 39 | 1.3 | -6.9 | -10.0 | 23.5 | 53.0 | 16.8 |

The mean of the last three values, over the heat of melting of 135 meV per atom, is the run's rise, which is about the share of the box that melted between those times. It misses what melted sooner, so it can be small in a hot run whose slab has gone. Its error is from the scatter between successive values, taken 1.6 times since they are correlated. The table also gives the share of each element's atoms in the slab that ended within 1.5 Å of where they began, and the share of the melt's atoms within 0.7 Å of the crystal's lattice, carried on beyond its faces, at the start and at the end. A run melts if its rise is over 6% and over twice its error. If instead no element kept 30% of its places, its slab counts as gone, by melting while it settled, provided that a colder run melted. Otherwise it has only left its places, as sliding would do too. It grows if half the melt ends on the lattice, or if the enthalpy fell by 6% and the share on the lattice rose by 10 points, since a cold melt also gives out heat by relaxing.

| T (K) | Rise (%) | O kept (%) | Al kept (%) | K kept (%) | Gd kept (%) | Melt on the lattice (%) | Verdict |
| --- | --- | --- | --- | --- | --- | --- | --- |
| 1770 | -1 ± 3 | 99 | 97 | 88 | 96 | 9 to 12 | steady |
| 1990 | -9 ± 8 | 98 | 97 | 75 | 92 | 8 to 7 | steady |
| 2210 | -4 ± 7 | 98 | 97 | 67 | 79 | 8 to 10 | steady |
| 2430 | 16 ± 8 | 74 | 76 | 46 | 75 | 5 to 6 | steady |
| 2650 | 44 ± 11 | 3 | 5 | 4 | 8 | 6 to 5 | melts |
| 2880 | 20 ± 9 | 1 | 2 | 0 | 0 | 6 to 7 | melts |

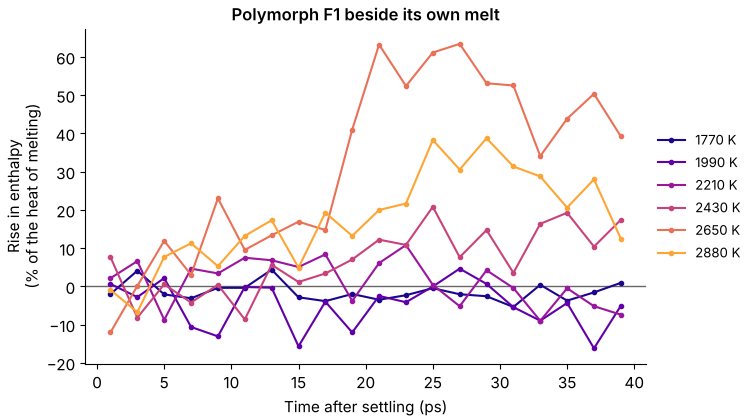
The enthalpy of a box of polymorph F1 and its melt against time, at 6 temperatures, from each run's start and as a share of the heat of melting. A rising line is melting, and a falling one is growth or a relaxing melt. A level line is a slab that neither melts nor grows, or one that has already gone.

Beside its own melt it melted from 2650 K, and at 2430 K did not clearly melt in 40 ps. It was never seen to grow, so the melting point may be well below 2650 K, and below runs in which the slab stood. A complex crystal grows far more slowly than it melts, and a slab this thin can melt a little below the bulk. This is melting to a liquid of the same composition, and a real sample may first split into other compounds, which takes longer than any of these runs.

### Runs at fixed temperatures

Independent runs began from the crystal at rest. Each settled for 10 ps and was measured for 20 ps at zero pressure, and then ran for 20 ps in its mean cell with a weak thermostat, so that the vibrations are undisturbed. The temperatures were chosen from the runs above. The enthalpy is measured from the crystal at rest, and errors are from five blocks.

| T set (K) | T found (K) | Enthalpy (meV/atom) | V (Å³/atom) | a (Å) | b (Å) | c (Å) | α (°) | β (°) | γ (°) |
| --- | --- | --- | --- | --- | --- | --- | --- | --- | --- |
| 300 | 300 | 78.2 ± 1.0 | 11.021 ± 0.003 | 4.855 ± 0.002 | 8.403 ± 0.001 | 12.968 ± 0.005 | 90.02 ± 0.03 | 90.01 ± 0.03 | 90.08 ± 0.02 |
| 775 | 761 | 200.6 ± 1.4 | 11.154 ± 0.004 | 4.878 ± 0.002 | 8.438 ± 0.004 | 13.009 ± 0.007 | 90.07 ± 0.05 | 90.03 ± 0.08 | 90.13 ± 0.05 |
| 1250 | 1264 | 337.2 ± 2.6 | 11.294 ± 0.007 | 4.900 ± 0.003 | 8.470 ± 0.005 | 13.063 ± 0.009 | 89.95 ± 0.07 | 90.10 ± 0.12 | 90.09 ± 0.02 |
| 1750 | 1744 | 472.5 ± 0.7 | 11.464 ± 0.010 | 4.933 ± 0.008 | 8.509 ± 0.009 | 13.112 ± 0.005 | 89.99 ± 0.19 | 89.84 ± 0.22 | 90.00 ± 0.04 |
| 2225 | 2227 | 613.5 ± 2.1 | 11.639 ± 0.008 | 4.955 ± 0.007 | 8.561 ± 0.014 | 13.175 ± 0.012 | 89.87 ± 0.19 | 89.74 ± 0.13 | 89.90 ± 0.16 |

A run that is still changing shows a drift. These are successive tenths of each measured stretch, as the enthalpy in meV per atom and V in Å³ per atom.

| Tenth | 300 K | 775 K | 1250 K | 1750 K | 2225 K |
| --- | --- | --- | --- | --- | --- |
| 1 | 79.4, 11.025 | 206.2, 11.168 | 334.5, 11.308 | 457.9, 11.434 | 631.4, 11.618 |
| 2 | 77.5, 11.026 | 197.2, 11.132 | 337.5, 11.314 | 484.8, 11.459 | 604.1, 11.669 |
| 3 | 74.3, 11.020 | 199.9, 11.159 | 342.7, 11.293 | 474.2, 11.527 | 613.7, 11.653 |
| 4 | 77.1, 11.022 | 201.3, 11.125 | 347.1, 11.285 | 473.5, 11.423 | 618.1, 11.650 |
| 5 | 78.5, 11.003 | 199.3, 11.140 | 336.0, 11.313 | 477.4, 11.515 | 618.3, 11.572 |
| 6 | 83.5, 11.030 | 194.6, 11.178 | 347.0, 11.305 | 462.9, 11.475 | 613.5, 11.644 |
| 7 | 81.4, 11.028 | 200.3, 11.170 | 335.9, 11.302 | 466.0, 11.424 | 601.6, 11.552 |
| 8 | 77.5, 11.029 | 196.7, 11.139 | 329.2, 11.259 | 481.9, 11.454 | 610.8, 11.730 |
| 9 | 75.6, 11.010 | 201.6, 11.161 | 337.0, 11.275 | 473.9, 11.489 | 615.6, 11.669 |
| 10 | 77.6, 11.021 | 209.0, 11.171 | 324.9, 11.284 | 472.1, 11.444 | 608.2, 11.634 |

Straight lines were put through the runs at 300, 775, 1250, 1750 and 2225 K. They take the two coldest runs, and further ones for as long as the framework stands, no element diffuses and the relaxed frame stays within 3 meV per atom of the coldest's (below). A line's slope is Σ (T − T̄) y / Σ (T − T̄)², where T is the temperature found and Σ (T − T̄)² = 2339959 K². With y = ln V, the volume's expansion is 66.044/2339959 = 28 ± 1 × 10⁻⁶/K. The same for a, b and c gives 11 ± 1, 9 ± 1 and 8 ± 1 × 10⁻⁶/K. With y the enthalpy in meV, the heat capacity is 649445/2339959 = 0.2775 meV/K per atom, or 3.22 ± 0.04 k. The errors are from the blocks' errors, or from the points' scatter about the line where that is larger. These are means over that range with classical nuclei, and a classical harmonic crystal has exactly 3 k.

### Whether it survives

The last frame of each run was relaxed at 0 K, cell and all. A crystal that only vibrated returns to its starting energy, one that gathered defects ends above it, and an end below it is a lower structure or distortion that this box can hold. The framework counts as standing if the order's mean over the atoms is over 0.2 and some element's is over 0.3.

| T (K) | O order | Al order | K order | Gd order | Mean order | Relaxed energy (meV/atom) | Relaxed V (Å³/atom) | Atoms off their sites |
| --- | --- | --- | --- | --- | --- | --- | --- | --- |
| 300 | 0.98 | 0.99 | 0.99 | 0.99 | 0.98 | 0.0 | 10.930 | 0 |
| 775 | 0.95 | 0.97 | 0.97 | 0.98 | 0.96 | 0.0 | 10.930 | 0 |
| 1250 | 0.92 | 0.95 | 0.95 | 0.95 | 0.93 | 0.0 | 10.930 | 0 |
| 1750 | 0.88 | 0.92 | 0.91 | 0.94 | 0.90 | 0.0 | 10.930 | 0 |
| 2225 | 0.83 | 0.90 | 0.88 | 0.92 | 0.86 | 0.0 | 10.930 | 0 |

The framework stood for 50 ps at 300, 775, 1250, 1750 and 2225 K. Relaxed at 0 K, the last frame from 300, 775, 1250, 1750 and 2225 K returned to the starting structure. No element's own diffusion was resolved while the framework stood.

### Thermal motion

The atoms' paths were followed over the last 40 ps of each run.

The mean squared displacement of O, in Å²:

| Time (ps) | 300 K | 775 K | 1250 K | 1750 K | 2225 K |
| --- | --- | --- | --- | --- | --- |
| 0.05 | 0.028 | 0.073 | 0.121 | 0.174 | 0.235 |
| 0.10 | 0.031 | 0.081 | 0.137 | 0.198 | 0.280 |
| 0.15 | 0.028 | 0.074 | 0.127 | 0.185 | 0.269 |
| 0.25 | 0.027 | 0.070 | 0.119 | 0.175 | 0.259 |
| 0.45 | 0.025 | 0.067 | 0.115 | 0.171 | 0.242 |
| 0.75 | 0.026 | 0.067 | 0.117 | 0.174 | 0.254 |
| 1.35 | 0.027 | 0.071 | 0.119 | 0.174 | 0.251 |
| 2.30 | 0.026 | 0.070 | 0.119 | 0.177 | 0.249 |
| 4.00 | 0.026 | 0.072 | 0.119 | 0.173 | 0.248 |
| 6.00 | 0.026 | 0.069 | 0.123 | 0.177 | 0.247 |
| 8.00 | 0.026 | 0.070 | 0.119 | 0.172 | 0.250 |
| 10.00 | 0.027 | 0.072 | 0.117 | 0.172 | 0.242 |
| 12.00 | 0.027 | 0.072 | 0.122 | 0.175 | 0.250 |
| 14.00 | 0.026 | 0.071 | 0.120 | 0.175 | 0.248 |
| 16.00 | 0.025 | 0.069 | 0.120 | 0.163 | 0.252 |

The mean squared displacement of Al, in Å²:

| Time (ps) | 300 K | 775 K | 1250 K | 1750 K | 2225 K |
| --- | --- | --- | --- | --- | --- |
| 0.05 | 0.019 | 0.050 | 0.086 | 0.125 | 0.169 |
| 0.10 | 0.018 | 0.049 | 0.086 | 0.129 | 0.190 |
| 0.15 | 0.018 | 0.050 | 0.087 | 0.128 | 0.188 |
| 0.25 | 0.017 | 0.046 | 0.081 | 0.122 | 0.184 |
| 0.45 | 0.016 | 0.043 | 0.075 | 0.113 | 0.164 |
| 0.75 | 0.016 | 0.042 | 0.077 | 0.119 | 0.177 |
| 1.35 | 0.016 | 0.046 | 0.079 | 0.117 | 0.175 |
| 2.30 | 0.016 | 0.044 | 0.079 | 0.120 | 0.172 |
| 4.00 | 0.015 | 0.045 | 0.076 | 0.119 | 0.172 |
| 6.00 | 0.016 | 0.046 | 0.077 | 0.120 | 0.175 |
| 8.00 | 0.016 | 0.043 | 0.076 | 0.120 | 0.171 |
| 10.00 | 0.016 | 0.045 | 0.077 | 0.119 | 0.173 |
| 12.00 | 0.016 | 0.048 | 0.078 | 0.117 | 0.179 |
| 14.00 | 0.016 | 0.045 | 0.080 | 0.113 | 0.180 |
| 16.00 | 0.015 | 0.044 | 0.075 | 0.116 | 0.169 |

The mean squared displacement of K, in Å²:

| Time (ps) | 300 K | 775 K | 1250 K | 1750 K | 2225 K |
| --- | --- | --- | --- | --- | --- |
| 0.05 | 0.040 | 0.102 | 0.156 | 0.229 | 0.287 |
| 0.10 | 0.092 | 0.235 | 0.363 | 0.541 | 0.680 |
| 0.15 | 0.093 | 0.241 | 0.384 | 0.605 | 0.795 |
| 0.25 | 0.032 | 0.096 | 0.182 | 0.356 | 0.606 |
| 0.45 | 0.072 | 0.185 | 0.309 | 0.517 | 0.712 |
| 0.75 | 0.060 | 0.156 | 0.272 | 0.472 | 0.700 |
| 1.35 | 0.068 | 0.164 | 0.262 | 0.444 | 0.669 |
| 2.30 | 0.048 | 0.149 | 0.262 | 0.444 | 0.681 |
| 4.00 | 0.054 | 0.155 | 0.259 | 0.439 | 0.716 |
| 6.00 | 0.059 | 0.161 | 0.240 | 0.482 | 0.669 |
| 8.00 | 0.057 | 0.155 | 0.266 | 0.424 | 0.718 |
| 10.00 | 0.053 | 0.158 | 0.256 | 0.458 | 0.649 |
| 12.00 | 0.053 | 0.140 | 0.234 | 0.459 | 0.668 |
| 14.00 | 0.055 | 0.164 | 0.270 | 0.424 | 0.693 |
| 16.00 | 0.061 | 0.146 | 0.240 | 0.429 | 0.681 |

The mean squared displacement of Gd, in Å²:

| Time (ps) | 300 K | 775 K | 1250 K | 1750 K | 2225 K |
| --- | --- | --- | --- | --- | --- |
| 0.05 | 0.010 | 0.029 | 0.045 | 0.064 | 0.081 |
| 0.10 | 0.033 | 0.092 | 0.143 | 0.203 | 0.259 |
| 0.15 | 0.054 | 0.150 | 0.233 | 0.330 | 0.426 |
| 0.25 | 0.058 | 0.157 | 0.244 | 0.349 | 0.479 |
| 0.45 | 0.022 | 0.059 | 0.096 | 0.146 | 0.225 |
| 0.75 | 0.042 | 0.109 | 0.166 | 0.243 | 0.361 |
| 1.35 | 0.036 | 0.096 | 0.153 | 0.219 | 0.364 |
| 2.30 | 0.037 | 0.109 | 0.169 | 0.228 | 0.374 |
| 4.00 | 0.034 | 0.098 | 0.150 | 0.224 | 0.382 |
| 6.00 | 0.037 | 0.101 | 0.155 | 0.223 | 0.359 |
| 8.00 | 0.039 | 0.110 | 0.153 | 0.220 | 0.360 |
| 10.00 | 0.039 | 0.102 | 0.163 | 0.225 | 0.344 |
| 12.00 | 0.040 | 0.098 | 0.173 | 0.216 | 0.367 |
| 14.00 | 0.037 | 0.098 | 0.170 | 0.223 | 0.358 |
| 16.00 | 0.037 | 0.102 | 0.147 | 0.204 | 0.351 |

U is the variance of an atom's position along one direction, for the atoms that kept to one site, with their mean position over each picosecond within 1 Å of it, and B = 8π²U is the thermal factor that diffraction would measure. Their errors are from the scatter among copies of one site, and from how far the run was off its temperature, and are doubled, since the copies don't move independently. The counts and the furthest move compare an atom's mean position in the last picosecond with that in the first, so they leave out vibration and fast turning. D is a sixth of the slope of the mean squared displacement, between a tenth and four tenths of the run. It is resolved if it's over three times its error, from resampling the atoms, and ten atoms went beyond 2 Å, or if it's over twice its error and five went beyond 6 Å. The element then diffuses if two went beyond 6 Å, and otherwise D is an upper limit. Short of that, it changes place if any atom went beyond 2 Å, and strays if over a quarter of its atoms didn't keep to one site. Otherwise it vibrates, off its site if half its atoms ended over 0.5 Å from any.

| T (K) | Element | Atoms | Kept one site | Median from a site (Å) | U (Å²) | B (Å²) | Over 2 Å | Over 6 Å | Furthest (Å) | D (cm²/s) | Verdict |
| --- | --- | --- | --- | --- | --- | --- | --- | --- | --- | --- | --- |
| 300 | O | 168 | 168 | 0.01 | 0.0044 ± 0.0001 | 0.35 ± 0.01 | 0 | 0 | 0.1 | not resolved | vibrates |
| 300 | Al | 96 | 96 | 0.01 | 0.0027 ± 0.0001 | 0.21 ± 0.01 | 0 | 0 | 0.0 | not resolved | vibrates |
| 300 | K | 12 | 12 | 0.01 | 0.0097 ± 0.0009 | 0.76 ± 0.07 | 0 | 0 | 0.1 | not resolved | vibrates |
| 300 | Gd | 12 | 12 | 0.02 | 0.0061 ± 0.0003 | 0.48 ± 0.03 | 0 | 0 | 0.0 | not resolved | vibrates |
| 775 | O | 168 | 168 | 0.03 | 0.0116 ± 0.0004 | 0.92 ± 0.03 | 0 | 0 | 0.1 | not resolved | vibrates |
| 775 | Al | 96 | 96 | 0.02 | 0.0074 ± 0.0003 | 0.58 ± 0.02 | 0 | 0 | 0.1 | not resolved | vibrates |
| 775 | K | 12 | 12 | 0.03 | 0.0257 ± 0.0018 | 2.03 ± 0.15 | 0 | 0 | 0.1 | not resolved | vibrates |
| 775 | Gd | 12 | 12 | 0.02 | 0.0168 ± 0.0008 | 1.33 ± 0.06 | 0 | 0 | 0.1 | not resolved | vibrates |
| 1250 | O | 168 | 168 | 0.03 | 0.0197 ± 0.0004 | 1.56 ± 0.04 | 0 | 0 | 0.1 | not resolved | vibrates |
| 1250 | Al | 96 | 96 | 0.02 | 0.0130 ± 0.0003 | 1.03 ± 0.02 | 0 | 0 | 0.1 | not resolved | vibrates |
| 1250 | K | 12 | 12 | 0.05 | 0.0422 ± 0.0028 | 3.34 ± 0.22 | 0 | 0 | 0.2 | not resolved | vibrates |
| 1250 | Gd | 12 | 12 | 0.05 | 0.0264 ± 0.0014 | 2.08 ± 0.11 | 0 | 0 | 0.1 | not resolved | vibrates |
| 1750 | O | 168 | 168 | 0.05 | 0.0290 ± 0.0003 | 2.29 ± 0.02 | 0 | 0 | 0.3 | not resolved | vibrates |
| 1750 | Al | 96 | 96 | 0.03 | 0.0196 ± 0.0002 | 1.55 ± 0.02 | 0 | 0 | 0.1 | not resolved | vibrates |
| 1750 | K | 12 | 12 | 0.07 | 0.0725 ± 0.0054 | 5.72 ± 0.43 | 0 | 0 | 0.2 | not resolved | vibrates |
| 1750 | Gd | 12 | 12 | 0.05 | 0.0381 ± 0.0012 | 3.01 ± 0.10 | 0 | 0 | 0.2 | not resolved | vibrates |
| 2225 | O | 168 | 168 | 0.06 | 0.0418 ± 0.0003 | 3.30 ± 0.02 | 0 | 0 | 0.3 | not resolved | vibrates |
| 2225 | Al | 96 | 96 | 0.04 | 0.0290 ± 0.0002 | 2.29 ± 0.02 | 0 | 0 | 0.2 | not resolved | vibrates |
| 2225 | K | 12 | 9 | 0.07 | 0.1031 ± 0.0082 | 8.14 ± 0.65 | 0 | 0 | 0.3 | not resolved | vibrates |
| 2225 | Gd | 12 | 10 | 0.07 | 0.0520 ± 0.0020 | 4.11 ± 0.16 | 0 | 0 | 0.2 | not resolved | vibrates |

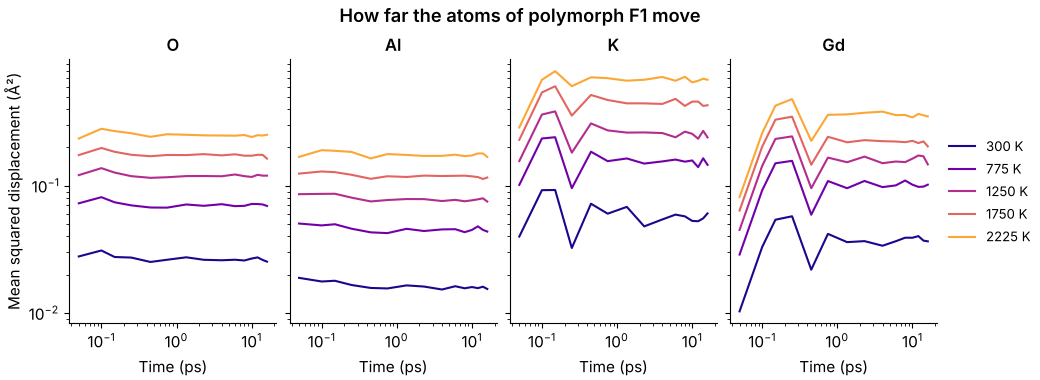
Each element's mean squared displacement against time in polymorph F1, with no defects put in. A level line is bounded motion, such as vibration or a group's turning, and one that keeps rising is hopping, diffusion or the sliding of layers or chains.

### Radial distributions

g(r) is the density of one element's atoms at a distance r from another's, over their mean density. It was gathered in the mean cell in steps of 0.05 Å, and is printed in steps of 0.1 Å from the first that isn't empty.

At 300 K:

| r (Å) | O–O | O–Al | O–K | O–Gd | Al–Al | Al–K | Al–Gd | K–K | K–Gd | Gd–Gd |
| --- | --- | --- | --- | --- | --- | --- | --- | --- | --- | --- |
| 1.65 | 0 | 0.60 | 0 | 0 | 0 | 0 | 0 | 0 | 0 | 0 |
| 1.75 | 0 | 8.13 | 0 | 0 | 0 | 0 | 0 | 0 | 0 | 0 |
| 1.85 | 0 | 7.05 | 0 | 0 | 0 | 0 | 0 | 0 | 0 | 0 |
| 1.95 | 0 | 5.25 | 0 | 0 | 0 | 0 | 0 | 0 | 0 | 0 |
| 2.05 | 0 | 1.02 | 0 | 0 | 0 | 0 | 0 | 0 | 0 | 0 |
| 2.15 | 0 | 0.06 | 0 | 0.05 | 0 | 0 | 0 | 0 | 0 | 0 |
| 2.25 | 0 | 0.01 | 0 | 0.86 | 0 | 0 | 0 | 0 | 0 | 0 |
| 2.35 | 0.01 | 0 | 0 | 1.95 | 0 | 0 | 0 | 0 | 0 | 0 |
| 2.45 | 0.34 | 0 | 0.05 | 3.02 | 0 | 0 | 0 | 0 | 0 | 0 |
| 2.55 | 2.41 | 0 | 0.85 | 5.09 | 0 | 0 | 0 | 0 | 0 | 0 |
| 2.65 | 4.25 | 0 | 3.49 | 5.06 | 0.11 | 0 | 0 | 0 | 0 | 0 |
| 2.75 | 4.99 | 0.04 | 5.02 | 2.66 | 2.19 | 0 | 0 | 0 | 0 | 0 |
| 2.85 | 3.61 | 0.19 | 3.14 | 0.90 | 2.53 | 0 | 0 | 0 | 0 | 0 |
| 2.95 | 1.93 | 0.53 | 1.58 | 0.35 | 0.48 | 0.01 | 0.01 | 0 | 0 | 0 |
| 3.05 | 0.93 | 1.02 | 1.18 | 0.18 | 2.60 | 0.28 | 0.80 | 0 | 0 | 0 |
| 3.15 | 0.16 | 1.29 | 0.80 | 0.06 | 7.10 | 2.66 | 4.00 | 0 | 0 | 0 |
| 3.25 | 0.02 | 1.28 | 0.46 | 0.03 | 5.66 | 6.60 | 6.82 | 0 | 0 | 0 |
| 3.35 | 0.10 | 1.36 | 0.24 | 0.01 | 1.55 | 6.69 | 5.59 | 0 | 0 | 0 |
| 3.45 | 0.25 | 1.58 | 0.09 | 0 | 0.73 | 2.50 | 2.07 | 0 | 0 | 0 |
| 3.55 | 0.28 | 0.93 | 0.04 | 0 | 0.09 | 0.47 | 0.27 | 0 | 0 | 0 |
| 3.65 | 0.37 | 0.16 | 0.17 | 0.01 | 0 | 0.06 | 0.04 | 0 | 0 | 0 |
| 3.75 | 0.90 | 0.01 | 0.70 | 0.21 | 0 | 0 | 0 | 0 | 0 | 0 |
| 3.85 | 0.95 | 0.01 | 1.59 | 0.98 | 0 | 0.01 | 0 | 0 | 0 | 0 |
| 3.95 | 0.48 | 0.23 | 1.87 | 1.84 | 0 | 0.16 | 0.06 | 0 | 0 | 0 |
| 4.05 | 0.42 | 1.12 | 1.12 | 1.78 | 0 | 1.04 | 0.67 | 0 | 0 | 0 |
| 4.15 | 0.52 | 1.65 | 0.32 | 0.72 | 0 | 2.58 | 2.35 | 0 | 0 | 0 |
| 4.25 | 0.49 | 2.53 | 0.07 | 0.12 | 0 | 3.15 | 3.42 | 0 | 0 | 0 |
| 4.35 | 0.47 | 3.19 | 0.15 | 0.20 | 0 | 1.58 | 1.83 | 0.04 | 0.04 | 0 |
| 4.45 | 0.63 | 2.00 | 0.79 | 0.87 | 0 | 0.33 | 0.43 | 0.07 | 0.34 | 0.04 |
| 4.55 | 0.87 | 1.01 | 1.80 | 1.78 | 0.01 | 0.03 | 0.03 | 0.61 | 1.76 | 0.37 |
| 4.65 | 1.32 | 0.44 | 2.29 | 2.25 | 0.26 | 0 | 0 | 2.07 | 4.24 | 1.10 |
| 4.75 | 2.38 | 0.50 | 2.34 | 2.76 | 1.53 | 0 | 0 | 3.67 | 7.87 | 4.06 |
| 4.85 | 2.85 | 0.79 | 2.28 | 2.59 | 3.03 | 0 | 0 | 4.75 | 8.43 | 6.50 |
| 4.95 | 1.72 | 1.07 | 1.62 | 1.33 | 1.60 | 0 | 0 | 4.08 | 7.00 | 4.47 |
| 5.05 | 1.03 | 1.02 | 0.69 | 0.44 | 0.27 | 0 | 0 | 2.01 | 4.18 | 1.07 |
| 5.15 | 1.16 | 0.51 | 0.27 | 0.57 | 0.01 | 0 | 0 | 0.53 | 1.63 | 0.27 |
| 5.25 | 1.20 | 0.22 | 0.40 | 1.03 | 0 | 0.06 | 0.01 | 0.03 | 0.25 | 0 |
| 5.35 | 0.81 | 0.22 | 0.86 | 1.06 | 0.01 | 0.53 | 0.31 | 0.02 | 0.07 | 0 |
| 5.45 | 0.69 | 0.35 | 1.14 | 0.84 | 0.22 | 1.67 | 1.27 | 0.02 | 0.01 | 0 |
| 5.55 | 0.72 | 0.54 | 0.83 | 0.45 | 1.40 | 2.06 | 2.26 | 0 | 0 | 0 |
| 5.65 | 0.75 | 0.83 | 0.43 | 0.14 | 3.27 | 1.76 | 2.15 | 0 | 0 | 0 |
| 5.75 | 0.66 | 1.29 | 0.41 | 0.09 | 4.76 | 2.82 | 3.29 | 0 | 0 | 0 |
| 5.85 | 0.49 | 1.77 | 0.88 | 0.38 | 3.62 | 4.32 | 4.24 | 0 | 0 | 0 |
| 5.95 | 0.45 | 1.59 | 1.90 | 0.95 | 1.53 | 3.65 | 3.46 | 0 | 0 | 0 |

At 775 K:

| r (Å) | O–O | O–Al | O–K | O–Gd | Al–Al | Al–K | Al–Gd | K–K | K–Gd | Gd–Gd |
| --- | --- | --- | --- | --- | --- | --- | --- | --- | --- | --- |
| 1.55 | 0 | 0.01 | 0 | 0 | 0 | 0 | 0 | 0 | 0 | 0 |
| 1.65 | 0 | 1.48 | 0 | 0 | 0 | 0 | 0 | 0 | 0 | 0 |
| 1.75 | 0 | 6.96 | 0 | 0 | 0 | 0 | 0 | 0 | 0 | 0 |
| 1.85 | 0 | 6.97 | 0 | 0 | 0 | 0 | 0 | 0 | 0 | 0 |
| 1.95 | 0 | 4.49 | 0 | 0 | 0 | 0 | 0 | 0 | 0 | 0 |
| 2.05 | 0 | 1.68 | 0 | 0.02 | 0 | 0 | 0 | 0 | 0 | 0 |
| 2.15 | 0 | 0.46 | 0 | 0.29 | 0 | 0 | 0 | 0 | 0 | 0 |
| 2.25 | 0 | 0.10 | 0 | 1.16 | 0 | 0 | 0 | 0 | 0 | 0 |
| 2.35 | 0.09 | 0.02 | 0.07 | 2.59 | 0 | 0 | 0 | 0 | 0 | 0 |
| 2.45 | 0.69 | 0.01 | 0.40 | 3.53 | 0 | 0 | 0 | 0 | 0 | 0 |
| 2.55 | 2.28 | 0.01 | 1.72 | 3.91 | 0.02 | 0 | 0 | 0 | 0 | 0 |
| 2.65 | 3.84 | 0.04 | 3.07 | 3.50 | 0.40 | 0 | 0 | 0 | 0 | 0 |
| 2.75 | 4.31 | 0.11 | 3.64 | 2.45 | 1.71 | 0 | 0 | 0 | 0 | 0 |
| 2.85 | 3.59 | 0.26 | 2.84 | 1.42 | 2.10 | 0.05 | 0.02 | 0 | 0 | 0 |
| 2.95 | 2.24 | 0.53 | 2.01 | 0.73 | 1.49 | 0.27 | 0.22 | 0 | 0 | 0 |
| 3.05 | 1.15 | 0.86 | 1.31 | 0.36 | 2.91 | 1.21 | 1.63 | 0 | 0 | 0 |
| 3.15 | 0.42 | 1.13 | 0.72 | 0.20 | 5.40 | 3.28 | 3.99 | 0 | 0 | 0 |
| 3.25 | 0.14 | 1.29 | 0.55 | 0.11 | 4.98 | 4.56 | 5.11 | 0 | 0 | 0 |
| 3.35 | 0.13 | 1.38 | 0.35 | 0.06 | 2.72 | 4.55 | 4.46 | 0 | 0 | 0 |
| 3.45 | 0.20 | 1.33 | 0.26 | 0.04 | 1.06 | 3.20 | 2.51 | 0 | 0 | 0 |
| 3.55 | 0.26 | 0.97 | 0.26 | 0.03 | 0.28 | 1.39 | 1.25 | 0 | 0 | 0 |
| 3.65 | 0.46 | 0.41 | 0.47 | 0.17 | 0.04 | 0.62 | 0.34 | 0 | 0 | 0 |
| 3.75 | 0.75 | 0.11 | 0.76 | 0.47 | 0 | 0.24 | 0.14 | 0 | 0 | 0 |
| 3.85 | 0.81 | 0.09 | 1.14 | 0.94 | 0 | 0.25 | 0.10 | 0 | 0 | 0 |
| 3.95 | 0.62 | 0.35 | 1.25 | 1.24 | 0 | 0.51 | 0.39 | 0 | 0 | 0 |
| 4.05 | 0.50 | 0.95 | 1.02 | 1.30 | 0 | 1.22 | 1.06 | 0 | 0 | 0 |
| 4.15 | 0.46 | 1.66 | 0.70 | 0.98 | 0 | 1.91 | 1.77 | 0.08 | 0.04 | 0 |
| 4.25 | 0.48 | 2.33 | 0.39 | 0.59 | 0 | 2.11 | 2.20 | 0.23 | 0.12 | 0 |
| 4.35 | 0.54 | 2.62 | 0.50 | 0.59 | 0 | 1.59 | 1.82 | 0.49 | 0.43 | 0.15 |
| 4.45 | 0.64 | 2.12 | 0.92 | 0.97 | 0.01 | 0.85 | 1.00 | 0.72 | 1.49 | 0.36 |
| 4.55 | 0.91 | 1.30 | 1.52 | 1.47 | 0.08 | 0.35 | 0.37 | 1.41 | 3.03 | 1.16 |
| 4.65 | 1.39 | 0.74 | 1.99 | 2.03 | 0.46 | 0.12 | 0.09 | 1.77 | 4.07 | 2.00 |
| 4.75 | 2.03 | 0.60 | 2.07 | 2.33 | 1.36 | 0.02 | 0.03 | 2.48 | 5.65 | 2.51 |
| 4.85 | 2.34 | 0.76 | 1.92 | 2.17 | 2.04 | 0 | 0 | 2.99 | 5.72 | 3.92 |
| 4.95 | 1.97 | 0.90 | 1.49 | 1.50 | 1.75 | 0 | 0 | 2.58 | 5.28 | 3.51 |
| 5.05 | 1.38 | 0.89 | 1.01 | 1.10 | 0.80 | 0.01 | 0 | 1.90 | 4.69 | 2.17 |
| 5.15 | 1.13 | 0.63 | 0.73 | 0.87 | 0.19 | 0.06 | 0.02 | 1.53 | 2.86 | 1.45 |
| 5.25 | 1.06 | 0.39 | 0.63 | 0.84 | 0.03 | 0.26 | 0.16 | 1.18 | 1.48 | 0.54 |
| 5.35 | 0.93 | 0.31 | 0.76 | 0.82 | 0.08 | 0.72 | 0.61 | 0.32 | 0.78 | 0.10 |
| 5.45 | 0.78 | 0.37 | 0.86 | 0.71 | 0.44 | 1.38 | 1.15 | 0.19 | 0.20 | 0.05 |
| 5.55 | 0.73 | 0.52 | 0.76 | 0.51 | 1.37 | 1.94 | 1.79 | 0.02 | 0.12 | 0 |
| 5.65 | 0.73 | 0.78 | 0.70 | 0.35 | 2.78 | 2.24 | 2.34 | 0.07 | 0.04 | 0.02 |
| 5.75 | 0.67 | 1.15 | 0.80 | 0.33 | 3.80 | 2.56 | 2.96 | 0.02 | 0 | 0 |
| 5.85 | 0.55 | 1.47 | 1.14 | 0.58 | 3.50 | 2.97 | 3.34 | 0 | 0 | 0 |
| 5.95 | 0.52 | 1.47 | 1.56 | 1.04 | 2.18 | 2.85 | 3.04 | 0 | 0 | 0 |

At 1250 K:

| r (Å) | O–O | O–Al | O–K | O–Gd | Al–Al | Al–K | Al–Gd | K–K | K–Gd | Gd–Gd |
| --- | --- | --- | --- | --- | --- | --- | --- | --- | --- | --- |
| 1.55 | 0 | 0.06 | 0 | 0 | 0 | 0 | 0 | 0 | 0 | 0 |
| 1.65 | 0 | 2.02 | 0 | 0 | 0 | 0 | 0 | 0 | 0 | 0 |
| 1.75 | 0 | 6.46 | 0 | 0 | 0 | 0 | 0 | 0 | 0 | 0 |
| 1.85 | 0 | 6.53 | 0 | 0 | 0 | 0 | 0 | 0 | 0 | 0 |
| 1.95 | 0 | 4.10 | 0 | 0 | 0 | 0 | 0 | 0 | 0 | 0 |
| 2.05 | 0 | 1.92 | 0 | 0.08 | 0 | 0 | 0 | 0 | 0 | 0 |
| 2.15 | 0 | 0.76 | 0.01 | 0.62 | 0 | 0 | 0 | 0 | 0 | 0 |
| 2.25 | 0.02 | 0.26 | 0.03 | 1.56 | 0 | 0 | 0 | 0 | 0 | 0 |
| 2.35 | 0.20 | 0.10 | 0.25 | 2.82 | 0 | 0 | 0 | 0 | 0 | 0 |
| 2.45 | 0.90 | 0.04 | 0.89 | 3.14 | 0 | 0 | 0 | 0 | 0 | 0 |
| 2.55 | 2.22 | 0.04 | 1.85 | 3.35 | 0.10 | 0 | 0 | 0 | 0 | 0 |
| 2.65 | 3.38 | 0.07 | 2.60 | 2.83 | 0.49 | 0.01 | 0 | 0 | 0 | 0 |
| 2.75 | 3.85 | 0.14 | 2.94 | 2.35 | 1.51 | 0.02 | 0 | 0 | 0 | 0 |
| 2.85 | 3.46 | 0.29 | 2.59 | 1.50 | 1.85 | 0.18 | 0.10 | 0 | 0 | 0 |
| 2.95 | 2.48 | 0.50 | 2.01 | 0.98 | 1.98 | 0.63 | 0.46 | 0 | 0 | 0 |
| 3.05 | 1.39 | 0.78 | 1.37 | 0.63 | 3.01 | 1.54 | 1.84 | 0 | 0 | 0 |
| 3.15 | 0.65 | 1.04 | 1.06 | 0.29 | 4.39 | 3.06 | 3.45 | 0 | 0 | 0 |
| 3.25 | 0.29 | 1.24 | 0.60 | 0.18 | 4.50 | 3.79 | 4.51 | 0 | 0 | 0 |
| 3.35 | 0.17 | 1.32 | 0.46 | 0.10 | 3.12 | 3.75 | 3.99 | 0 | 0 | 0 |
| 3.45 | 0.19 | 1.23 | 0.37 | 0.06 | 1.52 | 3.02 | 2.71 | 0 | 0 | 0 |
| 3.55 | 0.27 | 0.97 | 0.41 | 0.15 | 0.54 | 1.81 | 1.55 | 0 | 0 | 0 |
| 3.65 | 0.46 | 0.55 | 0.56 | 0.24 | 0.15 | 1.05 | 0.75 | 0 | 0 | 0 |
| 3.75 | 0.63 | 0.25 | 0.74 | 0.48 | 0.03 | 0.56 | 0.31 | 0 | 0 | 0 |
| 3.85 | 0.72 | 0.20 | 0.92 | 0.83 | 0.01 | 0.50 | 0.27 | 0.05 | 0 | 0 |
| 3.95 | 0.65 | 0.43 | 1.06 | 1.13 | 0 | 0.74 | 0.58 | 0.05 | 0.02 | 0 |
| 4.05 | 0.53 | 0.91 | 0.88 | 1.10 | 0 | 1.23 | 1.02 | 0 | 0.04 | 0 |
| 4.15 | 0.50 | 1.53 | 0.82 | 0.96 | 0 | 1.50 | 1.58 | 0.21 | 0.13 | 0 |
| 4.25 | 0.52 | 2.10 | 0.66 | 0.79 | 0 | 1.68 | 1.76 | 0.36 | 0.34 | 0.12 |
| 4.35 | 0.55 | 2.32 | 0.71 | 0.77 | 0.01 | 1.42 | 1.58 | 0.34 | 0.80 | 0.19 |
| 4.45 | 0.67 | 2.07 | 0.96 | 0.97 | 0.03 | 1.04 | 1.17 | 1.09 | 1.76 | 0.47 |
| 4.55 | 0.92 | 1.51 | 1.41 | 1.36 | 0.16 | 0.57 | 0.65 | 1.45 | 2.85 | 1.11 |
| 4.65 | 1.38 | 0.99 | 1.74 | 1.81 | 0.54 | 0.25 | 0.23 | 1.70 | 3.64 | 1.83 |
| 4.75 | 1.81 | 0.74 | 1.89 | 2.07 | 1.11 | 0.08 | 0.09 | 2.16 | 4.97 | 2.64 |
| 4.85 | 2.05 | 0.75 | 1.72 | 2.08 | 1.68 | 0.05 | 0.02 | 2.26 | 5.03 | 2.82 |
| 4.95 | 1.93 | 0.81 | 1.49 | 1.73 | 1.62 | 0.02 | 0 | 2.05 | 4.91 | 2.96 |
| 5.05 | 1.55 | 0.80 | 1.19 | 1.24 | 1.01 | 0.06 | 0.02 | 2.17 | 4.03 | 2.68 |
| 5.15 | 1.25 | 0.66 | 0.92 | 0.95 | 0.44 | 0.16 | 0.06 | 1.52 | 3.46 | 1.63 |
| 5.25 | 1.04 | 0.50 | 0.75 | 0.88 | 0.17 | 0.39 | 0.27 | 1.25 | 1.95 | 0.94 |
| 5.35 | 0.92 | 0.40 | 0.77 | 0.73 | 0.20 | 0.75 | 0.57 | 0.58 | 1.13 | 0.35 |
| 5.45 | 0.86 | 0.40 | 0.78 | 0.67 | 0.56 | 1.20 | 1.11 | 0.41 | 0.68 | 0.19 |
| 5.55 | 0.79 | 0.53 | 0.79 | 0.60 | 1.35 | 1.73 | 1.60 | 0.19 | 0.26 | 0.05 |
| 5.65 | 0.76 | 0.74 | 0.82 | 0.43 | 2.33 | 2.16 | 2.19 | 0.07 | 0.12 | 0 |
| 5.75 | 0.68 | 1.02 | 0.90 | 0.48 | 3.16 | 2.37 | 2.73 | 0.07 | 0.04 | 0 |
| 5.85 | 0.61 | 1.31 | 1.08 | 0.68 | 3.18 | 2.52 | 3.05 | 0.06 | 0.04 | 0 |
| 5.95 | 0.56 | 1.37 | 1.38 | 0.98 | 2.48 | 2.59 | 2.72 | 0.02 | 0 | 0.02 |

At 1750 K:

| r (Å) | O–O | O–Al | O–K | O–Gd | Al–Al | Al–K | Al–Gd | K–K | K–Gd | Gd–Gd |
| --- | --- | --- | --- | --- | --- | --- | --- | --- | --- | --- |
| 1.55 | 0 | 0.16 | 0 | 0 | 0 | 0 | 0 | 0 | 0 | 0 |
| 1.65 | 0 | 2.26 | 0 | 0 | 0 | 0 | 0 | 0 | 0 | 0 |
| 1.75 | 0 | 6.03 | 0 | 0 | 0 | 0 | 0 | 0 | 0 | 0 |
| 1.85 | 0 | 6.16 | 0 | 0 | 0 | 0 | 0 | 0 | 0 | 0 |
| 1.95 | 0 | 3.97 | 0 | 0.01 | 0 | 0 | 0 | 0 | 0 | 0 |
| 2.05 | 0 | 2.07 | 0 | 0.21 | 0 | 0 | 0 | 0 | 0 | 0 |
| 2.15 | 0 | 0.95 | 0.01 | 0.77 | 0 | 0 | 0 | 0 | 0 | 0 |
| 2.25 | 0.06 | 0.42 | 0.13 | 1.74 | 0 | 0 | 0 | 0 | 0 | 0 |
| 2.35 | 0.30 | 0.19 | 0.55 | 2.79 | 0 | 0 | 0 | 0 | 0 | 0 |
| 2.45 | 1.03 | 0.10 | 1.24 | 3.13 | 0.02 | 0 | 0 | 0 | 0 | 0 |
| 2.55 | 2.09 | 0.10 | 1.85 | 2.86 | 0.13 | 0 | 0 | 0 | 0 | 0 |
| 2.65 | 3.11 | 0.11 | 2.17 | 2.69 | 0.62 | 0.03 | 0 | 0 | 0 | 0 |
| 2.75 | 3.51 | 0.19 | 2.47 | 1.98 | 1.15 | 0.11 | 0.02 | 0 | 0 | 0 |
| 2.85 | 3.23 | 0.30 | 2.32 | 1.54 | 1.89 | 0.41 | 0.16 | 0 | 0 | 0 |
| 2.95 | 2.58 | 0.49 | 1.90 | 1.09 | 2.22 | 0.83 | 0.72 | 0 | 0 | 0 |
| 3.05 | 1.57 | 0.67 | 1.64 | 0.68 | 3.04 | 1.85 | 1.88 | 0.08 | 0 | 0 |
| 3.15 | 0.89 | 0.95 | 1.10 | 0.45 | 3.90 | 2.64 | 3.23 | 0 | 0 | 0 |
| 3.25 | 0.45 | 1.14 | 0.78 | 0.30 | 3.91 | 3.27 | 3.82 | 0.07 | 0 | 0 |
| 3.35 | 0.26 | 1.24 | 0.53 | 0.22 | 3.11 | 3.03 | 3.63 | 0 | 0.03 | 0 |
| 3.45 | 0.22 | 1.17 | 0.52 | 0.16 | 1.92 | 2.70 | 2.92 | 0 | 0 | 0 |
| 3.55 | 0.29 | 0.97 | 0.52 | 0.20 | 0.91 | 2.06 | 1.68 | 0.06 | 0.06 | 0 |
| 3.65 | 0.45 | 0.66 | 0.60 | 0.29 | 0.35 | 1.30 | 0.93 | 0 | 0.03 | 0 |
| 3.75 | 0.60 | 0.40 | 0.73 | 0.52 | 0.10 | 0.98 | 0.64 | 0.05 | 0.03 | 0 |
| 3.85 | 0.65 | 0.33 | 0.82 | 0.75 | 0.03 | 0.83 | 0.54 | 0.05 | 0.12 | 0 |
| 3.95 | 0.62 | 0.49 | 0.86 | 0.89 | 0 | 0.98 | 0.77 | 0.19 | 0.05 | 0 |
| 4.05 | 0.55 | 0.91 | 0.84 | 1.05 | 0 | 1.15 | 1.04 | 0.18 | 0.24 | 0 |
| 4.15 | 0.53 | 1.39 | 0.77 | 0.95 | 0 | 1.23 | 1.39 | 0.30 | 0.61 | 0.13 |
| 4.25 | 0.52 | 1.85 | 0.85 | 1.00 | 0 | 1.34 | 1.44 | 0.24 | 0.66 | 0.28 |
| 4.35 | 0.58 | 2.13 | 0.92 | 0.94 | 0.02 | 1.30 | 1.39 | 0.81 | 1.41 | 0.31 |
| 4.45 | 0.71 | 1.96 | 1.05 | 1.14 | 0.08 | 1.12 | 1.05 | 0.92 | 1.72 | 0.37 |
| 4.55 | 0.95 | 1.59 | 1.30 | 1.26 | 0.20 | 0.66 | 0.75 | 0.74 | 2.69 | 1.13 |
| 4.65 | 1.29 | 1.18 | 1.57 | 1.64 | 0.54 | 0.44 | 0.46 | 1.58 | 3.39 | 1.55 |
| 4.75 | 1.62 | 0.92 | 1.59 | 1.77 | 0.93 | 0.24 | 0.20 | 1.84 | 3.45 | 2.20 |
| 4.85 | 1.86 | 0.82 | 1.60 | 1.89 | 1.35 | 0.13 | 0.08 | 2.24 | 4.03 | 2.69 |
| 4.95 | 1.84 | 0.77 | 1.45 | 1.65 | 1.42 | 0.12 | 0.04 | 1.52 | 4.17 | 2.59 |
| 5.05 | 1.63 | 0.75 | 1.25 | 1.42 | 1.13 | 0.14 | 0.06 | 2.03 | 4.07 | 2.15 |
| 5.15 | 1.35 | 0.66 | 1.07 | 1.14 | 0.68 | 0.27 | 0.11 | 1.43 | 2.97 | 1.68 |
| 5.25 | 1.13 | 0.55 | 0.90 | 0.87 | 0.40 | 0.48 | 0.36 | 1.38 | 2.46 | 1.24 |
| 5.35 | 0.96 | 0.49 | 0.83 | 0.77 | 0.35 | 0.83 | 0.65 | 0.76 | 1.51 | 1.07 |
| 5.45 | 0.88 | 0.47 | 0.87 | 0.66 | 0.63 | 1.18 | 1.05 | 0.71 | 1.23 | 0.47 |
| 5.55 | 0.82 | 0.54 | 0.79 | 0.62 | 1.28 | 1.51 | 1.45 | 0.47 | 0.75 | 0.12 |
| 5.65 | 0.79 | 0.70 | 0.92 | 0.53 | 2.05 | 1.95 | 1.99 | 0.21 | 0.41 | 0.07 |
| 5.75 | 0.72 | 0.92 | 0.96 | 0.65 | 2.66 | 2.12 | 2.42 | 0.20 | 0.20 | 0 |
| 5.85 | 0.64 | 1.15 | 1.11 | 0.74 | 2.82 | 2.17 | 2.61 | 0.06 | 0.08 | 0 |
| 5.95 | 0.62 | 1.25 | 1.21 | 0.95 | 2.43 | 2.24 | 2.62 | 0.06 | 0.07 | 0 |

At 2225 K:

| r (Å) | O–O | O–Al | O–K | O–Gd | Al–Al | Al–K | Al–Gd | K–K | K–Gd | Gd–Gd |
| --- | --- | --- | --- | --- | --- | --- | --- | --- | --- | --- |
| 1.55 | 0 | 0.31 | 0 | 0 | 0 | 0 | 0 | 0 | 0 | 0 |
| 1.65 | 0 | 2.62 | 0 | 0 | 0 | 0 | 0 | 0 | 0 | 0 |
| 1.75 | 0 | 5.62 | 0 | 0 | 0 | 0 | 0 | 0 | 0 | 0 |
| 1.85 | 0 | 5.65 | 0 | 0 | 0 | 0 | 0 | 0 | 0 | 0 |
| 1.95 | 0 | 3.82 | 0 | 0.05 | 0 | 0 | 0 | 0 | 0 | 0 |
| 2.05 | 0 | 2.06 | 0.01 | 0.32 | 0 | 0 | 0 | 0 | 0 | 0 |
| 2.15 | 0.03 | 1.16 | 0.06 | 1.12 | 0 | 0 | 0 | 0 | 0 | 0 |
| 2.25 | 0.11 | 0.58 | 0.26 | 2.02 | 0 | 0 | 0 | 0 | 0 | 0 |
| 2.35 | 0.43 | 0.30 | 0.70 | 2.75 | 0 | 0 | 0 | 0 | 0 | 0 |
| 2.45 | 1.08 | 0.20 | 1.13 | 2.94 | 0.05 | 0 | 0 | 0 | 0 | 0 |
| 2.55 | 1.98 | 0.15 | 1.67 | 2.89 | 0.20 | 0.01 | 0 | 0 | 0 | 0 |
| 2.65 | 2.79 | 0.15 | 2.28 | 2.14 | 0.69 | 0.04 | 0.01 | 0 | 0 | 0 |
| 2.75 | 3.16 | 0.21 | 2.17 | 1.83 | 1.18 | 0.17 | 0.07 | 0 | 0 | 0 |
| 2.85 | 3.03 | 0.29 | 2.06 | 1.35 | 1.80 | 0.49 | 0.31 | 0 | 0 | 0 |
| 2.95 | 2.56 | 0.46 | 1.93 | 1.08 | 2.18 | 1.14 | 0.88 | 0 | 0 | 0 |
| 3.05 | 1.75 | 0.68 | 1.53 | 0.84 | 2.87 | 1.72 | 1.88 | 0 | 0.04 | 0 |
| 3.15 | 1.09 | 0.88 | 1.24 | 0.56 | 3.48 | 2.50 | 3.01 | 0 | 0.04 | 0 |
| 3.25 | 0.65 | 1.03 | 0.88 | 0.36 | 3.64 | 2.81 | 3.23 | 0 | 0.07 | 0.07 |
| 3.35 | 0.40 | 1.16 | 0.77 | 0.33 | 3.03 | 2.93 | 3.49 | 0 | 0.03 | 0.13 |
| 3.45 | 0.31 | 1.11 | 0.64 | 0.26 | 2.10 | 2.48 | 2.52 | 0.06 | 0 | 0 |
| 3.55 | 0.32 | 0.97 | 0.61 | 0.28 | 1.20 | 2.09 | 1.92 | 0 | 0.12 | 0 |
| 3.65 | 0.45 | 0.73 | 0.63 | 0.36 | 0.58 | 1.49 | 1.26 | 0 | 0.05 | 0.06 |
| 3.75 | 0.52 | 0.53 | 0.65 | 0.49 | 0.23 | 1.31 | 0.88 | 0 | 0.05 | 0.11 |
| 3.85 | 0.59 | 0.47 | 0.66 | 0.75 | 0.11 | 1.05 | 0.75 | 0.10 | 0.15 | 0.05 |
| 3.95 | 0.60 | 0.59 | 0.80 | 0.87 | 0.02 | 0.92 | 0.87 | 0.19 | 0.26 | 0 |
| 4.05 | 0.57 | 0.90 | 0.88 | 0.92 | 0.02 | 1.08 | 1.11 | 0.36 | 0.38 | 0.13 |
| 4.15 | 0.55 | 1.31 | 0.81 | 0.93 | 0.01 | 1.19 | 1.18 | 0.26 | 0.81 | 0.13 |
| 4.25 | 0.57 | 1.68 | 0.81 | 0.98 | 0.03 | 1.37 | 1.28 | 0.62 | 0.88 | 0.37 |
| 4.35 | 0.62 | 1.92 | 0.92 | 1.07 | 0.04 | 1.03 | 1.19 | 0.55 | 1.09 | 0.51 |
| 4.45 | 0.74 | 1.86 | 1.12 | 1.11 | 0.10 | 0.95 | 1.02 | 0.86 | 1.51 | 0.67 |
| 4.55 | 0.96 | 1.56 | 1.28 | 1.28 | 0.26 | 0.74 | 0.77 | 1.07 | 2.25 | 1.22 |
| 4.65 | 1.22 | 1.29 | 1.45 | 1.55 | 0.51 | 0.56 | 0.57 | 1.20 | 3.02 | 1.23 |
| 4.75 | 1.48 | 1.06 | 1.53 | 1.69 | 0.83 | 0.40 | 0.37 | 1.71 | 3.40 | 1.97 |
| 4.85 | 1.71 | 0.88 | 1.54 | 1.72 | 1.13 | 0.23 | 0.22 | 1.73 | 3.97 | 1.95 |
| 4.95 | 1.71 | 0.81 | 1.47 | 1.60 | 1.25 | 0.20 | 0.11 | 1.72 | 3.54 | 2.12 |
| 5.05 | 1.59 | 0.75 | 1.22 | 1.44 | 1.10 | 0.24 | 0.14 | 2.01 | 3.66 | 2.01 |
| 5.15 | 1.41 | 0.67 | 1.10 | 1.15 | 0.80 | 0.32 | 0.17 | 1.45 | 3.07 | 1.84 |
| 5.25 | 1.22 | 0.60 | 1.03 | 1.04 | 0.61 | 0.56 | 0.43 | 1.13 | 2.69 | 1.34 |
| 5.35 | 1.05 | 0.53 | 0.91 | 0.82 | 0.56 | 0.82 | 0.58 | 0.75 | 1.70 | 1.01 |
| 5.45 | 0.92 | 0.51 | 0.85 | 0.69 | 0.76 | 1.08 | 1.08 | 0.95 | 1.32 | 0.52 |
| 5.55 | 0.85 | 0.58 | 0.90 | 0.65 | 1.19 | 1.40 | 1.41 | 0.63 | 0.90 | 0.34 |
| 5.65 | 0.80 | 0.70 | 0.92 | 0.63 | 1.78 | 1.66 | 1.79 | 0.42 | 0.66 | 0.23 |
| 5.75 | 0.76 | 0.85 | 0.93 | 0.67 | 2.28 | 1.96 | 2.20 | 0.16 | 0.38 | 0.09 |
| 5.85 | 0.69 | 1.02 | 1.10 | 0.81 | 2.48 | 2.14 | 2.34 | 0.11 | 0.23 | 0.06 |
| 5.95 | 0.68 | 1.14 | 1.15 | 0.95 | 2.37 | 2.12 | 2.40 | 0.10 | 0.18 | 0.04 |

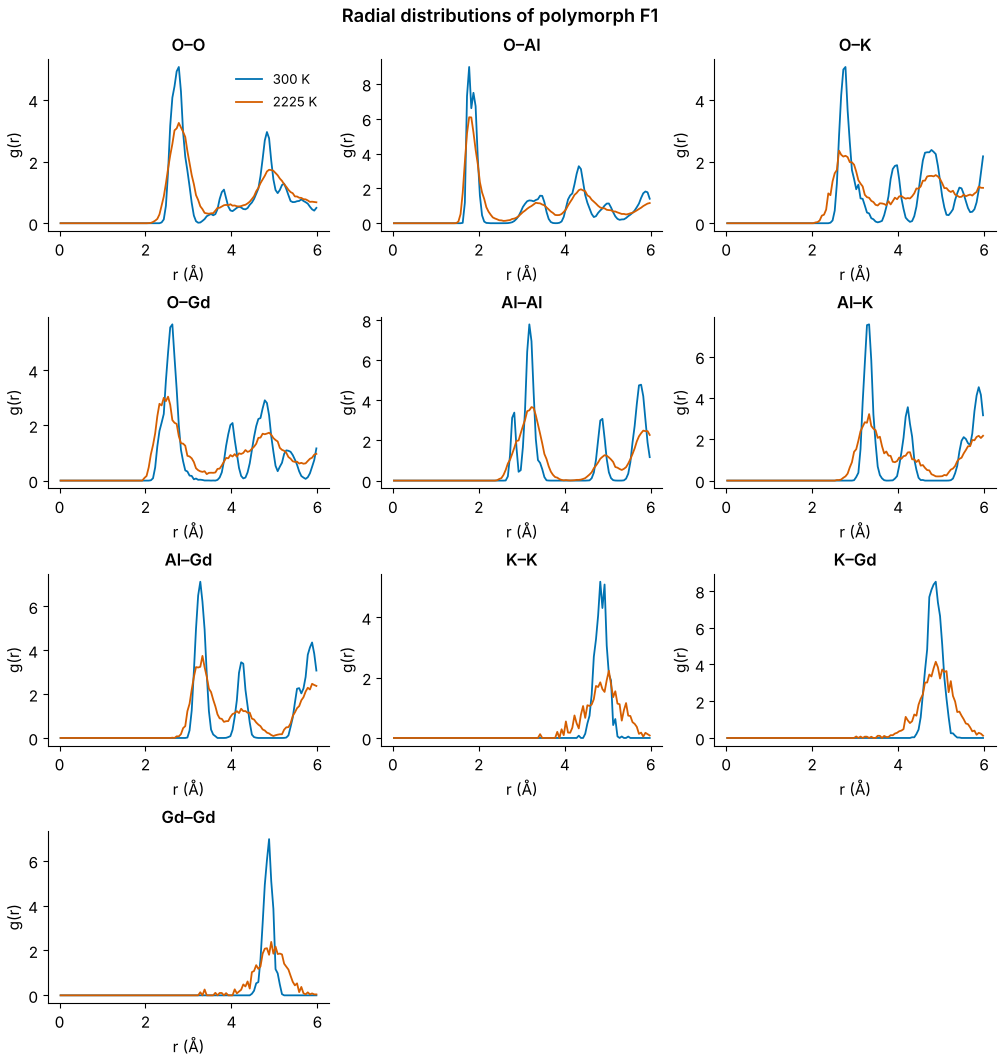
The radial distribution of each pair of elements in polymorph F1, at 300 and 2225 K.

The number of neighbours is the integral of 4πr²ρ g(r) out to the minimum after the first peak, on the finer steps. A peak under 0.8 doesn't count, and a pair is left out unless g(r), smoothed, then falls to under 1 and under 0.6 of the peak within the range gathered.

| T (K) | Pair | Peak (Å) | Height | Minimum (Å) | Of the second round the first | Of the first round the second |
| --- | --- | --- | --- | --- | --- | --- |
| 300 | O–O | 2.78 | 5.1 | 3.30 | 9.44 | 9.44 |
| 775 | O–O | 2.73 | 4.3 | 3.35 | 9.51 | 9.51 |
| 1250 | O–O | 2.78 | 3.9 | 3.40 | 9.60 | 9.60 |
| 1750 | O–O | 2.78 | 3.5 | 3.45 | 9.67 | 9.67 |
| 2225 | O–O | 2.78 | 3.3 | 3.50 | 9.76 | 9.76 |
| 300 | O–Al | 1.78 | 9.0 | 2.45 | 2.86 | 5.00 |
| 775 | O–Al | 1.78 | 7.9 | 2.50 | 2.86 | 5.00 |
| 1250 | O–Al | 1.78 | 7.1 | 2.55 | 2.86 | 5.01 |
| 1750 | O–Al | 1.83 | 6.5 | 2.55 | 2.86 | 5.01 |
| 2225 | O–Al | 1.78 | 6.1 | 2.60 | 2.87 | 5.02 |
| 300 | O–K | 2.78 | 5.1 | 3.55 | 0.64 | 9.00 |
| 775 | O–K | 2.78 | 3.8 | 3.50 | 0.64 | 8.94 |
| 1250 | O–K | 2.73 | 3.0 | 3.50 | 0.64 | 8.91 |
| 1750 | O–K | 2.83 | 2.6 | 3.45 | 0.62 | 8.66 |
| 2225 | O–K | 2.62 | 2.4 | 3.55 | 0.65 | 9.13 |
| 300 | O–Gd | 2.62 | 5.7 | 3.55 | 0.64 | 9.00 |
| 775 | O–Gd | 2.58 | 4.0 | 3.50 | 0.64 | 8.99 |
| 1250 | O–Gd | 2.53 | 3.5 | 3.45 | 0.64 | 8.95 |
| 1750 | O–Gd | 2.48 | 3.2 | 3.50 | 0.64 | 8.97 |
| 2225 | O–Gd | 2.53 | 3.0 | 3.50 | 0.64 | 8.92 |
| 300 | Al–Al | 3.18 | 7.8 | 3.80 | 8.50 | 8.50 |
| 775 | Al–Al | 3.18 | 5.7 | 3.90 | 8.50 | 8.50 |
| 1250 | Al–Al | 3.23 | 4.8 | 4.05 | 8.50 | 8.50 |
| 1750 | Al–Al | 3.18 | 4.0 | 4.15 | 8.50 | 8.50 |
| 2225 | Al–Al | 3.23 | 3.7 | 4.15 | 8.50 | 8.50 |
| 300 | Al–K | 3.33 | 7.6 | 3.80 | 1.00 | 8.00 |
| 775 | Al–K | 3.33 | 5.1 | 3.80 | 1.00 | 7.99 |
| 1250 | Al–K | 3.33 | 4.0 | 3.85 | 1.01 | 8.07 |
| 1750 | Al–K | 3.28 | 3.3 | 3.85 | 1.00 | 7.98 |
| 2225 | Al–K | 3.33 | 3.2 | 3.95 | 1.06 | 8.48 |
| 300 | Al–Gd | 3.28 | 7.1 | 3.80 | 1.00 | 8.00 |
| 775 | Al–Gd | 3.28 | 5.4 | 3.85 | 1.00 | 8.02 |
| 1250 | Al–Gd | 3.23 | 4.6 | 3.85 | 1.00 | 8.03 |
| 1750 | Al–Gd | 3.33 | 3.9 | 3.85 | 1.00 | 8.02 |
| 2225 | Al–Gd | 3.33 | 3.7 | 3.90 | 1.02 | 8.13 |
| 300 | K–K | 4.83 | 5.2 | 5.65 | 2.00 | 2.00 |
| 2225 | K–K | 5.03 | 2.2 | 5.85 | 1.95 | 1.95 |
| 300 | K–Gd | 4.88 | 8.5 | 5.60 | 4.00 | 4.00 |
| 775 | K–Gd | 4.88 | 6.2 | 5.85 | 4.00 | 4.00 |
| 300 | Gd–Gd | 4.88 | 7.0 | 5.35 | 2.00 | 2.00 |
| 775 | Gd–Gd | 4.88 | 4.4 | 5.80 | 2.00 | 2.00 |
| 1250 | Gd–Gd | 4.78 | 3.2 | 5.70 | 2.00 | 2.00 |
| 1750 | Gd–Gd | 4.88 | 3.3 | 5.85 | 2.00 | 2.00 |

### Vibrational spectra

Each element's spectrum is the power of the Fourier transform of its velocities, in overlapping windows of 4 ps, with the frequencies corrected for the time step. For comparison the 864 harmonic modes of the same box were found at 0 K by finite displacements, up to 29.9 THz, and none is imaginary beyond 0.3i THz. The difference between the two is from expansion and anharmonic motion.

The spectrum of O in 1/THz, smoothed by a Gaussian of σ = 0.30 THz, up to 34.2 THz and without the empty rows:

| THz | Harmonic | 300 K | 775 K | 1250 K | 1750 K | 2225 K |
| --- | --- | --- | --- | --- | --- | --- |
| 0.25 | 0.002 | 0.000 | 0.000 | 0.000 | 0.000 | 0.000 |
| 1.25 | 0.003 | 0.001 | 0.001 | 0.001 | 0.001 | 0.002 |
| 1.75 | 0.006 | 0.003 | 0.002 | 0.003 | 0.003 | 0.005 |
| 2.25 | 0.005 | 0.007 | 0.007 | 0.008 | 0.008 | 0.011 |
| 2.75 | 0.009 | 0.010 | 0.010 | 0.012 | 0.012 | 0.014 |
| 3.25 | 0.013 | 0.012 | 0.013 | 0.014 | 0.016 | 0.018 |
| 3.75 | 0.014 | 0.014 | 0.016 | 0.016 | 0.020 | 0.022 |
| 4.25 | 0.019 | 0.018 | 0.019 | 0.021 | 0.023 | 0.026 |
| 4.75 | 0.023 | 0.022 | 0.021 | 0.024 | 0.027 | 0.030 |
| 5.25 | 0.024 | 0.028 | 0.025 | 0.028 | 0.031 | 0.035 |
| 5.75 | 0.029 | 0.035 | 0.032 | 0.033 | 0.036 | 0.040 |
| 6.25 | 0.035 | 0.041 | 0.041 | 0.039 | 0.041 | 0.044 |
| 6.75 | 0.047 | 0.047 | 0.046 | 0.042 | 0.047 | 0.048 |
| 7.25 | 0.043 | 0.043 | 0.045 | 0.047 | 0.051 | 0.051 |
| 7.75 | 0.045 | 0.046 | 0.050 | 0.055 | 0.054 | 0.053 |
| 8.25 | 0.056 | 0.053 | 0.058 | 0.056 | 0.053 | 0.053 |
| 8.75 | 0.057 | 0.054 | 0.053 | 0.049 | 0.048 | 0.050 |
| 9.25 | 0.044 | 0.044 | 0.044 | 0.044 | 0.046 | 0.047 |
| 9.75 | 0.035 | 0.035 | 0.037 | 0.041 | 0.045 | 0.046 |
| 10.25 | 0.030 | 0.034 | 0.036 | 0.042 | 0.045 | 0.047 |
| 10.75 | 0.035 | 0.038 | 0.039 | 0.044 | 0.048 | 0.050 |
| 11.25 | 0.033 | 0.034 | 0.043 | 0.050 | 0.051 | 0.053 |
| 11.75 | 0.034 | 0.042 | 0.052 | 0.056 | 0.055 | 0.055 |
| 12.25 | 0.056 | 0.057 | 0.060 | 0.059 | 0.058 | 0.055 |
| 12.75 | 0.065 | 0.063 | 0.060 | 0.059 | 0.058 | 0.056 |
| 13.25 | 0.065 | 0.065 | 0.060 | 0.059 | 0.058 | 0.055 |
| 13.75 | 0.064 | 0.059 | 0.061 | 0.060 | 0.058 | 0.055 |
| 14.25 | 0.058 | 0.062 | 0.062 | 0.060 | 0.058 | 0.056 |
| 14.75 | 0.067 | 0.066 | 0.063 | 0.059 | 0.056 | 0.055 |
| 15.25 | 0.063 | 0.062 | 0.060 | 0.057 | 0.053 | 0.054 |
| 15.75 | 0.060 | 0.059 | 0.056 | 0.054 | 0.052 | 0.052 |
| 16.25 | 0.054 | 0.051 | 0.052 | 0.051 | 0.050 | 0.050 |
| 16.75 | 0.047 | 0.048 | 0.050 | 0.049 | 0.047 | 0.045 |
| 17.25 | 0.047 | 0.052 | 0.047 | 0.045 | 0.043 | 0.042 |
| 17.75 | 0.054 | 0.048 | 0.041 | 0.040 | 0.040 | 0.040 |
| 18.25 | 0.040 | 0.038 | 0.038 | 0.037 | 0.036 | 0.039 |
| 18.75 | 0.038 | 0.035 | 0.033 | 0.034 | 0.034 | 0.037 |
| 19.25 | 0.032 | 0.030 | 0.027 | 0.030 | 0.035 | 0.036 |
| 19.75 | 0.025 | 0.022 | 0.023 | 0.030 | 0.037 | 0.035 |
| 20.25 | 0.014 | 0.014 | 0.024 | 0.034 | 0.037 | 0.035 |
| 20.75 | 0.006 | 0.015 | 0.032 | 0.038 | 0.036 | 0.033 |
| 21.25 | 0.016 | 0.029 | 0.040 | 0.038 | 0.034 | 0.032 |
| 21.75 | 0.037 | 0.046 | 0.041 | 0.034 | 0.032 | 0.032 |
| 22.25 | 0.055 | 0.046 | 0.034 | 0.031 | 0.034 | 0.032 |
| 22.75 | 0.043 | 0.033 | 0.031 | 0.032 | 0.035 | 0.032 |
| 23.25 | 0.031 | 0.029 | 0.034 | 0.036 | 0.033 | 0.030 |
| 23.75 | 0.031 | 0.034 | 0.039 | 0.037 | 0.031 | 0.028 |
| 24.25 | 0.039 | 0.044 | 0.040 | 0.032 | 0.027 | 0.025 |
| 24.75 | 0.048 | 0.042 | 0.034 | 0.027 | 0.024 | 0.022 |
| 25.25 | 0.042 | 0.034 | 0.027 | 0.023 | 0.022 | 0.019 |
| 25.75 | 0.030 | 0.024 | 0.020 | 0.021 | 0.019 | 0.017 |
| 26.25 | 0.021 | 0.019 | 0.016 | 0.021 | 0.017 | 0.014 |
| 26.75 | 0.018 | 0.016 | 0.018 | 0.018 | 0.015 | 0.011 |
| 27.25 | 0.011 | 0.013 | 0.022 | 0.015 | 0.011 | 0.009 |
| 27.75 | 0.007 | 0.021 | 0.019 | 0.012 | 0.008 | 0.008 |
| 28.25 | 0.021 | 0.022 | 0.013 | 0.007 | 0.006 | 0.006 |
| 28.75 | 0.024 | 0.018 | 0.007 | 0.005 | 0.005 | 0.005 |
| 29.25 | 0.016 | 0.008 | 0.004 | 0.004 | 0.004 | 0.004 |
| 29.75 | 0.008 | 0.003 | 0.003 | 0.003 | 0.004 | 0.004 |
| 30.25 | 0.002 | 0.001 | 0.002 | 0.003 | 0.003 | 0.003 |
| 30.75 | 0.000 | 0.001 | 0.002 | 0.002 | 0.003 | 0.003 |
| 31.25 | 0.000 | 0.001 | 0.002 | 0.002 | 0.002 | 0.003 |
| 31.75 | 0.000 | 0.001 | 0.001 | 0.002 | 0.002 | 0.003 |
| 32.25 | 0.000 | 0.001 | 0.001 | 0.002 | 0.002 | 0.002 |
| 32.75 | 0.000 | 0.000 | 0.001 | 0.001 | 0.002 | 0.002 |
| 33.25 | 0.000 | 0.000 | 0.001 | 0.001 | 0.002 | 0.002 |
| 33.75 | 0.000 | 0.000 | 0.001 | 0.001 | 0.001 | 0.002 |
| 34.25 | 0.000 | 0.000 | 0.001 | 0.001 | 0.001 | 0.002 |

The spectrum of Al in 1/THz, smoothed by a Gaussian of σ = 0.30 THz, up to 34.2 THz and without the empty rows:

| THz | Harmonic | 300 K | 775 K | 1250 K | 1750 K | 2225 K |
| --- | --- | --- | --- | --- | --- | --- |
| 0.25 | 0.003 | 0.000 | 0.000 | 0.000 | 0.000 | 0.000 |
| 0.75 | 0.000 | 0.000 | 0.000 | 0.000 | 0.000 | 0.001 |
| 1.25 | 0.001 | 0.000 | 0.000 | 0.001 | 0.001 | 0.002 |
| 1.75 | 0.002 | 0.002 | 0.002 | 0.003 | 0.004 | 0.007 |
| 2.25 | 0.005 | 0.007 | 0.008 | 0.010 | 0.010 | 0.015 |
| 2.75 | 0.011 | 0.012 | 0.012 | 0.014 | 0.014 | 0.017 |
| 3.25 | 0.013 | 0.012 | 0.013 | 0.015 | 0.017 | 0.020 |
| 3.75 | 0.013 | 0.012 | 0.015 | 0.016 | 0.021 | 0.024 |
| 4.25 | 0.016 | 0.017 | 0.018 | 0.020 | 0.024 | 0.028 |
| 4.75 | 0.021 | 0.021 | 0.020 | 0.023 | 0.028 | 0.034 |
| 5.25 | 0.023 | 0.026 | 0.025 | 0.028 | 0.034 | 0.040 |
| 5.75 | 0.029 | 0.035 | 0.032 | 0.034 | 0.040 | 0.047 |
| 6.25 | 0.031 | 0.038 | 0.038 | 0.040 | 0.046 | 0.054 |
| 6.75 | 0.040 | 0.042 | 0.045 | 0.049 | 0.057 | 0.062 |
| 7.25 | 0.043 | 0.046 | 0.054 | 0.063 | 0.069 | 0.070 |
| 7.75 | 0.060 | 0.063 | 0.069 | 0.077 | 0.076 | 0.077 |
| 8.25 | 0.077 | 0.077 | 0.083 | 0.082 | 0.078 | 0.076 |
| 8.75 | 0.083 | 0.081 | 0.081 | 0.078 | 0.074 | 0.071 |
| 9.25 | 0.075 | 0.076 | 0.075 | 0.074 | 0.072 | 0.068 |
| 9.75 | 0.075 | 0.071 | 0.067 | 0.068 | 0.068 | 0.062 |
| 10.25 | 0.059 | 0.064 | 0.061 | 0.064 | 0.062 | 0.058 |
| 10.75 | 0.062 | 0.066 | 0.057 | 0.057 | 0.058 | 0.057 |
| 11.25 | 0.055 | 0.050 | 0.052 | 0.053 | 0.054 | 0.056 |
| 11.75 | 0.038 | 0.041 | 0.049 | 0.052 | 0.054 | 0.056 |
| 12.25 | 0.045 | 0.046 | 0.051 | 0.053 | 0.055 | 0.056 |
| 12.75 | 0.051 | 0.051 | 0.052 | 0.054 | 0.056 | 0.056 |
| 13.25 | 0.050 | 0.054 | 0.055 | 0.058 | 0.060 | 0.056 |
| 13.75 | 0.053 | 0.057 | 0.064 | 0.064 | 0.061 | 0.055 |
| 14.25 | 0.064 | 0.071 | 0.071 | 0.065 | 0.056 | 0.053 |
| 14.75 | 0.079 | 0.074 | 0.067 | 0.057 | 0.051 | 0.050 |
| 15.25 | 0.067 | 0.063 | 0.058 | 0.051 | 0.048 | 0.047 |
| 15.75 | 0.062 | 0.057 | 0.052 | 0.047 | 0.047 | 0.047 |
| 16.25 | 0.054 | 0.048 | 0.048 | 0.046 | 0.047 | 0.045 |
| 16.75 | 0.047 | 0.045 | 0.048 | 0.048 | 0.048 | 0.043 |
| 17.25 | 0.046 | 0.051 | 0.049 | 0.049 | 0.045 | 0.042 |
| 17.75 | 0.053 | 0.053 | 0.047 | 0.046 | 0.041 | 0.040 |
| 18.25 | 0.049 | 0.048 | 0.047 | 0.043 | 0.036 | 0.037 |
| 18.75 | 0.056 | 0.043 | 0.039 | 0.037 | 0.032 | 0.034 |
| 19.25 | 0.043 | 0.037 | 0.032 | 0.030 | 0.030 | 0.031 |
| 19.75 | 0.032 | 0.027 | 0.024 | 0.025 | 0.030 | 0.028 |
| 20.25 | 0.017 | 0.014 | 0.019 | 0.025 | 0.029 | 0.026 |
| 20.75 | 0.006 | 0.010 | 0.022 | 0.028 | 0.027 | 0.023 |
| 21.25 | 0.008 | 0.017 | 0.028 | 0.028 | 0.023 | 0.021 |
| 21.75 | 0.020 | 0.029 | 0.030 | 0.023 | 0.021 | 0.020 |
| 22.25 | 0.034 | 0.033 | 0.023 | 0.019 | 0.020 | 0.019 |
| 22.75 | 0.033 | 0.023 | 0.018 | 0.018 | 0.020 | 0.019 |
| 23.25 | 0.020 | 0.017 | 0.019 | 0.020 | 0.019 | 0.018 |
| 23.75 | 0.016 | 0.018 | 0.022 | 0.020 | 0.017 | 0.016 |
| 24.25 | 0.019 | 0.024 | 0.022 | 0.018 | 0.016 | 0.015 |
| 24.75 | 0.026 | 0.023 | 0.020 | 0.016 | 0.015 | 0.013 |
| 25.25 | 0.024 | 0.020 | 0.017 | 0.014 | 0.013 | 0.011 |
| 25.75 | 0.018 | 0.016 | 0.014 | 0.013 | 0.010 | 0.010 |
| 26.25 | 0.014 | 0.014 | 0.011 | 0.011 | 0.009 | 0.008 |
| 26.75 | 0.014 | 0.012 | 0.009 | 0.009 | 0.008 | 0.007 |
| 27.25 | 0.010 | 0.007 | 0.009 | 0.008 | 0.006 | 0.006 |
| 27.75 | 0.003 | 0.008 | 0.009 | 0.006 | 0.005 | 0.005 |
| 28.25 | 0.007 | 0.009 | 0.007 | 0.004 | 0.004 | 0.004 |
| 28.75 | 0.010 | 0.009 | 0.004 | 0.003 | 0.003 | 0.003 |
| 29.25 | 0.008 | 0.004 | 0.002 | 0.002 | 0.003 | 0.003 |
| 29.75 | 0.004 | 0.001 | 0.002 | 0.002 | 0.002 | 0.003 |
| 30.25 | 0.001 | 0.001 | 0.001 | 0.002 | 0.002 | 0.002 |
| 30.75 | 0.000 | 0.001 | 0.001 | 0.001 | 0.002 | 0.002 |
| 31.25 | 0.000 | 0.000 | 0.001 | 0.001 | 0.002 | 0.002 |
| 31.75 | 0.000 | 0.000 | 0.001 | 0.001 | 0.001 | 0.002 |
| 32.25 | 0.000 | 0.000 | 0.001 | 0.001 | 0.001 | 0.002 |
| 32.75 | 0.000 | 0.000 | 0.001 | 0.001 | 0.001 | 0.001 |
| 33.25 | 0.000 | 0.000 | 0.001 | 0.001 | 0.001 | 0.001 |
| 33.75 | 0.000 | 0.000 | 0.001 | 0.001 | 0.001 | 0.001 |
| 34.25 | 0.000 | 0.000 | 0.000 | 0.001 | 0.001 | 0.001 |

The spectrum of K in 1/THz, smoothed by a Gaussian of σ = 0.30 THz, up to 34.2 THz and without the empty rows:

| THz | Harmonic | 300 K | 775 K | 1250 K | 1750 K | 2225 K |
| --- | --- | --- | --- | --- | --- | --- |
| 0.25 | 0.005 | 0.000 | 0.000 | 0.001 | 0.001 | 0.001 |
| 0.75 | 0.000 | 0.000 | 0.001 | 0.002 | 0.005 | 0.006 |
| 1.25 | 0.002 | 0.001 | 0.002 | 0.004 | 0.011 | 0.016 |
| 1.75 | 0.008 | 0.006 | 0.008 | 0.013 | 0.025 | 0.038 |
| 2.25 | 0.019 | 0.020 | 0.028 | 0.040 | 0.063 | 0.082 |
| 2.75 | 0.061 | 0.075 | 0.096 | 0.127 | 0.166 | 0.170 |
| 3.25 | 0.324 | 0.319 | 0.321 | 0.328 | 0.350 | 0.281 |
| 3.75 | 0.488 | 0.446 | 0.447 | 0.364 | 0.327 | 0.270 |
| 4.25 | 0.302 | 0.269 | 0.268 | 0.231 | 0.179 | 0.176 |
| 4.75 | 0.105 | 0.117 | 0.117 | 0.135 | 0.123 | 0.136 |
| 5.25 | 0.114 | 0.128 | 0.106 | 0.126 | 0.129 | 0.143 |
| 5.75 | 0.146 | 0.171 | 0.129 | 0.146 | 0.136 | 0.149 |
| 6.25 | 0.158 | 0.176 | 0.158 | 0.143 | 0.138 | 0.135 |
| 6.75 | 0.119 | 0.116 | 0.121 | 0.104 | 0.101 | 0.109 |
| 7.25 | 0.054 | 0.050 | 0.064 | 0.068 | 0.066 | 0.077 |
| 7.75 | 0.024 | 0.027 | 0.039 | 0.047 | 0.046 | 0.051 |
| 8.25 | 0.019 | 0.020 | 0.027 | 0.031 | 0.031 | 0.034 |
| 8.75 | 0.013 | 0.013 | 0.016 | 0.019 | 0.020 | 0.023 |
| 9.25 | 0.007 | 0.010 | 0.010 | 0.013 | 0.014 | 0.017 |
| 9.75 | 0.005 | 0.007 | 0.007 | 0.010 | 0.011 | 0.013 |
| 10.25 | 0.002 | 0.004 | 0.005 | 0.008 | 0.008 | 0.011 |
| 10.75 | 0.003 | 0.004 | 0.004 | 0.006 | 0.007 | 0.009 |
| 11.25 | 0.002 | 0.002 | 0.003 | 0.005 | 0.006 | 0.007 |
| 11.75 | 0.001 | 0.001 | 0.003 | 0.004 | 0.005 | 0.006 |
| 12.25 | 0.001 | 0.001 | 0.003 | 0.004 | 0.004 | 0.006 |
| 12.75 | 0.001 | 0.002 | 0.002 | 0.003 | 0.004 | 0.005 |
| 13.25 | 0.001 | 0.002 | 0.002 | 0.003 | 0.003 | 0.004 |
| 13.75 | 0.001 | 0.001 | 0.002 | 0.002 | 0.003 | 0.003 |
| 14.25 | 0.001 | 0.001 | 0.002 | 0.002 | 0.002 | 0.003 |
| 14.75 | 0.001 | 0.001 | 0.001 | 0.002 | 0.002 | 0.002 |
| 15.25 | 0.001 | 0.001 | 0.001 | 0.001 | 0.002 | 0.002 |
| 15.75 | 0.001 | 0.001 | 0.001 | 0.001 | 0.001 | 0.002 |
| 16.25 | 0.001 | 0.001 | 0.001 | 0.001 | 0.001 | 0.001 |
| 16.75 | 0.001 | 0.001 | 0.001 | 0.001 | 0.001 | 0.001 |
| 17.25 | 0.001 | 0.001 | 0.001 | 0.001 | 0.001 | 0.001 |
| 17.75 | 0.000 | 0.001 | 0.001 | 0.001 | 0.001 | 0.001 |
| 18.25 | 0.000 | 0.000 | 0.000 | 0.001 | 0.001 | 0.001 |
| 18.75 | 0.000 | 0.000 | 0.000 | 0.000 | 0.000 | 0.001 |
| 19.25 | 0.000 | 0.000 | 0.000 | 0.000 | 0.000 | 0.001 |
| 19.75 | 0.000 | 0.000 | 0.000 | 0.000 | 0.000 | 0.001 |

The spectrum of Gd in 1/THz, smoothed by a Gaussian of σ = 0.30 THz, up to 34.2 THz and without the empty rows:

| THz | Harmonic | 300 K | 775 K | 1250 K | 1750 K | 2225 K |
| --- | --- | --- | --- | --- | --- | --- |
| 0.25 | 0.020 | 0.001 | 0.001 | 0.001 | 0.002 | 0.006 |
| 0.75 | 0.004 | 0.005 | 0.006 | 0.007 | 0.009 | 0.017 |
| 1.25 | 0.090 | 0.042 | 0.037 | 0.040 | 0.045 | 0.061 |
| 1.75 | 0.304 | 0.260 | 0.238 | 0.227 | 0.230 | 0.252 |
| 2.25 | 0.493 | 0.542 | 0.558 | 0.551 | 0.523 | 0.519 |
| 2.75 | 0.393 | 0.472 | 0.492 | 0.537 | 0.496 | 0.471 |
| 3.25 | 0.342 | 0.294 | 0.269 | 0.259 | 0.286 | 0.236 |
| 3.75 | 0.125 | 0.124 | 0.127 | 0.099 | 0.123 | 0.112 |
| 4.25 | 0.036 | 0.052 | 0.056 | 0.052 | 0.058 | 0.067 |
| 4.75 | 0.027 | 0.032 | 0.034 | 0.037 | 0.038 | 0.043 |
| 5.25 | 0.025 | 0.029 | 0.025 | 0.028 | 0.026 | 0.032 |
| 5.75 | 0.014 | 0.020 | 0.019 | 0.020 | 0.020 | 0.024 |
| 6.25 | 0.008 | 0.012 | 0.016 | 0.015 | 0.016 | 0.019 |
| 6.75 | 0.008 | 0.011 | 0.012 | 0.013 | 0.014 | 0.016 |
| 7.25 | 0.006 | 0.009 | 0.009 | 0.013 | 0.013 | 0.014 |
| 7.75 | 0.006 | 0.009 | 0.011 | 0.013 | 0.012 | 0.012 |
| 8.25 | 0.011 | 0.010 | 0.012 | 0.011 | 0.011 | 0.011 |
| 8.75 | 0.010 | 0.010 | 0.010 | 0.009 | 0.009 | 0.010 |
| 9.25 | 0.007 | 0.008 | 0.008 | 0.008 | 0.008 | 0.008 |
| 9.75 | 0.006 | 0.007 | 0.007 | 0.006 | 0.006 | 0.007 |
| 10.25 | 0.007 | 0.007 | 0.005 | 0.005 | 0.005 | 0.006 |
| 10.75 | 0.005 | 0.005 | 0.004 | 0.004 | 0.004 | 0.005 |
| 11.25 | 0.003 | 0.003 | 0.003 | 0.004 | 0.004 | 0.005 |
| 11.75 | 0.001 | 0.002 | 0.003 | 0.003 | 0.004 | 0.004 |
| 12.25 | 0.001 | 0.002 | 0.002 | 0.003 | 0.003 | 0.004 |
| 12.75 | 0.001 | 0.002 | 0.003 | 0.003 | 0.003 | 0.004 |
| 13.25 | 0.002 | 0.002 | 0.003 | 0.003 | 0.003 | 0.004 |
| 13.75 | 0.002 | 0.002 | 0.003 | 0.003 | 0.003 | 0.003 |
| 14.25 | 0.002 | 0.003 | 0.003 | 0.003 | 0.003 | 0.003 |
| 14.75 | 0.002 | 0.003 | 0.003 | 0.003 | 0.003 | 0.002 |
| 15.25 | 0.002 | 0.002 | 0.002 | 0.002 | 0.002 | 0.002 |
| 15.75 | 0.002 | 0.002 | 0.002 | 0.002 | 0.002 | 0.002 |
| 16.25 | 0.002 | 0.002 | 0.002 | 0.002 | 0.002 | 0.002 |
| 16.75 | 0.002 | 0.001 | 0.002 | 0.002 | 0.002 | 0.001 |
| 17.25 | 0.001 | 0.002 | 0.002 | 0.002 | 0.001 | 0.001 |
| 17.75 | 0.001 | 0.001 | 0.001 | 0.001 | 0.001 | 0.001 |
| 18.25 | 0.001 | 0.001 | 0.001 | 0.001 | 0.001 | 0.001 |
| 18.75 | 0.001 | 0.001 | 0.001 | 0.001 | 0.001 | 0.001 |
| 19.25 | 0.000 | 0.001 | 0.001 | 0.001 | 0.001 | 0.001 |
| 19.75 | 0.000 | 0.000 | 0.000 | 0.001 | 0.001 | 0.001 |
| 20.25 | 0.000 | 0.000 | 0.000 | 0.000 | 0.001 | 0.001 |
| 20.75 | 0.000 | 0.000 | 0.000 | 0.001 | 0.001 | 0.001 |
| 21.25 | 0.000 | 0.000 | 0.000 | 0.001 | 0.001 | 0.001 |
| 21.75 | 0.000 | 0.000 | 0.000 | 0.001 | 0.001 | 0.001 |
| 22.25 | 0.000 | 0.000 | 0.000 | 0.001 | 0.001 | 0.001 |
| 22.75 | 0.000 | 0.000 | 0.000 | 0.001 | 0.001 | 0.001 |
| 23.25 | 0.000 | 0.001 | 0.001 | 0.001 | 0.001 | 0.001 |
| 23.75 | 0.001 | 0.001 | 0.001 | 0.001 | 0.000 | 0.000 |
| 24.25 | 0.001 | 0.001 | 0.001 | 0.001 | 0.000 | 0.000 |
| 24.75 | 0.001 | 0.001 | 0.001 | 0.000 | 0.000 | 0.000 |
| 25.25 | 0.001 | 0.001 | 0.000 | 0.000 | 0.000 | 0.000 |

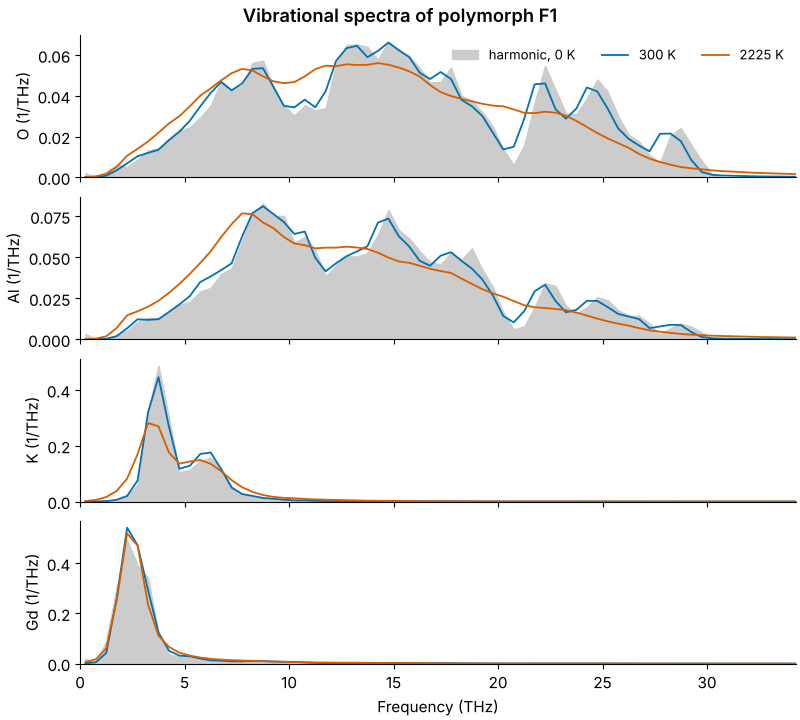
Each element's vibrational spectrum in polymorph F1, from its velocities at 300 and 2225 K, over the harmonic spectrum of the same box at 0 K (grey). Each curve has an area of 1.

Each element's mean frequency is the first moment of its spectrum before smoothing, from 0.2 THz to a quarter above the highest harmonic mode. Broad tails count in it, so it can rise while the peaks fall. The table has it in THz, with the error from the scatter between parts of the run, and its change from the harmonic one.

| Element | Harmonic | 300 K | 775 K | 1250 K | 1750 K | 2225 K |
| --- | --- | --- | --- | --- | --- | --- |
| O | 15.34 | 15.25 ± 0.09 (−0.6%) | 15.10 ± 0.03 (−1.6%) | 14.85 ± 0.03 (−3.2%) | 14.60 ± 0.02 (−4.9%) | 14.31 ± 0.05 (−6.7%) |
| Al | 13.97 | 13.83 ± 0.05 (−1.0%) | 13.69 ± 0.02 (−2.0%) | 13.40 ± 0.04 (−4.0%) | 13.10 ± 0.05 (−6.2%) | 12.81 ± 0.03 (−8.3%) |
| K | 4.69 | 4.80 ± 0.01 (+2.3%) | 4.82 ± 0.05 (+2.6%) | 4.89 ± 0.04 (+4.1%) | 4.82 ± 0.04 (+2.6%) | 4.96 ± 0.06 (+5.8%) |
| Gd | 3.03 | 3.22 ± 0.03 (+6.1%) | 3.25 ± 0.02 (+7.3%) | 3.27 ± 0.04 (+7.8%) | 3.29 ± 0.03 (+8.7%) | 3.31 ± 0.03 (+9.1%) |

## Ion migration in KGdAl8O14, polymorph F1

Barriers to a vacancy's hops by the climbing-image nudged elastic band, in a learned interatomic potential that is given the cell's charge. It asks whether any ion moves easily enough to conduct. Only single vacancies are followed. Interstitials, the cost of making a vacancy, its trapping by dopants, grain boundaries and electronic conduction are left out, and the nuclei are classical. No run with vacancies was made. No barrier was checked in DFT.

Polymorph F1 has several orderings. Only F1-1 was run, and it stands for orderings that have 100% of the weight at 300 K. No run is long enough for the orderings to come to equilibrium, so each keeps the one that it began with unless atoms are seen to move.

### The cell

The hops below are between the numbered atoms of the cell as the potential relaxed it.

Relaxed again in the learned potential, the cell has 48 atoms, with a = 4.841, b = 8.379 and c = 12.935 Å, α = 90.0°, β = 90.0° and γ = 90.1°. Its volume is 10.930 Å³ per atom, 0.4% less than in r²SCAN+rVV10. This is the smallest cell with its shortest edges, and all directions below refer to it.

(This table is printed above, under “Molecular dynamics of KGdAl8O14, polymorph F1”.)

### Hops of a K vacancy

Taking out one K ion leaves a cell of charge -1, by the nominal charges, and that was given to the potential. The box was 3×2×1 cells, with 288 sites and a width of 12.9 Å. All energies are differences at one charge. In P2_1/m the cell's 2 K sites are of 1 kind, with 1 distinct hop of up to 6.5 Å. All were calculated. A longer hop, or a way through another element's sites, can be easier, so the barriers below are upper bounds in that respect.

For each hop both ends were relaxed, and a band of seven images between them was relaxed with its highest image climbing to the saddle, until no nudged force was over 0.03 eV/Å. Each band follows, with the moving ion's fractional coordinates. Energies are measured from the lowest point of all the bands, which is the vacancy's lowest form and can lie between two sites. A band can settle on a ridge or fail to converge, so those that failed, and those within 0.25 eV of the highest crossing, were tried twice more from other starts. The lowest is kept.

Hop 1 takes the ion from the site of atom 45 in cell [−1 0 0] to that of atom 45. At the highest image its neighbours are O at 2.45, O at 2.45, O at 2.76, O at 2.78, O at 2.78, O at 2.87 Å. The tries that converged had saddles at 1.007, 1.007 and 1.007 eV.

| Path (Å) | x | y | z | Energy (eV) |
| --- | --- | --- | --- | --- |
| 0.00 | -0.487 | 0.664 | 0.750 | 0.001 |
| 0.71 | -0.370 | 0.697 | 0.750 | 0.261 |
| 1.42 | -0.239 | 0.731 | 0.750 | 0.625 |
| 2.13 | -0.110 | 0.771 | 0.750 | 0.711 |
| 2.86 | 0.026 | 0.793 | 0.750 | 0.817 |
| 3.60 | 0.167 | 0.780 | 0.750 | 1.007 |
| 4.25 | 0.289 | 0.751 | 0.750 | 0.825 |
| 4.91 | 0.402 | 0.709 | 0.750 | 0.330 |
| 5.58 | 0.503 | 0.663 | 0.750 | 0.000 |

A hop's forward barrier is its saddle less its start, and its backward one the saddle less its end. The last column is the furthest that any other atom ends from where it began, which is large when the hop rearranges its surroundings.

| Hop | Length (Å) | Start (eV) | Saddle (eV) | End (eV) | Forward (eV) | Back (eV) | Steps | Others move (Å) |
| --- | --- | --- | --- | --- | --- | --- | --- | --- |
| 1 | 4.84 | 0.001 | 1.007 | 0.000 | 1.006 | 1.007 | 64 | 0.15 |

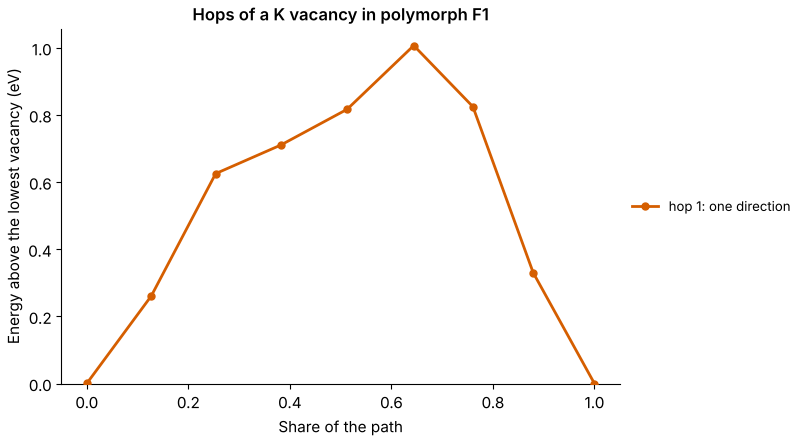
The energy along 1 hop of a K vacancy in polymorph F1, with a point for each image of the band.

The ends also give a vacancy's energy on each kind of site. Where the lowest and highest differ, the vacancy can relax in more than one way.

| Atoms | Lowest end (eV) | Highest end (eV) |
| --- | --- | --- |
| 45 and 46 | 0.000 | 0.001 |

An easy hop may only rattle a vacancy between two sites. So the hops and their copies under the symmetry were added in order of their saddles, until they joined a site to its own image in another cell. That saddle, measured from the lowest vacancy, is the barrier to crossing the crystal.

| Crosses | Barrier (eV) | Set by hop |
| --- | --- | --- |
| along [1 0 0] | 1.007 | 1 |

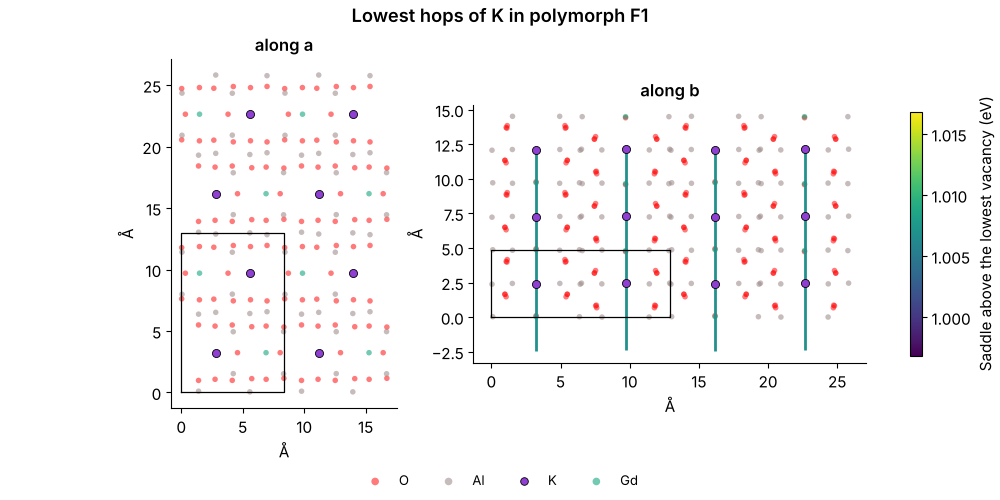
The K sites of polymorph F1 (outlined) and the hops between them whose saddles lie at most 1.01 eV above the lowest vacancy, drawn as straight lines and coloured by that height. They cross the crystal along [1 0 0]. The black outline is the smallest cell (a, b, c = 4.84, 8.38, 12.94 Å; α, β, γ = 90°, 90°, 90°), whose axes needn't be the conventional cell's. Hops that overlap in projection may lie at different depths.

A vacancy's strain and charge reach its images, so the limiting hop was found again in 4×2×2 cells (768 sites, 16.8 Å wide). The largest of the changes in a hop's forward barrier, its backward barrier and its saddle's height above the band's lowest point is taken as the error, or 0.01 eV if it's less.

| Hop | The band's energies in the larger box (eV) | Forward and back there (eV) | In the first box (eV) |
| --- | --- | --- | --- |
| 1 | 0.000, 0.267, 0.630, 0.712, 0.825, 1.000, 0.801, 0.313, 0.000 | 1.000, 1.000 | 1.006, 1.007 |

A K vacancy crosses the crystal along [1 0 0] over 1.01 ± 0.01 eV. The error is the change in the limiting hop's own barrier in a larger box,
  though a way in more directions may need an earlier row's hop too, and share its error. It leaves out any change in that hop's height above the lowest vacancy, and the potential's own error. No chain of the hops tried crosses it in another direction.

With no vacancies put in, no diffusion of K through the framework was resolved in 40 ps at up to 2225 K.

### Hops of an O vacancy

Taking out one O ion leaves a cell of charge +2, by the nominal charges, and that was given to the potential. The box was 3×2×1 cells, with 288 sites and a width of 12.9 Å. All energies are differences at one charge. In P2_1/m the cell's 28 O sites are of 8 kinds, with 215 distinct hops of up to 6.5 Å. The shortest, and any others needed to join the sites, were calculated, 34 in all. A longer hop, or a way through another element's sites, can be easier, so the barriers below are upper bounds in that respect.

For each hop both ends were relaxed, and a band of seven images between them was relaxed with its highest image climbing to the saddle, until no nudged force was over 0.03 eV/Å. Each band follows, with the moving ion's fractional coordinates. Energies are measured from the lowest point of all the bands, which is the vacancy's lowest form and can lie between two sites. A band can settle on a ridge or fail to converge, so those that failed, and those within 0.25 eV of the highest crossing, were tried twice more from other starts. The lowest is kept.

Hop 1 takes the ion from the site of atom 10 in cell [0 0 0] to that of atom 4. At the highest image its neighbours are Al at 1.66, Al at 1.66, O at 2.50, O at 2.50, O at 2.53, O at 2.53 Å. The tries that converged had saddles at 2.056, 2.056 and 2.056 eV.

| Path (Å) | x | y | z | Energy (eV) |
| --- | --- | --- | --- | --- |
| 0.00 | 0.644 | 0.504 | 0.569 | 0.001 |
| 0.45 | 0.654 | 0.504 | 0.565 | 0.180 |
| 0.91 | 0.633 | 0.505 | 0.557 | 1.078 |
| 1.38 | 0.600 | 0.505 | 0.547 | 1.650 |
| 1.85 | 0.554 | 0.503 | 0.527 | 1.892 |
| 2.31 | 0.499 | 0.500 | 0.500 | 2.056 |
| 3.05 | 0.415 | 0.496 | 0.460 | 1.734 |
| 3.79 | 0.360 | 0.496 | 0.443 | 0.837 |
| 4.53 | 0.356 | 0.496 | 0.431 | 0.001 |

Hop 2 takes the ion from the site of atom 25 in cell [0 0 0] to that of atom 5. At the highest image its neighbours are Al at 1.73, Al at 1.73, Al at 2.01, O at 2.33, O at 2.35, O at 2.64 Å. The tries that converged had saddles at 2.103, 2.102 and 2.103 eV.

| Path (Å) | x | y | z | Energy (eV) |
| --- | --- | --- | --- | --- |
| 0.00 | 0.180 | 0.313 | 0.576 | 0.268 |
| 0.43 | 0.193 | 0.306 | 0.571 | 0.416 |
| 0.87 | 0.221 | 0.280 | 0.562 | 1.238 |
| 1.30 | 0.253 | 0.250 | 0.549 | 1.949 |
| 1.73 | 0.284 | 0.222 | 0.532 | 2.102 |
| 2.44 | 0.325 | 0.184 | 0.490 | 1.913 |
| 3.16 | 0.347 | 0.163 | 0.463 | 1.610 |
| 3.87 | 0.345 | 0.167 | 0.437 | 0.592 |
| 4.59 | 0.335 | 0.176 | 0.427 | 0.394 |

Hop 3 takes the ion from the site of atom 28 in cell [0 0 0] to that of atom 8. At the highest image its neighbours are Al at 1.70, Al at 1.72, Al at 2.09, O at 2.36, O at 2.36, O at 2.59 Å. The tries that converged had saddles at 2.644, 2.644 and 2.644 eV.

| Path (Å) | x | y | z | Energy (eV) |
| --- | --- | --- | --- | --- |
| 0.00 | 0.695 | 0.178 | 0.574 | 0.247 |
| 0.47 | 0.704 | 0.187 | 0.566 | 0.440 |
| 0.94 | 0.733 | 0.217 | 0.554 | 1.561 |
| 1.41 | 0.764 | 0.250 | 0.538 | 2.429 |
| 1.88 | 0.795 | 0.282 | 0.516 | 2.644 |
| 2.54 | 0.813 | 0.306 | 0.475 | 2.468 |
| 3.18 | 0.828 | 0.324 | 0.451 | 1.842 |
| 3.82 | 0.829 | 0.329 | 0.430 | 0.710 |
| 4.45 | 0.821 | 0.323 | 0.422 | 0.536 |

Hop 4 takes the ion from the site of atom 27 in cell [−1 0 0] to that of atom 23. At the highest image its neighbours are Al at 1.82, Al at 2.07, Al at 2.20, O at 2.44, O at 2.53, O at 2.55 Å. The tries that converged had saddles at 1.836 and 1.835 eV.

| Path (Å) | x | y | z | Energy (eV) |
| --- | --- | --- | --- | --- |
| 0.00 | -0.126 | 0.992 | 0.080 | 0.536 |
| 0.55 | -0.110 | 0.989 | 0.079 | 0.577 |
| 1.09 | -0.042 | 0.978 | 0.085 | 1.271 |
| 1.63 | 0.042 | 0.964 | 0.088 | 1.835 |
| 2.17 | 0.112 | 0.934 | 0.094 | 1.578 |
| 2.70 | 0.171 | 0.897 | 0.096 | 1.219 |
| 3.23 | 0.221 | 0.867 | 0.094 | 0.930 |
| 3.77 | 0.251 | 0.850 | 0.092 | 0.582 |
| 4.29 | 0.280 | 0.835 | 0.087 | 0.426 |

Hop 5 takes the ion from the site of atom 20 in cell [1 0 0] to that of atom 1. At the highest image its neighbours are Al at 1.75, Al at 2.04, Al at 2.06, Gd at 2.51, O at 2.64, O at 2.64 Å. The tries that converged had saddles at 2.400, 2.401 and 2.400 eV.

| Path (Å) | x | y | z | Energy (eV) |
| --- | --- | --- | --- | --- |
| 0.00 | 1.176 | 0.317 | 0.897 | 2.400 |
| 0.63 | 1.175 | 0.317 | 0.890 | 1.287 |
| 1.26 | 1.178 | 0.315 | 0.889 | 0.967 |
| 1.91 | 1.180 | 0.334 | 0.860 | 1.083 |
| 2.55 | 1.149 | 0.363 | 0.825 | 1.215 |
| 3.19 | 1.106 | 0.393 | 0.796 | 1.254 |
| 3.83 | 1.067 | 0.422 | 0.773 | 0.589 |
| 4.48 | 1.034 | 0.435 | 0.762 | 0.477 |
| 5.11 | 1.020 | 0.439 | 0.757 | 0.394 |

Hop 6 takes the ion from the site of atom 23 in cell [0 0 0] to that of atom 16. At the highest image its neighbours are Al at 1.75, Al at 2.00, Al at 2.03, Gd at 2.57, O at 2.62, O at 2.63 Å. The tries that converged had saddles at 2.476, 2.476 and 2.476 eV.

| Path (Å) | x | y | z | Energy (eV) |
| --- | --- | --- | --- | --- |
| 0.00 | 0.306 | 0.824 | 0.099 | 2.476 |
| 0.66 | 0.305 | 0.823 | 0.106 | 1.533 |
| 1.32 | 0.304 | 0.820 | 0.110 | 1.168 |
| 2.00 | 0.343 | 0.828 | 0.144 | 1.295 |
| 2.68 | 0.382 | 0.859 | 0.183 | 1.312 |
| 3.37 | 0.433 | 0.895 | 0.215 | 1.125 |
| 4.05 | 0.446 | 0.927 | 0.233 | 0.487 |
| 4.70 | 0.438 | 0.945 | 0.238 | 0.490 |
| 5.38 | 0.441 | 0.956 | 0.243 | 0.536 |

Hop 7 takes the ion from the site of atom 20 in cell [1 0 0] to that of atom 17. At the highest image its neighbours are Al at 1.88, Al at 2.00, Al at 2.33, O at 2.44, Gd at 2.45, Al at 2.50 Å. The tries that converged had saddles at 1.280, 1.280 and 1.280 eV.

| Path (Å) | x | y | z | Energy (eV) |
| --- | --- | --- | --- | --- |
| 0.00 | 1.152 | 0.306 | 0.917 | 0.536 |
| 0.61 | 1.150 | 0.305 | 0.918 | 0.501 |
| 1.23 | 1.115 | 0.298 | 0.914 | 0.405 |
| 1.86 | 1.014 | 0.283 | 0.906 | 0.652 |
| 2.47 | 0.910 | 0.269 | 0.906 | 0.977 |
| 3.08 | 0.821 | 0.240 | 0.906 | 1.280 |
| 3.56 | 0.770 | 0.209 | 0.908 | 0.915 |
| 4.04 | 0.736 | 0.190 | 0.913 | 0.509 |
| 4.53 | 0.712 | 0.181 | 0.917 | 0.392 |

Hop 8 takes the ion from the site of atom 19 in cell [0 0 0] to that of atom 18. At the highest image its neighbours are Al at 1.90, Al at 2.06, Al at 2.12, O at 2.37, Gd at 2.49, O at 2.51 Å. The tries that converged had saddles at 1.667, 1.666 and 1.666 eV.

| Path (Å) | x | y | z | Energy (eV) |
| --- | --- | --- | --- | --- |
| 0.00 | 0.820 | 0.686 | 0.410 | 0.426 |
| 0.44 | 0.820 | 0.692 | 0.410 | 0.526 |
| 0.87 | 0.817 | 0.704 | 0.408 | 0.835 |
| 1.29 | 0.806 | 0.732 | 0.404 | 1.345 |
| 1.71 | 0.790 | 0.770 | 0.401 | 1.666 |
| 2.37 | 0.804 | 0.828 | 0.398 | 1.446 |
| 3.03 | 0.830 | 0.887 | 0.398 | 0.998 |
| 3.68 | 0.850 | 0.944 | 0.402 | 0.559 |
| 4.32 | 0.859 | 0.984 | 0.417 | 0.393 |

Hop 9 takes the ion from the site of atom 28 in cell [0 0 0] to that of atom 5. At the highest image its neighbours are Al at 1.75, Al at 1.80, Al at 1.94, O at 2.39, O at 2.59, O at 2.62 Å. The tries that converged had saddles at 0.708, 0.709 and 0.708 eV.

| Path (Å) | x | y | z | Energy (eV) |
| --- | --- | --- | --- | --- |
| 0.00 | 0.679 | 0.180 | 0.582 | 0.268 |
| 0.54 | 0.671 | 0.177 | 0.571 | 0.311 |
| 1.07 | 0.660 | 0.171 | 0.560 | 0.362 |
| 1.58 | 0.641 | 0.160 | 0.543 | 0.518 |
| 2.10 | 0.621 | 0.149 | 0.529 | 0.708 |
| 2.75 | 0.567 | 0.130 | 0.505 | 0.454 |
| 3.41 | 0.473 | 0.127 | 0.491 | 0.360 |
| 4.05 | 0.398 | 0.140 | 0.471 | 0.495 |
| 4.67 | 0.364 | 0.160 | 0.446 | 0.535 |

Hop 10 takes the ion from the site of atom 10 in cell [0 0 0] to that of atom 8. At the highest image its neighbours are Al at 1.76, Al at 1.81, Al at 2.01, O at 2.38, Al at 2.51, O at 2.55 Å. The tries that converged had saddles at 0.800, 0.800 and 0.803 eV.

| Path (Å) | x | y | z | Energy (eV) |
| --- | --- | --- | --- | --- |
| 0.00 | 0.662 | 0.495 | 0.572 | 0.247 |
| 0.46 | 0.678 | 0.494 | 0.560 | 0.335 |
| 0.91 | 0.702 | 0.491 | 0.547 | 0.629 |
| 1.34 | 0.727 | 0.486 | 0.534 | 0.800 |
| 2.04 | 0.789 | 0.456 | 0.507 | 0.540 |
| 2.75 | 0.836 | 0.409 | 0.490 | 0.455 |
| 3.45 | 0.843 | 0.365 | 0.460 | 0.507 |
| 4.16 | 0.832 | 0.344 | 0.439 | 0.250 |
| 4.86 | 0.825 | 0.335 | 0.427 | 0.001 |

Hop 11 takes the ion from the site of atom 24 in cell [1 1 0] to that of atom 18. At the highest image its neighbours are Al at 1.68, Al at 1.68, O at 2.43, O at 2.44, O at 2.48, O at 2.49 Å.

| Path (Å) | x | y | z | Energy (eV) |
| --- | --- | --- | --- | --- |
| 0.00 | 1.132 | 1.006 | 0.582 | 0.426 |
| 0.60 | 1.126 | 1.002 | 0.572 | 0.558 |
| 1.20 | 1.120 | 1.000 | 0.561 | 1.007 |
| 1.80 | 1.070 | 0.999 | 0.533 | 2.356 |
| 2.41 | 0.998 | 0.999 | 0.501 | 3.358 |
| 2.97 | 0.931 | 1.001 | 0.471 | 2.460 |
| 3.55 | 0.881 | 1.000 | 0.444 | 1.037 |
| 4.13 | 0.873 | 0.998 | 0.429 | 0.533 |
| 4.70 | 0.868 | 0.994 | 0.418 | 0.426 |

Hop 12 takes the ion from the site of atom 25 in cell [0 0 0] to that of atom 4. At the highest image its neighbours are Al at 1.77, Al at 1.81, Al at 2.00, O at 2.39, Al at 2.41, O at 2.49 Å. The tries that converged had saddles at 0.559, 0.563 and 0.560 eV.

| Path (Å) | x | y | z | Energy (eV) |
| --- | --- | --- | --- | --- |
| 0.00 | 0.187 | 0.325 | 0.573 | 0.002 |
| 0.56 | 0.182 | 0.336 | 0.559 | 0.158 |
| 1.11 | 0.177 | 0.349 | 0.545 | 0.413 |
| 1.63 | 0.168 | 0.375 | 0.523 | 0.559 |
| 2.18 | 0.178 | 0.413 | 0.503 | 0.455 |
| 2.72 | 0.211 | 0.450 | 0.491 | 0.407 |
| 3.25 | 0.252 | 0.477 | 0.476 | 0.441 |
| 3.78 | 0.297 | 0.486 | 0.453 | 0.451 |
| 4.32 | 0.332 | 0.490 | 0.434 | 0.395 |

Hop 13 takes the ion from the site of atom 21 in cell [0 0 −1] to that of atom 12. At the highest image its neighbours are Al at 1.76, Al at 1.80, Al at 1.97, O at 2.42, Al at 2.47, O at 2.52 Å. The tries that converged had saddles at 0.835, 0.835 and 0.833 eV.

| Path (Å) | x | y | z | Energy (eV) |
| --- | --- | --- | --- | --- |
| 0.00 | 0.150 | 0.009 | -0.067 | 0.269 |
| 0.38 | 0.160 | 0.009 | -0.058 | 0.302 |
| 0.76 | 0.173 | 0.009 | -0.050 | 0.414 |
| 1.17 | 0.197 | 0.012 | -0.037 | 0.653 |
| 1.58 | 0.222 | 0.015 | -0.025 | 0.833 |
| 1.97 | 0.256 | 0.025 | -0.011 | 0.693 |
| 2.37 | 0.292 | 0.048 | 0.000 | 0.547 |
| 2.77 | 0.322 | 0.075 | 0.008 | 0.458 |
| 3.17 | 0.343 | 0.096 | 0.014 | 0.426 |

Hop 14 takes the ion from the site of atom 6 in cell [0 0 0] to that of atom 3. At the highest image its neighbours are Al at 1.75, Al at 1.79, O at 2.51, O at 2.55, K at 2.56, Al at 2.63 Å. The tries that converged had saddles at 2.395, 2.395 and 2.395 eV.

| Path (Å) | x | y | z | Energy (eV) |
| --- | --- | --- | --- | --- |
| 0.00 | 0.655 | 0.827 | 0.926 | 0.247 |
| 0.89 | 0.614 | 0.818 | 0.925 | 0.602 |
| 1.79 | 0.481 | 0.800 | 0.921 | 1.740 |
| 2.70 | 0.357 | 0.787 | 0.930 | 2.142 |
| 3.61 | 0.273 | 0.738 | 0.929 | 2.395 |
| 4.90 | 0.191 | 0.678 | 0.925 | 0.788 |
| 6.17 | 0.185 | 0.677 | 0.928 | 0.487 |
| 7.46 | 0.185 | 0.673 | 0.927 | 0.782 |
| 8.75 | 0.186 | 0.669 | 0.922 | 0.268 |

Hop 15 takes the ion from the site of atom 5 in cell [0 0 0] to that of atom 4. At the highest image its neighbours are Al at 1.75, Al at 1.81, O at 2.46, K at 2.48, O at 2.55, O at 2.65 Å. The tries that converged had saddles at 2.271, 2.272 and 2.271 eV.

| Path (Å) | x | y | z | Energy (eV) |
| --- | --- | --- | --- | --- |
| 0.00 | 0.352 | 0.173 | 0.422 | 0.001 |
| 0.82 | 0.351 | 0.173 | 0.420 | 0.294 |
| 1.65 | 0.336 | 0.198 | 0.418 | 1.612 |
| 2.47 | 0.302 | 0.248 | 0.418 | 2.271 |
| 3.03 | 0.274 | 0.297 | 0.415 | 1.998 |
| 3.59 | 0.279 | 0.354 | 0.415 | 1.590 |
| 4.14 | 0.310 | 0.408 | 0.416 | 1.184 |
| 4.69 | 0.336 | 0.460 | 0.423 | 0.538 |
| 5.24 | 0.348 | 0.490 | 0.426 | 0.269 |

Hop 16 takes the ion from the site of atom 18 in cell [−1 −1 0] to that of atom 5. At the highest image its neighbours are Al at 1.77, Al at 2.02, Al at 2.06, O at 2.35, O at 2.55, O at 2.70 Å. The tries that converged had saddles at 1.891 and 1.891 eV.

| Path (Å) | x | y | z | Energy (eV) |
| --- | --- | --- | --- | --- |
| 0.00 | -0.145 | 0.002 | 0.408 | 0.268 |
| 1.39 | -0.140 | 0.002 | 0.415 | 0.470 |
| 2.75 | -0.146 | -0.001 | 0.415 | 0.689 |
| 4.12 | -0.103 | 0.011 | 0.419 | 0.534 |
| 5.51 | 0.072 | 0.041 | 0.412 | 1.891 |
| 6.16 | 0.135 | 0.076 | 0.404 | 1.702 |
| 6.82 | 0.204 | 0.116 | 0.403 | 1.171 |
| 7.47 | 0.281 | 0.153 | 0.414 | 0.646 |
| 8.12 | 0.328 | 0.169 | 0.426 | 0.426 |

Hop 17 takes the ion from the site of atom 8 in cell [0 0 0] to that of atom 4. At the highest image its neighbours are Al at 1.85, Al at 2.02, Al at 2.08, O at 2.35, K at 2.52, O at 2.53 Å. The tries that converged had saddles at 2.380, 2.380 and 2.380 eV.

| Path (Å) | x | y | z | Energy (eV) |
| --- | --- | --- | --- | --- |
| 0.00 | 0.823 | 0.330 | 0.420 | 0.001 |
| 0.61 | 0.807 | 0.335 | 0.417 | 0.213 |
| 1.22 | 0.759 | 0.357 | 0.409 | 0.789 |
| 1.84 | 0.681 | 0.398 | 0.402 | 1.511 |
| 2.47 | 0.601 | 0.441 | 0.402 | 2.090 |
| 3.12 | 0.513 | 0.472 | 0.406 | 2.380 |
| 3.88 | 0.400 | 0.484 | 0.413 | 1.334 |
| 4.65 | 0.359 | 0.487 | 0.420 | 0.642 |
| 5.41 | 0.343 | 0.487 | 0.426 | 0.248 |

Hop 18 takes the ion from the site of atom 13 in cell [0 0 0] to that of atom 2. At the highest image its neighbours are Al at 1.72, Gd at 2.28, Al at 2.39, K at 2.53, O at 2.59, O at 2.70 Å. The tries that converged had saddles at 2.400 and 1.941 eV.

| Path (Å) | x | y | z | Energy (eV) |
| --- | --- | --- | --- | --- |
| 0.00 | 0.325 | 0.497 | 0.081 | 0.966 |
| 0.75 | 0.341 | 0.501 | 0.095 | 1.103 |
| 1.51 | 0.327 | 0.534 | 0.125 | 1.725 |
| 2.27 | 0.276 | 0.558 | 0.160 | 1.941 |
| 3.04 | 0.204 | 0.560 | 0.197 | 1.792 |
| 3.82 | 0.141 | 0.551 | 0.223 | 1.187 |
| 4.58 | 0.080 | 0.542 | 0.240 | 0.525 |
| 5.34 | 0.028 | 0.538 | 0.243 | 0.245 |
| 6.08 | -0.031 | 0.540 | 0.246 | 0.001 |

Hop 19 takes the ion from the site of atom 25 in cell [1 0 0] to that of atom 8. At the highest image its neighbours are Al at 1.77, Al at 1.81, Al at 2.01, O at 2.39, Al at 2.41, O at 2.48 Å. The tries that converged had saddles at 1.038, 1.038 and 1.040 eV.

| Path (Å) | x | y | z | Energy (eV) |
| --- | --- | --- | --- | --- |
| 0.00 | 1.172 | 0.312 | 0.579 | 0.248 |
| 0.57 | 1.160 | 0.323 | 0.563 | 0.362 |
| 1.13 | 1.139 | 0.338 | 0.543 | 0.778 |
| 1.69 | 1.110 | 0.354 | 0.524 | 1.038 |
| 2.26 | 1.045 | 0.369 | 0.502 | 0.847 |
| 2.83 | 0.966 | 0.371 | 0.487 | 0.653 |
| 3.40 | 0.902 | 0.364 | 0.473 | 0.600 |
| 3.98 | 0.863 | 0.346 | 0.446 | 0.511 |
| 4.57 | 0.838 | 0.332 | 0.425 | 0.393 |

Hop 20 takes the ion from the site of atom 17 in cell [0 0 0] to that of atom 7. At the highest image its neighbours are Al at 1.81, Al at 2.05, Al at 2.17, O at 2.42, O at 2.44, Gd at 2.58 Å. The tries that converged had saddles at 2.006, 2.007 and 2.007 eV.

| Path (Å) | x | y | z | Energy (eV) |
| --- | --- | --- | --- | --- |
| 0.00 | 0.685 | 0.179 | 0.919 | 0.000 |
| 0.70 | 0.691 | 0.186 | 0.915 | 0.297 |
| 1.42 | 0.705 | 0.216 | 0.905 | 1.087 |
| 2.15 | 0.735 | 0.278 | 0.898 | 2.006 |
| 2.67 | 0.718 | 0.324 | 0.890 | 1.854 |
| 3.18 | 0.694 | 0.372 | 0.889 | 1.560 |
| 3.69 | 0.674 | 0.422 | 0.896 | 1.183 |
| 4.20 | 0.660 | 0.469 | 0.910 | 0.755 |
| 4.72 | 0.653 | 0.497 | 0.923 | 0.536 |

Hop 22 takes the ion from the site of atom 27 in cell [0 0 0] to that of atom 16. At the highest image its neighbours are Al at 1.74, Al at 1.99, Al at 2.05, Gd at 2.60, O at 2.61, O at 2.64 Å. The tries that converged had saddles at 2.476, 2.476 and 2.476 eV.

| Path (Å) | x | y | z | Energy (eV) |
| --- | --- | --- | --- | --- |
| 0.00 | 0.861 | 0.996 | 0.101 | 2.476 |
| 0.56 | 0.865 | 0.997 | 0.106 | 1.660 |
| 1.11 | 0.871 | 0.998 | 0.108 | 1.209 |
| 1.66 | 0.857 | 0.995 | 0.130 | 1.266 |
| 2.20 | 0.815 | 0.993 | 0.161 | 1.405 |
| 2.73 | 0.757 | 0.988 | 0.190 | 1.418 |
| 3.26 | 0.701 | 0.980 | 0.212 | 1.299 |
| 3.77 | 0.651 | 0.977 | 0.229 | 0.635 |
| 4.28 | 0.620 | 0.974 | 0.235 | 0.426 |

Hop 23 takes the ion from the site of atom 21 in cell [0 1 0] to that of atom 3. At the highest image its neighbours are Al at 1.76, Al at 2.03, Al at 2.11, O at 2.38, O at 2.50, O at 2.69 Å.

| Path (Å) | x | y | z | Energy (eV) |
| --- | --- | --- | --- | --- |
| 0.00 | 0.140 | 0.996 | 0.913 | 0.247 |
| 0.97 | 0.137 | 0.997 | 0.915 | 0.713 |
| 1.94 | 0.139 | 0.999 | 0.916 | 0.610 |
| 2.90 | 0.137 | 0.968 | 0.914 | 0.699 |
| 3.87 | 0.169 | 0.885 | 0.903 | 1.786 |
| 4.84 | 0.207 | 0.802 | 0.911 | 2.311 |
| 5.48 | 0.181 | 0.744 | 0.911 | 1.665 |
| 6.13 | 0.165 | 0.702 | 0.915 | 0.711 |
| 6.78 | 0.162 | 0.678 | 0.921 | 0.425 |

Hop 24 takes the ion from the site of atom 28 in cell [0 1 0] to that of atom 18. At the highest image its neighbours are Al at 1.76, Al at 1.81, Al at 1.93, O at 2.40, O at 2.51, Al at 2.55 Å. The tries that converged had saddles at 0.986, 0.986 and 0.985 eV.

| Path (Å) | x | y | z | Energy (eV) |
| --- | --- | --- | --- | --- |
| 0.00 | 0.707 | 1.195 | 0.591 | 0.426 |
| 0.64 | 0.698 | 1.181 | 0.579 | 0.693 |
| 1.28 | 0.687 | 1.167 | 0.565 | 0.851 |
| 1.93 | 0.668 | 1.138 | 0.537 | 0.985 |
| 2.69 | 0.675 | 1.088 | 0.507 | 0.796 |
| 3.45 | 0.727 | 1.038 | 0.491 | 0.722 |
| 4.20 | 0.796 | 1.013 | 0.462 | 0.811 |
| 4.93 | 0.842 | 1.003 | 0.431 | 0.628 |
| 5.64 | 0.856 | 0.998 | 0.410 | 0.535 |

Hop 25 takes the ion from the site of atom 6 in cell [−1 0 0] to that of atom 3. At the highest image its neighbours are Al at 1.78, Al at 1.98, Al at 2.40, O at 2.45, O at 2.49, Al at 2.52 Å. The tries that converged had saddles at 2.513, 2.513 and 2.514 eV.

| Path (Å) | x | y | z | Energy (eV) |
| --- | --- | --- | --- | --- |
| 0.00 | -0.332 | 0.836 | 0.924 | 0.248 |
| 0.88 | -0.308 | 0.825 | 0.919 | 0.575 |
| 1.76 | -0.272 | 0.807 | 0.911 | 1.422 |
| 2.65 | -0.189 | 0.757 | 0.906 | 2.513 |
| 3.67 | -0.025 | 0.713 | 0.898 | 1.373 |
| 4.71 | 0.133 | 0.684 | 0.917 | 0.434 |
| 5.76 | 0.161 | 0.678 | 0.919 | 0.707 |
| 6.79 | 0.161 | 0.677 | 0.918 | 0.355 |
| 7.82 | 0.161 | 0.675 | 0.916 | 0.267 |

Hop 26 takes the ion from the site of atom 19 in cell [0 0 0] to that of atom 4. At the highest image its neighbours are Al at 1.80, Al at 2.09, Al at 2.10, O at 2.38, O at 2.49, K at 2.66 Å. The tries that converged had saddles at 2.279, 2.278 and 2.278 eV.

| Path (Å) | x | y | z | Energy (eV) |
| --- | --- | --- | --- | --- |
| 0.00 | 0.809 | 0.681 | 0.416 | 0.001 |
| 0.56 | 0.783 | 0.670 | 0.409 | 0.180 |
| 1.13 | 0.727 | 0.644 | 0.398 | 0.751 |
| 1.71 | 0.660 | 0.604 | 0.393 | 1.423 |
| 2.28 | 0.595 | 0.563 | 0.396 | 1.983 |
| 2.86 | 0.522 | 0.528 | 0.402 | 2.278 |
| 3.42 | 0.436 | 0.516 | 0.407 | 1.522 |
| 3.98 | 0.368 | 0.505 | 0.416 | 0.546 |
| 4.53 | 0.343 | 0.500 | 0.424 | 0.394 |

Hop 27 takes the ion from the site of atom 7 in cell [−1 0 0] to that of atom 3. At the highest image its neighbours are Al at 1.67, Al at 2.17, Al at 2.20, O at 2.38, O at 2.40, Al at 2.49 Å. The tries that converged had saddles at 1.945, 1.946 and 1.946 eV.

| Path (Å) | x | y | z | Energy (eV) |
| --- | --- | --- | --- | --- |
| 0.00 | -0.358 | 0.510 | 0.925 | 0.248 |
| 0.55 | -0.322 | 0.525 | 0.931 | 0.423 |
| 1.07 | -0.261 | 0.556 | 0.933 | 1.032 |
| 1.58 | -0.197 | 0.587 | 0.934 | 1.647 |
| 2.10 | -0.127 | 0.614 | 0.935 | 1.945 |
| 2.80 | -0.017 | 0.642 | 0.925 | 1.499 |
| 3.51 | 0.090 | 0.660 | 0.919 | 0.781 |
| 4.21 | 0.151 | 0.673 | 0.917 | 0.274 |
| 4.89 | 0.173 | 0.677 | 0.916 | 0.000 |

Hop 29 takes the ion from the site of atom 21 in cell [0 1 0] to that of atom 6. At the highest image its neighbours are Al at 1.72, Al at 2.00, Al at 2.31, O at 2.38, Al at 2.52, O at 2.54 Å. The tries that converged had saddles at 1.977, 1.976 and 1.976 eV.

| Path (Å) | x | y | z | Energy (eV) |
| --- | --- | --- | --- | --- |
| 0.00 | 0.144 | 0.999 | 0.925 | 0.268 |
| 0.56 | 0.193 | 0.987 | 0.941 | 0.425 |
| 1.13 | 0.274 | 0.961 | 0.951 | 1.065 |
| 1.70 | 0.362 | 0.933 | 0.954 | 1.689 |
| 2.26 | 0.449 | 0.912 | 0.952 | 1.976 |
| 2.83 | 0.525 | 0.889 | 0.949 | 1.718 |
| 3.40 | 0.588 | 0.869 | 0.944 | 1.097 |
| 3.96 | 0.630 | 0.851 | 0.935 | 0.560 |
| 4.54 | 0.648 | 0.840 | 0.929 | 0.426 |

Hop 30 takes the ion from the site of atom 15 in cell [0 1 0] to that of atom 6. At the highest image its neighbours are Al at 1.70, K at 2.53, Al at 2.55, O at 2.59, O at 2.60, Gd at 2.60 Å.

| Path (Å) | x | y | z | Energy (eV) |
| --- | --- | --- | --- | --- |
| 0.00 | 0.419 | 1.066 | 0.747 | 0.268 |
| 0.99 | 0.521 | 1.051 | 0.753 | 0.361 |
| 1.98 | 0.573 | 1.018 | 0.756 | 0.708 |
| 2.97 | 0.589 | 0.989 | 0.761 | 0.392 |
| 3.97 | 0.663 | 0.942 | 0.788 | 1.891 |
| 4.98 | 0.724 | 0.897 | 0.835 | 2.732 |
| 6.16 | 0.696 | 0.834 | 0.896 | 1.515 |
| 7.34 | 0.653 | 0.841 | 0.925 | 1.168 |
| 8.52 | 0.660 | 0.831 | 0.918 | 2.476 |

Hop 32 takes the ion from the site of atom 20 in cell [1 0 0] to that of atom 7. At the highest image its neighbours are Al at 1.68, Al at 2.04, Al at 2.27, O at 2.31, Al at 2.31, O at 2.44 Å.

| Path (Å) | x | y | z | Energy (eV) |
| --- | --- | --- | --- | --- |
| 0.00 | 1.193 | 0.301 | 0.914 | 0.000 |
| 0.61 | 1.161 | 0.318 | 0.929 | 0.217 |
| 1.22 | 1.092 | 0.348 | 0.945 | 1.178 |
| 1.82 | 1.005 | 0.380 | 0.954 | 2.294 |
| 2.42 | 0.918 | 0.413 | 0.957 | 2.825 |
| 3.07 | 0.830 | 0.446 | 0.953 | 2.270 |
| 3.72 | 0.748 | 0.480 | 0.944 | 1.267 |
| 4.37 | 0.680 | 0.502 | 0.929 | 0.548 |
| 5.03 | 0.639 | 0.509 | 0.917 | 0.394 |

Hop 33 takes the ion from the site of atom 20 in cell [0 0 0] to that of atom 3. At the highest image its neighbours are Al at 1.69, Al at 2.11, Al at 2.35, O at 2.35, Al at 2.45, O at 2.54 Å. The tries that converged had saddles at 2.395, 2.395 and 2.396 eV.

| Path (Å) | x | y | z | Energy (eV) |
| --- | --- | --- | --- | --- |
| 0.00 | 0.189 | 0.313 | 0.921 | 0.247 |
| 0.57 | 0.187 | 0.343 | 0.933 | 0.457 |
| 1.14 | 0.189 | 0.394 | 0.941 | 1.228 |
| 1.70 | 0.183 | 0.452 | 0.947 | 2.006 |
| 2.26 | 0.167 | 0.508 | 0.946 | 2.395 |
| 2.89 | 0.165 | 0.566 | 0.940 | 2.035 |
| 3.51 | 0.161 | 0.617 | 0.933 | 1.218 |
| 4.13 | 0.164 | 0.657 | 0.922 | 0.569 |
| 4.74 | 0.172 | 0.682 | 0.912 | 0.392 |

Hop 34 takes the ion from the site of atom 21 in cell [0 0 0] to that of atom 17. At the highest image its neighbours are Al at 1.69, Al at 2.01, Al at 2.31, O at 2.35, O at 2.52, Al at 2.57 Å.

| Path (Å) | x | y | z | Energy (eV) |
| --- | --- | --- | --- | --- |
| 0.00 | 0.117 | 0.001 | 0.900 | 0.536 |
| 0.86 | 0.176 | 0.009 | 0.915 | 0.935 |
| 1.73 | 0.278 | 0.031 | 0.935 | 2.309 |
| 2.60 | 0.399 | 0.061 | 0.952 | 3.117 |
| 3.60 | 0.549 | 0.117 | 0.958 | 2.023 |
| 4.59 | 0.671 | 0.166 | 0.937 | 0.795 |
| 5.59 | 0.701 | 0.186 | 0.918 | 0.868 |
| 6.58 | 0.717 | 0.187 | 0.904 | 0.804 |
| 7.56 | 0.728 | 0.191 | 0.897 | 0.426 |

A hop's forward barrier is its saddle less its start, and its backward one the saddle less its end. The last column is the furthest that any other atom ends from where it began, which is large when the hop rearranges its surroundings.

| Hop | Length (Å) | Start (eV) | Saddle (eV) | End (eV) | Forward (eV) | Back (eV) | Steps | Others move (Å) |
| --- | --- | --- | --- | --- | --- | --- | --- | --- |
| 1 | 2.50 | 0.001 | 2.056 | 0.001 | 2.054 | 2.054 | 96 | 1.12 |
| 2 | 2.57 | 0.268 | 2.102 | 0.394 | 1.834 | 1.708 | 108 | 1.08 |
| 3 | 2.57 | 0.247 | 2.644 | 0.536 | 2.396 | 2.108 | 116 | 1.07 |
| 4 | 2.59 | 0.536 | 1.835 | 0.426 | 1.299 | 1.410 | 136 | 1.11 |
| 5 | 2.60 | 2.400 | 2.400 | 0.394 | 0.000 | 2.006 | 100 | 0.44 |
| 6 | 2.60 | 2.476 | 2.476 | 0.536 | 0.000 | 1.940 | 117 | 0.54 |
| 7 | 2.61 | 0.536 | 1.280 | 0.392 | 0.745 | 0.888 | 91 | 0.59 |
| 8 | 2.62 | 0.426 | 1.666 | 0.393 | 1.240 | 1.273 | 77 | 1.02 |
| 9 | 2.67 | 0.268 | 0.708 | 0.535 | 0.440 | 0.172 | 55 | 1.05 |
| 10 | 2.67 | 0.247 | 0.800 | 0.001 | 0.553 | 0.799 | 82 | 1.08 |
| 11 | 2.67 | 0.426 | 3.358 | 0.426 | 2.932 | 2.932 | 103 | 1.00 |
| 12 | 2.70 | 0.002 | 0.559 | 0.395 | 0.557 | 0.164 | 82 | 1.08 |
| 13 | 2.71 | 0.269 | 0.833 | 0.426 | 0.565 | 0.407 | 74 | 0.90 |
| 14 | 2.72 | 0.247 | 2.395 | 0.268 | 2.147 | 2.126 | 214 | 1.06 |
| 15 | 2.74 | 0.001 | 2.271 | 0.269 | 2.270 | 2.002 | 83 | 1.11 |
| 16 | 2.75 | 0.268 | 1.891 | 0.426 | 1.624 | 1.465 | 255 | 1.10 |
| 17 | 2.76 | 0.001 | 2.380 | 0.248 | 2.379 | 2.133 | 69 | 1.09 |
| 18 | 2.76 | 0.966 | 1.941 | 0.001 | 0.975 | 1.940 | 96 | 1.17 |
| 19 | 2.76 | 0.248 | 1.038 | 0.393 | 0.790 | 0.645 | 81 | 1.02 |
| 20 | 2.77 | 0.000 | 2.006 | 0.536 | 2.006 | 1.470 | 82 | 1.09 |
| 21 | 2.77 | did not converge |  |  |  |  |  |  |
| 22 | 2.77 | 2.476 | 2.476 | 0.426 | 0.000 | 2.050 | 68 | 0.88 |
| 23 | 2.79 | 0.247 | 2.311 | 0.425 | 2.064 | 1.886 | 146 | 1.05 |
| 24 | 2.80 | 0.426 | 0.985 | 0.535 | 0.560 | 0.450 | 63 | 1.04 |
| 25 | 2.82 | 0.248 | 2.513 | 0.267 | 2.265 | 2.245 | 150 | 1.03 |
| 26 | 2.82 | 0.001 | 2.278 | 0.394 | 2.277 | 1.884 | 90 | 1.07 |
| 27 | 2.83 | 0.248 | 1.945 | 0.000 | 1.698 | 1.945 | 101 | 1.82 |
| 28 | 2.88 | did not converge |  |  |  |  |  |  |
| 29 | 2.89 | 0.268 | 1.976 | 0.426 | 1.707 | 1.550 | 64 | 1.02 |
| 30 | 2.93 | 0.268 | 2.732 | 2.476 | 2.463 | 0.256 | 131 | 1.07 |
| 31 | 2.98 | did not converge |  |  |  |  |  |  |
| 32 | 2.98 | 0.000 | 2.825 | 0.394 | 2.825 | 2.431 | 68 | 1.35 |
| 33 | 2.99 | 0.247 | 2.395 | 0.392 | 2.148 | 2.003 | 91 | 1.30 |
| 34 | 3.05 | 0.536 | 3.117 | 0.426 | 2.581 | 2.692 | 101 | 0.88 |

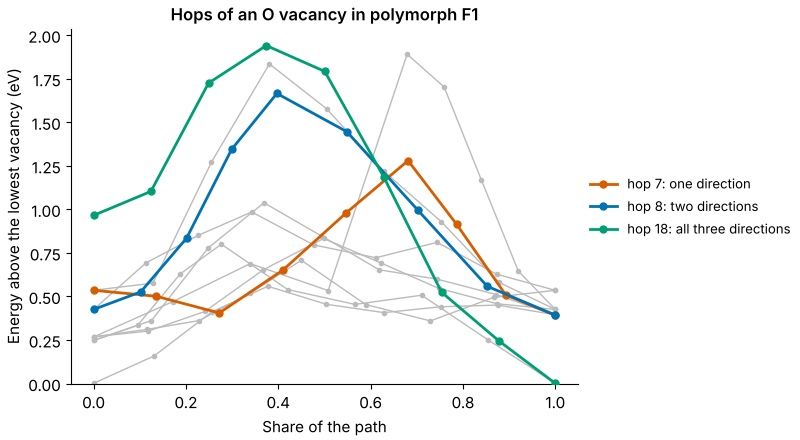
The energy along the ten lowest hops of an O vacancy in polymorph F1, and 1 more that opens a way across, with a point for each image of the band. The coloured ones are those that first open a way across the crystal.

The ends also give a vacancy's energy on each kind of site. Where the lowest and highest differ, the vacancy can relax in more than one way.

| Atoms | Lowest end (eV) | Highest end (eV) |
| --- | --- | --- |
| 4, 7, 10 and 13 | 0.000 | 0.002 |
| 3, 8, 9 and 14 | 0.247 | 0.248 |
| 5, 6, 11 and 12 | 0.267 | 0.269 |
| 19, 20, 25 and 26 | 0.392 | 0.395 |
| 18, 21, 24 and 27 | 0.425 | 0.426 |
| 17, 22, 23 and 28 | 0.535 | 0.536 |
| 1 and 2 | 0.966 | 2.400 |
| 15 and 16 | 2.476 | 2.476 |

An easy hop may only rattle a vacancy between two sites. So the hops and their copies under the symmetry were added in order of their saddles, until they joined a site to its own image in another cell. That saddle, measured from the lowest vacancy, is the barrier to crossing the crystal.

| Crosses | Barrier (eV) | Set by hop |
| --- | --- | --- |
| along [1 1 0] | 1.280 | 7 |
| within the (0 0 1) planes | 1.666 | 8 |
| in all three directions | 1.941 | 18 |

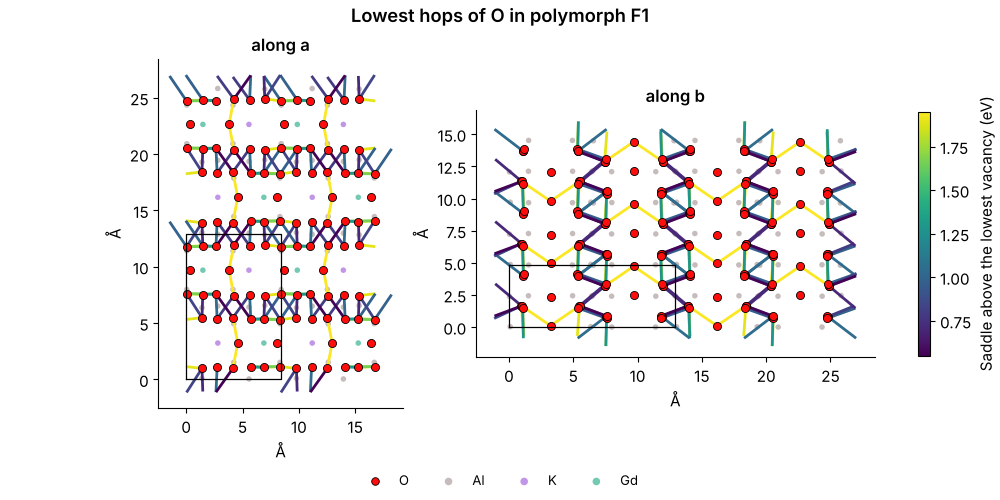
The O sites of polymorph F1 (outlined) and the hops between them whose saddles lie at most 1.94 eV above the lowest vacancy, drawn as straight lines and coloured by that height. They cross the crystal in all three directions. The black outline is the smallest cell (a, b, c = 4.84, 8.38, 12.94 Å; α, β, γ = 90°, 90°, 90°), whose axes needn't be the conventional cell's. Hops that overlap in projection may lie at different depths.

A vacancy's strain and charge reach its images, so the limiting hops were found again in 4×2×2 cells (768 sites, 16.8 Å wide). The largest of the changes in a hop's forward barrier, its backward barrier and its saddle's height above the band's lowest point is taken as the error, or 0.01 eV if it's less.

| Hop | The band's energies in the larger box (eV) | Forward and back there (eV) | In the first box (eV) |
| --- | --- | --- | --- |
| 7 | 0.000, -0.922, -1.392, -1.607, -1.443, -0.932, -1.017, -1.567, -1.027 | 0.000, 1.027 | 0.745, 0.888 |
| 8 | 0.000, -0.790, -0.166, -0.346, -0.821, -1.333, -1.497, -0.949, -0.971 | 0.000, 0.971 | 1.240, 1.273 |
| 18 | 0.000, 0.342, 1.125, 1.535, -1.285, -1.623, -0.664, -0.664, 0.400 | 1.535, 1.135 | 0.975, 1.940 |

In hops 7, 8 and 18 the difference between the ends, or the band's dip below its start, changes by over 0.1 eV, so the vacancy relaxed differently in the larger box.

An O vacancy crosses the crystal along [1 1 0] over 1.28 ± 0.74 eV, within the (0 0 1) planes over 1.67 ± 1.24 eV and in all three directions over 1.94 ± 1.22 eV. The error is the change in the limiting hop's own barrier in a larger box,
  though a way in more directions may need an earlier row's hop too, and share its error. It leaves out any change in that hop's height above the lowest vacancy, and the potential's own error. Of the 34 bands, 3 did not converge and are left out, so an easier way may exist.

With no vacancies put in, no diffusion of O through the framework was resolved in 40 ps at up to 2225 K.

### Hops of a Gd vacancy

Taking out one Gd ion leaves a cell of charge -3, by the nominal charges, and that was given to the potential. The box was 3×2×1 cells, with 288 sites and a width of 12.9 Å. All energies are differences at one charge. In P2_1/m the cell's 2 Gd sites are of 1 kind, with 1 distinct hop of up to 6.5 Å. All were calculated. A longer hop, or a way through another element's sites, can be easier, so the barriers below are upper bounds in that respect.

For each hop both ends were relaxed, and a band of seven images between them was relaxed with its highest image climbing to the saddle, until no nudged force was over 0.03 eV/Å. Each band follows, with the moving ion's fractional coordinates. Energies are measured from the lowest point of all the bands, which is the vacancy's lowest form and can lie between two sites. A band can settle on a ridge or fail to converge, so those that failed, and those within 0.25 eV of the highest crossing, were tried twice more from other starts. The lowest is kept.

Hop 1 takes the ion from the site of atom 47 in cell [−1 0 0] to that of atom 47. At the highest image its neighbours are O at 2.28, O at 2.29, O at 2.30, O at 2.30, O at 2.97, O at 2.97 Å. The tries that converged had saddles at 1.470, 1.439 and 1.470 eV.

| Path (Å) | x | y | z | Energy (eV) |
| --- | --- | --- | --- | --- |
| 0.00 | 0.004 | 0.170 | 0.750 | 0.001 |
| 0.85 | 0.077 | 0.190 | 0.750 | 0.282 |
| 1.69 | 0.214 | 0.225 | 0.750 | 1.305 |
| 2.54 | 0.359 | 0.272 | 0.750 | 1.158 |
| 3.40 | 0.473 | 0.309 | 0.750 | 0.327 |
| 4.26 | 0.583 | 0.298 | 0.750 | 0.727 |
| 5.14 | 0.730 | 0.263 | 0.750 | 1.439 |
| 6.00 | 0.870 | 0.211 | 0.750 | 0.586 |
| 6.86 | 0.974 | 0.173 | 0.750 | 0.000 |

A hop's forward barrier is its saddle less its start, and its backward one the saddle less its end. The last column is the furthest that any other atom ends from where it began, which is large when the hop rearranges its surroundings.

| Hop | Length (Å) | Start (eV) | Saddle (eV) | End (eV) | Forward (eV) | Back (eV) | Steps | Others move (Å) |
| --- | --- | --- | --- | --- | --- | --- | --- | --- |
| 1 | 4.84 | 0.001 | 1.439 | 0.000 | 1.438 | 1.439 | 51 | 0.75 |

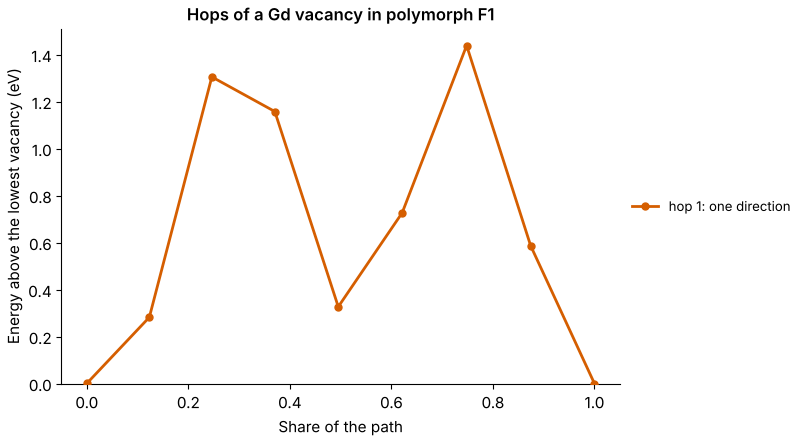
The energy along 1 hop of a Gd vacancy in polymorph F1, with a point for each image of the band.

The ends also give a vacancy's energy on each kind of site. Where the lowest and highest differ, the vacancy can relax in more than one way.

| Atoms | Lowest end (eV) | Highest end (eV) |
| --- | --- | --- |
| 47 and 48 | 0.000 | 0.001 |

An easy hop may only rattle a vacancy between two sites. So the hops and their copies under the symmetry were added in order of their saddles, until they joined a site to its own image in another cell. That saddle, measured from the lowest vacancy, is the barrier to crossing the crystal.

| Crosses | Barrier (eV) | Set by hop |
| --- | --- | --- |
| along [1 0 0] | 1.439 | 1 |

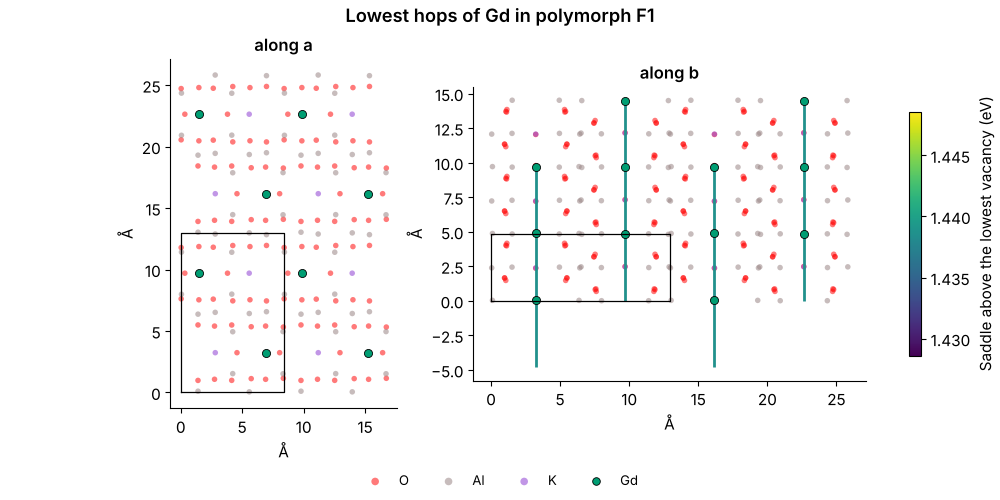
The Gd sites of polymorph F1 (outlined) and the hops between them whose saddles lie at most 1.44 eV above the lowest vacancy, drawn as straight lines and coloured by that height. They cross the crystal along [1 0 0]. The black outline is the smallest cell (a, b, c = 4.84, 8.38, 12.94 Å; α, β, γ = 90°, 90°, 90°), whose axes needn't be the conventional cell's. Hops that overlap in projection may lie at different depths.

A vacancy's strain and charge reach its images, so the limiting hop was found again in 4×2×2 cells (768 sites, 16.8 Å wide). The largest of the changes in a hop's forward barrier, its backward barrier and its saddle's height above the band's lowest point is taken as the error, or 0.01 eV if it's less.

| Hop | The band's energies in the larger box (eV) | Forward and back there (eV) | In the first box (eV) |
| --- | --- | --- | --- |
| 1 | 0.000, 0.387, 1.253, 0.752, 0.038, 0.595, 1.275, 0.535, -0.001 | 1.275, 1.277 | 1.438, 1.439 |

A Gd vacancy crosses the crystal along [1 0 0] over 1.44 ± 0.16 eV. The error is the change in the limiting hop's own barrier in a larger box,
  though a way in more directions may need an earlier row's hop too, and share its error. It leaves out any change in that hop's height above the lowest vacancy, and the potential's own error. No chain of the hops tried crosses it in another direction.

With no vacancies put in, no diffusion of Gd through the framework was resolved in 40 ps at up to 2225 K.

### Hops of an Al vacancy

Taking out one Al ion leaves a cell of charge -3, by the nominal charges, and that was given to the potential. The box was 3×2×1 cells, with 288 sites and a width of 12.9 Å. All energies are differences at one charge. In P2_1/m the cell's 16 Al sites are of 4 kinds, with 80 distinct hops of up to 6.5 Å. The shortest, and any others needed to join the sites, were calculated, 20 in all. A longer hop, or a way through another element's sites, can be easier, so the barriers below are upper bounds in that respect.

For each hop both ends were relaxed, and a band of seven images between them was relaxed with its highest image climbing to the saddle, until no nudged force was over 0.03 eV/Å. Each band follows, with the moving ion's fractional coordinates. Energies are measured from the lowest point of all the bands, which is the vacancy's lowest form and can lie between two sites. A band can settle on a ridge or fail to converge, so those that failed, and those within 0.25 eV of the highest crossing, were tried twice more from other starts. The lowest is kept.

In hop 5 the ends merged: once they were relaxed, no atom differed by 0.5 Å between them. There is then no real hop, since the two sites share one split vacancy, and such a pair counts as joined.

Hop 1 takes the ion from the site of atom 35 in cell [0 0 1] to that of atom 33. At the highest image its neighbours are O at 1.65, O at 1.67, O at 1.82, O at 2.34, Al at 2.66, O at 2.76 Å. The tries that converged had saddles at 5.113 and 5.114 eV.

| Path (Å) | x | y | z | Energy (eV) |
| --- | --- | --- | --- | --- |
| 0.00 | 0.493 | 0.651 | 1.007 | 3.575 |
| 0.54 | 0.499 | 0.634 | 1.004 | 3.688 |
| 1.08 | 0.512 | 0.598 | 1.004 | 4.132 |
| 1.63 | 0.551 | 0.554 | 1.013 | 4.832 |
| 2.17 | 0.593 | 0.510 | 1.023 | 4.864 |
| 2.69 | 0.570 | 0.466 | 1.016 | 5.113 |
| 3.29 | 0.526 | 0.414 | 1.004 | 4.448 |
| 3.86 | 0.507 | 0.369 | 0.997 | 3.724 |
| 4.42 | 0.507 | 0.349 | 0.993 | 3.575 |

Hop 2 takes the ion from the site of atom 42 in cell [1 0 0] to that of atom 36. At the highest image its neighbours are O at 1.68, O at 1.75, O at 1.84, O at 2.26, O at 2.58, O at 2.62 Å. The tries that converged had saddles at 4.564, 4.567 and 4.571 eV.

| Path (Å) | x | y | z | Energy (eV) |
| --- | --- | --- | --- | --- |
| 0.00 | 0.974 | 0.187 | 0.481 | 3.575 |
| 0.43 | 0.953 | 0.192 | 0.479 | 3.681 |
| 0.85 | 0.894 | 0.197 | 0.476 | 4.199 |
| 1.26 | 0.822 | 0.199 | 0.472 | 4.564 |
| 1.84 | 0.741 | 0.213 | 0.469 | 4.342 |
| 2.43 | 0.690 | 0.262 | 0.480 | 3.882 |
| 3.01 | 0.629 | 0.297 | 0.487 | 3.100 |
| 3.60 | 0.573 | 0.319 | 0.492 | 2.595 |
| 4.19 | 0.542 | 0.327 | 0.500 | 2.467 |

Hop 3 takes the ion from the site of atom 41 in cell [0 0 −1] to that of atom 35. At the highest image its neighbours are O at 1.70, O at 1.76, O at 1.84, O at 2.09, O at 2.24, Al at 2.73 Å. The tries that converged had saddles at 3.934, 3.910 and 3.935 eV.

| Path (Å) | x | y | z | Energy (eV) |
| --- | --- | --- | --- | --- |
| 0.00 | 0.969 | 0.826 | -0.011 | 3.576 |
| 0.57 | 0.942 | 0.813 | -0.011 | 3.654 |
| 1.14 | 0.893 | 0.792 | -0.013 | 3.802 |
| 1.71 | 0.840 | 0.757 | -0.019 | 3.910 |
| 2.43 | 0.805 | 0.713 | -0.029 | 3.701 |
| 3.17 | 0.778 | 0.702 | -0.028 | 3.692 |
| 3.92 | 0.646 | 0.693 | -0.012 | 3.715 |
| 4.69 | 0.538 | 0.676 | 0.000 | 2.620 |
| 5.47 | 0.516 | 0.673 | 0.005 | 2.467 |

Hop 4 takes the ion from the site of atom 44 in cell [−1 −1 0] to that of atom 42. At the highest image its neighbours are O at 1.83, O at 1.83, O at 2.05, O at 2.05, O at 2.16, O at 2.20 Å. The tries that converged had saddles at 3.217, 3.215 and 3.216 eV.

| Path (Å) | x | y | z | Energy (eV) |
| --- | --- | --- | --- | --- |
| 0.00 | -0.001 | -0.147 | 0.507 | 2.467 |
| 0.52 | 0.003 | -0.129 | 0.507 | 2.581 |
| 1.05 | 0.004 | -0.088 | 0.503 | 2.950 |
| 1.60 | 0.011 | -0.043 | 0.497 | 3.147 |
| 2.14 | -0.002 | 0.001 | 0.500 | 3.215 |
| 2.69 | -0.015 | 0.040 | 0.505 | 3.144 |
| 3.22 | -0.005 | 0.083 | 0.499 | 2.980 |
| 3.76 | -0.004 | 0.126 | 0.493 | 2.608 |
| 4.32 | 0.002 | 0.147 | 0.493 | 2.467 |

Hop 8 takes the ion from the site of atom 33 in cell [−1 0 0] to that of atom 29. At the highest image its neighbours are O at 1.63, O at 1.74, O at 1.77, O at 2.29, Al at 2.49, O at 2.81 Å.

| Path (Å) | x | y | z | Energy (eV) |
| --- | --- | --- | --- | --- |
| 0.00 | -0.504 | 0.328 | 1.005 | 2.369 |
| 0.82 | -0.492 | 0.333 | 0.997 | 2.758 |
| 1.64 | -0.480 | 0.341 | 0.990 | 2.984 |
| 2.47 | -0.408 | 0.352 | 0.966 | 4.150 |
| 3.30 | -0.272 | 0.364 | 0.943 | 5.695 |
| 4.17 | -0.161 | 0.391 | 0.911 | 5.047 |
| 5.03 | -0.069 | 0.456 | 0.900 | 4.436 |
| 5.89 | -0.021 | 0.492 | 0.885 | 3.773 |
| 6.75 | -0.003 | 0.503 | 0.883 | 3.575 |

Hop 10 takes the ion from the site of atom 43 in cell [1 0 0] to that of atom 31. At the highest image its neighbours are O at 1.63, O at 1.72, O at 1.80, O at 2.30, Al at 2.49, O at 2.53 Å.

| Path (Å) | x | y | z | Energy (eV) |
| --- | --- | --- | --- | --- |
| 0.00 | 1.006 | 0.173 | 0.011 | 2.369 |
| 1.08 | 1.012 | 0.183 | 0.019 | 2.964 |
| 2.17 | 1.067 | 0.260 | 0.048 | 4.168 |
| 2.90 | 1.099 | 0.323 | 0.065 | 3.696 |
| 3.63 | 1.098 | 0.353 | 0.103 | 3.619 |
| 4.37 | 1.094 | 0.371 | 0.127 | 3.145 |
| 5.10 | 1.054 | 0.423 | 0.125 | 3.430 |
| 5.83 | 1.002 | 0.481 | 0.119 | 2.673 |
| 6.56 | 0.992 | 0.501 | 0.120 | 2.467 |

Hop 12 takes the ion from the site of atom 43 in cell [1 1 0] to that of atom 39. At the highest image its neighbours are O at 1.67, O at 1.75, O at 1.79, O at 2.13, O at 2.31, Al at 2.46 Å. The tries that converged had saddles at 3.315 and 3.316 eV.

| Path (Å) | x | y | z | Energy (eV) |
| --- | --- | --- | --- | --- |
| 0.00 | 1.004 | 1.172 | 0.013 | 0.002 |
| 0.89 | 1.003 | 1.171 | 0.015 | 0.809 |
| 1.79 | 0.989 | 1.168 | 0.020 | 1.365 |
| 2.69 | 0.886 | 1.155 | 0.049 | 2.665 |
| 3.60 | 0.724 | 1.138 | 0.067 | 3.084 |
| 4.50 | 0.669 | 1.117 | 0.098 | 3.315 |
| 5.51 | 0.646 | 1.105 | 0.129 | 2.980 |
| 6.49 | 0.551 | 1.024 | 0.120 | 2.967 |
| 7.48 | 0.504 | 0.992 | 0.121 | 2.467 |

Hop 13 takes the ion from the site of atom 41 in cell [0 0 −1] to that of atom 39. At the highest image its neighbours are O at 1.67, O at 1.71, O at 1.72, O at 2.30, Al at 2.45, Al at 2.76 Å. The tries that converged had saddles at 4.619, 4.619 and 4.618 eV.

| Path (Å) | x | y | z | Energy (eV) |
| --- | --- | --- | --- | --- |
| 0.00 | 0.998 | 0.836 | -0.017 | 0.002 |
| 0.67 | 0.994 | 0.838 | -0.014 | 0.339 |
| 1.34 | 0.987 | 0.840 | -0.008 | 1.094 |
| 2.00 | 0.955 | 0.840 | 0.004 | 1.731 |
| 2.67 | 0.873 | 0.852 | 0.024 | 3.408 |
| 3.34 | 0.763 | 0.868 | 0.044 | 4.618 |
| 4.43 | 0.621 | 0.908 | 0.079 | 3.559 |
| 5.50 | 0.539 | 0.962 | 0.096 | 2.576 |
| 6.59 | 0.496 | 0.994 | 0.118 | 2.468 |

Hop 15 takes the ion from the site of atom 41 in cell [0 0 −1] to that of atom 31. At the highest image its neighbours are O at 1.71, O at 1.76, O at 1.77, O at 2.19, Al at 2.45, O at 2.50 Å.

| Path (Å) | x | y | z | Energy (eV) |
| --- | --- | --- | --- | --- |
| 0.00 | 0.985 | 0.842 | -0.017 | 2.369 |
| 0.87 | 0.984 | 0.838 | -0.013 | 2.783 |
| 1.75 | 0.983 | 0.831 | -0.006 | 3.022 |
| 2.63 | 0.984 | 0.787 | 0.012 | 4.001 |
| 3.52 | 1.030 | 0.705 | 0.032 | 5.574 |
| 4.41 | 1.068 | 0.640 | 0.066 | 4.912 |
| 5.31 | 1.039 | 0.571 | 0.092 | 3.874 |
| 6.19 | 1.004 | 0.517 | 0.115 | 2.689 |
| 7.07 | 0.992 | 0.497 | 0.119 | 2.467 |

Hop 17 takes the ion from the site of atom 35 in cell [−1 0 1] to that of atom 29. At the highest image its neighbours are O at 1.70, O at 1.77, O at 1.80, O at 2.08, Al at 2.41, O at 2.61 Å.

| Path (Å) | x | y | z | Energy (eV) |
| --- | --- | --- | --- | --- |
| 0.00 | -0.505 | 0.656 | 0.996 | 2.368 |
| 0.48 | -0.488 | 0.650 | 0.989 | 2.474 |
| 0.96 | -0.445 | 0.640 | 0.979 | 2.985 |
| 1.44 | -0.370 | 0.635 | 0.969 | 4.155 |
| 1.94 | -0.284 | 0.633 | 0.958 | 4.787 |
| 3.34 | -0.148 | 0.619 | 0.881 | 4.002 |
| 4.76 | -0.120 | 0.617 | 0.866 | 3.943 |
| 6.17 | -0.004 | 0.518 | 0.879 | 3.746 |
| 7.59 | 0.007 | 0.497 | 0.881 | 3.576 |

A hop's forward barrier is its saddle less its start, and its backward one the saddle less its end. The last column is the furthest that any other atom ends from where it began, which is large when the hop rearranges its surroundings.

| Hop | Length (Å) | Start (eV) | Saddle (eV) | End (eV) | Forward (eV) | Back (eV) | Steps | Others move (Å) |
| --- | --- | --- | --- | --- | --- | --- | --- | --- |
| 1 | 2.78 | 3.575 | 5.113 | 3.575 | 1.538 | 1.538 | 112 | 0.47 |
| 2 | 2.80 | 3.575 | 4.564 | 2.467 | 0.989 | 2.097 | 80 | 0.66 |
| 3 | 2.80 | 3.576 | 3.910 | 2.467 | 0.334 | 1.442 | 245 | 0.44 |
| 4 | 2.82 | 2.467 | 3.215 | 2.467 | 0.748 | 0.747 | 69 | 0.38 |
| 5 | 3.04 | 0.000 | ends merged | 0.001 |  |  |  | 0.03 |
| 6 | 3.06 | did not converge |  |  |  |  |  |  |
| 7 | 3.12 | did not converge |  |  |  |  |  |  |
| 8 | 3.12 | 2.369 | 5.695 | 3.575 | 3.326 | 2.120 | 130 | 1.48 |
| 9 | 3.15 | did not converge |  |  |  |  |  |  |
| 10 | 3.16 | 2.369 | 4.168 | 2.467 | 1.798 | 1.700 | 115 | 1.59 |
| 11 | 3.17 | did not converge |  |  |  |  |  |  |
| 12 | 3.17 | 0.002 | 3.315 | 2.467 | 3.314 | 0.848 | 123 | 1.49 |
| 13 | 3.17 | 0.002 | 4.618 | 2.468 | 4.616 | 2.151 | 107 | 1.49 |
| 14 | 3.19 | did not converge |  |  |  |  |  |  |
| 15 | 3.19 | 2.369 | 5.574 | 2.467 | 3.205 | 3.107 | 112 | 1.42 |
| 16 | 3.24 | did not converge |  |  |  |  |  |  |
| 17 | 3.25 | 2.368 | 4.787 | 3.576 | 2.419 | 1.211 | 302 | 1.49 |
| 18 | 3.26 | did not converge |  |  |  |  |  |  |
| 19 | 3.41 | did not converge |  |  |  |  |  |  |
| 20 | 3.43 | did not converge |  |  |  |  |  |  |

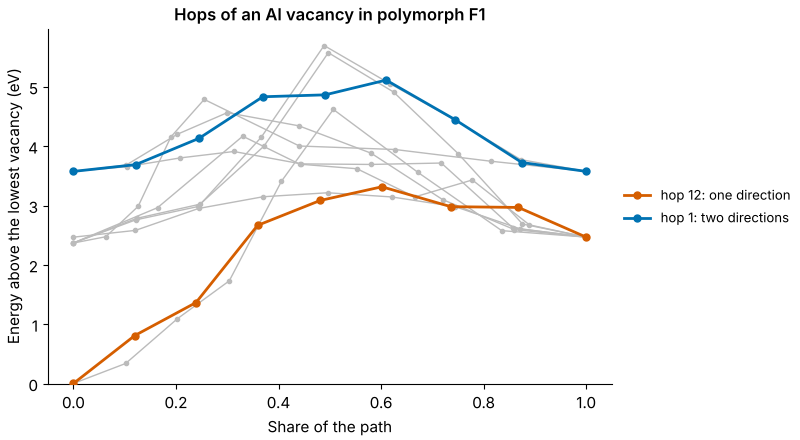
The energy along 10 hops of an Al vacancy in polymorph F1, with a point for each image of the band. Those whose ends merged are left out. The coloured ones are those that first open a way across the crystal.

The ends also give a vacancy's energy on each kind of site. Where the lowest and highest differ, the vacancy can relax in more than one way.

| Atoms | Lowest end (eV) | Highest end (eV) |
| --- | --- | --- |
| 37, 38, 39 and 40 | 0.000 | 0.002 |
| 29, 30, 31 and 32 | 2.368 | 2.369 |
| 41, 42, 43 and 44 | 2.467 | 2.468 |
| 33, 34, 35 and 36 | 3.575 | 3.576 |

An easy hop may only rattle a vacancy between two sites. So the hops and their copies under the symmetry were added in order of their saddles, until they joined a site to its own image in another cell. That saddle, measured from the lowest vacancy, is the barrier to crossing the crystal.

| Crosses | Barrier (eV) | Set by hop |
| --- | --- | --- |
| along [1 0 0] | 3.315 | 12 |
| within the (0 0 1) planes | 5.113 | 1 |

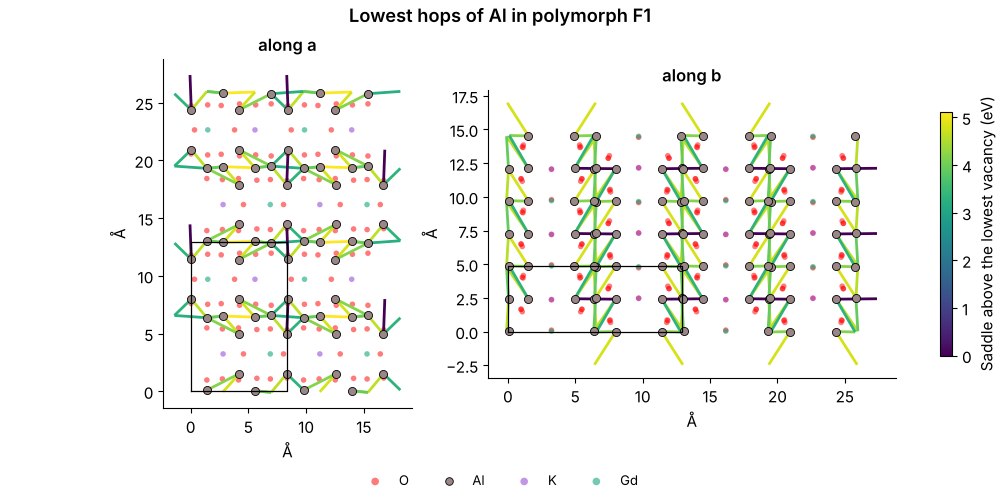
The Al sites of polymorph F1 (outlined) and the hops between them whose saddles lie at most 5.11 eV above the lowest vacancy, drawn as straight lines and coloured by that height. They cross the crystal within the (0 0 1) planes. The black outline is the smallest cell (a, b, c = 4.84, 8.38, 12.94 Å; α, β, γ = 90°, 90°, 90°), whose axes needn't be the conventional cell's. Hops that overlap in projection may lie at different depths. Some lines join two sites that share one split vacancy.

A vacancy's strain and charge reach its images, so the limiting hops were found again in 4×2×2 cells (768 sites, 16.8 Å wide). The largest of the changes in a hop's forward barrier, its backward barrier and its saddle's height above the band's lowest point is taken as the error, or 0.01 eV if it's less.

| Hop | The band's energies in the larger box (eV) | Forward and back there (eV) | In the first box (eV) |
| --- | --- | --- | --- |
| 1 | 0.000, 0.154, 0.711, 1.355, 1.322, 1.530, 0.930, 0.186, 0.003 | 1.530, 1.527 | 1.538, 1.538 |
| 12 | 0.000, 0.843, 1.553, 2.878, 3.224, 3.434, 3.155, 3.083, 2.682 | 3.434, 0.752 | 3.314, 0.848 |

In hop 12 the difference between the ends, or the band's dip below its start, changes by over 0.1 eV, so the vacancy relaxed differently in the larger box.

An Al vacancy crosses the crystal along [1 0 0] over 3.32 ± 0.12 eV and within the (0 0 1) planes over 5.11 ± 0.01 eV. The error is the change in the limiting hop's own barrier in a larger box,
  though a way in more directions may need an earlier row's hop too, and share its error. It leaves out any change in that hop's height above the lowest vacancy, and the potential's own error. The barrier in the third direction isn't known, as the bands that would join the sites that way did not converge. Of the 20 bands, 9 did not converge and are left out, so an easier way may exist.

With no vacancies put in, no diffusion of Al through the framework was resolved in 40 ps at up to 2225 K.

No run with vacancies was made.

The potential refused 1 configuration in the bands of Gd and Al taken together, and what depended on them is left out.

## Valence photoemission of KGdAl8O14, polymorph F1

An X-ray ejects a valence electron from close to a nucleus, where its orbital is much as in the free atom. So the spectrum is the density of filled states, with each element's s, p, d and f parts weighted by that atomic shell's cross-section: I(E) = Σ (σ/s) × D(E), with s the share that is explained below. The weights fall at different rates as the photons harden, so two photon energies tell the orbitals apart.

The states are from r²SCAN+U, at a cutoff of 500 eV, on the structure that r²SCAN+rVV10 relaxed, and are repeated in LAK, a meta-GGA of another design, for an error bar. Their energies are Kohn–Sham levels, which put localised bands at too small a binding energy. Spin–orbit splitting, satellites, lifetimes and the angle of emission are left out. Spectra are broadened to 0.6 eV at half height.

A cross-section is for a whole electron, while D(E) counts only the part of each state that lies inside the atoms' spheres. So each cross-section is divided by the share of the free atom's orbital that lies inside the same sphere. That is rough where the share is small, as for a cation's empty outer shells.

Nothing bound by more than 34 eV is shown.

Ordering of polymorph F1: F1-1, P21/m, 48 atoms, standing for orderings with 100% of the polymorph's weight at 300 K.

Spins in F1-1 are parallel (ferromagnetic), the lowest order found in this cell, though all that were tried are within 1 meV a cell; in GdAlO3 are parallel (ferromagnetic), as relaxed, which need not be the lowest order. U − J is 4.4 eV on Gd (set by linear response), in r²SCAN and LAK alike. The orbitals' filling isn't controlled, so a shell that can be filled in several ways need not be in the lowest, or in the same one in every run.

For reference, KAl11O17, GdAlO3 and KAlO2 are relaxed in the same way and put through the same calculation. They made up the lowest mixture of competing phases at 0 K in the learned potential of the structure search. DFT may favour another mixture, so a sample that split could hold other phases, with other spectra.

The cross-sections are calculated for free atoms in their ground configurations, in the Hartree–Fock–Slater model, without relativity. For each electron of a shell l they are σ = (4π²αω/3)[l R(l − 1)² + (l + 1) R(l + 1)²]/(2l + 1), with R the radial dipole integral to the continuum. Each orbital is given the cross-section of the element's outermost shell of that kind. Where the filled s or p shell beneath is in the valence too, states within 6 eV of that deep band's peak are given the deep shell's cross-section instead. A d or f part with no such shell in the valence is mostly the neighbours' tails, and gets no weight.

| Shell | Level in the free atom (eV) | Barns per electron at 1.5 keV | Barns per electron at 6 keV | Radius set for the sphere (Å) | Share inside it |
| --- | --- | --- | --- | --- | --- |
| O 2s | -29.2 | 934 | 18.3 | 0.85 | 0.85 |
| O 2p | -14.2 | 63.5 | 0.31 | 0.85 | 0.778 |
| Al 3s | -10.1 | 357 | 10.2 | 1.21 | 0.498 |
| Al 3p | -4.9 | 43.9 | 0.338 | 1.21 | 0.254 |
| K 4s | -4.2 | 92.7 | 3.65 | 1.45 | 0.0918 |
| K 3s | -40.2 | 1890 | 75.2 | 1.45 | 0.992 |
| K 4p | -2.7 | 19.1 | 0.226 | 1.45 | 0.0236 |
| K 3p | -23.6 | 799 | 9.34 | 1.45 | 0.975 |
| Gd 6p | -3.0 | 86.9 | 4.97 | 1.45 | 0.0395 |
| Gd 5p | -30.9 | 1930 | 110 | 1.45 | 0.969 |
| Gd 5d | -6.0 | 891 | 20.2 | 1.45 | 0.706 |
| Gd 4f | -21.7 | 2970 | 13 | 1.45 | 0.998 |
| Gd 6s | -5.3 | 191 | 13.8 | 1.45 | 0.148 |
| K 3d | -1.8 | 2.96 | 0.00784 | 1.45 | 0.185 |

### KGdAl8O14, polymorph F1, ordering F1-1

In r²SCAN+U, on a 6×3×2 mesh, the highest filled level is at 4.5820 eV. The settings and the last cycles are below, and then, as a sample of VASP's projections, those of the highest filled band of spin up at the first k-point. The atoms are 28 O, 16 Al, 2 K, 2 Gd, in that order.

```
ENCUT = 500
ISMEAR = 0
SIGMA = 0.03
ISPIN = 2
LDAU = True
LDAUL = -1 -1 -1 3
LDAUU = 0.0 0.0 0.0 4.4
METAGGA = R2SCAN
LORBIT = 1
RWIGS = 0.85 1.21 1.45 1.45

       N       E                     dE             d eps       ncg     rms          rms(c)
DAV:  20    -0.530696279748E+03    0.94848E-04   -0.10553E-03 23864   0.205E-01    0.250E-01
DAV:  21    -0.530696269575E+03    0.10173E-04   -0.12640E-04 14496   0.512E-02
   1 F= -.53069627E+03 E0= -.53069627E+03  d E =-.509179E-37  mag=    14.0000

band   142 # energy    4.44576184 # occ.  1.00000000
ion      s     py     pz     px    dxy    dyz    dz2    dxz  x2-y2  fy3x2   fxyz   fyz2    fz3   fxz2   fzx2    fx3    tot
    1  0.000  0.000  0.001  0.019  0.000  0.000  0.000  0.000  0.000  0.000  0.000  0.000  0.000  0.000  0.000  0.000  0.020
    2  0.000  0.000  0.001  0.019  0.000  0.000  0.000  0.000  0.000  0.000  0.000  0.000  0.000  0.000  0.000  0.000  0.020
    3  0.000  0.000  0.005  0.023  0.000  0.000  0.000  0.000  0.000  0.000  0.000  0.000  0.000  0.000  0.000  0.000  0.028
    4  0.000  0.052  0.000  0.016  0.000  0.000  0.000  0.000  0.000  0.000  0.000  0.000  0.000  0.000  0.000  0.000  0.069
    5  0.000  0.010  0.000  0.011  0.000  0.000  0.000  0.000  0.000  0.000  0.000  0.000  0.000  0.000  0.000  0.000  0.022
    6  0.000  0.010  0.000  0.011  0.000  0.000  0.000  0.000  0.000  0.000  0.000  0.000  0.000  0.000  0.000  0.000  0.022
    7  0.000  0.052  0.000  0.016  0.000  0.000  0.000  0.000  0.000  0.000  0.000  0.000  0.000  0.000  0.000  0.000  0.069
    8  0.000  0.000  0.005  0.023  0.000  0.000  0.000  0.000  0.000  0.000  0.000  0.000  0.000  0.000  0.000  0.000  0.028
    9  0.000  0.000  0.005  0.023  0.000  0.000  0.000  0.000  0.000  0.000  0.000  0.000  0.000  0.000  0.000  0.000  0.028
   10  0.000  0.052  0.000  0.016  0.000  0.000  0.000  0.000  0.000  0.000  0.000  0.000  0.000  0.000  0.000  0.000  0.069
   11  0.000  0.010  0.000  0.011  0.000  0.000  0.000  0.000  0.000  0.000  0.000  0.000  0.000  0.000  0.000  0.000  0.022
   12  0.000  0.010  0.000  0.011  0.000  0.000  0.000  0.000  0.000  0.000  0.000  0.000  0.000  0.000  0.000  0.000  0.022
   13  0.000  0.052  0.000  0.016  0.000  0.000  0.000  0.000  0.000  0.000  0.000  0.000  0.000  0.000  0.000  0.000  0.069
   14  0.000  0.000  0.005  0.023  0.000  0.000  0.000  0.000  0.000  0.000  0.000  0.000  0.000  0.000  0.000  0.000  0.028
   15  0.000  0.000  0.000  0.000  0.000  0.000  0.000  0.000  0.000  0.000  0.000  0.000  0.000  0.000  0.000  0.000  0.001
   16  0.000  0.000  0.000  0.000  0.000  0.000  0.000  0.000  0.000  0.000  0.000  0.000  0.000  0.000  0.000  0.000  0.001
   17  0.000  0.002  0.000  0.016  0.000  0.000  0.000  0.000  0.000  0.000  0.000  0.000  0.000  0.000  0.000  0.000  0.018
   18  0.000  0.000  0.000  0.004  0.000  0.000  0.000  0.000  0.000  0.000  0.000  0.000  0.000  0.000  0.000  0.000  0.004
   19  0.000  0.001  0.005  0.020  0.000  0.000  0.000  0.000  0.000  0.000  0.000  0.000  0.000  0.000  0.000  0.000  0.027
   20  0.000  0.001  0.005  0.020  0.000  0.000  0.000  0.000  0.000  0.000  0.000  0.000  0.000  0.000  0.000  0.000  0.027
   21  0.000  0.000  0.000  0.004  0.000  0.000  0.000  0.000  0.000  0.000  0.000  0.000  0.000  0.000  0.000  0.000  0.004
   22  0.000  0.002  0.000  0.016  0.000  0.000  0.000  0.000  0.000  0.000  0.000  0.000  0.000  0.000  0.000  0.000  0.018
   23  0.000  0.002  0.000  0.016  0.000  0.000  0.000  0.000  0.000  0.000  0.000  0.000  0.000  0.000  0.000  0.000  0.018
   24  0.000  0.000  0.000  0.004  0.000  0.000  0.000  0.000  0.000  0.000  0.000  0.000  0.000  0.000  0.000  0.000  0.004
   25  0.000  0.001  0.005  0.020  0.000  0.000  0.000  0.000  0.000  0.000  0.000  0.000  0.000  0.000  0.000  0.000  0.027
   26  0.000  0.001  0.005  0.020  0.000  0.000  0.000  0.000  0.000  0.000  0.000  0.000  0.000  0.000  0.000  0.000  0.027
   27  0.000  0.000  0.000  0.004  0.000  0.000  0.000  0.000  0.000  0.000  0.000  0.000  0.000  0.000  0.000  0.000  0.004
   28  0.000  0.002  0.000  0.016  0.000  0.000  0.000  0.000  0.000  0.000  0.000  0.000  0.000  0.000  0.000  0.000  0.018
   29  0.000  0.001  0.000  0.000  0.000  0.000  0.001  0.000  0.000  0.000  0.000  0.000  0.000  0.000  0.000  0.001  0.003
   30  0.000  0.001  0.000  0.000  0.000  0.000  0.001  0.000  0.000  0.000  0.000  0.000  0.000  0.000  0.000  0.001  0.003
   31  0.000  0.001  0.000  0.000  0.000  0.000  0.001  0.000  0.000  0.000  0.000  0.000  0.000  0.000  0.000  0.001  0.003
   32  0.000  0.001  0.000  0.000  0.000  0.000  0.001  0.000  0.000  0.000  0.000  0.000  0.000  0.000  0.000  0.001  0.003
   33  0.000  0.000  0.000  0.000  0.000  0.000  0.000  0.002  0.000  0.001  0.000  0.000  0.000  0.000  0.000  0.000  0.004
   34  0.000  0.000  0.000  0.000  0.000  0.000  0.000  0.002  0.000  0.001  0.000  0.000  0.000  0.000  0.000  0.000  0.004
   35  0.000  0.000  0.000  0.000  0.000  0.000  0.000  0.002  0.000  0.001  0.000  0.000  0.000  0.000  0.000  0.000  0.004
   36  0.000  0.000  0.000  0.000  0.000  0.000  0.000  0.002  0.000  0.001  0.000  0.000  0.000  0.000  0.000  0.000  0.004
   37  0.000  0.000  0.000  0.000  0.000  0.000  0.000  0.000  0.000  0.000  0.000  0.000  0.000  0.000  0.000  0.000  0.002
   38  0.000  0.000  0.000  0.000  0.000  0.000  0.000  0.000  0.000  0.000  0.000  0.000  0.000  0.000  0.000  0.000  0.002
   39  0.000  0.000  0.000  0.000  0.000  0.000  0.000  0.000  0.000  0.000  0.000  0.000  0.000  0.000  0.000  0.000  0.002
   40  0.000  0.000  0.000  0.000  0.000  0.000  0.000  0.000  0.000  0.000  0.000  0.000  0.000  0.000  0.000  0.000  0.002
   41  0.000  0.000  0.000  0.001  0.000  0.001  0.000  0.000  0.000  0.000  0.000  0.000  0.000  0.000  0.000  0.000  0.003
   42  0.000  0.000  0.000  0.001  0.000  0.001  0.000  0.000  0.000  0.000  0.000  0.000  0.000  0.000  0.000  0.000  0.003
   43  0.000  0.000  0.000  0.001  0.000  0.001  0.000  0.000  0.000  0.000  0.000  0.000  0.000  0.000  0.000  0.000  0.003
   44  0.000  0.000  0.000  0.001  0.000  0.001  0.000  0.000  0.000  0.000  0.000  0.000  0.000  0.000  0.000  0.000  0.003
   45  0.000  0.000  0.001  0.000  0.000  0.000  0.000  0.000  0.000  0.000  0.000  0.000  0.000  0.000  0.000  0.000  0.001
   46  0.000  0.000  0.001  0.000  0.000  0.000  0.000  0.000  0.000  0.000  0.000  0.000  0.000  0.000  0.000  0.000  0.001
   47  0.000  0.000  0.000  0.000  0.000  0.000  0.001  0.000  0.000  0.000  0.000  0.000  0.000  0.000  0.000  0.000  0.002
   48  0.000  0.000  0.000  0.000  0.000  0.000  0.001  0.000  0.000  0.000  0.000  0.000  0.000  0.000  0.000  0.000  0.002
tot    0.003  0.269  0.050  0.407  0.001  0.004  0.006  0.009  0.002  0.004  0.000  0.004  0.000  0.002  0.001  0.007  0.771
```

In LAK+U, on a 6×3×2 mesh, the highest filled level is at 4.6909 eV. The settings and the last cycles are below, and then, as a sample of VASP's projections, those of the highest filled band of spin up at the first k-point. The atoms are 28 O, 16 Al, 2 K, 2 Gd, in that order.

```
ENCUT = 500
ISMEAR = 0
SIGMA = 0.03
ISPIN = 2
LDAU = True
LDAUL = -1 -1 -1 3
LDAUU = 0.0 0.0 0.0 4.4
METAGGA = LAK
LORBIT = 1
RWIGS = 0.85 1.21 1.45 1.45

       N       E                     dE             d eps       ncg     rms          rms(c)
DAV:  25    -0.259941262638E+03   -0.98393E-04   -0.22472E-04 14944   0.525E-02    0.610E-01
DAV:  26    -0.259941255764E+03    0.68743E-05   -0.90441E-05 13040   0.461E-02
   1 F= -.25994126E+03 E0= -.25994126E+03  d E =-.936428E-44  mag=    14.0000

band   142 # energy    4.55250917 # occ.  1.00000000
ion      s     py     pz     px    dxy    dyz    dz2    dxz  x2-y2  fy3x2   fxyz   fyz2    fz3   fxz2   fzx2    fx3    tot
    1  0.000  0.000  0.001  0.020  0.000  0.000  0.000  0.000  0.000  0.000  0.000  0.000  0.000  0.000  0.000  0.000  0.021
    2  0.000  0.000  0.001  0.020  0.000  0.000  0.000  0.000  0.000  0.000  0.000  0.000  0.000  0.000  0.000  0.000  0.021
    3  0.000  0.001  0.006  0.022  0.000  0.000  0.000  0.000  0.000  0.000  0.000  0.000  0.000  0.000  0.000  0.000  0.029
    4  0.000  0.055  0.000  0.016  0.000  0.000  0.000  0.000  0.000  0.000  0.000  0.000  0.000  0.000  0.000  0.000  0.071
    5  0.000  0.011  0.001  0.010  0.000  0.000  0.000  0.000  0.000  0.000  0.000  0.000  0.000  0.000  0.000  0.000  0.022
    6  0.000  0.011  0.001  0.010  0.000  0.000  0.000  0.000  0.000  0.000  0.000  0.000  0.000  0.000  0.000  0.000  0.022
    7  0.000  0.055  0.000  0.016  0.000  0.000  0.000  0.000  0.000  0.000  0.000  0.000  0.000  0.000  0.000  0.000  0.071
    8  0.000  0.001  0.006  0.022  0.000  0.000  0.000  0.000  0.000  0.000  0.000  0.000  0.000  0.000  0.000  0.000  0.029
    9  0.000  0.001  0.006  0.022  0.000  0.000  0.000  0.000  0.000  0.000  0.000  0.000  0.000  0.000  0.000  0.000  0.029
   10  0.000  0.055  0.000  0.016  0.000  0.000  0.000  0.000  0.000  0.000  0.000  0.000  0.000  0.000  0.000  0.000  0.071
   11  0.000  0.011  0.001  0.010  0.000  0.000  0.000  0.000  0.000  0.000  0.000  0.000  0.000  0.000  0.000  0.000  0.022
   12  0.000  0.011  0.001  0.010  0.000  0.000  0.000  0.000  0.000  0.000  0.000  0.000  0.000  0.000  0.000  0.000  0.022
   13  0.000  0.055  0.000  0.016  0.000  0.000  0.000  0.000  0.000  0.000  0.000  0.000  0.000  0.000  0.000  0.000  0.071
   14  0.000  0.001  0.006  0.022  0.000  0.000  0.000  0.000  0.000  0.000  0.000  0.000  0.000  0.000  0.000  0.000  0.029
   15  0.000  0.000  0.000  0.000  0.000  0.000  0.000  0.000  0.000  0.000  0.000  0.000  0.000  0.000  0.000  0.000  0.001
   16  0.000  0.000  0.000  0.000  0.000  0.000  0.000  0.000  0.000  0.000  0.000  0.000  0.000  0.000  0.000  0.000  0.001
   17  0.000  0.002  0.000  0.015  0.000  0.000  0.000  0.000  0.000  0.000  0.000  0.000  0.000  0.000  0.000  0.000  0.017
   18  0.000  0.000  0.001  0.003  0.000  0.000  0.000  0.000  0.000  0.000  0.000  0.000  0.000  0.000  0.000  0.000  0.004
   19  0.000  0.001  0.005  0.019  0.000  0.000  0.000  0.000  0.000  0.000  0.000  0.000  0.000  0.000  0.000  0.000  0.025
   20  0.000  0.001  0.005  0.019  0.000  0.000  0.000  0.000  0.000  0.000  0.000  0.000  0.000  0.000  0.000  0.000  0.025
   21  0.000  0.000  0.001  0.003  0.000  0.000  0.000  0.000  0.000  0.000  0.000  0.000  0.000  0.000  0.000  0.000  0.004
   22  0.000  0.002  0.000  0.015  0.000  0.000  0.000  0.000  0.000  0.000  0.000  0.000  0.000  0.000  0.000  0.000  0.017
   23  0.000  0.002  0.000  0.015  0.000  0.000  0.000  0.000  0.000  0.000  0.000  0.000  0.000  0.000  0.000  0.000  0.017
   24  0.000  0.000  0.001  0.003  0.000  0.000  0.000  0.000  0.000  0.000  0.000  0.000  0.000  0.000  0.000  0.000  0.004
   25  0.000  0.001  0.005  0.019  0.000  0.000  0.000  0.000  0.000  0.000  0.000  0.000  0.000  0.000  0.000  0.000  0.025
   26  0.000  0.001  0.005  0.019  0.000  0.000  0.000  0.000  0.000  0.000  0.000  0.000  0.000  0.000  0.000  0.000  0.025
   27  0.000  0.000  0.001  0.003  0.000  0.000  0.000  0.000  0.000  0.000  0.000  0.000  0.000  0.000  0.000  0.000  0.004
   28  0.000  0.002  0.000  0.015  0.000  0.000  0.000  0.000  0.000  0.000  0.000  0.000  0.000  0.000  0.000  0.000  0.017
   29  0.000  0.001  0.000  0.000  0.000  0.000  0.001  0.000  0.000  0.000  0.000  0.000  0.000  0.000  0.000  0.001  0.003
   30  0.000  0.001  0.000  0.000  0.000  0.000  0.001  0.000  0.000  0.000  0.000  0.000  0.000  0.000  0.000  0.001  0.003
   31  0.000  0.001  0.000  0.000  0.000  0.000  0.001  0.000  0.000  0.000  0.000  0.000  0.000  0.000  0.000  0.001  0.003
   32  0.000  0.001  0.000  0.000  0.000  0.000  0.001  0.000  0.000  0.000  0.000  0.000  0.000  0.000  0.000  0.001  0.003
   33  0.000  0.000  0.000  0.000  0.000  0.000  0.000  0.002  0.000  0.001  0.000  0.000  0.000  0.000  0.000  0.000  0.004
   34  0.000  0.000  0.000  0.000  0.000  0.000  0.000  0.002  0.000  0.001  0.000  0.000  0.000  0.000  0.000  0.000  0.004
   35  0.000  0.000  0.000  0.000  0.000  0.000  0.000  0.002  0.000  0.001  0.000  0.000  0.000  0.000  0.000  0.000  0.004
   36  0.000  0.000  0.000  0.000  0.000  0.000  0.000  0.002  0.000  0.001  0.000  0.000  0.000  0.000  0.000  0.000  0.004
   37  0.000  0.000  0.000  0.000  0.000  0.000  0.000  0.000  0.000  0.000  0.000  0.000  0.000  0.000  0.000  0.000  0.002
   38  0.000  0.000  0.000  0.000  0.000  0.000  0.000  0.000  0.000  0.000  0.000  0.000  0.000  0.000  0.000  0.000  0.002
   39  0.000  0.000  0.000  0.000  0.000  0.000  0.000  0.000  0.000  0.000  0.000  0.000  0.000  0.000  0.000  0.000  0.002
   40  0.000  0.000  0.000  0.000  0.000  0.000  0.000  0.000  0.000  0.000  0.000  0.000  0.000  0.000  0.000  0.000  0.002
   41  0.000  0.000  0.000  0.001  0.000  0.001  0.000  0.000  0.000  0.000  0.000  0.000  0.000  0.000  0.000  0.000  0.003
   42  0.000  0.000  0.000  0.001  0.000  0.001  0.000  0.000  0.000  0.000  0.000  0.000  0.000  0.000  0.000  0.000  0.003
   43  0.000  0.000  0.000  0.001  0.000  0.001  0.000  0.000  0.000  0.000  0.000  0.000  0.000  0.000  0.000  0.000  0.003
   44  0.000  0.000  0.000  0.001  0.000  0.001  0.000  0.000  0.000  0.000  0.000  0.000  0.000  0.000  0.000  0.000  0.003
   45  0.000  0.000  0.001  0.000  0.000  0.000  0.000  0.000  0.000  0.000  0.000  0.000  0.000  0.000  0.000  0.000  0.001
   46  0.000  0.000  0.001  0.000  0.000  0.000  0.000  0.000  0.000  0.000  0.000  0.000  0.000  0.000  0.000  0.000  0.001
   47  0.000  0.000  0.000  0.000  0.000  0.000  0.001  0.000  0.000  0.000  0.000  0.000  0.000  0.000  0.000  0.000  0.002
   48  0.000  0.000  0.000  0.000  0.000  0.000  0.001  0.000  0.000  0.000  0.000  0.000  0.000  0.000  0.000  0.000  0.002
tot    0.003  0.284  0.055  0.385  0.001  0.004  0.006  0.009  0.002  0.004  0.000  0.004  0.000  0.002  0.001  0.007  0.768
```

The filled states of r²SCAN+U, per eV and atom, summed from VASP's projections with a Gaussian of standard deviation 0.15 eV, and the two spectra in barns per eV and atom, are below. Rows with next to no filled states are left out.

| Binding energy (eV) | O s | O p | Al s | Al p | Al d | Al f | K s | K p | Gd p | Gd d | Gd f | At 1.5 keV | At 6 keV |
| --- | --- | --- | --- | --- | --- | --- | --- | --- | --- | --- | --- | --- | --- |
| -0.2 | 0.000 | 0.020 | 0.000 | 0.000 | 0.000 | 0.000 | 0.000 | 0.000 | 0.000 | 0.000 | 0.000 | 6.44 | 0.0492 |
| 0.0 | 0.000 | 0.139 | 0.000 | 0.002 | 0.003 | 0.003 | 0.000 | 0.001 | 0.000 | 0.000 | 0.000 | 17.5 | 0.143 |
| 0.2 | 0.001 | 0.331 | 0.001 | 0.006 | 0.009 | 0.006 | 0.000 | 0.001 | 0.000 | 0.001 | 0.000 | 32.7 | 0.289 |
| 0.4 | 0.001 | 0.462 | 0.002 | 0.010 | 0.014 | 0.008 | 0.000 | 0.002 | 0.001 | 0.002 | 0.001 | 46.1 | 0.437 |
| 0.6 | 0.001 | 0.481 | 0.002 | 0.012 | 0.017 | 0.008 | 0.000 | 0.001 | 0.001 | 0.003 | 0.001 | 53.7 | 0.531 |
| 0.8 | 0.002 | 0.501 | 0.002 | 0.014 | 0.022 | 0.008 | 0.000 | 0.001 | 0.001 | 0.004 | 0.001 | 56.8 | 0.561 |
| 1.0 | 0.002 | 0.485 | 0.002 | 0.015 | 0.027 | 0.008 | 0.000 | 0.001 | 0.001 | 0.004 | 0.001 | 58.3 | 0.564 |
| 1.2 | 0.002 | 0.499 | 0.002 | 0.019 | 0.035 | 0.007 | 0.000 | 0.001 | 0.001 | 0.004 | 0.001 | 62.3 | 0.596 |
| 1.4 | 0.003 | 0.595 | 0.003 | 0.030 | 0.045 | 0.008 | 0.000 | 0.001 | 0.001 | 0.005 | 0.001 | 69.4 | 0.679 |
| 1.6 | 0.003 | 0.621 | 0.005 | 0.039 | 0.045 | 0.009 | 0.000 | 0.001 | 0.001 | 0.006 | 0.001 | 74.5 | 0.769 |
| 1.8 | 0.004 | 0.562 | 0.006 | 0.041 | 0.037 | 0.009 | 0.000 | 0.001 | 0.001 | 0.006 | 0.001 | 74.1 | 0.818 |
| 2.0 | 0.003 | 0.466 | 0.007 | 0.038 | 0.029 | 0.008 | 0.000 | 0.001 | 0.001 | 0.006 | 0.001 | 69.9 | 0.83 |
| 2.2 | 0.004 | 0.419 | 0.008 | 0.038 | 0.025 | 0.006 | 0.000 | 0.001 | 0.001 | 0.005 | 0.001 | 66.6 | 0.854 |
| 2.4 | 0.004 | 0.395 | 0.009 | 0.037 | 0.023 | 0.006 | 0.000 | 0.001 | 0.002 | 0.006 | 0.001 | 65.5 | 0.907 |
| 2.6 | 0.004 | 0.373 | 0.011 | 0.038 | 0.021 | 0.005 | 0.000 | 0.002 | 0.002 | 0.006 | 0.001 | 65.5 | 0.97 |
| 2.8 | 0.004 | 0.363 | 0.012 | 0.039 | 0.020 | 0.004 | 0.000 | 0.002 | 0.002 | 0.006 | 0.001 | 64.2 | 1 |
| 3.0 | 0.004 | 0.309 | 0.011 | 0.035 | 0.016 | 0.004 | 0.000 | 0.002 | 0.002 | 0.005 | 0.001 | 60.1 | 0.986 |
| 3.2 | 0.004 | 0.271 | 0.011 | 0.033 | 0.013 | 0.003 | 0.000 | 0.001 | 0.002 | 0.004 | 0.001 | 54.2 | 0.915 |
| 3.4 | 0.003 | 0.238 | 0.010 | 0.033 | 0.013 | 0.003 | 0.000 | 0.001 | 0.001 | 0.003 | 0.001 | 48.2 | 0.809 |
| 3.6 | 0.004 | 0.198 | 0.009 | 0.030 | 0.012 | 0.002 | 0.000 | 0.001 | 0.001 | 0.002 | 0.001 | 45.4 | 0.733 |
| 3.8 | 0.006 | 0.205 | 0.011 | 0.034 | 0.012 | 0.002 | 0.000 | 0.001 | 0.001 | 0.001 | 0.001 | 50.7 | 0.789 |
| 4.0 | 0.010 | 0.289 | 0.017 | 0.050 | 0.016 | 0.002 | 0.000 | 0.001 | 0.001 | 0.002 | 0.001 | 62.2 | 0.961 |
| 4.2 | 0.011 | 0.354 | 0.020 | 0.065 | 0.018 | 0.002 | 0.000 | 0.001 | 0.001 | 0.003 | 0.002 | 68.6 | 1.07 |
| 4.4 | 0.008 | 0.299 | 0.017 | 0.057 | 0.015 | 0.002 | 0.000 | 0.001 | 0.001 | 0.002 | 0.001 | 61.5 | 0.99 |
| 4.6 | 0.004 | 0.165 | 0.013 | 0.030 | 0.008 | 0.001 | 0.000 | 0.000 | 0.001 | 0.002 | 0.001 | 48.1 | 0.815 |
| 4.8 | 0.003 | 0.093 | 0.016 | 0.015 | 0.005 | 0.001 | 0.000 | 0.000 | 0.000 | 0.001 | 0.001 | 45.1 | 0.81 |
| 5.0 | 0.006 | 0.160 | 0.036 | 0.025 | 0.008 | 0.001 | 0.000 | 0.000 | 0.000 | 0.001 | 0.002 | 59.1 | 1.07 |
| 5.2 | 0.007 | 0.214 | 0.054 | 0.030 | 0.010 | 0.002 | 0.000 | 0.000 | 0.000 | 0.001 | 0.004 | 82.4 | 1.41 |
| 5.4 | 0.006 | 0.205 | 0.059 | 0.027 | 0.008 | 0.002 | 0.000 | 0.000 | 0.000 | 0.001 | 0.008 | 127 | 1.67 |
| 5.6 | 0.004 | 0.159 | 0.049 | 0.021 | 0.006 | 0.001 | 0.000 | 0.000 | 0.000 | 0.001 | 0.023 | 284 | 2.28 |
| 5.8 | 0.003 | 0.122 | 0.044 | 0.014 | 0.004 | 0.001 | 0.000 | 0.000 | 0.000 | 0.001 | 0.128 | 691 | 3.97 |
| 6.0 | 0.002 | 0.122 | 0.049 | 0.011 | 0.003 | 0.002 | 0.000 | 0.000 | 0.000 | 0.001 | 0.512 | 1190 | 6.08 |
| 6.2 | 0.002 | 0.113 | 0.047 | 0.010 | 0.003 | 0.001 | 0.000 | 0.000 | 0.000 | 0.001 | 0.587 | 1220 | 6.1 |
| 6.4 | 0.001 | 0.054 | 0.023 | 0.005 | 0.001 | 0.001 | 0.000 | 0.000 | 0.000 | 0.000 | 0.156 | 727 | 3.65 |
| 6.6 | 0.000 | 0.008 | 0.003 | 0.001 | 0.000 | 0.000 | 0.000 | 0.000 | 0.000 | 0.000 | 0.011 | 247 | 1.27 |
| 6.8 | 0.000 | 0.000 | 0.000 | 0.000 | 0.000 | 0.000 | 0.000 | 0.000 | 0.000 | 0.000 | 0.000 | 48.3 | 0.259 |
| 10.8 | 0.000 | 0.000 | 0.000 | 0.000 | 0.000 | 0.000 | 0.000 | 0.004 | 0.000 | 0.000 | 0.000 | 41.5 | 0.489 |
| 11.0 | 0.001 | 0.001 | 0.000 | 0.000 | 0.000 | 0.000 | 0.000 | 0.088 | 0.000 | 0.000 | 0.000 | 137 | 1.61 |
| 11.2 | 0.003 | 0.002 | 0.000 | 0.000 | 0.000 | 0.000 | 0.000 | 0.416 | 0.000 | 0.000 | 0.000 | 256 | 3.01 |
| 11.4 | 0.002 | 0.002 | 0.000 | 0.000 | 0.000 | 0.000 | 0.000 | 0.493 | 0.000 | 0.000 | 0.000 | 272 | 3.19 |
| 11.6 | 0.001 | 0.000 | 0.000 | 0.000 | 0.000 | 0.000 | 0.000 | 0.133 | 0.000 | 0.000 | 0.000 | 163 | 1.91 |
| 11.8 | 0.000 | 0.000 | 0.000 | 0.000 | 0.000 | 0.000 | 0.000 | 0.007 | 0.000 | 0.000 | 0.000 | 54.6 | 0.641 |
| 16.8 | 0.009 | 0.000 | 0.000 | 0.000 | 0.000 | 0.000 | 0.000 | 0.000 | 0.000 | 0.000 | 0.000 | 77.4 | 1.62 |
| 17.0 | 0.131 | 0.000 | 0.001 | 0.006 | 0.006 | 0.001 | 0.000 | 0.000 | 0.003 | 0.000 | 0.000 | 244 | 5.17 |
| 17.2 | 0.474 | 0.001 | 0.004 | 0.022 | 0.021 | 0.003 | 0.000 | 0.001 | 0.012 | 0.000 | 0.000 | 486 | 10.4 |
| 17.4 | 0.652 | 0.001 | 0.007 | 0.031 | 0.025 | 0.004 | 0.000 | 0.001 | 0.022 | 0.000 | 0.000 | 668 | 14.5 |
| 17.6 | 0.625 | 0.002 | 0.009 | 0.035 | 0.019 | 0.005 | 0.000 | 0.001 | 0.027 | 0.001 | 0.000 | 712 | 15.7 |
| 17.8 | 0.564 | 0.002 | 0.012 | 0.035 | 0.013 | 0.005 | 0.000 | 0.001 | 0.026 | 0.001 | 0.000 | 647 | 14.5 |
| 18.0 | 0.410 | 0.002 | 0.014 | 0.024 | 0.008 | 0.004 | 0.000 | 0.000 | 0.023 | 0.001 | 0.000 | 531 | 12.2 |
| 18.2 | 0.307 | 0.001 | 0.016 | 0.016 | 0.005 | 0.003 | 0.000 | 0.000 | 0.022 | 0.000 | 0.000 | 419 | 9.82 |
| 18.4 | 0.259 | 0.001 | 0.017 | 0.012 | 0.004 | 0.002 | 0.000 | 0.000 | 0.017 | 0.000 | 0.000 | 332 | 7.91 |
| 18.6 | 0.191 | 0.001 | 0.016 | 0.008 | 0.003 | 0.002 | 0.000 | 0.000 | 0.014 | 0.000 | 0.000 | 259 | 6.3 |
| 18.8 | 0.136 | 0.001 | 0.014 | 0.005 | 0.001 | 0.001 | 0.000 | 0.000 | 0.015 | 0.000 | 0.000 | 197 | 4.95 |
| 19.0 | 0.098 | 0.001 | 0.012 | 0.003 | 0.001 | 0.001 | 0.000 | 0.000 | 0.012 | 0.000 | 0.000 | 149 | 3.89 |
| 19.2 | 0.074 | 0.000 | 0.010 | 0.002 | 0.000 | 0.001 | 0.000 | 0.000 | 0.009 | 0.000 | 0.000 | 118 | 3.41 |
| 19.4 | 0.050 | 0.000 | 0.007 | 0.001 | 0.000 | 0.000 | 0.000 | 0.000 | 0.014 | 0.000 | 0.000 | 116 | 4.31 |
| 19.6 | 0.025 | 0.000 | 0.003 | 0.000 | 0.000 | 0.000 | 0.000 | 0.000 | 0.047 | 0.000 | 0.000 | 158 | 7.38 |
| 19.8 | 0.033 | 0.000 | 0.003 | 0.001 | 0.000 | 0.000 | 0.000 | 0.000 | 0.108 | 0.000 | 0.000 | 227 | 11.4 |
| 20.0 | 0.049 | 0.000 | 0.004 | 0.002 | 0.000 | 0.000 | 0.000 | 0.000 | 0.141 | 0.000 | 0.000 | 248 | 12.6 |
| 20.2 | 0.028 | 0.000 | 0.002 | 0.001 | 0.000 | 0.000 | 0.000 | 0.000 | 0.080 | 0.000 | 0.000 | 179 | 9.1 |
| 20.4 | 0.004 | 0.000 | 0.000 | 0.000 | 0.000 | 0.000 | 0.000 | 0.000 | 0.012 | 0.000 | 0.000 | 79.1 | 4.02 |
| 20.6 | 0.000 | 0.000 | 0.000 | 0.000 | 0.000 | 0.000 | 0.000 | 0.000 | 0.000 | 0.000 | 0.000 | 20.6 | 1.05 |
| 21.8 | 0.000 | 0.000 | 0.000 | 0.000 | 0.000 | 0.000 | 0.000 | 0.000 | 0.016 | 0.000 | 0.000 | 112 | 6.32 |
| 22.0 | 0.004 | 0.000 | 0.000 | 0.000 | 0.000 | 0.000 | 0.000 | 0.000 | 0.137 | 0.000 | 0.000 | 257 | 14.5 |
| 22.2 | 0.008 | 0.000 | 0.000 | 0.000 | 0.000 | 0.000 | 0.000 | 0.000 | 0.260 | 0.000 | 0.000 | 335 | 18.9 |
| 22.4 | 0.004 | 0.000 | 0.000 | 0.000 | 0.000 | 0.000 | 0.000 | 0.000 | 0.123 | 0.000 | 0.000 | 248 | 14 |
| 22.6 | 0.001 | 0.000 | 0.000 | 0.000 | 0.000 | 0.000 | 0.000 | 0.000 | 0.014 | 0.000 | 0.000 | 104 | 5.87 |
| 28.2 | 0.000 | 0.000 | 0.000 | 0.000 | 0.000 | 0.000 | 0.016 | 0.000 | 0.000 | 0.000 | 0.000 | 97.1 | 3.86 |
| 28.4 | 0.000 | 0.000 | 0.000 | 0.000 | 0.000 | 0.000 | 0.137 | 0.000 | 0.000 | 0.000 | 0.000 | 202 | 8.05 |
| 28.6 | 0.000 | 0.000 | 0.000 | 0.000 | 0.000 | 0.000 | 0.192 | 0.000 | 0.000 | 0.000 | 0.000 | 228 | 9.07 |
| 28.8 | 0.000 | 0.000 | 0.000 | 0.000 | 0.000 | 0.000 | 0.046 | 0.000 | 0.000 | 0.000 | 0.000 | 139 | 5.51 |
| 29.0 | 0.000 | 0.000 | 0.000 | 0.000 | 0.000 | 0.000 | 0.002 | 0.000 | 0.000 | 0.000 | 0.000 | 45.5 | 1.81 |

The peaks at 1.5 keV are below. A peak's place in LAK is the energy that has the same share of the electrons above it.

| Phase | Binding energy (eV) | In LAK (eV) | Height (b/eV per atom) | Made of |
| --- | --- | --- | --- | --- |
| F1-1 | 1.7 ± <0.1 | 1.7 | 75 | O p 62% |
| F1-1 | 4.2 ± <0.1 | 4.2 | 68.6 | O p 36%, Al s 18%, O s 15%, Al p 14% |
| F1-1 | 6.1 ± 0.2 | 6.3 | 1290 | Gd f 97% |
| F1-1 | 11.3 ± 0.2 | 11.5 | 283 | K p 99% |
| F1-1 | 17.6 ± 0.5 | 18.1 | 712 | O s 91% |
| F1-1 | 19.9 ± 0.1 | 20.0 | 249 | Gd p 83%, O s 16% |
| F1-1 | 22.2 ± <0.1 | 22.2 | 335 | Gd p 98% |
| F1-1 | 28.5 ± 0.5 | 29.0 | 232 | K s 100% |

### KAl11O17, a competing phase

In r²SCAN, on a 6×6×2 mesh, the highest filled level is at 4.3551 eV. The settings and the last cycles are below, and then, as a sample of VASP's projections, those of the highest filled band at the first k-point. The atoms are 34 O, 22 Al, 2 K, in that order.

```
ENCUT = 500
ISMEAR = 0
SIGMA = 0.03
METAGGA = R2SCAN
LORBIT = 1
RWIGS = 0.85 1.21 1.45

       N       E                     dE             d eps       ncg     rms          rms(c)
DAV:   7    -0.559300618821E+03    0.43188E-04   -0.64501E-04  7888   0.892E-02    0.724E-02
DAV:   8    -0.559300562449E+03    0.56372E-04   -0.53729E-05  4832   0.374E-02
   1 F= -.55930056E+03 E0= -.55930056E+03  d E =-.598345E-32

band   144 # energy    4.35505987 # occ.  2.00000000
ion      s     py     pz     px    dxy    dyz    dz2    dxz  x2-y2    tot
    1  0.000  0.000  0.003  0.000  0.000  0.000  0.000  0.000  0.000  0.004
    2  0.000  0.000  0.003  0.000  0.000  0.000  0.000  0.000  0.000  0.004
    3  0.000  0.005  0.000  0.002  0.000  0.000  0.000  0.000  0.000  0.007
    4  0.000  0.005  0.000  0.002  0.000  0.000  0.000  0.000  0.000  0.007
    5  0.000  0.083  0.000  0.028  0.000  0.000  0.000  0.000  0.000  0.111
    6  0.000  0.000  0.003  0.000  0.000  0.000  0.000  0.000  0.000  0.004
    7  0.000  0.004  0.000  0.001  0.000  0.000  0.000  0.000  0.000  0.005
    8  0.000  0.004  0.000  0.001  0.000  0.000  0.000  0.000  0.000  0.005
    9  0.000  0.001  0.000  0.000  0.000  0.000  0.000  0.000  0.000  0.001
   10  0.000  0.004  0.000  0.001  0.000  0.000  0.000  0.000  0.000  0.005
   11  0.000  0.004  0.000  0.001  0.000  0.000  0.000  0.000  0.000  0.005
   12  0.000  0.001  0.000  0.000  0.000  0.000  0.000  0.000  0.000  0.001
   13  0.000  0.000  0.003  0.000  0.000  0.000  0.000  0.000  0.000  0.004
   14  0.000  0.010  0.030  0.008  0.000  0.000  0.000  0.000  0.000  0.048
   15  0.000  0.010  0.030  0.008  0.000  0.000  0.000  0.000  0.000  0.048
   16  0.000  0.001  0.000  0.000  0.000  0.000  0.000  0.000  0.000  0.002
   17  0.000  0.001  0.000  0.000  0.000  0.000  0.000  0.000  0.000  0.002
   18  0.000  0.016  0.030  0.002  0.000  0.000  0.000  0.000  0.000  0.048
   19  0.000  0.016  0.030  0.002  0.000  0.000  0.000  0.000  0.000  0.048
   20  0.000  0.016  0.030  0.002  0.000  0.000  0.000  0.000  0.000  0.048
   21  0.000  0.016  0.030  0.002  0.000  0.000  0.000  0.000  0.000  0.048
   22  0.000  0.001  0.000  0.000  0.000  0.000  0.000  0.000  0.000  0.002
   23  0.000  0.001  0.000  0.000  0.000  0.000  0.000  0.000  0.000  0.002
   24  0.000  0.010  0.030  0.008  0.000  0.000  0.000  0.000  0.000  0.048
   25  0.000  0.001  0.000  0.000  0.000  0.000  0.000  0.000  0.000  0.001
   26  0.000  0.010  0.030  0.008  0.000  0.000  0.000  0.000  0.000  0.048
   27  0.000  0.000  0.003  0.000  0.000  0.000  0.000  0.000  0.000  0.004
   28  0.000  0.000  0.003  0.000  0.000  0.000  0.000  0.000  0.000  0.004
   29  0.000  0.001  0.000  0.000  0.000  0.000  0.000  0.000  0.000  0.001
   30  0.000  0.083  0.000  0.028  0.000  0.000  0.000  0.000  0.000  0.111
   31  0.000  0.005  0.000  0.002  0.000  0.000  0.000  0.000  0.000  0.007
   32  0.000  0.005  0.000  0.002  0.000  0.000  0.000  0.000  0.000  0.007
   33  0.000  0.000  0.003  0.000  0.000  0.000  0.000  0.000  0.000  0.004
   34  0.000  0.000  0.003  0.000  0.000  0.000  0.000  0.000  0.000  0.004
   35  0.000  0.000  0.000  0.000  0.000  0.000  0.000  0.000  0.001  0.002
   36  0.000  0.000  0.000  0.000  0.000  0.000  0.000  0.000  0.001  0.002
   37  0.000  0.001  0.000  0.000  0.000  0.000  0.000  0.000  0.000  0.002
   38  0.000  0.000  0.000  0.000  0.000  0.000  0.000  0.000  0.000  0.000
   39  0.000  0.000  0.000  0.000  0.000  0.000  0.000  0.000  0.000  0.001
   40  0.000  0.001  0.000  0.000  0.000  0.000  0.000  0.000  0.000  0.002
   41  0.000  0.000  0.000  0.000  0.000  0.000  0.000  0.000  0.000  0.001
   42  0.000  0.000  0.000  0.000  0.000  0.000  0.000  0.000  0.000  0.000
   43  0.000  0.000  0.000  0.000  0.001  0.000  0.000  0.000  0.000  0.002
   44  0.000  0.000  0.000  0.000  0.001  0.000  0.000  0.000  0.000  0.002
   45  0.000  0.000  0.000  0.000  0.000  0.000  0.000  0.000  0.000  0.000
   46  0.000  0.000  0.000  0.000  0.000  0.000  0.000  0.000  0.000  0.000
   47  0.000  0.000  0.000  0.000  0.000  0.000  0.000  0.000  0.000  0.000
   48  0.000  0.000  0.000  0.000  0.000  0.000  0.000  0.000  0.000  0.000
   49  0.000  0.000  0.000  0.000  0.001  0.000  0.000  0.000  0.000  0.002
   50  0.000  0.001  0.000  0.000  0.000  0.000  0.000  0.000  0.000  0.002
   51  0.000  0.001  0.000  0.000  0.000  0.000  0.000  0.000  0.000  0.002
   52  0.000  0.000  0.000  0.000  0.000  0.000  0.000  0.000  0.000  0.000
   53  0.000  0.000  0.000  0.000  0.000  0.000  0.000  0.000  0.000  0.000
   54  0.000  0.000  0.000  0.000  0.001  0.000  0.000  0.000  0.000  0.002
   55  0.000  0.000  0.000  0.000  0.000  0.000  0.000  0.000  0.001  0.002
   56  0.000  0.000  0.000  0.000  0.000  0.000  0.000  0.000  0.001  0.002
   57  0.000  0.000  0.000  0.000  0.000  0.000  0.000  0.000  0.000  0.000
   58  0.000  0.000  0.000  0.000  0.000  0.000  0.000  0.000  0.000  0.000
tot    0.004  0.321  0.266  0.113  0.003  0.002  0.003  0.001  0.005  0.719
```

In LAK, on a 6×6×2 mesh, the highest filled level is at 4.4641 eV. The settings and the last cycles are below, and then, as a sample of VASP's projections, those of the highest filled band at the first k-point. The atoms are 34 O, 22 Al, 2 K, in that order.

```
ENCUT = 500
ISMEAR = 0
SIGMA = 0.03
METAGGA = LAK
LORBIT = 1
RWIGS = 0.85 1.21 1.45

       N       E                     dE             d eps       ncg     rms          rms(c)
DAV:   6    -0.412756318747E+03   -0.48439E-05   -0.37109E-03  7712   0.192E-01    0.157E-01
DAV:   7    -0.412756332003E+03   -0.13256E-04   -0.36812E-04  7536   0.131E-01
   1 F= -.41275633E+03 E0= -.41275633E+03  d E =-.777569E-19

band   144 # energy    4.46412822 # occ.  2.00000000
ion      s     py     pz     px    dxy    dyz    dz2    dxz  x2-y2    tot
    1  0.000  0.000  0.003  0.000  0.000  0.000  0.000  0.000  0.000  0.003
    2  0.000  0.000  0.003  0.000  0.000  0.000  0.000  0.000  0.000  0.003
    3  0.000  0.005  0.000  0.002  0.000  0.000  0.000  0.000  0.000  0.007
    4  0.000  0.005  0.000  0.002  0.000  0.000  0.000  0.000  0.000  0.007
    5  0.000  0.086  0.000  0.029  0.000  0.000  0.000  0.000  0.000  0.115
    6  0.000  0.000  0.003  0.000  0.000  0.000  0.000  0.000  0.000  0.003
    7  0.000  0.003  0.000  0.001  0.000  0.000  0.000  0.000  0.000  0.004
    8  0.000  0.003  0.000  0.001  0.000  0.000  0.000  0.000  0.000  0.004
    9  0.000  0.001  0.000  0.000  0.000  0.000  0.000  0.000  0.000  0.001
   10  0.000  0.003  0.000  0.001  0.000  0.000  0.000  0.000  0.000  0.004
   11  0.000  0.003  0.000  0.001  0.000  0.000  0.000  0.000  0.000  0.004
   12  0.000  0.001  0.000  0.000  0.000  0.000  0.000  0.000  0.000  0.001
   13  0.000  0.000  0.003  0.000  0.000  0.000  0.000  0.000  0.000  0.003
   14  0.000  0.009  0.030  0.007  0.000  0.000  0.000  0.000  0.000  0.047
   15  0.000  0.009  0.030  0.007  0.000  0.000  0.000  0.000  0.000  0.047
   16  0.000  0.001  0.000  0.000  0.000  0.000  0.000  0.000  0.000  0.002
   17  0.000  0.001  0.000  0.000  0.000  0.000  0.000  0.000  0.000  0.002
   18  0.000  0.015  0.030  0.002  0.000  0.000  0.000  0.000  0.000  0.047
   19  0.000  0.015  0.030  0.002  0.000  0.000  0.000  0.000  0.000  0.047
   20  0.000  0.015  0.030  0.002  0.000  0.000  0.000  0.000  0.000  0.047
   21  0.000  0.015  0.030  0.002  0.000  0.000  0.000  0.000  0.000  0.047
   22  0.000  0.001  0.000  0.000  0.000  0.000  0.000  0.000  0.000  0.002
   23  0.000  0.001  0.000  0.000  0.000  0.000  0.000  0.000  0.000  0.002
   24  0.000  0.009  0.030  0.007  0.000  0.000  0.000  0.000  0.000  0.047
   25  0.000  0.001  0.000  0.000  0.000  0.000  0.000  0.000  0.000  0.001
   26  0.000  0.009  0.030  0.007  0.000  0.000  0.000  0.000  0.000  0.047
   27  0.000  0.000  0.003  0.000  0.000  0.000  0.000  0.000  0.000  0.003
   28  0.000  0.000  0.003  0.000  0.000  0.000  0.000  0.000  0.000  0.003
   29  0.000  0.001  0.000  0.000  0.000  0.000  0.000  0.000  0.000  0.001
   30  0.000  0.086  0.000  0.029  0.000  0.000  0.000  0.000  0.000  0.115
   31  0.000  0.005  0.000  0.002  0.000  0.000  0.000  0.000  0.000  0.007
   32  0.000  0.005  0.000  0.002  0.000  0.000  0.000  0.000  0.000  0.007
   33  0.000  0.000  0.003  0.000  0.000  0.000  0.000  0.000  0.000  0.003
   34  0.000  0.000  0.003  0.000  0.000  0.000  0.000  0.000  0.000  0.003
   35  0.000  0.000  0.000  0.000  0.000  0.000  0.000  0.000  0.001  0.002
   36  0.000  0.000  0.000  0.000  0.000  0.000  0.000  0.000  0.001  0.002
   37  0.000  0.001  0.000  0.000  0.000  0.000  0.000  0.000  0.000  0.002
   38  0.000  0.000  0.000  0.000  0.000  0.000  0.000  0.000  0.000  0.000
   39  0.000  0.000  0.000  0.000  0.000  0.000  0.000  0.000  0.000  0.000
   40  0.000  0.001  0.000  0.000  0.000  0.000  0.000  0.000  0.000  0.002
   41  0.000  0.000  0.000  0.000  0.000  0.000  0.000  0.000  0.000  0.000
   42  0.000  0.000  0.000  0.000  0.000  0.000  0.000  0.000  0.000  0.000
   43  0.000  0.000  0.000  0.000  0.001  0.000  0.000  0.000  0.000  0.002
   44  0.000  0.000  0.000  0.000  0.001  0.000  0.000  0.000  0.000  0.002
   45  0.000  0.000  0.000  0.000  0.000  0.000  0.000  0.000  0.000  0.000
   46  0.000  0.000  0.000  0.000  0.000  0.000  0.000  0.000  0.000  0.000
   47  0.000  0.000  0.000  0.000  0.000  0.000  0.000  0.000  0.000  0.000
   48  0.000  0.000  0.000  0.000  0.000  0.000  0.000  0.000  0.000  0.000
   49  0.000  0.000  0.000  0.000  0.001  0.000  0.000  0.000  0.000  0.002
   50  0.000  0.001  0.000  0.000  0.000  0.000  0.000  0.000  0.000  0.002
   51  0.000  0.001  0.000  0.000  0.000  0.000  0.000  0.000  0.000  0.002
   52  0.000  0.000  0.000  0.000  0.000  0.000  0.000  0.000  0.000  0.000
   53  0.000  0.000  0.000  0.000  0.000  0.000  0.000  0.000  0.000  0.000
   54  0.000  0.000  0.000  0.000  0.001  0.000  0.000  0.000  0.000  0.002
   55  0.000  0.000  0.000  0.000  0.000  0.000  0.000  0.000  0.001  0.002
   56  0.000  0.000  0.000  0.000  0.000  0.000  0.000  0.000  0.001  0.002
   57  0.000  0.000  0.000  0.000  0.000  0.000  0.000  0.000  0.000  0.000
   58  0.000  0.000  0.000  0.000  0.000  0.000  0.000  0.000  0.000  0.000
tot    0.004  0.320  0.264  0.113  0.003  0.002  0.003  0.001  0.005  0.715
```

The filled states of r²SCAN, per eV and atom, summed from VASP's projections with a Gaussian of standard deviation 0.15 eV, and the two spectra in barns per eV and atom, are below. Rows with next to no filled states are left out.

| Binding energy (eV) | O s | O p | Al s | Al p | Al d | K s | K p | At 1.5 keV | At 6 keV |
| --- | --- | --- | --- | --- | --- | --- | --- | --- | --- |
| -0.4 | 0.000 | 0.002 | 0.000 | 0.000 | 0.000 | 0.000 | 0.000 | 2.08 | 0.0125 |
| -0.2 | 0.000 | 0.040 | 0.000 | 0.001 | 0.001 | 0.000 | 0.000 | 7.27 | 0.0443 |
| 0.0 | 0.001 | 0.188 | 0.000 | 0.003 | 0.004 | 0.000 | 0.000 | 16.1 | 0.101 |
| 0.2 | 0.001 | 0.295 | 0.001 | 0.005 | 0.009 | 0.000 | 0.000 | 25.6 | 0.166 |
| 0.4 | 0.002 | 0.356 | 0.002 | 0.006 | 0.014 | 0.000 | 0.000 | 34 | 0.233 |
| 0.6 | 0.003 | 0.436 | 0.003 | 0.009 | 0.023 | 0.000 | 0.001 | 41.3 | 0.296 |
| 0.8 | 0.004 | 0.464 | 0.003 | 0.013 | 0.027 | 0.000 | 0.002 | 46.5 | 0.334 |
| 1.0 | 0.002 | 0.497 | 0.002 | 0.021 | 0.033 | 0.000 | 0.002 | 50 | 0.348 |
| 1.2 | 0.001 | 0.562 | 0.003 | 0.025 | 0.042 | 0.000 | 0.001 | 51.2 | 0.349 |
| 1.4 | 0.001 | 0.523 | 0.003 | 0.022 | 0.039 | 0.001 | 0.000 | 48.8 | 0.338 |
| 1.6 | 0.001 | 0.405 | 0.003 | 0.021 | 0.030 | 0.000 | 0.000 | 45.3 | 0.33 |
| 1.8 | 0.002 | 0.403 | 0.004 | 0.028 | 0.029 | 0.000 | 0.000 | 45.2 | 0.347 |
| 2.0 | 0.002 | 0.463 | 0.005 | 0.036 | 0.033 | 0.000 | 0.000 | 47.3 | 0.372 |
| 2.2 | 0.002 | 0.406 | 0.004 | 0.038 | 0.029 | 0.000 | 0.000 | 49.1 | 0.391 |
| 2.4 | 0.002 | 0.432 | 0.005 | 0.054 | 0.030 | 0.000 | 0.000 | 52.6 | 0.434 |
| 2.6 | 0.003 | 0.491 | 0.009 | 0.070 | 0.032 | 0.000 | 0.001 | 55.9 | 0.493 |
| 2.8 | 0.003 | 0.416 | 0.011 | 0.061 | 0.026 | 0.000 | 0.001 | 54 | 0.515 |
| 3.0 | 0.003 | 0.325 | 0.011 | 0.048 | 0.019 | 0.000 | 0.000 | 48.8 | 0.503 |
| 3.2 | 0.003 | 0.292 | 0.012 | 0.045 | 0.017 | 0.000 | 0.000 | 45 | 0.497 |
| 3.4 | 0.003 | 0.280 | 0.012 | 0.048 | 0.016 | 0.000 | 0.000 | 43.9 | 0.52 |
| 3.6 | 0.004 | 0.246 | 0.014 | 0.041 | 0.013 | 0.000 | 0.000 | 45 | 0.596 |
| 3.8 | 0.007 | 0.239 | 0.023 | 0.034 | 0.013 | 0.000 | 0.000 | 47 | 0.691 |
| 4.0 | 0.008 | 0.225 | 0.023 | 0.031 | 0.012 | 0.000 | 0.000 | 46.3 | 0.711 |
| 4.2 | 0.005 | 0.190 | 0.018 | 0.032 | 0.010 | 0.000 | 0.000 | 43.3 | 0.663 |
| 4.4 | 0.004 | 0.204 | 0.020 | 0.038 | 0.010 | 0.000 | 0.000 | 41.7 | 0.642 |
| 4.6 | 0.004 | 0.184 | 0.021 | 0.033 | 0.009 | 0.000 | 0.000 | 42.2 | 0.67 |
| 4.8 | 0.005 | 0.175 | 0.023 | 0.029 | 0.009 | 0.000 | 0.000 | 45.8 | 0.762 |
| 5.0 | 0.006 | 0.223 | 0.032 | 0.036 | 0.011 | 0.000 | 0.000 | 53.5 | 0.933 |
| 5.2 | 0.008 | 0.248 | 0.043 | 0.035 | 0.012 | 0.000 | 0.000 | 60.3 | 1.11 |
| 5.4 | 0.008 | 0.213 | 0.049 | 0.024 | 0.010 | 0.000 | 0.000 | 61.1 | 1.18 |
| 5.6 | 0.006 | 0.167 | 0.042 | 0.018 | 0.008 | 0.000 | 0.000 | 58.4 | 1.16 |
| 5.8 | 0.007 | 0.180 | 0.043 | 0.026 | 0.009 | 0.000 | 0.000 | 57.5 | 1.15 |
| 6.0 | 0.007 | 0.180 | 0.046 | 0.026 | 0.009 | 0.000 | 0.000 | 57.2 | 1.16 |
| 6.2 | 0.005 | 0.162 | 0.047 | 0.022 | 0.007 | 0.000 | 0.000 | 53.2 | 1.1 |
| 6.4 | 0.004 | 0.134 | 0.041 | 0.018 | 0.006 | 0.000 | 0.000 | 43.3 | 0.907 |
| 6.6 | 0.002 | 0.070 | 0.023 | 0.009 | 0.003 | 0.000 | 0.000 | 29.8 | 0.635 |
| 6.8 | 0.001 | 0.039 | 0.015 | 0.004 | 0.002 | 0.000 | 0.000 | 18.6 | 0.408 |
| 7.0 | 0.001 | 0.024 | 0.011 | 0.002 | 0.001 | 0.000 | 0.000 | 12 | 0.273 |
| 7.2 | 0.000 | 0.017 | 0.009 | 0.001 | 0.001 | 0.000 | 0.000 | 7.93 | 0.185 |
| 7.4 | 0.000 | 0.009 | 0.005 | 0.000 | 0.000 | 0.000 | 0.000 | 4.58 | 0.109 |
| 7.6 | 0.000 | 0.001 | 0.001 | 0.000 | 0.000 | 0.000 | 0.000 | 1.9 | 0.0453 |
| 10.4 | 0.000 | 0.000 | 0.000 | 0.000 | 0.000 | 0.000 | 0.004 | 40.8 | 0.478 |
| 10.6 | 0.000 | 0.000 | 0.000 | 0.000 | 0.000 | 0.000 | 0.089 | 130 | 1.53 |
| 10.8 | 0.001 | 0.001 | 0.000 | 0.000 | 0.000 | 0.000 | 0.415 | 229 | 2.68 |
| 11.0 | 0.001 | 0.001 | 0.000 | 0.000 | 0.000 | 0.000 | 0.379 | 221 | 2.59 |
| 11.2 | 0.000 | 0.000 | 0.000 | 0.000 | 0.000 | 0.000 | 0.066 | 117 | 1.37 |
| 11.4 | 0.000 | 0.000 | 0.000 | 0.000 | 0.000 | 0.000 | 0.002 | 33.9 | 0.398 |
| 16.2 | 0.001 | 0.000 | 0.000 | 0.000 | 0.000 | 0.000 | 0.000 | 18.1 | 0.355 |
| 16.4 | 0.032 | 0.000 | 0.001 | 0.002 | 0.001 | 0.000 | 0.000 | 54.2 | 1.06 |
| 16.6 | 0.125 | 0.000 | 0.004 | 0.009 | 0.005 | 0.000 | 0.000 | 89.2 | 1.75 |
| 16.8 | 0.084 | 0.000 | 0.002 | 0.006 | 0.003 | 0.000 | 0.000 | 93.8 | 1.83 |
| 17.0 | 0.024 | 0.000 | 0.000 | 0.002 | 0.001 | 0.000 | 0.000 | 121 | 2.37 |
| 17.2 | 0.168 | 0.001 | 0.002 | 0.010 | 0.008 | 0.000 | 0.000 | 249 | 4.86 |
| 17.4 | 0.462 | 0.002 | 0.007 | 0.028 | 0.021 | 0.000 | 0.000 | 419 | 8.19 |
| 17.6 | 0.531 | 0.001 | 0.011 | 0.031 | 0.022 | 0.000 | 0.000 | 489 | 9.56 |
| 17.8 | 0.361 | 0.001 | 0.012 | 0.019 | 0.012 | 0.000 | 0.000 | 440 | 8.62 |
| 18.0 | 0.286 | 0.001 | 0.013 | 0.013 | 0.008 | 0.000 | 0.000 | 386 | 7.59 |
| 18.2 | 0.350 | 0.000 | 0.011 | 0.017 | 0.009 | 0.000 | 0.000 | 386 | 7.57 |
| 18.4 | 0.375 | 0.000 | 0.008 | 0.020 | 0.010 | 0.000 | 0.000 | 389 | 7.62 |
| 18.6 | 0.332 | 0.001 | 0.009 | 0.019 | 0.007 | 0.000 | 0.000 | 349 | 6.85 |
| 18.8 | 0.233 | 0.001 | 0.010 | 0.013 | 0.004 | 0.000 | 0.000 | 280 | 5.5 |
| 19.0 | 0.169 | 0.001 | 0.010 | 0.009 | 0.002 | 0.000 | 0.000 | 219 | 4.32 |
| 19.2 | 0.158 | 0.001 | 0.012 | 0.008 | 0.002 | 0.000 | 0.000 | 181 | 3.59 |
| 19.4 | 0.134 | 0.001 | 0.012 | 0.006 | 0.001 | 0.000 | 0.000 | 150 | 2.98 |
| 19.6 | 0.088 | 0.001 | 0.009 | 0.003 | 0.001 | 0.000 | 0.000 | 119 | 2.38 |
| 19.8 | 0.080 | 0.000 | 0.010 | 0.003 | 0.001 | 0.000 | 0.000 | 97 | 1.95 |
| 20.0 | 0.071 | 0.000 | 0.009 | 0.002 | 0.000 | 0.000 | 0.000 | 80 | 1.62 |
| 20.2 | 0.052 | 0.000 | 0.008 | 0.001 | 0.000 | 0.000 | 0.000 | 58.3 | 1.18 |
| 20.4 | 0.024 | 0.000 | 0.004 | 0.000 | 0.000 | 0.000 | 0.000 | 32.9 | 0.669 |
| 20.6 | 0.004 | 0.000 | 0.001 | 0.000 | 0.000 | 0.000 | 0.000 | 12.9 | 0.262 |
| 27.8 | 0.000 | 0.000 | 0.000 | 0.000 | 0.000 | 0.011 | 0.000 | 74.5 | 2.96 |
| 28.0 | 0.000 | 0.000 | 0.000 | 0.000 | 0.000 | 0.103 | 0.000 | 162 | 6.46 |
| 28.2 | 0.000 | 0.000 | 0.000 | 0.000 | 0.000 | 0.165 | 0.000 | 191 | 7.6 |
| 28.4 | 0.000 | 0.000 | 0.000 | 0.000 | 0.000 | 0.045 | 0.000 | 121 | 4.83 |
| 28.6 | 0.000 | 0.000 | 0.000 | 0.000 | 0.000 | 0.002 | 0.000 | 41.7 | 1.66 |

The peaks at 1.5 keV are below. A peak's place in LAK is the energy that has the same share of the electrons above it.

| Phase | Binding energy (eV) | In LAK (eV) | Height (b/eV per atom) | Made of |
| --- | --- | --- | --- | --- |
| KAl11O17 | 1.2 ± <0.1 | 1.2 | 51.2 | O p 83% |
| KAl11O17 | 2.6 ± <0.1 | 2.6 | 55.9 | O p 65%, Al p 19%, Al s 11% |
| KAl11O17 | 5.3 ± <0.1 | 5.3 | 61.5 | Al s 50%, O p 29%, O s 13% |
| KAl11O17 | 10.9 ± 0.2 | 11.1 | 242 | K p 100% |
| KAl11O17 | 17.6 ± 0.5 | 18.1 | 489 | O s 98% |
| KAl11O17 | 18.3 ± 0.6 | 18.9 | 391 | O s 97% |
| KAl11O17 | 28.2 ± 0.4 | 28.6 | 191 | K s 100% |

### GdAlO3, a competing phase

In r²SCAN+U, on a 5×5×4 mesh, the highest filled level is at 6.5959 eV. The settings and the last cycles are below, and then, as a sample of VASP's projections, those of the highest filled band of spin up at the first k-point. The atoms are 12 O, 4 Al, 4 Gd, in that order.

```
ENCUT = 500
ISMEAR = 0
SIGMA = 0.03
ISPIN = 2
LDAU = True
LDAUL = -1 -1 3
LDAUU = 0.0 0.0 4.4
METAGGA = R2SCAN
LORBIT = 1
RWIGS = 0.85 1.21 1.45

       N       E                     dE             d eps       ncg     rms          rms(c)
DAV:  21    -0.333166460144E+03   -0.22643E-04   -0.12132E-04 14296   0.671E-02    0.254E-01
DAV:  22    -0.333166458525E+03    0.16191E-05   -0.22903E-05  8592   0.385E-02
   1 F= -.33316646E+03 E0= -.33316646E+03  d E =-.821243E-40  mag=    28.0000

band    92 # energy    6.59460119 # occ.  1.00000000
ion      s     py     pz     px    dxy    dyz    dz2    dxz  x2-y2  fy3x2   fxyz   fyz2    fz3   fxz2   fzx2    fx3    tot
    1  0.000  0.000  0.000  0.063  0.000  0.000  0.000  0.000  0.000  0.000  0.000  0.000  0.000  0.000  0.000  0.000  0.063
    2  0.000  0.000  0.000  0.063  0.000  0.000  0.000  0.000  0.000  0.000  0.000  0.000  0.000  0.000  0.000  0.000  0.063
    3  0.000  0.000  0.000  0.063  0.000  0.000  0.000  0.000  0.000  0.000  0.000  0.000  0.000  0.000  0.000  0.000  0.063
    4  0.000  0.000  0.000  0.063  0.000  0.000  0.000  0.000  0.000  0.000  0.000  0.000  0.000  0.000  0.000  0.000  0.063
    5  0.000  0.000  0.000  0.063  0.000  0.000  0.000  0.000  0.000  0.000  0.000  0.000  0.000  0.000  0.000  0.000  0.063
    6  0.000  0.000  0.000  0.063  0.000  0.000  0.000  0.000  0.000  0.000  0.000  0.000  0.000  0.000  0.000  0.000  0.063
    7  0.000  0.000  0.000  0.063  0.000  0.000  0.000  0.000  0.000  0.000  0.000  0.000  0.000  0.000  0.000  0.000  0.063
    8  0.000  0.000  0.000  0.063  0.000  0.000  0.000  0.000  0.000  0.000  0.000  0.000  0.000  0.000  0.000  0.000  0.063
    9  0.000  0.000  0.001  0.055  0.000  0.000  0.000  0.000  0.000  0.000  0.000  0.000  0.000  0.000  0.000  0.000  0.056
   10  0.000  0.000  0.001  0.055  0.000  0.000  0.000  0.000  0.000  0.000  0.000  0.000  0.000  0.000  0.000  0.000  0.056
   11  0.000  0.000  0.001  0.055  0.000  0.000  0.000  0.000  0.000  0.000  0.000  0.000  0.000  0.000  0.000  0.000  0.056
   12  0.000  0.000  0.001  0.055  0.000  0.000  0.000  0.000  0.000  0.000  0.000  0.000  0.000  0.000  0.000  0.000  0.056
   13  0.000  0.000  0.000  0.004  0.000  0.000  0.000  0.000  0.000  0.000  0.001  0.000  0.000  0.003  0.000  0.001  0.009
   14  0.000  0.000  0.000  0.004  0.000  0.000  0.000  0.000  0.000  0.000  0.001  0.000  0.000  0.003  0.000  0.001  0.009
   15  0.000  0.000  0.000  0.004  0.000  0.000  0.000  0.000  0.000  0.000  0.001  0.000  0.000  0.003  0.000  0.001  0.009
   16  0.000  0.000  0.000  0.004  0.000  0.000  0.000  0.000  0.000  0.000  0.001  0.000  0.000  0.003  0.000  0.001  0.009
   17  0.000  0.000  0.000  0.003  0.000  0.000  0.000  0.002  0.001  0.000  0.000  0.000  0.000  0.000  0.000  0.000  0.008
   18  0.000  0.000  0.000  0.003  0.000  0.000  0.000  0.002  0.001  0.000  0.000  0.000  0.000  0.000  0.000  0.000  0.008
   19  0.000  0.000  0.000  0.003  0.000  0.000  0.000  0.002  0.001  0.000  0.000  0.000  0.000  0.000  0.000  0.000  0.008
   20  0.000  0.000  0.000  0.003  0.000  0.000  0.000  0.002  0.001  0.000  0.000  0.000  0.000  0.000  0.000  0.000  0.008
tot    0.001  0.000  0.005  0.749  0.000  0.000  0.001  0.007  0.003  0.001  0.003  0.000  0.004  0.013  0.001  0.004  0.791
```

In LAK+U, on a 5×5×4 mesh, the highest filled level is at 6.7829 eV. The settings and the last cycles are below, and then, as a sample of VASP's projections, those of the highest filled band of spin up at the first k-point. The atoms are 12 O, 4 Al, 4 Gd, in that order.

```
ENCUT = 500
ISMEAR = 0
SIGMA = 0.03
ISPIN = 2
LDAU = True
LDAUL = -1 -1 3
LDAUU = 0.0 0.0 4.4
METAGGA = LAK
LORBIT = 1
RWIGS = 0.85 1.21 1.45

       N       E                     dE             d eps       ncg     rms          rms(c)
DAV:  23     0.101311667572E+02    0.22444E-04   -0.38864E-05  9248   0.265E-02    0.134E-01
DAV:  24     0.101311848094E+02    0.18052E-04   -0.23682E-05  8600   0.335E-02
   1 F= 0.10131185E+02 E0= 0.10131185E+02  d E =-.264571E-41  mag=    28.0000

band    92 # energy    6.76285626 # occ.  1.00000000
ion      s     py     pz     px    dxy    dyz    dz2    dxz  x2-y2  fy3x2   fxyz   fyz2    fz3   fxz2   fzx2    fx3    tot
    1  0.000  0.000  0.000  0.062  0.000  0.000  0.000  0.000  0.000  0.000  0.000  0.000  0.000  0.000  0.000  0.000  0.062
    2  0.000  0.000  0.000  0.062  0.000  0.000  0.000  0.000  0.000  0.000  0.000  0.000  0.000  0.000  0.000  0.000  0.062
    3  0.000  0.000  0.000  0.062  0.000  0.000  0.000  0.000  0.000  0.000  0.000  0.000  0.000  0.000  0.000  0.000  0.062
    4  0.000  0.000  0.000  0.062  0.000  0.000  0.000  0.000  0.000  0.000  0.000  0.000  0.000  0.000  0.000  0.000  0.062
    5  0.000  0.000  0.000  0.062  0.000  0.000  0.000  0.000  0.000  0.000  0.000  0.000  0.000  0.000  0.000  0.000  0.062
    6  0.000  0.000  0.000  0.062  0.000  0.000  0.000  0.000  0.000  0.000  0.000  0.000  0.000  0.000  0.000  0.000  0.062
    7  0.000  0.000  0.000  0.062  0.000  0.000  0.000  0.000  0.000  0.000  0.000  0.000  0.000  0.000  0.000  0.000  0.062
    8  0.000  0.000  0.000  0.062  0.000  0.000  0.000  0.000  0.000  0.000  0.000  0.000  0.000  0.000  0.000  0.000  0.062
    9  0.000  0.000  0.001  0.055  0.000  0.000  0.000  0.000  0.000  0.000  0.000  0.000  0.000  0.000  0.000  0.000  0.056
   10  0.000  0.000  0.001  0.055  0.000  0.000  0.000  0.000  0.000  0.000  0.000  0.000  0.000  0.000  0.000  0.000  0.056
   11  0.000  0.000  0.001  0.055  0.000  0.000  0.000  0.000  0.000  0.000  0.000  0.000  0.000  0.000  0.000  0.000  0.056
   12  0.000  0.000  0.001  0.055  0.000  0.000  0.000  0.000  0.000  0.000  0.000  0.000  0.000  0.000  0.000  0.000  0.056
   13  0.000  0.000  0.000  0.004  0.000  0.000  0.000  0.000  0.000  0.000  0.001  0.000  0.000  0.003  0.000  0.001  0.009
   14  0.000  0.000  0.000  0.004  0.000  0.000  0.000  0.000  0.000  0.000  0.001  0.000  0.000  0.003  0.000  0.001  0.009
   15  0.000  0.000  0.000  0.004  0.000  0.000  0.000  0.000  0.000  0.000  0.001  0.000  0.000  0.003  0.000  0.001  0.009
   16  0.000  0.000  0.000  0.004  0.000  0.000  0.000  0.000  0.000  0.000  0.001  0.000  0.000  0.003  0.000  0.001  0.009
   17  0.000  0.000  0.000  0.003  0.000  0.000  0.000  0.002  0.001  0.000  0.000  0.000  0.000  0.000  0.000  0.000  0.007
   18  0.000  0.000  0.000  0.003  0.000  0.000  0.000  0.002  0.001  0.000  0.000  0.000  0.000  0.000  0.000  0.000  0.007
   19  0.000  0.000  0.000  0.003  0.000  0.000  0.000  0.002  0.001  0.000  0.000  0.000  0.000  0.000  0.000  0.000  0.007
   20  0.000  0.000  0.000  0.003  0.000  0.000  0.000  0.002  0.001  0.000  0.000  0.000  0.000  0.000  0.000  0.000  0.007
tot    0.001  0.000  0.006  0.746  0.000  0.000  0.001  0.007  0.003  0.001  0.003  0.000  0.004  0.013  0.001  0.004  0.789
```

The filled states of r²SCAN+U, per eV and atom, summed from VASP's projections with a Gaussian of standard deviation 0.15 eV, and the two spectra in barns per eV and atom, are below. Rows with next to no filled states are left out.

| Binding energy (eV) | O s | O p | Al s | Al p | Al d | Al f | Gd s | Gd p | Gd d | Gd f | At 1.5 keV | At 6 keV |
| --- | --- | --- | --- | --- | --- | --- | --- | --- | --- | --- | --- | --- |
| -0.2 | 0.000 | 0.027 | 0.000 | 0.000 | 0.000 | 0.000 | 0.000 | 0.001 | 0.001 | 0.000 | 23.4 | 0.45 |
| 0.0 | 0.000 | 0.231 | 0.000 | 0.002 | 0.002 | 0.003 | 0.001 | 0.005 | 0.006 | 0.004 | 64.7 | 1.23 |
| 0.2 | 0.001 | 0.592 | 0.001 | 0.006 | 0.005 | 0.007 | 0.002 | 0.011 | 0.018 | 0.011 | 118 | 2.17 |
| 0.4 | 0.002 | 0.727 | 0.001 | 0.008 | 0.008 | 0.009 | 0.003 | 0.012 | 0.027 | 0.016 | 159 | 2.77 |
| 0.6 | 0.002 | 0.722 | 0.001 | 0.010 | 0.010 | 0.009 | 0.002 | 0.010 | 0.033 | 0.018 | 174 | 2.89 |
| 0.8 | 0.002 | 0.647 | 0.001 | 0.010 | 0.011 | 0.008 | 0.002 | 0.008 | 0.032 | 0.019 | 172 | 2.73 |
| 1.0 | 0.002 | 0.570 | 0.002 | 0.009 | 0.013 | 0.007 | 0.002 | 0.007 | 0.029 | 0.018 | 160 | 2.5 |
| 1.2 | 0.002 | 0.512 | 0.002 | 0.007 | 0.017 | 0.005 | 0.002 | 0.006 | 0.027 | 0.017 | 147 | 2.27 |
| 1.4 | 0.003 | 0.470 | 0.002 | 0.007 | 0.022 | 0.004 | 0.002 | 0.005 | 0.026 | 0.014 | 134 | 2.11 |
| 1.6 | 0.003 | 0.425 | 0.002 | 0.008 | 0.024 | 0.003 | 0.002 | 0.005 | 0.025 | 0.011 | 128 | 2.12 |
| 1.8 | 0.004 | 0.428 | 0.003 | 0.009 | 0.023 | 0.003 | 0.002 | 0.006 | 0.029 | 0.011 | 131 | 2.35 |
| 2.0 | 0.005 | 0.454 | 0.005 | 0.010 | 0.021 | 0.004 | 0.003 | 0.009 | 0.034 | 0.012 | 135 | 2.59 |
| 2.2 | 0.005 | 0.357 | 0.004 | 0.009 | 0.016 | 0.003 | 0.003 | 0.008 | 0.027 | 0.010 | 132 | 2.7 |
| 2.4 | 0.004 | 0.332 | 0.003 | 0.011 | 0.015 | 0.002 | 0.003 | 0.011 | 0.024 | 0.011 | 134 | 2.88 |
| 2.6 | 0.005 | 0.372 | 0.003 | 0.014 | 0.018 | 0.002 | 0.003 | 0.014 | 0.026 | 0.014 | 143 | 3.16 |
| 2.8 | 0.005 | 0.371 | 0.003 | 0.018 | 0.018 | 0.002 | 0.003 | 0.015 | 0.024 | 0.015 | 150 | 3.26 |
| 3.0 | 0.005 | 0.340 | 0.004 | 0.022 | 0.016 | 0.002 | 0.005 | 0.012 | 0.022 | 0.017 | 150 | 3.11 |
| 3.2 | 0.006 | 0.310 | 0.004 | 0.022 | 0.014 | 0.002 | 0.007 | 0.009 | 0.018 | 0.020 | 152 | 2.9 |
| 3.4 | 0.005 | 0.277 | 0.003 | 0.022 | 0.012 | 0.001 | 0.007 | 0.007 | 0.016 | 0.024 | 163 | 2.79 |
| 3.6 | 0.004 | 0.283 | 0.004 | 0.028 | 0.012 | 0.001 | 0.007 | 0.007 | 0.017 | 0.033 | 192 | 2.8 |
| 3.8 | 0.004 | 0.276 | 0.003 | 0.034 | 0.010 | 0.001 | 0.006 | 0.006 | 0.018 | 0.048 | 270 | 2.99 |
| 4.0 | 0.003 | 0.264 | 0.003 | 0.041 | 0.008 | 0.001 | 0.005 | 0.006 | 0.018 | 0.077 | 580 | 4.12 |
| 4.2 | 0.002 | 0.226 | 0.004 | 0.042 | 0.005 | 0.001 | 0.003 | 0.004 | 0.016 | 0.189 | 1670 | 8.61 |
| 4.4 | 0.002 | 0.164 | 0.006 | 0.031 | 0.003 | 0.001 | 0.002 | 0.003 | 0.011 | 1.109 | 3880 | 18 |
| 4.6 | 0.002 | 0.133 | 0.006 | 0.019 | 0.002 | 0.000 | 0.001 | 0.002 | 0.007 | 2.846 | 5630 | 25.5 |
| 4.8 | 0.001 | 0.131 | 0.005 | 0.020 | 0.002 | 0.000 | 0.002 | 0.002 | 0.006 | 1.961 | 4830 | 21.9 |
| 5.0 | 0.002 | 0.107 | 0.011 | 0.018 | 0.002 | 0.000 | 0.001 | 0.002 | 0.005 | 0.385 | 2450 | 11.4 |
| 5.2 | 0.003 | 0.114 | 0.020 | 0.017 | 0.003 | 0.000 | 0.001 | 0.001 | 0.005 | 0.052 | 792 | 4.27 |
| 5.4 | 0.005 | 0.128 | 0.030 | 0.016 | 0.003 | 0.000 | 0.001 | 0.001 | 0.006 | 0.026 | 232 | 1.93 |
| 5.6 | 0.006 | 0.134 | 0.039 | 0.014 | 0.003 | 0.001 | 0.001 | 0.001 | 0.005 | 0.018 | 116 | 1.45 |
| 5.8 | 0.005 | 0.105 | 0.034 | 0.010 | 0.002 | 0.000 | 0.001 | 0.001 | 0.004 | 0.012 | 82 | 1.19 |
| 6.0 | 0.003 | 0.066 | 0.024 | 0.006 | 0.001 | 0.000 | 0.000 | 0.000 | 0.002 | 0.007 | 58.5 | 0.915 |
| 6.2 | 0.002 | 0.057 | 0.024 | 0.004 | 0.001 | 0.000 | 0.000 | 0.000 | 0.001 | 0.005 | 42.8 | 0.706 |
| 6.4 | 0.002 | 0.043 | 0.019 | 0.003 | 0.000 | 0.000 | 0.000 | 0.000 | 0.001 | 0.004 | 32 | 0.547 |
| 6.6 | 0.001 | 0.027 | 0.014 | 0.001 | 0.000 | 0.000 | 0.000 | 0.000 | 0.000 | 0.002 | 23.1 | 0.404 |
| 6.8 | 0.000 | 0.022 | 0.012 | 0.001 | 0.000 | 0.000 | 0.000 | 0.000 | 0.000 | 0.002 | 16 | 0.286 |
| 15.6 | 0.007 | 0.000 | 0.000 | 0.000 | 0.000 | 0.000 | 0.000 | 0.007 | 0.000 | 0.000 | 81.9 | 3.48 |
| 15.8 | 0.065 | 0.000 | 0.001 | 0.002 | 0.001 | 0.000 | 0.000 | 0.058 | 0.000 | 0.000 | 213 | 9.04 |
| 16.0 | 0.148 | 0.001 | 0.002 | 0.004 | 0.002 | 0.001 | 0.000 | 0.130 | 0.001 | 0.000 | 367 | 15.4 |
| 16.2 | 0.176 | 0.001 | 0.003 | 0.004 | 0.003 | 0.001 | 0.000 | 0.146 | 0.001 | 0.000 | 485 | 19.9 |
| 16.4 | 0.218 | 0.001 | 0.003 | 0.005 | 0.004 | 0.001 | 0.000 | 0.154 | 0.002 | 0.001 | 589 | 22.8 |
| 16.6 | 0.355 | 0.001 | 0.003 | 0.008 | 0.007 | 0.001 | 0.001 | 0.158 | 0.003 | 0.001 | 712 | 25.4 |
| 16.8 | 0.513 | 0.001 | 0.003 | 0.012 | 0.011 | 0.002 | 0.001 | 0.153 | 0.004 | 0.002 | 811 | 26.8 |
| 17.0 | 0.540 | 0.001 | 0.004 | 0.014 | 0.010 | 0.002 | 0.001 | 0.134 | 0.005 | 0.002 | 818 | 25.7 |
| 17.2 | 0.469 | 0.001 | 0.006 | 0.014 | 0.007 | 0.002 | 0.001 | 0.108 | 0.005 | 0.002 | 728 | 22.3 |
| 17.4 | 0.372 | 0.001 | 0.008 | 0.011 | 0.004 | 0.002 | 0.001 | 0.080 | 0.005 | 0.001 | 584 | 17.7 |
| 17.6 | 0.273 | 0.001 | 0.009 | 0.007 | 0.002 | 0.001 | 0.001 | 0.057 | 0.003 | 0.001 | 432 | 13.5 |
| 17.8 | 0.122 | 0.001 | 0.005 | 0.003 | 0.001 | 0.000 | 0.001 | 0.043 | 0.001 | 0.000 | 333 | 12.3 |
| 18.0 | 0.065 | 0.001 | 0.003 | 0.002 | 0.000 | 0.000 | 0.001 | 0.104 | 0.000 | 0.000 | 356 | 16.4 |
| 18.2 | 0.063 | 0.002 | 0.003 | 0.001 | 0.001 | 0.000 | 0.001 | 0.229 | 0.000 | 0.000 | 454 | 23 |
| 18.4 | 0.064 | 0.002 | 0.002 | 0.001 | 0.001 | 0.000 | 0.001 | 0.243 | 0.000 | 0.000 | 501 | 25.8 |
| 18.6 | 0.069 | 0.002 | 0.002 | 0.002 | 0.001 | 0.000 | 0.001 | 0.200 | 0.001 | 0.000 | 464 | 23.7 |
| 18.8 | 0.061 | 0.001 | 0.001 | 0.002 | 0.001 | 0.000 | 0.001 | 0.150 | 0.000 | 0.000 | 399 | 20.1 |
| 19.0 | 0.060 | 0.001 | 0.001 | 0.002 | 0.001 | 0.000 | 0.000 | 0.137 | 0.000 | 0.000 | 359 | 17.9 |
| 19.2 | 0.065 | 0.001 | 0.001 | 0.002 | 0.001 | 0.000 | 0.000 | 0.137 | 0.000 | 0.000 | 350 | 17.2 |
| 19.4 | 0.073 | 0.001 | 0.001 | 0.003 | 0.000 | 0.000 | 0.000 | 0.139 | 0.000 | 0.000 | 353 | 17.1 |
| 19.6 | 0.079 | 0.001 | 0.003 | 0.003 | 0.000 | 0.000 | 0.000 | 0.128 | 0.000 | 0.000 | 357 | 16.9 |
| 19.8 | 0.101 | 0.001 | 0.005 | 0.002 | 0.000 | 0.000 | 0.001 | 0.137 | 0.000 | 0.000 | 347 | 16.1 |
| 20.0 | 0.088 | 0.001 | 0.005 | 0.001 | 0.000 | 0.000 | 0.000 | 0.112 | 0.000 | 0.000 | 294 | 13.6 |
| 20.2 | 0.046 | 0.000 | 0.003 | 0.000 | 0.000 | 0.000 | 0.000 | 0.059 | 0.000 | 0.000 | 236 | 11.4 |
| 20.4 | 0.014 | 0.000 | 0.001 | 0.000 | 0.000 | 0.000 | 0.000 | 0.050 | 0.000 | 0.000 | 309 | 16.6 |
| 20.6 | 0.005 | 0.001 | 0.000 | 0.000 | 0.000 | 0.000 | 0.000 | 0.269 | 0.000 | 0.000 | 578 | 32.4 |
| 20.8 | 0.013 | 0.003 | 0.000 | 0.000 | 0.000 | 0.000 | 0.000 | 0.544 | 0.000 | 0.000 | 855 | 48.2 |
| 21.0 | 0.023 | 0.002 | 0.000 | 0.001 | 0.000 | 0.000 | 0.000 | 0.474 | 0.000 | 0.000 | 940 | 52.6 |
| 21.2 | 0.038 | 0.002 | 0.001 | 0.001 | 0.000 | 0.000 | 0.000 | 0.419 | 0.000 | 0.000 | 884 | 48.9 |
| 21.4 | 0.051 | 0.002 | 0.002 | 0.001 | 0.000 | 0.000 | 0.000 | 0.403 | 0.000 | 0.000 | 751 | 41.2 |
| 21.6 | 0.039 | 0.001 | 0.002 | 0.001 | 0.000 | 0.000 | 0.000 | 0.251 | 0.000 | 0.000 | 520 | 28.2 |
| 21.8 | 0.014 | 0.000 | 0.001 | 0.000 | 0.000 | 0.000 | 0.000 | 0.078 | 0.000 | 0.000 | 259 | 14 |
| 22.0 | 0.002 | 0.000 | 0.000 | 0.000 | 0.000 | 0.000 | 0.000 | 0.009 | 0.000 | 0.000 | 86.9 | 4.67 |

The peaks at 1.5 keV are below. A peak's place in LAK is the energy that has the same share of the electrons above it.

| Phase | Binding energy (eV) | In LAK (eV) | Height (b/eV per atom) | Made of |
| --- | --- | --- | --- | --- |
| GdAlO3 | 0.7 ± <0.1 | 0.7 | 174 | O p 31%, Gd f 31%, Gd d 22%, Gd p 12% |
| GdAlO3 | 4.6 ± 0.2 | 4.8 | 5630 | Gd f 99% |
| GdAlO3 | 16.9 ± 0.4 | 17.3 | 829 | O s 64%, Gd p 34% |
| GdAlO3 | 18.4 ± 0.1 | 18.5 | 501 | Gd p 85%, O s 14% |
| GdAlO3 | 21.0 ± 0.1 | 21.1 | 940 | Gd p 97% |

### KAlO2, a competing phase

In r²SCAN, on a 5×3×2 mesh, the highest filled level is at 2.9823 eV. The settings and the last cycles are below, and then, as a sample of VASP's projections, those of the highest filled band at the first k-point. The atoms are 32 O, 16 Al, 16 K, in that order.

```
ENCUT = 500
ISMEAR = 0
SIGMA = 0.03
METAGGA = R2SCAN
LORBIT = 1
RWIGS = 0.85 1.21 1.45

       N       E                     dE             d eps       ncg     rms          rms(c)
DAV:   9    -0.616560400401E+03    0.25012E-03   -0.18499E-05  4312   0.336E-02    0.721E-02
DAV:  10    -0.616560350041E+03    0.50360E-04   -0.15704E-05  4144   0.174E-02
   1 F= -.61656035E+03 E0= -.61656035E+03  d E =-.408899E-13

band   192 # energy    2.98231057 # occ.  2.00000000
ion      s     py     pz     px    dxy    dyz    dz2    dxz  x2-y2    tot
    1  0.000  0.002  0.016  0.009  0.000  0.000  0.000  0.000  0.000  0.027
    2  0.000  0.002  0.016  0.009  0.000  0.000  0.000  0.000  0.000  0.027
    3  0.000  0.002  0.016  0.009  0.000  0.000  0.000  0.000  0.000  0.027
    4  0.000  0.002  0.016  0.009  0.000  0.000  0.000  0.000  0.000  0.027
    5  0.000  0.002  0.016  0.009  0.000  0.000  0.000  0.000  0.000  0.027
    6  0.000  0.002  0.016  0.009  0.000  0.000  0.000  0.000  0.000  0.027
    7  0.000  0.002  0.016  0.009  0.000  0.000  0.000  0.000  0.000  0.027
    8  0.000  0.002  0.016  0.009  0.000  0.000  0.000  0.000  0.000  0.027
    9  0.000  0.004  0.001  0.013  0.000  0.000  0.000  0.000  0.000  0.019
   10  0.000  0.004  0.001  0.013  0.000  0.000  0.000  0.000  0.000  0.019
   11  0.000  0.004  0.001  0.013  0.000  0.000  0.000  0.000  0.000  0.019
   12  0.000  0.004  0.001  0.013  0.000  0.000  0.000  0.000  0.000  0.019
   13  0.000  0.004  0.001  0.013  0.000  0.000  0.000  0.000  0.000  0.019
   14  0.000  0.004  0.001  0.013  0.000  0.000  0.000  0.000  0.000  0.019
   15  0.000  0.004  0.001  0.013  0.000  0.000  0.000  0.000  0.000  0.019
   16  0.000  0.003  0.006  0.006  0.000  0.000  0.000  0.000  0.000  0.015
   17  0.000  0.009  0.014  0.002  0.000  0.000  0.000  0.000  0.000  0.024
   18  0.000  0.009  0.014  0.002  0.000  0.000  0.000  0.000  0.000  0.024
   19  0.000  0.009  0.014  0.002  0.000  0.000  0.000  0.000  0.000  0.024
   20  0.000  0.009  0.014  0.002  0.000  0.000  0.000  0.000  0.000  0.024
   21  0.000  0.009  0.014  0.002  0.000  0.000  0.000  0.000  0.000  0.024
   22  0.000  0.009  0.014  0.002  0.000  0.000  0.000  0.000  0.000  0.024
   23  0.000  0.009  0.014  0.002  0.000  0.000  0.000  0.000  0.000  0.024
   24  0.000  0.009  0.014  0.002  0.000  0.000  0.000  0.000  0.000  0.024
   25  0.000  0.003  0.006  0.006  0.000  0.000  0.000  0.000  0.000  0.015
   26  0.000  0.003  0.006  0.006  0.000  0.000  0.000  0.000  0.000  0.015
   27  0.000  0.003  0.006  0.006  0.000  0.000  0.000  0.000  0.000  0.015
   28  0.000  0.003  0.006  0.006  0.000  0.000  0.000  0.000  0.000  0.015
   29  0.000  0.003  0.006  0.006  0.000  0.000  0.000  0.000  0.000  0.015
   30  0.000  0.003  0.006  0.006  0.000  0.000  0.000  0.000  0.000  0.015
   31  0.000  0.003  0.006  0.006  0.000  0.000  0.000  0.000  0.000  0.015
   32  0.000  0.004  0.001  0.013  0.000  0.000  0.000  0.000  0.000  0.019
   33  0.000  0.000  0.000  0.000  0.000  0.000  0.000  0.000  0.000  0.001
   34  0.000  0.000  0.000  0.000  0.000  0.000  0.000  0.000  0.000  0.001
   35  0.000  0.000  0.000  0.000  0.000  0.000  0.000  0.000  0.000  0.001
   36  0.000  0.000  0.000  0.000  0.000  0.000  0.000  0.000  0.000  0.001
   37  0.000  0.000  0.000  0.000  0.000  0.000  0.000  0.000  0.000  0.001
   38  0.000  0.000  0.000  0.000  0.000  0.000  0.000  0.000  0.000  0.001
   39  0.000  0.000  0.000  0.000  0.000  0.000  0.000  0.000  0.000  0.001
   40  0.000  0.000  0.000  0.000  0.000  0.000  0.000  0.000  0.000  0.001
   41  0.000  0.000  0.000  0.000  0.000  0.000  0.000  0.000  0.000  0.001
   42  0.000  0.000  0.000  0.000  0.000  0.000  0.000  0.000  0.000  0.001
   43  0.000  0.000  0.000  0.000  0.000  0.000  0.000  0.000  0.000  0.001
   44  0.000  0.000  0.000  0.000  0.000  0.000  0.000  0.000  0.000  0.001
   45  0.000  0.000  0.000  0.000  0.000  0.000  0.000  0.000  0.000  0.001
   46  0.000  0.000  0.000  0.000  0.000  0.000  0.000  0.000  0.000  0.001
   47  0.000  0.000  0.000  0.000  0.000  0.000  0.000  0.000  0.000  0.001
   48  0.000  0.000  0.000  0.000  0.000  0.000  0.000  0.000  0.000  0.001
   49  0.000  0.000  0.001  0.000  0.000  0.000  0.000  0.000  0.000  0.001
   50  0.000  0.000  0.001  0.000  0.000  0.000  0.000  0.000  0.000  0.001
   51  0.000  0.000  0.001  0.000  0.000  0.000  0.000  0.000  0.000  0.001
   52  0.000  0.000  0.001  0.000  0.000  0.000  0.000  0.000  0.000  0.001
   53  0.000  0.000  0.001  0.000  0.000  0.000  0.000  0.000  0.000  0.001
   54  0.000  0.000  0.001  0.000  0.000  0.000  0.000  0.000  0.000  0.001
   55  0.000  0.000  0.001  0.000  0.000  0.000  0.000  0.000  0.000  0.001
   56  0.000  0.000  0.001  0.000  0.000  0.000  0.000  0.000  0.000  0.001
   57  0.000  0.000  0.000  0.000  0.000  0.000  0.000  0.000  0.000  0.000
   58  0.000  0.000  0.000  0.000  0.000  0.000  0.000  0.000  0.000  0.000
   59  0.000  0.000  0.000  0.000  0.000  0.000  0.000  0.000  0.000  0.000
   60  0.000  0.000  0.000  0.000  0.000  0.000  0.000  0.000  0.000  0.000
   61  0.000  0.000  0.000  0.000  0.000  0.000  0.000  0.000  0.000  0.000
   62  0.000  0.000  0.000  0.000  0.000  0.000  0.000  0.000  0.000  0.000
   63  0.000  0.000  0.000  0.000  0.000  0.000  0.000  0.000  0.000  0.000
   64  0.000  0.000  0.000  0.000  0.000  0.000  0.000  0.000  0.000  0.000
tot    0.002  0.140  0.308  0.248  0.001  0.002  0.003  0.002  0.002  0.707
```

In LAK, on a 5×3×2 mesh, the highest filled level is at 3.0780 eV. The settings and the last cycles are below, and then, as a sample of VASP's projections, those of the highest filled band at the first k-point. The atoms are 32 O, 16 Al, 16 K, in that order.

```
ENCUT = 500
ISMEAR = 0
SIGMA = 0.03
METAGGA = LAK
LORBIT = 1
RWIGS = 0.85 1.21 1.45

       N       E                     dE             d eps       ncg     rms          rms(c)
DAV:   6    -0.382566075487E+03    0.84398E-03   -0.83500E-03  9992   0.303E-01    0.225E-01
DAV:   7    -0.382566014271E+03    0.61217E-04   -0.34397E-04  6936   0.765E-02
   1 F= -.38256601E+03 E0= -.38256601E+03  d E =-.367535E-29

band   192 # energy    3.07801360 # occ.  2.00000000
ion      s     py     pz     px    dxy    dyz    dz2    dxz  x2-y2    tot
    1  0.000  0.002  0.016  0.009  0.000  0.000  0.000  0.000  0.000  0.027
    2  0.000  0.002  0.016  0.009  0.000  0.000  0.000  0.000  0.000  0.027
    3  0.000  0.002  0.016  0.009  0.000  0.000  0.000  0.000  0.000  0.027
    4  0.000  0.002  0.016  0.009  0.000  0.000  0.000  0.000  0.000  0.027
    5  0.000  0.002  0.016  0.009  0.000  0.000  0.000  0.000  0.000  0.027
    6  0.000  0.002  0.016  0.009  0.000  0.000  0.000  0.000  0.000  0.027
    7  0.000  0.002  0.016  0.009  0.000  0.000  0.000  0.000  0.000  0.027
    8  0.000  0.002  0.016  0.009  0.000  0.000  0.000  0.000  0.000  0.027
    9  0.000  0.004  0.001  0.014  0.000  0.000  0.000  0.000  0.000  0.019
   10  0.000  0.004  0.001  0.014  0.000  0.000  0.000  0.000  0.000  0.019
   11  0.000  0.004  0.001  0.014  0.000  0.000  0.000  0.000  0.000  0.019
   12  0.000  0.004  0.001  0.014  0.000  0.000  0.000  0.000  0.000  0.019
   13  0.000  0.004  0.001  0.014  0.000  0.000  0.000  0.000  0.000  0.019
   14  0.000  0.004  0.001  0.014  0.000  0.000  0.000  0.000  0.000  0.019
   15  0.000  0.004  0.001  0.014  0.000  0.000  0.000  0.000  0.000  0.019
   16  0.000  0.003  0.006  0.006  0.000  0.000  0.000  0.000  0.000  0.015
   17  0.000  0.009  0.014  0.002  0.000  0.000  0.000  0.000  0.000  0.024
   18  0.000  0.009  0.014  0.002  0.000  0.000  0.000  0.000  0.000  0.024
   19  0.000  0.009  0.014  0.002  0.000  0.000  0.000  0.000  0.000  0.024
   20  0.000  0.009  0.014  0.002  0.000  0.000  0.000  0.000  0.000  0.024
   21  0.000  0.009  0.014  0.002  0.000  0.000  0.000  0.000  0.000  0.024
   22  0.000  0.009  0.014  0.002  0.000  0.000  0.000  0.000  0.000  0.024
   23  0.000  0.009  0.014  0.002  0.000  0.000  0.000  0.000  0.000  0.024
   24  0.000  0.009  0.014  0.002  0.000  0.000  0.000  0.000  0.000  0.024
   25  0.000  0.003  0.006  0.006  0.000  0.000  0.000  0.000  0.000  0.015
   26  0.000  0.003  0.006  0.006  0.000  0.000  0.000  0.000  0.000  0.015
   27  0.000  0.003  0.006  0.006  0.000  0.000  0.000  0.000  0.000  0.015
   28  0.000  0.003  0.006  0.006  0.000  0.000  0.000  0.000  0.000  0.015
   29  0.000  0.003  0.006  0.006  0.000  0.000  0.000  0.000  0.000  0.015
   30  0.000  0.003  0.006  0.006  0.000  0.000  0.000  0.000  0.000  0.015
   31  0.000  0.003  0.006  0.006  0.000  0.000  0.000  0.000  0.000  0.015
   32  0.000  0.004  0.001  0.014  0.000  0.000  0.000  0.000  0.000  0.019
   33  0.000  0.000  0.000  0.000  0.000  0.000  0.000  0.000  0.000  0.001
   34  0.000  0.000  0.000  0.000  0.000  0.000  0.000  0.000  0.000  0.001
   35  0.000  0.000  0.000  0.000  0.000  0.000  0.000  0.000  0.000  0.001
   36  0.000  0.000  0.000  0.000  0.000  0.000  0.000  0.000  0.000  0.001
   37  0.000  0.000  0.000  0.000  0.000  0.000  0.000  0.000  0.000  0.001
   38  0.000  0.000  0.000  0.000  0.000  0.000  0.000  0.000  0.000  0.001
   39  0.000  0.000  0.000  0.000  0.000  0.000  0.000  0.000  0.000  0.001
   40  0.000  0.000  0.000  0.000  0.000  0.000  0.000  0.000  0.000  0.001
   41  0.000  0.000  0.000  0.000  0.000  0.000  0.000  0.000  0.000  0.000
   42  0.000  0.000  0.000  0.000  0.000  0.000  0.000  0.000  0.000  0.000
   43  0.000  0.000  0.000  0.000  0.000  0.000  0.000  0.000  0.000  0.000
   44  0.000  0.000  0.000  0.000  0.000  0.000  0.000  0.000  0.000  0.000
   45  0.000  0.000  0.000  0.000  0.000  0.000  0.000  0.000  0.000  0.000
   46  0.000  0.000  0.000  0.000  0.000  0.000  0.000  0.000  0.000  0.000
   47  0.000  0.000  0.000  0.000  0.000  0.000  0.000  0.000  0.000  0.000
   48  0.000  0.000  0.000  0.000  0.000  0.000  0.000  0.000  0.000  0.000
   49  0.000  0.000  0.001  0.000  0.000  0.000  0.000  0.000  0.000  0.001
   50  0.000  0.000  0.001  0.000  0.000  0.000  0.000  0.000  0.000  0.001
   51  0.000  0.000  0.001  0.000  0.000  0.000  0.000  0.000  0.000  0.001
   52  0.000  0.000  0.001  0.000  0.000  0.000  0.000  0.000  0.000  0.001
   53  0.000  0.000  0.001  0.000  0.000  0.000  0.000  0.000  0.000  0.001
   54  0.000  0.000  0.001  0.000  0.000  0.000  0.000  0.000  0.000  0.001
   55  0.000  0.000  0.001  0.000  0.000  0.000  0.000  0.000  0.000  0.001
   56  0.000  0.000  0.001  0.000  0.000  0.000  0.000  0.000  0.000  0.001
   57  0.000  0.000  0.000  0.000  0.000  0.000  0.000  0.000  0.000  0.000
   58  0.000  0.000  0.000  0.000  0.000  0.000  0.000  0.000  0.000  0.000
   59  0.000  0.000  0.000  0.000  0.000  0.000  0.000  0.000  0.000  0.000
   60  0.000  0.000  0.000  0.000  0.000  0.000  0.000  0.000  0.000  0.000
   61  0.000  0.000  0.000  0.000  0.000  0.000  0.000  0.000  0.000  0.000
   62  0.000  0.000  0.000  0.000  0.000  0.000  0.000  0.000  0.000  0.000
   63  0.000  0.000  0.000  0.000  0.000  0.000  0.000  0.000  0.000  0.000
   64  0.000  0.000  0.000  0.000  0.000  0.000  0.000  0.000  0.000  0.000
tot    0.002  0.141  0.308  0.245  0.001  0.002  0.003  0.002  0.002  0.705
```

The filled states of r²SCAN, per eV and atom, summed from VASP's projections with a Gaussian of standard deviation 0.15 eV, and the two spectra in barns per eV and atom, are below. Rows with next to no filled states are left out.

| Binding energy (eV) | O s | O p | Al s | Al p | Al d | K s | K p | K d | At 1.5 keV | At 6 keV |
| --- | --- | --- | --- | --- | --- | --- | --- | --- | --- | --- |
| -0.4 | 0.000 | 0.002 | 0.000 | 0.000 | 0.000 | 0.000 | 0.000 | 0.000 | 2.76 | 0.0176 |
| -0.2 | 0.000 | 0.042 | 0.000 | 0.000 | 0.000 | 0.000 | 0.000 | 0.000 | 11 | 0.0722 |
| 0.0 | 0.000 | 0.267 | 0.001 | 0.002 | 0.003 | 0.000 | 0.002 | 0.002 | 27.7 | 0.189 |
| 0.2 | 0.001 | 0.555 | 0.002 | 0.005 | 0.011 | 0.001 | 0.005 | 0.005 | 47 | 0.338 |
| 0.4 | 0.002 | 0.661 | 0.004 | 0.009 | 0.019 | 0.002 | 0.006 | 0.007 | 59 | 0.448 |
| 0.6 | 0.002 | 0.596 | 0.004 | 0.011 | 0.023 | 0.002 | 0.005 | 0.007 | 62 | 0.479 |
| 0.8 | 0.002 | 0.571 | 0.002 | 0.012 | 0.032 | 0.001 | 0.006 | 0.007 | 63 | 0.473 |
| 1.0 | 0.002 | 0.678 | 0.002 | 0.016 | 0.047 | 0.001 | 0.010 | 0.008 | 64.7 | 0.478 |
| 1.2 | 0.003 | 0.591 | 0.002 | 0.017 | 0.040 | 0.001 | 0.010 | 0.007 | 63.6 | 0.487 |
| 1.4 | 0.003 | 0.497 | 0.002 | 0.015 | 0.034 | 0.001 | 0.010 | 0.005 | 60.9 | 0.51 |
| 1.6 | 0.003 | 0.498 | 0.003 | 0.018 | 0.036 | 0.003 | 0.011 | 0.005 | 60 | 0.563 |
| 1.8 | 0.005 | 0.462 | 0.004 | 0.021 | 0.033 | 0.004 | 0.010 | 0.004 | 57.8 | 0.61 |
| 2.0 | 0.005 | 0.389 | 0.004 | 0.021 | 0.026 | 0.006 | 0.007 | 0.003 | 49 | 0.57 |
| 2.2 | 0.003 | 0.218 | 0.002 | 0.013 | 0.013 | 0.004 | 0.004 | 0.002 | 34 | 0.411 |
| 2.4 | 0.001 | 0.061 | 0.000 | 0.008 | 0.004 | 0.001 | 0.001 | 0.000 | 24 | 0.254 |
| 2.6 | 0.000 | 0.158 | 0.000 | 0.040 | 0.010 | 0.001 | 0.001 | 0.000 | 30.5 | 0.248 |
| 2.8 | 0.001 | 0.396 | 0.001 | 0.103 | 0.023 | 0.001 | 0.003 | 0.001 | 46.7 | 0.354 |
| 3.0 | 0.001 | 0.469 | 0.002 | 0.127 | 0.023 | 0.001 | 0.005 | 0.002 | 54.1 | 0.417 |
| 3.2 | 0.001 | 0.301 | 0.002 | 0.085 | 0.013 | 0.001 | 0.005 | 0.002 | 46.7 | 0.406 |
| 3.4 | 0.001 | 0.146 | 0.007 | 0.039 | 0.006 | 0.000 | 0.002 | 0.001 | 38 | 0.442 |
| 3.6 | 0.003 | 0.155 | 0.020 | 0.035 | 0.007 | 0.000 | 0.001 | 0.001 | 37.8 | 0.584 |
| 3.8 | 0.004 | 0.162 | 0.029 | 0.032 | 0.008 | 0.000 | 0.001 | 0.001 | 40.6 | 0.718 |
| 4.0 | 0.004 | 0.137 | 0.031 | 0.025 | 0.006 | 0.000 | 0.001 | 0.001 | 38.6 | 0.732 |
| 4.2 | 0.003 | 0.087 | 0.024 | 0.014 | 0.004 | 0.000 | 0.000 | 0.000 | 34 | 0.685 |
| 4.4 | 0.002 | 0.069 | 0.023 | 0.009 | 0.003 | 0.000 | 0.000 | 0.000 | 35.6 | 0.763 |
| 4.6 | 0.003 | 0.106 | 0.043 | 0.011 | 0.003 | 0.000 | 0.001 | 0.000 | 47.1 | 1.06 |
| 4.8 | 0.004 | 0.156 | 0.070 | 0.013 | 0.004 | 0.000 | 0.001 | 0.000 | 59.5 | 1.36 |
| 5.0 | 0.003 | 0.147 | 0.071 | 0.010 | 0.003 | 0.000 | 0.001 | 0.000 | 59.7 | 1.39 |
| 5.2 | 0.002 | 0.097 | 0.051 | 0.005 | 0.002 | 0.000 | 0.001 | 0.000 | 45.8 | 1.08 |
| 5.4 | 0.001 | 0.046 | 0.026 | 0.001 | 0.001 | 0.000 | 0.000 | 0.000 | 26.7 | 0.64 |
| 5.6 | 0.000 | 0.011 | 0.007 | 0.000 | 0.000 | 0.000 | 0.000 | 0.000 | 11.3 | 0.274 |
| 5.8 | 0.000 | 0.001 | 0.001 | 0.000 | 0.000 | 0.000 | 0.000 | 0.000 | 3.24 | 0.0795 |
| 11.2 | 0.000 | 0.000 | 0.000 | 0.000 | 0.000 | 0.000 | 0.003 | 0.000 | 81.5 | 0.956 |
| 11.4 | 0.000 | 0.000 | 0.000 | 0.000 | 0.000 | 0.000 | 0.127 | 0.000 | 327 | 3.84 |
| 11.6 | 0.003 | 0.001 | 0.000 | 0.000 | 0.000 | 0.000 | 0.967 | 0.000 | 776 | 9.1 |
| 11.8 | 0.007 | 0.002 | 0.000 | 0.000 | 0.000 | 0.000 | 1.781 | 0.000 | 1180 | 13.8 |
| 12.0 | 0.011 | 0.002 | 0.000 | 0.000 | 0.000 | 0.000 | 1.649 | 0.000 | 1290 | 15.1 |
| 12.2 | 0.013 | 0.003 | 0.000 | 0.000 | 0.000 | 0.000 | 1.617 | 0.000 | 1080 | 12.7 |
| 12.4 | 0.005 | 0.001 | 0.000 | 0.000 | 0.000 | 0.000 | 0.680 | 0.000 | 644 | 7.58 |
| 12.6 | 0.000 | 0.000 | 0.000 | 0.000 | 0.000 | 0.000 | 0.067 | 0.000 | 244 | 2.87 |
| 12.8 | 0.000 | 0.000 | 0.000 | 0.000 | 0.000 | 0.000 | 0.001 | 0.000 | 54.4 | 0.641 |
| 16.4 | 0.003 | 0.000 | 0.000 | 0.000 | 0.000 | 0.000 | 0.000 | 0.000 | 80.7 | 1.57 |
| 16.6 | 0.099 | 0.000 | 0.000 | 0.007 | 0.004 | 0.000 | 0.001 | 0.000 | 305 | 5.91 |
| 16.8 | 0.708 | 0.001 | 0.001 | 0.047 | 0.025 | 0.000 | 0.005 | 0.000 | 646 | 12.5 |
| 17.0 | 1.013 | 0.001 | 0.005 | 0.066 | 0.035 | 0.000 | 0.008 | 0.000 | 809 | 15.7 |
| 17.2 | 0.532 | 0.001 | 0.015 | 0.029 | 0.015 | 0.000 | 0.004 | 0.000 | 675 | 13.2 |
| 17.4 | 0.337 | 0.001 | 0.020 | 0.013 | 0.007 | 0.000 | 0.003 | 0.000 | 490 | 9.65 |
| 17.6 | 0.332 | 0.001 | 0.031 | 0.008 | 0.004 | 0.000 | 0.004 | 0.000 | 402 | 8.01 |
| 17.8 | 0.358 | 0.001 | 0.040 | 0.006 | 0.003 | 0.001 | 0.004 | 0.000 | 332 | 6.65 |
| 18.0 | 0.150 | 0.000 | 0.018 | 0.002 | 0.001 | 0.000 | 0.001 | 0.000 | 204 | 4.09 |
| 18.2 | 0.018 | 0.000 | 0.002 | 0.000 | 0.000 | 0.000 | 0.000 | 0.000 | 79.3 | 1.6 |
| 18.4 | 0.001 | 0.000 | 0.000 | 0.000 | 0.000 | 0.000 | 0.000 | 0.000 | 18.4 | 0.372 |
| 28.6 | 0.000 | 0.000 | 0.000 | 0.000 | 0.000 | 0.001 | 0.000 | 0.000 | 84.2 | 3.35 |
| 28.8 | 0.000 | 0.000 | 0.000 | 0.000 | 0.000 | 0.043 | 0.000 | 0.000 | 376 | 14.9 |
| 29.0 | 0.000 | 0.000 | 0.000 | 0.000 | 0.000 | 0.460 | 0.000 | 0.000 | 946 | 37.6 |
| 29.2 | 0.000 | 0.000 | 0.000 | 0.000 | 0.000 | 1.109 | 0.000 | 0.000 | 1350 | 53.6 |
| 29.4 | 0.000 | 0.000 | 0.000 | 0.000 | 0.000 | 0.656 | 0.000 | 0.000 | 1090 | 43.3 |
| 29.6 | 0.000 | 0.000 | 0.000 | 0.000 | 0.000 | 0.089 | 0.000 | 0.000 | 498 | 19.8 |
| 29.8 | 0.000 | 0.000 | 0.000 | 0.000 | 0.000 | 0.002 | 0.000 | 0.000 | 128 | 5.1 |

The peaks at 1.5 keV are below. A peak's place in LAK is the energy that has the same share of the electrons above it.

| Phase | Binding energy (eV) | In LAK (eV) | Height (b/eV per atom) | Made of |
| --- | --- | --- | --- | --- |
| KAlO2 | 1.0 ± <0.1 | 1.0 | 64.7 | O p 77%, K p 11% |
| KAlO2 | 3.0 ± <0.1 | 3.0 | 54.1 | O p 56%, Al p 32% |
| KAlO2 | 4.9 ± <0.1 | 4.9 | 61.6 | Al s 72%, O p 18% |
| KAlO2 | 12.0 ± 0.2 | 12.2 | 1290 | K p 99% |
| KAlO2 | 17.0 ± 0.5 | 17.5 | 809 | O s 98% |
| KAlO2 | 29.2 ± 0.5 | 29.7 | 1350 | K s 100% |

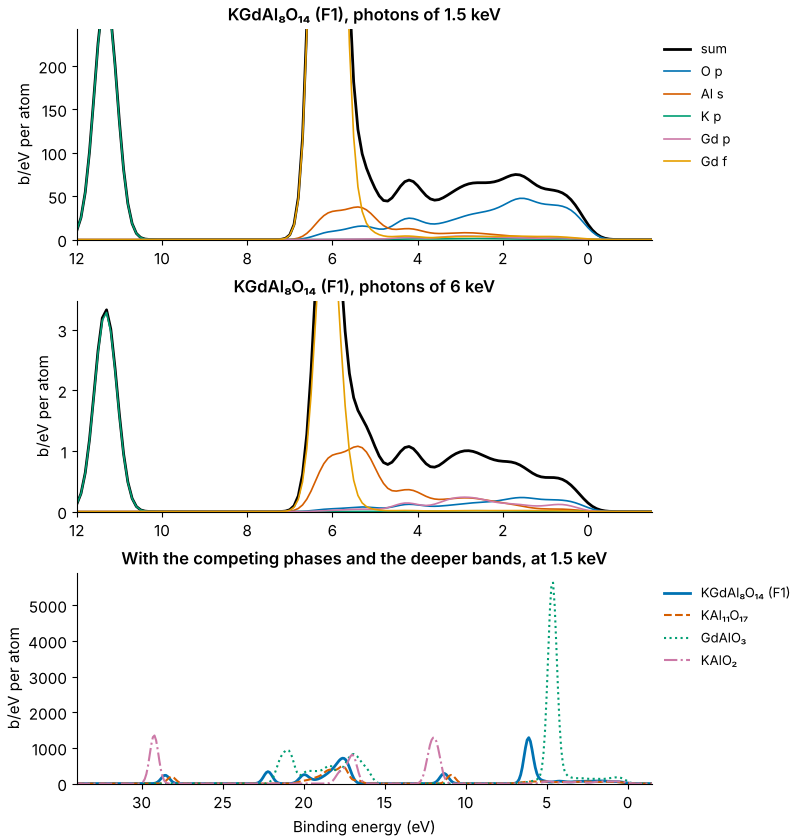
The valence photoemission of KGdAl8O14 (F1) in r²SCAN+U without spin–orbit coupling, by orbital at two photon energies, and beside its competing phases. Each crystal's energies are counted from its own valence top, or Fermi level if it has no gap, and lines are drawn 0.6 eV wide. The first two panels are scaled to the upper band, so a deeper peak may run off them.


Each is the whole time from the start to the converged result. Like runs can differ several times over from one machine to another.

```
```

## X-ray absorption at the K edges of KGdAl8O14, polymorph F1

At a K edge an X-ray lifts a 1s electron into the empty states that have p character at the same atom. The edge's place follows the atom's charge, and its shape the neighbours' arrangement, so it is a fingerprint of the site that needs no long-range order. An electron-loss spectrum at small angles has the same shape.

The hole pulls those states down, so it is put in. For each absorbing site a supercell is converged in r²SCAN+U at a cutoff of 450 eV, with the atoms held and one electron taken from that atom's 1s shell. With that density held, many more bands are found on a mesh at least as fine, and VASP sums the dipole transitions into the imaginary permittivity ε₂. It prints that multiplied by the factor CH_AMPLIFICATION, and the cross-section is σ = ωε₂V/c, with V the supercell's volume.

A transition's energy is the cost of making the hole, plus the empty level's own energy, which in a metal is counted from the Fermi level. That holds a constant of the absorber's PAW file, so only differences between crystals have meaning. The absorbing atom can have a fuller PAW file than the others, with its hole or without, so one supercell's energy and count of electrons can differ from one absorbing element to the next. The holes are made on sites that are picked to differ in the ground state's core levels and in neighbours, and each stands for the sites that are most like it in both. Quadrupole transitions, spin–orbit coupling, vibrations, multiplets and the hole's lifetime are left out.

Ordering of polymorph F1: F1-1, P21/m, 48 atoms, standing for orderings with 100% of the polymorph's weight at 300 K.

Spins in F1-1 are parallel (ferromagnetic), the lowest order found in this cell, though all that were tried are within 1 meV a cell; in GdAlO3 are parallel (ferromagnetic), as relaxed, which need not be the lowest order. U − J is 4.4 eV on Gd (set by linear response), in r²SCAN and LAK alike. The orbitals' filling isn't controlled, so a shell that can be filled in several ways need not be in the lowest, or in the same one in every run.

For reference, KAl11O17, GdAlO3 and KAlO2 are relaxed in the same way and put through the same calculation. They made up the lowest mixture of competing phases at 0 K in the learned potential of the structure search. DFT may favour another mixture, so a sample that split could hold other phases, with other spectra.

### KGdAl8O14, polymorph F1, ordering F1-1

Within 0.02 Å its space group is P21/m, and its cell of 48 atoms has these vectors in Å, which fix x, y and z: a₁ = (-4.8465, 0.0000, 0.0009); a₂ = (0.0129, 0.0000, -8.3899); a₃ = (0.0000, -12.9526, 0.0000). Each atom's number in VASP's tables for this cell (a supercell has its own), its site and its fractional coordinates are:

(This output is printed above, under “Field gradients and hyperfine fields at the nuclei of KGdAl8O14, polymorph F1”.)

(This table is printed above, under “Field gradients and hyperfine fields at the nuclei of KGdAl8O14, polymorph F1”.)

Its holes are made in a supercell of 96 atoms, in which a hole's images lie at least 9.7 Å away. The electron leaves the cell, whose charge a uniform background cancels.

With this electronic permittivity, from r²SCAN for independent particles, the images' energy is 0.648 eV.

(This output is printed above, under “Core-level photoemission of KGdAl8O14, polymorph F1”.)

A hole in O5's 1s shell, on a 2×2×2 mesh, with a net moment of 28 μB before it. The net moment is held, since making a hole flips no spin. The settings with the hole are below, and then the last cycles without it and with it.

(This output is printed above, under “Core-level photoemission of KGdAl8O14, polymorph F1”.)

The transitions use 900 bands on a 3×3×2 mesh, and are amplified 10000 times. These are VASP's rows round the strongest, with the energy in eV on its own scale and ε₂ along xx, yy and zz, cut of the off-diagonal columns, which aren't used:

```
    523.264057327969      0.217582055439      0.000026542745      0.246600771708
    523.289153687334      0.181693052760      0.000019806068      0.115055727999
    523.314250046698      0.247058866966      0.000070015467      0.117153067466
    523.339346406062      0.474560306024      0.000286668277      0.305461634175
    523.364442765427      1.000513043078      0.001010578599      0.785436521961
    523.389539124791      1.674365561438      0.003142510851      1.439627360323
    523.414635484155      1.959625812646      0.007612216233      1.779706056601
    523.439731843520      1.585479698855      0.013245081105      1.506415227536
    523.464828202884      0.959068694307      0.019332168092      0.960181118924
    523.489924562249      0.561979875359      0.033924041051      0.583002618406
    523.515020921613      0.404421953354      0.064511617625      0.399091675038
    523.540117280977      0.286322614279      0.092141893070      0.259434147199
    523.565213640342      0.156798337885      0.087022354732      0.134626428780
```

In the strongest row the mean of xx, yy and zz is 1.25, so before any further broadening σ = 523.4 eV × (1.25/10000) × 1053 Å³/(ħc = 1973.3 eV Å) = 3.49 Mb, as 1 Å² is 100 Mb. The table's scale differs from the bands' by a constant, and on theirs that row is at 8.71 eV.

With the PAW file's arbitrary constant, the hole changes the energy by (-1181.664) − (-1050.713) = -130.951 eV, and the lowest empty level is at 7.438 eV. So on the scale with that constant, which isn't the photon's energy, the transitions begin at -123.513 eV. This site stands for O1, O5.

A hole in O6's 1s shell, on a 2×2×2 mesh, with a net moment of 28 μB before it. The net moment is held, since making a hole flips no spin. The settings with the hole are below, and then the last cycles without it and with it.

(This output is printed above, under “Core-level photoemission of KGdAl8O14, polymorph F1”.)

The transitions use 900 bands on a 3×3×2 mesh, and are amplified 10000 times. These are VASP's rows round the strongest, with the energy in eV on its own scale and ε₂ along xx, yy and zz, cut of the off-diagonal columns, which aren't used:

```
    529.511991589306      0.476780411564      0.880583940571      0.698439245955
    529.537068557093      0.581989391818      0.853753516166      0.672904250589
    529.562145524879      0.698774819886      0.796730378814      0.676775112071
    529.587222492666      0.772837699233      0.743844120718      0.719217297934
    529.612299460453      0.827777158036      0.748135761602      0.795042060038
    529.637376428240      0.925887911307      0.811136906870      0.833651097429
    529.662453396027      1.035399891986      0.889715546621      0.789087544038
    529.687530363814      1.058715506576      0.913887063070      0.713781132065
    529.712607331601      0.981073609711      0.851284114168      0.731973141885
    529.737684299388      0.870661335283      0.745631407415      0.888432844212
    529.762761267175      0.766767959679      0.656846580976      1.051209922585
    529.787838234962      0.692153324100      0.623439438241      1.076827373688
    529.812915202749      0.672331767591      0.647003832895      0.994004836305
```

In the strongest row the mean of xx, yy and zz is 0.905, so before any further broadening σ = 529.7 eV × (0.905/10000) × 1053 Å³/(ħc = 1973.3 eV Å) = 2.56 Mb, as 1 Å² is 100 Mb. The table's scale differs from the bands' by a constant, and on theirs that row is at 14.96 eV.

With the PAW file's arbitrary constant, the hole changes the energy by (-1182.182) − (-1050.713) = -131.468 eV, and the lowest empty level is at 8.011 eV. So on the scale with that constant, which isn't the photon's energy, the transitions begin at -123.458 eV. This site stands for O2, O3, O4, O6, O7, O8.

A hole in Al2's 1s shell, on a 2×2×2 mesh, with a net moment of 28 μB before it. The net moment is held, since making a hole flips no spin. The settings with the hole are below, and then the last cycles without it and with it.

```
ENCUT = 450
LREAL = Auto
NBANDS = 299
ISMEAR = 0
SIGMA = 0.03
ISPIN = 2
LDAU = True
LDAUL = -1 -1 -1 -1 3
LDAUU = 0.0 0.0 0.0 0.0 4.4
NELECT = 540.0
METAGGA = R2SCAN
ICORELEVEL = 2
CLNT = 2
CLN = 1
CLL = 0
CLZ = 1
NUPDOWN = 28

       N       E                     dE             d eps       ncg     rms          rms(c)
DAV:  21    -0.105066404615E+04    0.10234E-02   -0.13820E-03 12075   0.136E-01    0.200E+00
DAV:  22    -0.105066402093E+04    0.25219E-04   -0.24031E-04  7050   0.675E-02
   1 F= -.10506640E+04 E0= -.10506640E+04  d E =-.248861E-16  mag=    28.0000
the core state eigenenergies are
  57-  1s  -1523.7794

       N       E                     dE             d eps       ncg     rms          rms(c)
DAV:  31    -0.144161224218E+04    0.12248E-03   -0.34107E-03 13860   0.144E-01    0.195E+00
DAV:  32    -0.144161215116E+04    0.91016E-04   -0.51576E-04  7365   0.731E-02
   1 F= -.14416122E+04 E0= -.14416122E+04  d E =-.409292E-33  mag=    28.0000
```

The transitions use 900 bands on a 3×3×2 mesh, and are amplified 90000 times. These are VASP's rows round the strongest, with the energy in eV on its own scale and ε₂ along xx, yy and zz, cut of the off-diagonal columns, which aren't used:

```
   1523.995292633113      0.213700868955      0.752919793517      0.151613340804
   1524.030636454970      0.208872540612      0.509805279101      0.158121311696
   1524.065980276828      0.228726626278      0.462549971010      0.185015680971
   1524.101324098685      0.243715171280      0.647071429554      0.180088970110
   1524.136667920543      0.245452884412      1.032311811636      0.176433811374
   1524.172011742400      0.257921152719      1.639303351264      0.251313091143
   1524.207355564258      0.263272958197      2.031937157993      0.338500378440
   1524.242699386115      0.247846109282      1.809369306446      0.280442340615
   1524.278043207973      0.258886191352      1.443893356377      0.196266058075
   1524.313387029830      0.292098513067      1.306447011566      0.246049274017
   1524.348730851688      0.318115316259      1.268508710117      0.412692329786
   1524.384074673546      0.320292054620      1.089539011578      0.543680779721
   1524.419418495403      0.303705166445      0.808052807068      0.513675694761
```

In the strongest row the mean of xx, yy and zz is 0.878, so before any further broadening σ = 1524.2 eV × (0.878/90000) × 1053 Å³/(ħc = 1973.3 eV Å) = 0.794 Mb, as 1 Å² is 100 Mb. The table's scale differs from the bands' by a constant, and on theirs that row is at 12.66 eV.

With the PAW file's arbitrary constant, the hole changes the energy by (-1441.612) − (-1050.664) = -390.948 eV, and the lowest empty level is at 8.284 eV. So on the scale with that constant, which isn't the photon's energy, the transitions begin at -382.664 eV. This site stands for Al2, Al4.

A hole in Al3's 1s shell, on a 2×2×2 mesh, with a net moment of 28 μB before it. The net moment is held, since making a hole flips no spin. The settings with the hole are below, and then the last cycles without it and with it.

```
ENCUT = 450
LREAL = Auto
NBANDS = 299
ISMEAR = 0
SIGMA = 0.03
ISPIN = 2
LDAU = True
LDAUL = -1 -1 -1 -1 3
LDAUU = 0.0 0.0 0.0 0.0 4.4
NELECT = 540.0
METAGGA = R2SCAN
ICORELEVEL = 2
CLNT = 2
CLN = 1
CLL = 0
CLZ = 1
NUPDOWN = 28

       N       E                     dE             d eps       ncg     rms          rms(c)
DAV:  21    -0.105062968353E+04    0.12320E-03   -0.37897E-03 14340   0.188E-01    0.978E-01
DAV:  22    -0.105062977279E+04   -0.89260E-04   -0.53464E-04  9795   0.125E-01
   1 F= -.10506298E+04 E0= -.10506298E+04  d E =-.232451E-18  mag=    28.0000
the core state eigenenergies are
  57-  1s  -1523.5453

       N       E                     dE             d eps       ncg     rms          rms(c)
DAV:  34    -0.144162874223E+04    0.53835E-03   -0.94870E-04  8730   0.974E-02    0.368E+00
DAV:  35    -0.144162868394E+04    0.58291E-04   -0.86816E-04  8355   0.481E-02
   1 F= -.14416287E+04 E0= -.14416287E+04  d E =-.719761E-17  mag=    28.0000
```

The transitions use 900 bands on a 3×3×2 mesh, and are amplified 90000 times. These are VASP's rows round the strongest, with the energy in eV on its own scale and ε₂ along xx, yy and zz, cut of the off-diagonal columns, which aren't used:

```
   1522.994181377503      0.509751607283      0.076361425104      0.953384699318
   1523.029568850870      0.541009957691      0.095761005367      0.947179614446
   1523.064956324238      0.821009353401      0.133400493640      1.082058194255
   1523.100343797605      0.824128887315      0.132230237971      0.946353225425
   1523.135731270973      0.653730344882      0.111502273782      0.745066278667
   1523.171118744340      0.837389578386      0.116663366147      0.823068294885
   1523.206506217707      1.112803184603      0.151452574482      0.873069565605
   1523.241893691075      1.123576251539      0.147866066061      0.707106247597
   1523.277281164442      0.988168963470      0.116186732596      0.556170342218
   1523.312668637809      0.762107208156      0.117286554741      0.492010034127
   1523.348056111177      0.823563350712      0.162354110858      0.581105925191
   1523.383443584544      1.226264904848      0.192587669837      0.687868418780
   1523.418831057911      1.350746220292      0.169075261502      0.572859990845
```

In the strongest row the mean of xx, yy and zz is 0.712, so before any further broadening σ = 1523.2 eV × (0.712/90000) × 1053 Å³/(ħc = 1973.3 eV Å) = 0.644 Mb, as 1 Å² is 100 Mb. The table's scale differs from the bands' by a constant, and on theirs that row is at 11.66 eV.

With the PAW file's arbitrary constant, the hole changes the energy by (-1441.629) − (-1050.630) = -390.999 eV, and the lowest empty level is at 7.965 eV. So on the scale with that constant, which isn't the photon's energy, the transitions begin at -383.034 eV. This site stands for Al1, Al3.

A hole in K1's 1s shell, on a 2×2×2 mesh, with a net moment of 28 μB before it. The net moment is held, since making a hole flips no spin. The settings with the hole are below, and then the last cycles without it and with it.

```
ENCUT = 450
LREAL = Auto
NBANDS = 296
ISMEAR = 0
SIGMA = 0.03
ISPIN = 2
LDAU = True
LDAUL = -1 -1 -1 -1 3
LDAUU = 0.0 0.0 0.0 0.0 4.4
NELECT = 534.0
METAGGA = R2SCAN
ICORELEVEL = 2
CLNT = 3
CLN = 1
CLL = 0
CLZ = 1
NUPDOWN = 28

       N       E                     dE             d eps       ncg     rms          rms(c)
DAV:  20    -0.105330520848E+04    0.56663E-03   -0.32926E-03 10050   0.214E-01    0.358E-01
DAV:  21    -0.105330519050E+04    0.17982E-04   -0.62210E-04  7530   0.771E-02
   1 F= -.10533052E+04 E0= -.10533052E+04  d E =-.442547E-17  mag=    28.0000
the core state eigenenergies are
  89-  1s  -3548.8592  2s   -353.3960  2p   -280.3466

       N       E                     dE             d eps       ncg     rms          rms(c)
DAV:  17    -0.107510283945E+04    0.33342E-03   -0.18511E-03 10485   0.116E-01    0.547E-01
DAV:  18    -0.107510277922E+04    0.60227E-04   -0.27616E-04  6315   0.567E-02
   1 F= -.10751028E+04 E0= -.10751028E+04  d E =-.399884E-33  mag=    28.0000
```

The transitions use 900 bands on a 3×3×2 mesh, and are amplified 500000 times. These are VASP's rows round the strongest, with the energy in eV on its own scale and ε₂ along xx, yy and zz, cut of the off-diagonal columns, which aren't used:

```
   3535.116897476734      0.274943416634      0.041952769986      0.255236412384
   3535.141742040277      0.252253178922      0.034811797898      0.276525526016
   3535.166586603819      0.191603142844      0.030823510196      0.283941271083
   3535.191431167361      0.149007766678      0.028042611464      0.365085234763
   3535.216275730904      0.164880022139      0.026321212072      0.584001580523
   3535.241120294446      0.239729373896      0.028070794507      0.848227731911
   3535.265964857988      0.345477294987      0.030235040220      0.935510817372
   3535.290809421530      0.447787753613      0.029679147578      0.760332013122
   3535.315653985073      0.501055498515      0.031253037149      0.499953152693
   3535.340498548615      0.445559869363      0.042231216160      0.327242075609
   3535.365343112157      0.302634351826      0.066247613463      0.261963010911
   3535.390187675700      0.176597377422      0.095274351978      0.280973431533
   3535.415032239242      0.116145981259      0.113905102979      0.354418668638
```

In the strongest row the mean of xx, yy and zz is 0.437, so before any further broadening σ = 3535.3 eV × (0.437/500000) × 1053 Å³/(ħc = 1973.3 eV Å) = 0.165 Mb, as 1 Å² is 100 Mb. The table's scale differs from the bands' by a constant, and on theirs that row is at 11.05 eV.

With the PAW file's arbitrary constant, the hole changes the energy by (-1075.103) − (-1053.305) = -21.798 eV, and the lowest empty level is at 7.974 eV. So on the scale with that constant, which isn't the photon's energy, the transitions begin at -13.823 eV. This site stands for K1.

### KAl11O17, a competing phase

Within 0.02 Å its space group is P63/mmc, and its cell of 58 atoms has these vectors in Å, which fix x, y and z: a₁ = (5.5839, 0.0000, 0.0000); a₂ = (-2.7920, 4.8358, 0.0000); a₃ = (0.0000, 0.0000, 22.6819). Each atom's number in VASP's tables for this cell (a supercell has its own), its site and its fractional coordinates are:

(This output is printed above, under “Field gradients and hyperfine fields at the nuclei of KGdAl8O14, polymorph F1”.)

(This table is printed above, under “Field gradients and hyperfine fields at the nuclei of KGdAl8O14, polymorph F1”.)

Its holes are made in a supercell of 174 atoms, in which a hole's images lie at least 9.7 Å away. The electron leaves the cell, whose charge a uniform background cancels.

With this electronic permittivity, from r²SCAN for independent particles, the images' energy is 0.377 eV.

(This output is printed above, under “Core-level photoemission of KGdAl8O14, polymorph F1”.)

A hole in O2's 1s shell, on a 2×2×1 mesh. The settings with the hole are below, and then the last cycles without it and with it.

(This output is printed above, under “Core-level photoemission of KGdAl8O14, polymorph F1”.)

The transitions use 1500 bands on a 3×3×1 mesh, and are amplified 10000 times. These are VASP's rows round the strongest, with the energy in eV on its own scale and ε₂ along xx, yy and zz, cut of the off-diagonal columns, which aren't used:

```
    527.435400094045      0.117435623458      0.168857665821      0.364264824270
    527.456750886983      0.147600926691      0.221664545308      0.394686026625
    527.478101679921      0.204179041948      0.283670214204      0.444127229384
    527.499452472860      0.306526856733      0.391764569150      0.484456181301
    527.520803265798      0.438419365126      0.553520806000      0.497348869289
    527.542154058737      0.530984857966      0.689839605598      0.490304652553
    527.563504851675      0.532735284599      0.716442495602      0.473553124635
    527.584855644613      0.478388624579      0.642730333476      0.449181530127
    527.606206437552      0.457433072462      0.543701997577      0.451184251616
    527.627557230490      0.509994796941      0.474659817571      0.514323757023
    527.648908023428      0.567609239318      0.431545999046      0.580038465609
    527.670258816367      0.536569517322      0.381335380148      0.541890844488
    527.691609609305      0.432529618286      0.319271217204      0.399474505443
```

In the strongest row the mean of xx, yy and zz is 0.574, so before any further broadening σ = 527.6 eV × (0.574/10000) × 1837 Å³/(ħc = 1973.3 eV Å) = 2.82 Mb, as 1 Å² is 100 Mb. The table's scale differs from the bands' by a constant, and on theirs that row is at 12.86 eV.

With the PAW file's arbitrary constant, the hole changes the energy by (-1793.134) − (-1662.130) = -131.004 eV, and the lowest empty level is at 8.259 eV. So on the scale with that constant, which isn't the photon's energy, the transitions begin at -122.745 eV. This site stands for O2, O3, O4.

A hole in O5's 1s shell, on a 2×2×1 mesh. The settings with the hole are below, and then the last cycles without it and with it.

(This output is printed above, under “Core-level photoemission of KGdAl8O14, polymorph F1”.)

The transitions use 1500 bands on a 3×3×1 mesh, and are amplified 10000 times. These are VASP's rows round the strongest, with the energy in eV on its own scale and ε₂ along xx, yy and zz, cut of the off-diagonal columns, which aren't used:

```
    526.861216253105      0.782097016274      0.782097016283      0.084288200703
    526.882646920173      1.013283387521      1.013283387533      0.113060346836
    526.904077587241      1.312305669704      1.312305669720      0.169425789760
    526.925508254309      1.567708977817      1.567708977835      0.227119845881
    526.946938921377      1.794409455058      1.794409455080      0.242852428284
    526.968369588445      2.012152274182      2.012152274206      0.209914389535
    526.989800255513      2.066764210052      2.066764210076      0.165413972609
    527.011230922581      1.789710049709      1.789710049730      0.164242160139
    527.032661589649      1.282544817856      1.282544817871      0.273726188344
    527.054092256717      0.830388337254      0.830388337263      0.534779974924
    527.075522923785      0.598754489027      0.598754489034      0.851557093879
    527.096953590853      0.543114791602      0.543114791608      0.992116220460
    527.118384257921      0.550504927077      0.550504927083      0.837835174747
```

In the strongest row the mean of xx, yy and zz is 1.43, so before any further broadening σ = 527.0 eV × (1.43/10000) × 1837 Å³/(ħc = 1973.3 eV Å) = 7.03 Mb, as 1 Å² is 100 Mb. The table's scale differs from the bands' by a constant, and on theirs that row is at 12.29 eV.

With the PAW file's arbitrary constant, the hole changes the energy by (-1792.259) − (-1662.124) = -130.135 eV, and the lowest empty level is at 7.845 eV. So on the scale with that constant, which isn't the photon's energy, the transitions begin at -122.291 eV. This site stands for O1, O5.

A hole in Al1's 1s shell, on a 2×2×1 mesh. The settings with the hole are below, and then the last cycles without it and with it.

```
ENCUT = 450
LREAL = Auto
NBANDS = 457
ISMEAR = 0
SIGMA = 0.03
NELECT = 860.0
METAGGA = R2SCAN
ICORELEVEL = 2
CLNT = 2
CLN = 1
CLL = 0
CLZ = 1

       N       E                     dE             d eps       ncg     rms          rms(c)
DAV:   8    -0.166207464052E+04    0.11519E-02   -0.17402E-03  4260   0.951E-02    0.116E-01
DAV:   9    -0.166207456929E+04    0.71231E-04   -0.78540E-04  3810   0.587E-02
   1 F= -.16620746E+04 E0= -.16620746E+04  d E =-.397721E-41
the core state eigenenergies are
 103-  1s  -1524.1697

       N       E                     dE             d eps       ncg     rms          rms(c)
DAV:  32    -0.205222492790E+04    0.45634E-03   -0.28858E-03  4140   0.967E-02    0.563E-01
DAV:  33    -0.205222489166E+04    0.36234E-04   -0.51132E-04  3300   0.440E-02
   1 F= -.20522249E+04 E0= -.20522249E+04  d E =-.136243E-27
```

The transitions use 1500 bands on a 3×3×1 mesh, and are amplified 90000 times. These are VASP's rows round the strongest, with the energy in eV on its own scale and ε₂ along xx, yy and zz, cut of the off-diagonal columns, which aren't used:

```
   1523.374722172631      0.198733705048      0.049777864946      1.021173231308
   1523.410192462276      0.147661864274      0.080549816371      0.484570771045
   1523.445662751921      0.284072866900      0.125950092614      0.267127790202
   1523.481133041566      0.876398872052      0.172631668125      0.226585984818
   1523.516603331211      1.592545086048      0.293613285892      0.198462128792
   1523.552073620856      2.042834132474      0.537635482126      0.299623645713
   1523.587543910500      2.133494834916      0.749687244667      0.518860959529
   1523.623014200145      1.503494514351      0.614466706294      0.459132417558
   1523.658484489790      0.787920426035      0.362905517232      0.232182813838
   1523.693954779435      0.676548038291      0.262821483615      0.174455594726
   1523.729425069080      0.643258853734      0.210273535712      0.289077313234
   1523.764895358725      0.419889219012      0.367232627441      0.615878475170
   1523.800365648370      0.223118188446      0.719740683687      0.742922325914
```

In the strongest row the mean of xx, yy and zz is 1.13, so before any further broadening σ = 1523.6 eV × (1.13/90000) × 1837 Å³/(ħc = 1973.3 eV Å) = 1.79 Mb, as 1 Å² is 100 Mb. The table's scale differs from the bands' by a constant, and on theirs that row is at 12.04 eV.

With the PAW file's arbitrary constant, the hole changes the energy by (-2052.225) − (-1662.075) = -390.150 eV, and the lowest empty level is at 7.888 eV. So on the scale with that constant, which isn't the photon's energy, the transitions begin at -382.262 eV. This site stands for Al1, Al2.

A hole in Al4's 1s shell, on a 2×2×1 mesh. The settings with the hole are below, and then the last cycles without it and with it.

```
ENCUT = 450
LREAL = Auto
NBANDS = 457
ISMEAR = 0
SIGMA = 0.03
NELECT = 860.0
METAGGA = R2SCAN
ICORELEVEL = 2
CLNT = 2
CLN = 1
CLL = 0
CLZ = 1

       N       E                     dE             d eps       ncg     rms          rms(c)
DAV:   7    -0.166206985702E+04    0.68134E-03   -0.46417E-03  3195   0.116E-01    0.928E-02
DAV:   8    -0.166206994417E+04   -0.87151E-04   -0.57912E-04  2460   0.550E-02
   1 F= -.16620699E+04 E0= -.16620699E+04  d E =-.485259E-34
the core state eigenenergies are
 103-  1s  -1524.5564

       N       E                     dE             d eps       ncg     rms          rms(c)
DAV:  26    -0.205186338909E+04    0.38584E-03   -0.20062E-03  2895   0.165E-01    0.157E+00
DAV:  27    -0.205186346832E+04   -0.79231E-04   -0.14268E-03  2970   0.108E-01
   1 F= -.20518635E+04 E0= -.20518635E+04  d E =-.125327E-35
```

The transitions use 1500 bands on a 3×3×1 mesh, and are amplified 90000 times. These are VASP's rows round the strongest, with the energy in eV on its own scale and ε₂ along xx, yy and zz, cut of the off-diagonal columns, which aren't used:

```
   1522.406251809235      0.062148215779      0.062148215780      0.348743553838
   1522.441743049225      0.041134828737      0.041134828737      0.605955892999
   1522.477234289215      0.043714620793      0.043714620794      0.515199956626
   1522.512725529205      0.069006980771      0.069006980771      0.226371334751
   1522.548216769195      0.193152289211      0.193152289213      0.055677459015
   1522.583708009185      0.819041106325      0.819041106335      0.009450948541
   1522.619199249175      1.698532255236      1.698532255256      0.009842290788
   1522.654690489166      1.663014836621      1.663014836641      0.019762021143
   1522.690181729156      1.134074410329      1.134074410343      0.029061399653
   1522.725672969146      0.628208640603      0.628208640610      0.022141577136
   1522.761164209136      0.180409556632      0.180409556634      0.006840928661
   1522.796655449126      0.020939000143      0.020939000143      0.000912700275
   1522.832146689116      0.012552435638      0.012552435638      0.000799558802
```

In the strongest row the mean of xx, yy and zz is 1.14, so before any further broadening σ = 1522.6 eV × (1.14/90000) × 1837 Å³/(ħc = 1973.3 eV Å) = 1.79 Mb, as 1 Å² is 100 Mb. The table's scale differs from the bands' by a constant, and on theirs that row is at 11.08 eV.

With the PAW file's arbitrary constant, the hole changes the energy by (-2051.863) − (-1662.070) = -389.794 eV, and the lowest empty level is at 7.958 eV. So on the scale with that constant, which isn't the photon's energy, the transitions begin at -381.835 eV. This site stands for Al3, Al4.

A hole in K1's 1s shell, on a 2×2×1 mesh. The settings with the hole are below, and then the last cycles without it and with it.

```
ENCUT = 450
LREAL = Auto
NBANDS = 454
ISMEAR = 0
SIGMA = 0.03
NELECT = 854.0
METAGGA = R2SCAN
ICORELEVEL = 2
CLNT = 3
CLN = 1
CLL = 0
CLZ = 1

       N       E                     dE             d eps       ncg     rms          rms(c)
DAV:   8    -0.166465959898E+04   -0.17998E-03   -0.11603E-03  2850   0.774E-02    0.911E-02
DAV:   9    -0.166465955588E+04    0.43103E-04   -0.14576E-04  1670   0.453E-02
   1 F= -.16646596E+04 E0= -.16646596E+04  d E =-.386115E-29
the core state eigenenergies are
 169-  1s  -3548.8267  2s   -353.3375  2p   -280.2908

       N       E                     dE             d eps       ncg     rms          rms(c)
DAV:  21    -0.168592872377E+04    0.70508E-03   -0.21891E-03  2960   0.117E-01    0.193E-01
DAV:  22    -0.168592863323E+04    0.90538E-04   -0.10329E-03  2660   0.630E-02
   1 F= -.16859286E+04 E0= -.16859286E+04  d E =-.120279E-30
```

The transitions use 1500 bands on a 3×3×1 mesh, and are amplified 500000 times. These are VASP's rows round the strongest, with the energy in eV on its own scale and ε₂ along xx, yy and zz, cut of the off-diagonal columns, which aren't used:

```
   3534.196258148462      0.005518549840      0.005518549840      0.074858328138
   3534.220871450412      0.006905958227      0.006905958227      0.071501695132
   3534.245484752362      0.021012259920      0.021012259920      0.045837657420
   3534.270098054312      0.104336181568      0.104336181569      0.019026491935
   3534.294711356262      0.366861827182      0.366861827186      0.005319557267
   3534.319324658213      0.805355294232      0.805355294241      0.002466075422
   3534.343937960163      1.096722797913      1.096722797926      0.004834801415
   3534.368551262113      0.934708655787      0.934708655798      0.008720146543
   3534.393164564063      0.521539015135      0.521539015141      0.010840048071
   3534.417777866013      0.258777131374      0.258777131377      0.010223255874
   3534.442391167964      0.260738390215      0.260738390218      0.008028336515
   3534.467004469914      0.376244490689      0.376244490693      0.005025104872
   3534.491617771864      0.394190388389      0.394190388393      0.002221783483
```

In the strongest row the mean of xx, yy and zz is 0.733, so before any further broadening σ = 3534.3 eV × (0.733/500000) × 1837 Å³/(ħc = 1973.3 eV Å) = 0.482 Mb, as 1 Å² is 100 Mb. The table's scale differs from the bands' by a constant, and on theirs that row is at 10.13 eV.

With the PAW file's arbitrary constant, the hole changes the energy by (-1685.929) − (-1664.660) = -21.269 eV, and the lowest empty level is at 7.862 eV. So on the scale with that constant, which isn't the photon's energy, the transitions begin at -13.407 eV. This site stands for K1.

### GdAlO3, a competing phase

Within 0.02 Å its space group is Pnma, and its cell of 20 atoms has these vectors in Å, which fix x, y and z: a₁ = (0.0000, 0.0000, 5.2355); a₂ = (5.2853, 0.0000, 0.0000); a₃ = (0.0000, 7.4213, 0.0000). Each atom's number in VASP's tables for this cell (a supercell has its own), its site and its fractional coordinates are:

(This output is printed above, under “Field gradients and hyperfine fields at the nuclei of KGdAl8O14, polymorph F1”.)

(This table is printed above, under “Field gradients and hyperfine fields at the nuclei of KGdAl8O14, polymorph F1”.)

Its holes are made in a supercell of 80 atoms, in which a hole's images lie at least 10.5 Å away. The electron leaves the cell, whose charge a uniform background cancels.

With this electronic permittivity, from r²SCAN for independent particles, the images' energy is 0.549 eV.

(This output is printed above, under “Core-level photoemission of KGdAl8O14, polymorph F1”.)

A hole in O1's 1s shell, on a 2×2×2 mesh, with a net moment of 112 μB before it. The net moment is held, since making a hole flips no spin. The settings with the hole are below, and then the last cycles without it and with it.

(This output is printed above, under “Core-level photoemission of KGdAl8O14, polymorph F1”.)

The transitions use 840 bands on a 3×3×3 mesh, and are amplified 10000 times. These are VASP's rows round the strongest, with the energy in eV on its own scale and ε₂ along xx, yy and zz, cut of the off-diagonal columns, which aren't used:

```
    535.067640286671      0.770883505386      0.266579063974      0.892277173217
    535.092317055670      0.799918717888      0.290293704700      0.935977349782
    535.116993824670      0.840732556327      0.332422834838      0.968878196275
    535.141670593670      0.943168469599      0.352497077273      1.014488992212
    535.166347362670      1.130175135335      0.349201530167      1.105272031058
    535.191024131670      1.304127214471      0.338331815157      1.210222124107
    535.215700900669      1.366711968800      0.315652514872      1.277721920241
    535.240377669669      1.359980825216      0.281544694300      1.304190115007
    535.265054438669      1.336874351364      0.249583196207      1.258311917826
    535.289731207669      1.242031511948      0.233112047856      1.097003350665
    535.314407976668      1.069032461239      0.249888862131      0.898939430443
    535.339084745668      0.926590105484      0.310333644370      0.806374114275
    535.363761514668      0.871097863063      0.391371662870      0.863712786292
```

In the strongest row the mean of xx, yy and zz is 0.987, so before any further broadening σ = 535.2 eV × (0.987/10000) × 821 Å³/(ħc = 1973.3 eV Å) = 2.2 Mb, as 1 Å² is 100 Mb. The table's scale differs from the bands' by a constant, and on theirs that row is at 20.51 eV.

With the PAW file's arbitrary constant, the hole changes the energy by (-1467.013) − (-1332.388) = -134.625 eV, and the lowest empty level is at 11.275 eV. So on the scale with that constant, which isn't the photon's energy, the transitions begin at -123.349 eV. This site stands for O1.

A hole in O2's 1s shell, on a 2×2×2 mesh, with a net moment of 112 μB before it. The net moment is held, since making a hole flips no spin. The settings with the hole are below, and then the last cycles without it and with it.

(This output is printed above, under “Core-level photoemission of KGdAl8O14, polymorph F1”.)

The transitions use 840 bands on a 3×3×3 mesh, and are amplified 10000 times. These are VASP's rows round the strongest, with the energy in eV on its own scale and ε₂ along xx, yy and zz, cut of the off-diagonal columns, which aren't used:

```
    535.262509057942      0.346403158163      1.374051864151      0.359681202829
    535.287201873619      0.255850314746      1.244865536854      0.289236151771
    535.311894689296      0.225271139481      1.342155639308      0.259123003357
    535.336587504973      0.258460805149      1.640017896845      0.278042019358
    535.361280320649      0.307544897066      1.887777868695      0.338521902974
    535.385973136326      0.337467923784      1.981692460898      0.429224928950
    535.410665952003      0.328631428039      1.938322726992      0.488247235806
    535.435358767680      0.279017090063      1.693225799435      0.452543678775
    535.460051583357      0.229024985779      1.293550634419      0.353241107706
    535.484744399034      0.218354142779      0.948285833368      0.266305008322
    535.509437214711      0.233795443770      0.754062364361      0.217165562714
    535.534130030388      0.238638975246      0.630441297500      0.189091627100
    535.558822846065      0.227060773247      0.553091925313      0.169447522300
```

In the strongest row the mean of xx, yy and zz is 0.918, so before any further broadening σ = 535.4 eV × (0.918/10000) × 821 Å³/(ħc = 1973.3 eV Å) = 2.05 Mb, as 1 Å² is 100 Mb. The table's scale differs from the bands' by a constant, and on theirs that row is at 20.71 eV.

With the PAW file's arbitrary constant, the hole changes the energy by (-1467.015) − (-1332.388) = -134.626 eV, and the lowest empty level is at 11.329 eV. So on the scale with that constant, which isn't the photon's energy, the transitions begin at -123.297 eV. This site stands for O2.

A hole in Al1's 1s shell, on a 2×2×2 mesh, with a net moment of 112 μB before it. The net moment is held, since making a hole flips no spin. The settings with the hole are below, and then the last cycles without it and with it.

```
ENCUT = 450
LREAL = Auto
NBANDS = 384
ISMEAR = 0
SIGMA = 0.03
ISPIN = 2
LDAU = True
LDAUL = -1 -1 -1 3
LDAUU = 0.0 0.0 0.0 4.4
NELECT = 632.0
METAGGA = R2SCAN
ICORELEVEL = 2
CLNT = 2
CLN = 1
CLL = 0
CLZ = 1
NUPDOWN = 112

       N       E                     dE             d eps       ncg     rms          rms(c)
DAV:  27    -0.133233566578E+04    0.15021E-03   -0.14107E-04  8535   0.334E-02    0.218E-01
DAV:  28    -0.133233558581E+04    0.79969E-04   -0.48269E-05  7755   0.286E-02
   1 F= -.13323356E+04 E0= -.13323356E+04  d E =-.513939E-53  mag=   112.0000
the core state eigenenergies are
  49-  1s  -1521.4673

       N       E                     dE             d eps       ncg     rms          rms(c)
DAV:  30    -0.172580542453E+04    0.76169E-04   -0.12610E-03 12420   0.396E-02    0.118E+00
DAV:  31    -0.172580545845E+04   -0.33919E-04   -0.47924E-04 12195   0.359E-02
   1 F= -.17258055E+04 E0= -.17258055E+04  d E =-.315276E-38  mag=   112.0000
```

The transitions use 840 bands on a 3×3×3 mesh, and are amplified 90000 times. These are VASP's rows round the strongest, with the energy in eV on its own scale and ε₂ along xx, yy and zz, cut of the off-diagonal columns, which aren't used:

```
   1528.558622296555      1.666805428044      0.911824932956      1.302284126545
   1528.593863260729      1.766093328966      1.104860474643      1.200461983501
   1528.629104224904      1.351521809149      1.200394100031      1.670797745727
   1528.664345189079      1.233219659952      1.331000873740      2.218650922789
   1528.699586153254      1.224640331553      1.577928530623      2.114970467749
   1528.734827117428      1.241697053445      2.124892575072      2.054485941494
   1528.770068081603      1.463296510159      2.723027591878      1.964824696054
   1528.805309045778      1.614731806144      2.338009158771      1.389082264290
   1528.840550009953      1.452792561059      1.261798096952      0.883691772237
   1528.875790974128      1.288685213626      0.781852662684      1.033504733990
   1528.911031938302      1.182405622817      0.574523425071      1.303210570482
   1528.946272902477      1.152736007943      0.346503439572      1.113261390040
   1528.981513866652      0.997727761518      0.464592403506      0.868225035463
```

In the strongest row the mean of xx, yy and zz is 2.05, so before any further broadening σ = 1528.8 eV × (2.05/90000) × 821 Å³/(ħc = 1973.3 eV Å) = 1.45 Mb, as 1 Å² is 100 Mb. The table's scale differs from the bands' by a constant, and on theirs that row is at 17.23 eV.

With the PAW file's arbitrary constant, the hole changes the energy by (-1725.805) − (-1332.336) = -393.470 eV, and the lowest empty level is at 11.398 eV. So on the scale with that constant, which isn't the photon's energy, the transitions begin at -382.072 eV. This site stands for Al1.

### KAlO2, a competing phase

Within 0.02 Å its space group is Pbca, and its cell of 64 atoms has these vectors in Å, which fix x, y and z: a₁ = (5.3892, 0.0000, 0.0000); a₂ = (0.0000, 10.8290, 0.0000); a₃ = (0.0000, 0.0000, 15.4152). Each atom's number in VASP's tables for this cell (a supercell has its own), its site and its fractional coordinates are:

(This output is printed above, under “Field gradients and hyperfine fields at the nuclei of KGdAl8O14, polymorph F1”.)

(This table is printed above, under “Field gradients and hyperfine fields at the nuclei of KGdAl8O14, polymorph F1”.)

Its holes are made in a supercell of 128 atoms, in which a hole's images lie at least 10.8 Å away. The electron leaves the cell, whose charge a uniform background cancels.

With this electronic permittivity, from r²SCAN for independent particles, the images' energy is 0.605 eV.

(This output is printed above, under “Core-level photoemission of KGdAl8O14, polymorph F1”.)

A hole in O1's 1s shell, on a 2×2×1 mesh. The settings with the hole are below, and then the last cycles without it and with it.

(This output is printed above, under “Core-level photoemission of KGdAl8O14, polymorph F1”.)

The transitions use 1380 bands on a 3×3×2 mesh, and are amplified 10000 times. These are VASP's rows round the strongest, with the energy in eV on its own scale and ε₂ along xx, yy and zz, cut of the off-diagonal columns, which aren't used:

```
    520.921923441731      0.663565828577      0.255629131124      0.167138986282
    520.942840177667      0.994494236495      0.398000163551      0.203241694191
    520.963756913604      1.181175949489      0.593712081089      0.325650724010
    520.984673649541      1.123562072327      0.864767789430      0.519765587069
    521.005590385477      0.908035510396      1.211750095893      0.707642482765
    521.026507121414      0.707115950446      1.556874635249      0.787665788363
    521.047423857351      0.605967585441      1.746282315165      0.711284489331
    521.068340593287      0.570594954899      1.656262773522      0.535816833035
    521.089257329224      0.526556087107      1.321139254771      0.375715822865
    521.110174065161      0.435400814963      0.910722659503      0.302516670185
    521.131090801097      0.326544643973      0.575785663738      0.309461656418
    521.152007537034      0.271479114533      0.368531857694      0.348451765288
    521.172924272971      0.314823209170      0.276890582601      0.379358912003
```

In the strongest row the mean of xx, yy and zz is 1.02, so before any further broadening σ = 521.0 eV × (1.02/10000) × 1799 Å³/(ħc = 1973.3 eV Å) = 4.85 Mb, as 1 Å² is 100 Mb. The table's scale differs from the bands' by a constant, and on theirs that row is at 6.34 eV.

With the PAW file's arbitrary constant, the hole changes the energy by (-1279.053) − (-1150.880) = -128.173 eV, and the lowest empty level is at 4.410 eV. So on the scale with that constant, which isn't the photon's energy, the transitions begin at -123.763 eV. This site stands for O1.

A hole in O2's 1s shell, on a 2×2×1 mesh. The settings with the hole are below, and then the last cycles without it and with it.

(This output is printed above, under “Core-level photoemission of KGdAl8O14, polymorph F1”.)

The transitions use 1380 bands on a 3×3×2 mesh, and are amplified 10000 times. These are VASP's rows round the strongest, with the energy in eV on its own scale and ε₂ along xx, yy and zz, cut of the off-diagonal columns, which aren't used:

```
    520.822079974680      0.208942946226      0.085982827028      0.270381782539
    520.843006033636      0.311575406187      0.076514353183      0.251312932406
    520.863932092592      0.519751899663      0.066558644898      0.189613412616
    520.884858151548      0.899816437268      0.070786750462      0.139718139531
    520.905784210503      1.409837490860      0.095075034861      0.166336847821
    520.926710269459      1.835909750844      0.139685671309      0.302377753947
    520.947636328415      1.901485836691      0.198580106995      0.525284424076
    520.968562387371      1.531873800176      0.257265532405      0.755193153906
    520.989488446327      0.970794818769      0.309594402073      0.888302020866
    521.010414505282      0.536330407699      0.374007953380      0.856149760748
    521.031340564238      0.349651978443      0.481290185230      0.680456391117
    521.052266623194      0.348751906066      0.644512161110      0.464025824502
    521.073192682150      0.416143994661      0.817099340453      0.306203270522
```

In the strongest row the mean of xx, yy and zz is 0.875, so before any further broadening σ = 520.9 eV × (0.875/10000) × 1799 Å³/(ħc = 1973.3 eV Å) = 4.16 Mb, as 1 Å² is 100 Mb. The table's scale differs from the bands' by a constant, and on theirs that row is at 6.24 eV.

With the PAW file's arbitrary constant, the hole changes the energy by (-1278.982) − (-1150.879) = -128.103 eV, and the lowest empty level is at 4.352 eV. So on the scale with that constant, which isn't the photon's energy, the transitions begin at -123.751 eV. This site stands for O2, O3.

A hole in O4's 1s shell, on a 2×2×1 mesh. The settings with the hole are below, and then the last cycles without it and with it.

(This output is printed above, under “Core-level photoemission of KGdAl8O14, polymorph F1”.)

The transitions use 1380 bands on a 3×3×2 mesh, and are amplified 10000 times. These are VASP's rows round the strongest, with the energy in eV on its own scale and ε₂ along xx, yy and zz, cut of the off-diagonal columns, which aren't used:

```
    520.824099761044      0.078611249039      0.068194676884      0.187474624286
    520.845018952484      0.097290278092      0.182237678041      0.192755266552
    520.865938143923      0.128832234489      0.399122438114      0.207870786085
    520.886857335362      0.156972912691      0.689947727701      0.220441547292
    520.907776526802      0.167961690393      0.954171010245      0.222068652958
    520.928695718241      0.179210473490      1.086821491860      0.236829692586
    520.949614909681      0.217312205379      1.043509353349      0.292977039879
    520.970534101120      0.266077895011      0.850490145774      0.374927532475
    520.991453292559      0.280274368353      0.588667327584      0.445421440114
    521.012372483999      0.260672321932      0.360267381777      0.492924364642
    521.033291675438      0.271251233003      0.233903464580      0.514721780008
    521.054210866878      0.357698690368      0.211240853295      0.487927926578
    521.075130058317      0.475988153970      0.242661411146      0.409743234174
```

In the strongest row the mean of xx, yy and zz is 0.518, so before any further broadening σ = 520.9 eV × (0.518/10000) × 1799 Å³/(ħc = 1973.3 eV Å) = 2.46 Mb, as 1 Å² is 100 Mb. The table's scale differs from the bands' by a constant, and on theirs that row is at 6.25 eV.

With the PAW file's arbitrary constant, the hole changes the energy by (-1279.086) − (-1150.879) = -128.208 eV, and the lowest empty level is at 4.458 eV. So on the scale with that constant, which isn't the photon's energy, the transitions begin at -123.750 eV. This site stands for O4.

A hole in Al1's 1s shell, on a 2×2×1 mesh. The settings with the hole are below, and then the last cycles without it and with it.

```
ENCUT = 450
LREAL = Auto
NBANDS = 376
ISMEAR = 0
SIGMA = 0.03
NELECT = 712.0
METAGGA = R2SCAN
ICORELEVEL = 2
CLNT = 2
CLN = 1
CLL = 0
CLZ = 1

       N       E                     dE             d eps       ncg     rms          rms(c)
DAV:   8    -0.115079925726E+04    0.26705E-03   -0.43582E-04  2850   0.401E-02    0.384E-02
DAV:   9    -0.115079928717E+04   -0.29909E-04   -0.95926E-05  1920   0.297E-02
   1 F= -.11507993E+04 E0= -.11507993E+04  d E =-.219288E-11
the core state eigenenergies are
  65-  1s  -1526.4780

       N       E                     dE             d eps       ncg     rms          rms(c)
DAV:  24    -0.153866578505E+04    0.15347E-03   -0.68911E-04  2865   0.572E-02    0.372E-01
DAV:  25    -0.153866569516E+04    0.89898E-04   -0.21677E-04  2610   0.517E-02
   1 F= -.15386657E+04 E0= -.15386657E+04  d E =-.578557-122
```

The transitions use 1380 bands on a 3×3×2 mesh, and are amplified 90000 times. These are VASP's rows round the strongest, with the energy in eV on its own scale and ε₂ along xx, yy and zz, cut of the off-diagonal columns, which aren't used:

```
   1517.645056253680      0.034382616311      0.022933299113      0.124449939542
   1517.680307613241      0.053248024859      0.037181140175      0.139649771174
   1517.715558972801      0.053683486851      0.046025578223      0.130453755826
   1517.750810332361      0.078136712387      0.087546436253      0.169732250064
   1517.786061691922      0.277906314673      0.272498652672      0.381171288479
   1517.821313051482      0.726304049221      0.576069440848      0.540784578311
   1517.856564411043      1.126599828150      0.818076875062      0.541126388788
   1517.891815770603      0.993482511153      0.922192076308      0.533144659225
   1517.927067130164      0.594100935118      0.821168795486      0.472577217082
   1517.962318489724      0.403613521818      0.545225245905      0.425059355021
   1517.997569849284      0.459247968196      0.401253305258      0.552647804989
   1518.032821208845      0.424655395472      0.430864579373      0.605848471503
   1518.068072568405      0.367366430435      0.681565179853      0.489062320309
```

In the strongest row the mean of xx, yy and zz is 0.829, so before any further broadening σ = 1517.9 eV × (0.829/90000) × 1799 Å³/(ħc = 1973.3 eV Å) = 1.27 Mb, as 1 Å² is 100 Mb. The table's scale differs from the bands' by a constant, and on theirs that row is at 6.31 eV.

With the PAW file's arbitrary constant, the hole changes the energy by (-1538.666) − (-1150.799) = -387.866 eV, and the lowest empty level is at 4.406 eV. So on the scale with that constant, which isn't the photon's energy, the transitions begin at -383.461 eV. This site stands for Al1.

A hole in Al2's 1s shell, on a 2×2×1 mesh. The settings with the hole are below, and then the last cycles without it and with it.

```
ENCUT = 450
LREAL = Auto
NBANDS = 376
ISMEAR = 0
SIGMA = 0.03
NELECT = 712.0
METAGGA = R2SCAN
ICORELEVEL = 2
CLNT = 2
CLN = 1
CLL = 0
CLZ = 1

       N       E                     dE             d eps       ncg     rms          rms(c)
DAV:   7    -0.115079813544E+04   -0.21756E-03   -0.15465E-04  1920   0.286E-02    0.351E-02
DAV:   8    -0.115079810727E+04    0.28172E-04   -0.29867E-05  1905   0.243E-02
   1 F= -.11507981E+04 E0= -.11507981E+04  d E =-.110646E-11
the core state eigenenergies are
  65-  1s  -1526.5254

       N       E                     dE             d eps       ncg     rms          rms(c)
DAV:  21    -0.153861698516E+04    0.30539E-03   -0.24900E-03  3135   0.138E-01    0.178E-01
DAV:  22    -0.153861698217E+04    0.29816E-05   -0.12030E-03  3345   0.889E-02
   1 F= -.15386170E+04 E0= -.15386170E+04  d E =-.148870-134
```

The transitions use 1380 bands on a 3×3×2 mesh, and are amplified 90000 times. These are VASP's rows round the strongest, with the energy in eV on its own scale and ε₂ along xx, yy and zz, cut of the off-diagonal columns, which aren't used:

```
   1517.644315564159      0.072844269219      0.143407819084      0.114106652745
   1517.679566757683      0.047213332816      0.154123406399      0.061739747970
   1517.714817951207      0.069751738232      0.163042853918      0.064738500192
   1517.750069144731      0.146728467811      0.215325196676      0.122695617098
   1517.785320338254      0.341836698059      0.316598559179      0.170337075609
   1517.820571531778      0.761543267981      0.471193601647      0.195665400957
   1517.855822725302      1.065250230714      0.671599484495      0.282206141472
   1517.891073918826      0.888138457782      0.768546123738      0.350478524693
   1517.926325112350      0.562836157587      0.598355657468      0.284975970406
   1517.961576305873      0.271620170971      0.316271148987      0.165853465466
   1517.996827499397      0.200515112304      0.276201021237      0.123178854873
   1518.032078692921      0.338072019311      0.506038441448      0.207703872056
   1518.067329886445      0.439061773475      0.628961504693      0.335284642064
```

In the strongest row the mean of xx, yy and zz is 0.673, so before any further broadening σ = 1517.9 eV × (0.673/90000) × 1799 Å³/(ħc = 1973.3 eV Å) = 1.03 Mb, as 1 Å² is 100 Mb. The table's scale differs from the bands' by a constant, and on theirs that row is at 6.31 eV.

With the PAW file's arbitrary constant, the hole changes the energy by (-1538.617) − (-1150.798) = -387.819 eV, and the lowest empty level is at 4.399 eV. So on the scale with that constant, which isn't the photon's energy, the transitions begin at -383.420 eV. This site stands for Al2.

A hole in K1's 1s shell, on a 2×2×1 mesh. The settings with the hole are below, and then the last cycles without it and with it.

```
ENCUT = 450
LREAL = Auto
NBANDS = 373
ISMEAR = 0
SIGMA = 0.03
NELECT = 706.0
METAGGA = R2SCAN
ICORELEVEL = 2
CLNT = 3
CLN = 1
CLL = 0
CLZ = 1

       N       E                     dE             d eps       ncg     rms          rms(c)
DAV:   8    -0.115345533903E+04   -0.24759E-03   -0.28439E-04  2100   0.428E-02    0.437E-02
DAV:   9    -0.115345526656E+04    0.72468E-04   -0.17500E-04  1860   0.452E-02
   1 F= -.11534553E+04 E0= -.11534553E+04  d E =-.160606E-32
the core state eigenenergies are
  97-  1s  -3553.2308  2s   -357.7575  2p   -284.7091

       N       E                     dE             d eps       ncg     rms          rms(c)
DAV:  17    -0.117078774275E+04    0.39472E-03   -0.40648E-04  2340   0.114E-01    0.214E-01
DAV:  18    -0.117078765408E+04    0.88668E-04   -0.12572E-03  3060   0.951E-02
   1 F= -.11707877E+04 E0= -.11707877E+04  d E =-.647743E-16
```

The transitions use 1380 bands on a 3×3×2 mesh, and are amplified 500000 times. These are VASP's rows round the strongest, with the energy in eV on its own scale and ε₂ along xx, yy and zz, cut of the off-diagonal columns, which aren't used:

```
   3530.598647254373      0.023905942790      0.063963378107      0.108916539644
   3530.623209730210      0.054511548447      0.133959509284      0.192137701201
   3530.647772206046      0.103491671014      0.218644742594      0.280560319167
   3530.672334681883      0.183223476990      0.278807794681      0.339543923498
   3530.696897157719      0.317598987886      0.311826593085      0.358108915691
   3530.721459633556      0.487102388809      0.346995933892      0.358410166608
   3530.746022109392      0.619601333916      0.370323324604      0.341363527736
   3530.770584585229      0.674797513566      0.333500161085      0.273853114512
   3530.795147061066      0.630711352298      0.234318594185      0.167377379248
   3530.819709536902      0.477489079880      0.131316992665      0.079944271194
   3530.844272012739      0.308630055268      0.079895818182      0.045269751536
   3530.868834488575      0.225798680665      0.079902657914      0.058325924627
   3530.893396964412      0.199284945133      0.101086695118      0.103895591101
```

In the strongest row the mean of xx, yy and zz is 0.444, so before any further broadening σ = 3530.7 eV × (0.444/500000) × 1799 Å³/(ħc = 1973.3 eV Å) = 0.286 Mb, as 1 Å² is 100 Mb. The table's scale differs from the bands' by a constant, and on theirs that row is at 6.53 eV.

With the PAW file's arbitrary constant, the hole changes the energy by (-1170.788) − (-1153.455) = -17.332 eV, and the lowest empty level is at 4.103 eV. So on the scale with that constant, which isn't the photon's energy, the transitions begin at -13.229 eV. This site stands for K1.

A hole in K2's 1s shell, on a 2×2×1 mesh. The settings with the hole are below, and then the last cycles without it and with it.

```
ENCUT = 450
LREAL = Auto
NBANDS = 373
ISMEAR = 0
SIGMA = 0.03
NELECT = 706.0
METAGGA = R2SCAN
ICORELEVEL = 2
CLNT = 3
CLN = 1
CLL = 0
CLZ = 1

       N       E                     dE             d eps       ncg     rms          rms(c)
DAV:   8    -0.115343141884E+04   -0.35149E-03   -0.35107E-04  1995   0.443E-02    0.395E-02
DAV:   9    -0.115343136532E+04    0.53520E-04   -0.26859E-04  2130   0.482E-02
   1 F= -.11534314E+04 E0= -.11534314E+04  d E =-.147565E-26
the core state eigenenergies are
  97-  1s  -3553.3923  2s   -357.9105  2p   -284.8630

       N       E                     dE             d eps       ncg     rms          rms(c)
DAV:  18    -0.117058861045E+04    0.16551E-03   -0.16129E-03  3015   0.104E-01    0.110E-01
DAV:  19    -0.117058862514E+04   -0.14693E-04   -0.24805E-04  2010   0.361E-02
   1 F= -.11705886E+04 E0= -.11705886E+04  d E =-.321845E-37
```

The transitions use 1380 bands on a 3×3×2 mesh, and are amplified 500000 times. These are VASP's rows round the strongest, with the energy in eV on its own scale and ε₂ along xx, yy and zz, cut of the off-diagonal columns, which aren't used:

```
   3530.619639959795      0.038740000860      0.094998881157      0.158284279838
   3530.644208918352      0.083119011297      0.161350999297      0.252476368630
   3530.668777876909      0.155578581123      0.243576706324      0.331372245481
   3530.693346835466      0.257633812088      0.333858888199      0.369020089666
   3530.717915794023      0.393007261092      0.440261017595      0.367276186253
   3530.742484752580      0.575213870938      0.528950018464      0.331857940179
   3530.767053711137      0.765221964462      0.512898547936      0.249028849200
   3530.791622669694      0.813281887354      0.372214486057      0.141527857748
   3530.816191628252      0.631768629500      0.213201939499      0.063325380484
   3530.840760586808      0.373378671756      0.147830618718      0.040248212313
   3530.865329545366      0.220899489524      0.172661564215      0.069295339711
   3530.889898503923      0.164186629880      0.202818025135      0.138449658188
   3530.914467462479      0.123461917096      0.193996756615      0.223655334720
```

In the strongest row the mean of xx, yy and zz is 0.509, so before any further broadening σ = 3530.8 eV × (0.509/500000) × 1799 Å³/(ħc = 1973.3 eV Å) = 0.328 Mb, as 1 Å² is 100 Mb. The table's scale differs from the bands' by a constant, and on theirs that row is at 6.56 eV.

With the PAW file's arbitrary constant, the hole changes the energy by (-1170.589) − (-1153.431) = -17.157 eV, and the lowest empty level is at 4.043 eV. So on the scale with that constant, which isn't the photon's energy, the transitions begin at -13.115 eV. This site stands for K2.

### The spectra

Each is the mean over directions and sites, broadened by a Gaussian of 0.7 eV and a Lorentzian of 0.4 eV. Energies are counted from where the reference's curve first reaches half its greatest height. Two crystals' maxima need not be the same features. So the reference's whole curve is moved, in steps of 0.01 eV up to 4 either way, and scaled, until it fits the other best by least squares, leaving out the last 4 eV. The misfit is the root mean square of what is left, as a share of the curve's own, and the shift is given only where that is under 15%. Transitions are kept up to 20 eV above the lowest empty level, or until bands run out, so an edge with weak low states ends soon after its main peak. A charged cell's images would raise a tightly bound final state by their energy and lower a free one by as much, so they aren't corrected for. The error bar is the largest of the difference between two crystals' image energies, the fit's own uncertainty, taken as half the range of shifts whose misfit is within a tenth of the best, and the spectra's step of 0.05 eV. Gd's edge in KGdAl8O14 wasn't calculated. In F1-1 these sites' edges stand in for their element's other sites: O5 and O6 (of 8 sites); Al2 and Al3 (of 4 sites).

#### O

The curves' zero, the half height of KAl11O17's, lies at -119.60 eV on the scale with the file's constant. The cross-sections are in Mb per atom.

| Energy (eV) | KGdAl8O14 (F1) | KAl11O17 | GdAlO3 | KAlO2 |
| --- | --- | --- | --- | --- |
| -7.15 | 0.00388 | 0 | 0.0053 | 0.00712 |
| -6.90 | 0.00469 | 0 | 0.00635 | 0.00842 |
| -6.65 | 0.0056 | 0.00243 | 0.00767 | 0.00981 |
| -6.40 | 0.00662 | 0.00305 | 0.00912 | 0.0114 |
| -6.15 | 0.00781 | 0.00377 | 0.0108 | 0.0132 |
| -5.90 | 0.00926 | 0.00465 | 0.0127 | 0.0154 |
| -5.65 | 0.0111 | 0.00568 | 0.0152 | 0.0182 |
| -5.40 | 0.0137 | 0.00684 | 0.0183 | 0.0218 |
| -5.15 | 0.0174 | 0.00835 | 0.0222 | 0.0266 |
| -4.90 | 0.0232 | 0.0102 | 0.0277 | 0.0335 |
| -4.65 | 0.0332 | 0.0123 | 0.0361 | 0.0448 |
| -4.40 | 0.0529 | 0.015 | 0.0503 | 0.0641 |
| -4.15 | 0.0908 | 0.019 | 0.0784 | 0.093 |
| -3.90 | 0.15 | 0.0238 | 0.136 | 0.128 |
| -3.65 | 0.222 | 0.0306 | 0.24 | 0.177 |
| -3.40 | 0.297 | 0.0413 | 0.384 | 0.272 |
| -3.15 | 0.369 | 0.0603 | 0.535 | 0.453 |
| -2.90 | 0.429 | 0.0924 | 0.654 | 0.724 |
| -2.65 | 0.477 | 0.139 | 0.722 | 1.05 |
| -2.40 | 0.52 | 0.196 | 0.753 | 1.35 |
| -2.15 | 0.564 | 0.262 | 0.786 | 1.52 |
| -1.90 | 0.596 | 0.35 | 0.841 | 1.49 |
| -1.65 | 0.606 | 0.481 | 0.89 | 1.33 |
| -1.40 | 0.603 | 0.655 | 0.906 | 1.15 |
| -1.15 | 0.594 | 0.822 | 0.903 | 0.999 |
| -0.90 | 0.572 | 0.901 | 0.894 | 0.864 |
| -0.65 | 0.536 | 0.895 | 0.863 | 0.76 |
| -0.40 | 0.506 | 0.887 | 0.806 | 0.698 |
| -0.15 | 0.512 | 0.924 | 0.75 | 0.676 |
| +0.10 | 0.575 | 0.988 | 0.712 | 0.685 |
| +0.35 | 0.704 | 1.07 | 0.676 | 0.712 |
| +0.60 | 0.879 | 1.18 | 0.636 | 0.741 |
| +0.85 | 1.05 | 1.3 | 0.608 | 0.769 |
| +1.10 | 1.17 | 1.44 | 0.603 | 0.807 |
| +1.35 | 1.2 | 1.64 | 0.616 | 0.867 |
| +1.60 | 1.17 | 1.84 | 0.658 | 0.93 |
| +1.85 | 1.14 | 1.9 | 0.735 | 0.965 |
| +2.10 | 1.12 | 1.82 | 0.808 | 0.954 |
| +2.35 | 1.15 | 1.67 | 0.838 | 0.901 |
| +2.60 | 1.25 | 1.52 | 0.845 | 0.828 |
| +2.85 | 1.4 | 1.4 | 0.877 | 0.757 |
| +3.10 | 1.48 | 1.32 | 0.935 | 0.707 |
| +3.35 | 1.43 | 1.29 | 0.977 | 0.678 |
| +3.60 | 1.28 | 1.27 | 0.974 | 0.666 |
| +3.85 | 1.12 | 1.2 | 0.932 | 0.656 |
| +4.10 | 0.995 | 1.09 | 0.886 | 0.632 |
| +4.35 | 0.904 | 0.97 | 0.875 | 0.588 |
| +4.60 | 0.852 | 0.865 | 0.925 | 0.535 |
| +4.85 | 0.819 | 0.791 | 1.04 | 0.491 |
| +5.10 | 0.785 | 0.745 | 1.17 | 0.469 |
| +5.35 | 0.75 | 0.708 | 1.27 | 0.468 |
| +5.60 | 0.724 | 0.664 | 1.27 | 0.478 |
| +5.85 | 0.704 | 0.613 | 1.19 | 0.487 |
| +6.10 | 0.677 | 0.565 | 1.07 | 0.491 |
| +6.35 | 0.64 | 0.522 | 0.955 | 0.491 |
| +6.60 | 0.598 | 0.473 | 0.861 | 0.492 |
| +6.85 | 0.556 | 0.412 | 0.789 | 0.496 |
| +7.10 | 0.517 | 0.353 | 0.733 | 0.499 |
| +7.35 | 0.483 | 0.309 | 0.686 | 0.498 |
| +7.60 | 0.457 | 0.286 | 0.646 | 0.488 |
| +7.85 | 0.442 | 0.277 | 0.611 | 0.47 |
| +8.10 | 0.442 | 0.272 | 0.576 | 0.45 |
| +8.35 | 0.455 | 0.267 | 0.541 | 0.433 |
| +8.60 | 0.466 | 0.273 | 0.501 | 0.416 |
| +8.85 | 0.46 | 0.291 | 0.459 | 0.395 |
| +9.10 | 0.437 | 0.317 | 0.419 | 0.368 |
| +9.35 | 0.413 | 0.343 | 0.38 | 0.342 |
| +9.60 | 0.4 | 0.357 | 0.341 | 0.323 |
| +9.85 | 0.399 | 0.352 | 0.299 | 0.312 |
| +10.10 | 0.406 | 0.341 | 0.255 | 0.305 |
| +10.35 | 0.416 | 0.334 | 0.213 | 0.302 |
| +10.60 | 0.425 | 0.33 | 0.181 | 0.304 |
| +10.85 | 0.429 | 0.324 | 0.162 | 0.309 |
| +11.10 | 0.424 | 0.315 | 0.153 | 0.318 |
| +11.35 | 0.407 | 0.31 | 0.149 | 0.331 |
| +11.60 | 0.382 | 0.321 | 0.149 | 0.343 |
| +11.85 | 0.364 | 0.355 | 0.154 | 0.348 |
| +12.10 | 0.363 | 0.403 | 0.162 | 0.35 |
| +12.35 | 0.381 | 0.442 | 0.166 | 0.35 |
| +12.60 | 0.406 | 0.453 | 0.168 | 0.351 |
| +12.85 | 0.422 | 0.445 | 0.172 | 0.355 |
| +13.10 | 0.424 | 0.437 | 0.18 | 0.365 |
| +13.35 | 0.414 | 0.432 | 0.193 | 0.38 |
| +13.60 | 0.402 | 0.427 | 0.212 | 0.394 |
| +13.85 | 0.396 | 0.423 | 0.235 | 0.402 |
| +14.10 | 0.399 | 0.421 | 0.255 | 0.405 |
| +14.35 | 0.408 | 0.419 | 0.269 | 0.404 |
| +14.60 | 0.416 | 0.416 | 0.281 | 0.4 |
| +14.85 | 0.421 | 0.406 | 0.292 |  |
| +15.10 |  | 0.39 | 0.3 |  |
| +15.35 |  | 0.375 |  |  |
| +15.60 |  | 0.367 |  |  |

#### Al

The curves' zero, the half height of KAl11O17's, lies at -379.24 eV on the scale with the file's constant. The cross-sections are in Mb per atom.

| Energy (eV) | KGdAl8O14 (F1) | KAl11O17 | GdAlO3 | KAlO2 |
| --- | --- | --- | --- | --- |
| -7.20 | 0.000603 | 0 | 0 | 0.0014 |
| -6.95 | 0.000739 | 0 | 0 | 0.00162 |
| -6.70 | 0.000888 | 0 | 0 | 0.00187 |
| -6.45 | 0.00107 | 0 | 0 | 0.00216 |
| -6.20 | 0.00132 | 0.000621 | 0 | 0.00251 |
| -5.95 | 0.00165 | 0.000806 | 0 | 0.00293 |
| -5.70 | 0.00205 | 0.00101 | 0 | 0.00345 |
| -5.45 | 0.00253 | 0.00128 | 0 | 0.0041 |
| -5.20 | 0.00312 | 0.00164 | 0 | 0.00492 |
| -4.95 | 0.00389 | 0.00218 | 0.000773 | 0.00598 |
| -4.70 | 0.00498 | 0.00291 | 0.000952 | 0.00747 |
| -4.45 | 0.00666 | 0.0037 | 0.00117 | 0.00964 |
| -4.20 | 0.00972 | 0.00467 | 0.00145 | 0.0128 |
| -3.95 | 0.0158 | 0.00614 | 0.00186 | 0.0173 |
| -3.70 | 0.0268 | 0.00884 | 0.0024 | 0.0243 |
| -3.45 | 0.0429 | 0.0145 | 0.00311 | 0.0378 |
| -3.20 | 0.0609 | 0.0254 | 0.00435 | 0.0651 |
| -2.95 | 0.0755 | 0.0395 | 0.00643 | 0.117 |
| -2.70 | 0.0834 | 0.0479 | 0.0098 | 0.201 |
| -2.45 | 0.0869 | 0.0453 | 0.0158 | 0.304 |
| -2.20 | 0.0935 | 0.0403 | 0.0253 | 0.372 |
| -1.95 | 0.107 | 0.0431 | 0.0367 | 0.362 |
| -1.70 | 0.125 | 0.0532 | 0.0453 | 0.291 |
| -1.45 | 0.14 | 0.0672 | 0.0493 | 0.217 |
| -1.20 | 0.147 | 0.0865 | 0.0532 | 0.172 |
| -0.95 | 0.155 | 0.114 | 0.0614 | 0.155 |
| -0.70 | 0.175 | 0.15 | 0.0713 | 0.153 |
| -0.45 | 0.207 | 0.186 | 0.0793 | 0.158 |
| -0.20 | 0.241 | 0.217 | 0.0872 | 0.168 |
| +0.05 | 0.263 | 0.251 | 0.0991 | 0.182 |
| +0.30 | 0.271 | 0.303 | 0.114 | 0.197 |
| +0.55 | 0.273 | 0.376 | 0.129 | 0.21 |
| +0.80 | 0.275 | 0.449 | 0.146 | 0.219 |
| +1.05 | 0.276 | 0.483 | 0.167 | 0.226 |
| +1.30 | 0.269 | 0.454 | 0.2 | 0.231 |
| +1.55 | 0.259 | 0.385 | 0.248 | 0.231 |
| +1.80 | 0.251 | 0.322 | 0.312 | 0.225 |
| +2.05 | 0.245 | 0.286 | 0.392 | 0.214 |
| +2.30 | 0.241 | 0.281 | 0.495 | 0.202 |
| +2.55 | 0.242 | 0.305 | 0.618 | 0.193 |
| +2.80 | 0.253 | 0.345 | 0.711 | 0.189 |
| +3.05 | 0.274 | 0.388 | 0.724 | 0.196 |
| +3.30 | 0.3 | 0.417 | 0.667 | 0.211 |
| +3.55 | 0.314 | 0.42 | 0.592 | 0.232 |
| +3.80 | 0.309 | 0.408 | 0.527 | 0.248 |
| +4.05 | 0.293 | 0.389 | 0.469 | 0.25 |
| +4.30 | 0.277 | 0.358 | 0.42 | 0.235 |
| +4.55 | 0.268 | 0.316 | 0.388 | 0.208 |
| +4.80 | 0.265 | 0.279 | 0.364 | 0.185 |
| +5.05 | 0.258 | 0.256 | 0.334 | 0.174 |
| +5.30 | 0.243 | 0.246 | 0.293 | 0.17 |
| +5.55 | 0.223 | 0.244 | 0.249 | 0.164 |
| +5.80 | 0.205 | 0.245 | 0.208 | 0.153 |
| +6.05 | 0.193 | 0.244 | 0.174 | 0.143 |
| +6.30 | 0.182 | 0.231 | 0.152 | 0.137 |
| +6.55 | 0.173 | 0.202 | 0.143 | 0.133 |
| +6.80 | 0.167 | 0.173 | 0.142 | 0.13 |
| +7.05 | 0.167 | 0.158 | 0.14 | 0.127 |
| +7.30 | 0.173 | 0.157 | 0.134 | 0.124 |
| +7.55 | 0.182 | 0.163 | 0.125 | 0.122 |
| +7.80 | 0.188 | 0.17 | 0.117 | 0.12 |
| +8.05 | 0.187 | 0.179 | 0.113 | 0.119 |
| +8.30 | 0.178 | 0.182 | 0.115 | 0.118 |
| +8.55 | 0.166 | 0.176 | 0.119 | 0.115 |
| +8.80 | 0.156 | 0.161 | 0.12 | 0.109 |
| +9.05 | 0.149 | 0.141 | 0.118 | 0.102 |
| +9.30 | 0.145 | 0.122 | 0.112 | 0.0969 |
| +9.55 | 0.143 | 0.107 | 0.104 | 0.0953 |
| +9.80 | 0.143 | 0.0955 | 0.0937 | 0.0947 |
| +10.05 | 0.144 | 0.0858 | 0.0844 | 0.0938 |
| +10.30 | 0.142 | 0.0765 | 0.0757 | 0.093 |
| +10.55 | 0.137 | 0.0686 | 0.0673 | 0.0929 |
| +10.80 | 0.129 | 0.0643 | 0.0594 | 0.0931 |
| +11.05 | 0.121 | 0.0627 | 0.0534 | 0.0933 |
| +11.30 | 0.112 | 0.0615 | 0.05 | 0.0935 |
| +11.55 | 0.103 | 0.0607 | 0.0496 | 0.0935 |
| +11.80 | 0.0967 | 0.0613 | 0.0515 | 0.094 |
| +12.05 | 0.095 | 0.0625 | 0.0544 | 0.097 |
| +12.30 | 0.0977 | 0.0641 | 0.0576 | 0.103 |
| +12.55 | 0.1 | 0.0659 | 0.0614 | 0.111 |
| +12.80 | 0.0988 | 0.067 | 0.0655 | 0.12 |
| +13.05 | 0.0959 | 0.0666 | 0.069 | 0.127 |
| +13.30 | 0.095 | 0.0648 | 0.0727 | 0.132 |
| +13.55 | 0.0968 | 0.063 | 0.0783 | 0.136 |
| +13.80 | 0.0995 | 0.0614 | 0.0866 | 0.141 |
| +14.05 | 0.1 | 0.0597 | 0.097 | 0.152 |
| +14.30 | 0.0978 | 0.0585 | 0.107 | 0.167 |
| +14.55 | 0.0943 | 0.0584 | 0.115 | 0.183 |
| +14.80 | 0.0915 | 0.0586 | 0.118 |  |
| +15.05 | 0.0893 | 0.0585 | 0.116 |  |
| +15.30 |  | 0.0577 | 0.111 |  |
| +15.55 |  | 0.0554 | 0.106 |  |
| +15.80 |  | 0.0516 | 0.0999 |  |

#### K

The curves' zero, the half height of KAl11O17's, lies at -9.62 eV on the scale with the file's constant. The cross-sections are in Mb per atom.

| Energy (eV) | KGdAl8O14 (F1) | KAl11O17 | KAlO2 |
| --- | --- | --- | --- |
| -7.20 | 0.000226 | 0.00024 | 0.000181 |
| -6.95 | 0.000302 | 0.000283 | 0.000268 |
| -6.70 | 0.000373 | 0.000327 | 0.000356 |
| -6.45 | 0.000451 | 0.000378 | 0.000461 |
| -6.20 | 0.000557 | 0.000456 | 0.000585 |
| -5.95 | 0.000695 | 0.000557 | 0.000723 |
| -5.70 | 0.000856 | 0.000703 | 0.000879 |
| -5.45 | 0.00104 | 0.00084 | 0.00107 |
| -5.20 | 0.00131 | 0.00103 | 0.00129 |
| -4.95 | 0.00173 | 0.00132 | 0.00157 |
| -4.70 | 0.00244 | 0.0017 | 0.00195 |
| -4.45 | 0.00388 | 0.00235 | 0.00254 |
| -4.20 | 0.00679 | 0.00367 | 0.00358 |
| -3.95 | 0.0113 | 0.00604 | 0.00556 |
| -3.70 | 0.0159 | 0.00872 | 0.00895 |
| -3.45 | 0.0181 | 0.00995 | 0.0136 |
| -3.20 | 0.019 | 0.00978 | 0.0187 |
| -2.95 | 0.021 | 0.0109 | 0.0223 |
| -2.70 | 0.0247 | 0.0163 | 0.0233 |
| -2.45 | 0.0281 | 0.0279 | 0.024 |
| -2.20 | 0.0309 | 0.045 | 0.0291 |
| -1.95 | 0.0352 | 0.0621 | 0.0407 |
| -1.70 | 0.0439 | 0.0732 | 0.0572 |
| -1.45 | 0.056 | 0.0728 | 0.0761 |
| -1.20 | 0.0658 | 0.0605 | 0.0948 |
| -0.95 | 0.0699 | 0.0485 | 0.109 |
| -0.70 | 0.072 | 0.0483 | 0.116 |
| -0.45 | 0.0761 | 0.0595 | 0.119 |
| -0.20 | 0.0795 | 0.0741 | 0.118 |
| +0.05 | 0.0777 | 0.0839 | 0.115 |
| +0.30 | 0.0734 | 0.0876 | 0.111 |
| +0.55 | 0.0725 | 0.091 | 0.105 |
| +0.80 | 0.0746 | 0.0952 | 0.0981 |
| +1.05 | 0.0729 | 0.0939 | 0.0906 |
| +1.30 | 0.0665 | 0.0869 | 0.0841 |
| +1.55 | 0.0606 | 0.0808 | 0.0781 |
| +1.80 | 0.0582 | 0.0745 | 0.0722 |
| +2.05 | 0.0574 | 0.0641 | 0.0656 |
| +2.30 | 0.0556 | 0.0538 | 0.0587 |
| +2.55 | 0.0532 | 0.0501 | 0.0529 |
| +2.80 | 0.0526 | 0.0539 | 0.0489 |
| +3.05 | 0.0551 | 0.0656 | 0.046 |
| +3.30 | 0.0598 | 0.0878 | 0.0434 |
| +3.55 | 0.0651 | 0.12 | 0.0409 |
| +3.80 | 0.0712 | 0.152 | 0.0383 |
| +4.05 | 0.0792 | 0.164 | 0.0358 |
| +4.30 | 0.0876 | 0.147 | 0.0343 |
| +4.55 | 0.0939 | 0.12 | 0.0343 |
| +4.80 | 0.0986 | 0.102 | 0.0358 |
| +5.05 | 0.102 | 0.0982 | 0.0388 |
| +5.30 | 0.104 | 0.1 | 0.043 |
| +5.55 | 0.102 | 0.0992 | 0.0485 |
| +5.80 | 0.0988 | 0.0922 | 0.0537 |
| +6.05 | 0.096 | 0.0821 | 0.057 |
| +6.30 | 0.0936 | 0.0734 | 0.0595 |
| +6.55 | 0.091 | 0.068 | 0.0629 |
| +6.80 | 0.0886 | 0.0654 | 0.0675 |
| +7.05 | 0.0869 | 0.0653 | 0.0719 |
| +7.30 | 0.0846 | 0.0679 | 0.0755 |
| +7.55 | 0.08 | 0.0708 | 0.0785 |
| +7.80 | 0.0734 | 0.0688 | 0.0815 |
| +8.05 | 0.0681 | 0.0605 | 0.0838 |
| +8.30 | 0.0661 | 0.0504 | 0.0849 |
| +8.55 | 0.0656 | 0.0433 | 0.0848 |
| +8.80 | 0.0642 | 0.0389 | 0.0844 |
| +9.05 | 0.0624 | 0.0356 | 0.0846 |
| +9.30 | 0.0628 | 0.0343 | 0.0854 |
| +9.55 | 0.0669 | 0.0364 | 0.0857 |
| +9.80 | 0.0729 | 0.0403 | 0.0849 |
| +10.05 | 0.0782 | 0.0422 | 0.084 |
| +10.30 | 0.082 | 0.0415 | 0.0844 |
| +10.55 | 0.0844 | 0.04 | 0.0859 |
| +10.80 | 0.0844 | 0.0387 | 0.086 |
| +11.05 | 0.0808 | 0.0372 | 0.083 |
| +11.30 | 0.0745 | 0.0356 | 0.0782 |
| +11.55 | 0.0684 | 0.0339 | 0.073 |
| +11.80 | 0.0644 | 0.0322 | 0.0676 |
| +12.05 | 0.0625 | 0.0318 | 0.0628 |
| +12.30 | 0.0616 | 0.035 | 0.0598 |
| +12.55 | 0.0616 | 0.0423 | 0.0589 |
| +12.80 | 0.0629 | 0.0526 | 0.0594 |
| +13.05 | 0.0654 | 0.0625 | 0.0604 |
| +13.30 | 0.0669 | 0.0682 | 0.0605 |
| +13.55 | 0.0649 | 0.0689 | 0.0589 |
| +13.80 | 0.0596 | 0.066 | 0.056 |
| +14.05 | 0.0536 | 0.0614 | 0.0534 |
| +14.30 | 0.0498 | 0.0572 | 0.052 |
| +14.55 | 0.0488 | 0.055 | 0.0516 |
| +14.80 |  | 0.0541 | 0.0512 |
| +15.05 |  | 0.0528 | 0.0505 |
| +15.30 |  |  | 0.0494 |

| Element | Phase | Reference | Up to five most prominent maxima, in eV (height in Mb) | Misfit to the reference (%) | Shift that aligns them (eV) |
| --- | --- | --- | --- | --- | --- |
| O | KGdAl8O14 (F1) | KAl11O17 | -1.6 (0.606), +1.3 (1.2), +3.1 (1.48) | 28.9 | shapes differ |
| O | KAl11O17 | KAl11O17 | +1.8 (1.9), +12.6 (0.453) | the reference |  |
| O | GdAlO3 | KAl11O17 | -1.3 (0.906), +3.4 (0.982), +5.5 (1.28) | 51.7 | shapes differ |
| O | KAlO2 | KAl11O17 | -2.0 (1.53), +1.9 (0.967) | 43.4 | shapes differ |
| Al | KGdAl8O14 (F1) | KAl11O17 | +0.9 (0.276), +3.6 (0.315), +7.9 (0.189) | 25.2 | shapes differ |
| Al | KAl11O17 | KAl11O17 | +1.1 (0.483), +3.4 (0.422), +8.3 (0.182) | the reference |  |
| Al | GdAlO3 | KAl11O17 | +2.9 (0.729), +14.8 (0.118) | 40.9 | shapes differ |
| Al | KAlO2 | KAl11O17 | -2.1 (0.378), +1.4 (0.231), +3.9 (0.252) | 35.5 | shapes differ |
| K | KGdAl8O14 (F1) | KAl11O17 | -0.1 (0.0796), +5.3 (0.104), +10.7 (0.0848), +13.3 (0.0669) | 32.2 | shapes differ |
| K | KAl11O17 | KAl11O17 | -1.6 (0.0747), +0.9 (0.0956), +4.0 (0.164), +10.1 (0.0423), +13.4 (0.0691) | the reference |  |
| K | KAlO2 | KAl11O17 | -0.3 (0.119), +10.7 (0.0863) | 54.0 | shapes differ |

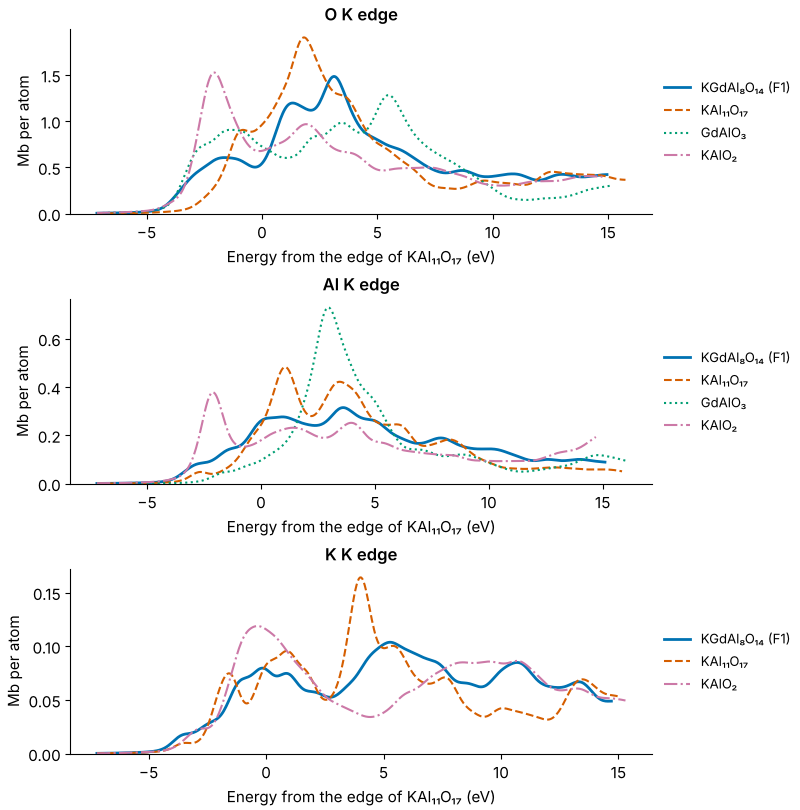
The K edges of a powder of KGdAl8O14 (F1) and of its competing phases, with a whole core hole, in r²SCAN+U. Lines are broadened by a Gaussian of 0.7 eV and a Lorentzian of 0.4 eV. The hole's lifetime isn't included, and would blur a heavy element's edge much more.

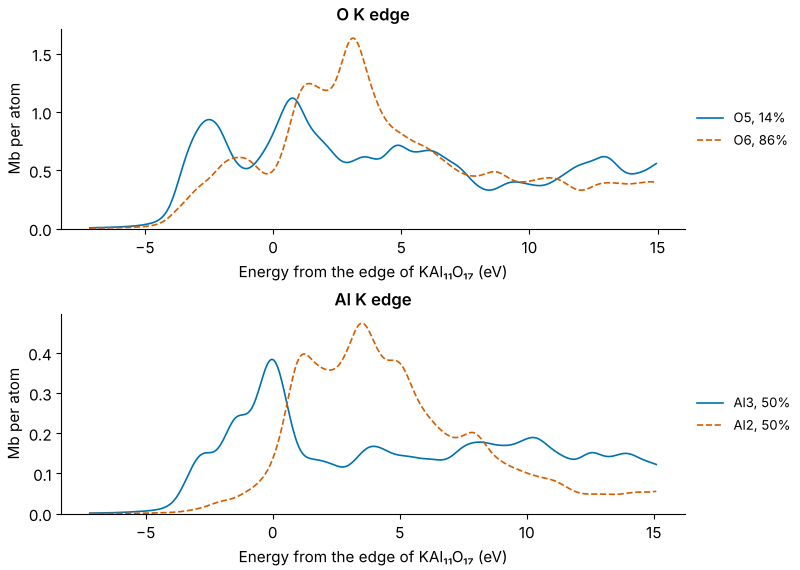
The K edges of single sites of KGdAl8O14 (F1-1), each with the share of the element's atoms that it stands for.


Each is the whole time from the start to the converged result. Like runs can differ several times over from one machine to another.

```
```

Further known sources of error: forms, sites, paths or phases that the search missed.

## Surface energies, cleavage and equilibrium shape of KGdAl₈O₁₄, polymorph F1

### Set-up

The slabs are cut from polymorph F1, in its state F1-1, as DFT relaxed it. All the spins start parallel, as in the crystal's lowest order. No other order or filling of the orbitals was tried in the slabs. U is 4.4 eV on Gd, as calculated for this crystal. The crystal's cell and atoms were relaxed without U, and are kept. Miller indices refer to the conventional P2_1/m cell with a = 4.847, b = 12.953 and c = 8.390 Å, α = 90.0°, β = 90.1° and γ = 90.0°.

A face's energy γ is what it costs to make a unit of its area, found from a slab with two faces: γ = (E_slab − N e_crystal)/2A, where the slab has N atoms and A is the area of one side. It sets which faces a crystal shows, where it cleaves, and how much small particles or thin films pay for their surface.

The many faces and cuts are ranked first in PET-OMat, an open machine-learned potential trained on PBE and PBE+U, with the D3 dispersion correction added. The faces tried are the lattice's densest planes and those whose planes of atoms lie furthest apart. Each is cut between every two planes of atoms, through a plane whose atoms can be shared between the two sides, and along the path that breaks the weakest bonds, which needn't be flat. Every slab has the crystal's own composition. The lowest cuts are relaxed with their middle held, first in their own symmetry and then after a random shake of 0.1 Å.

### The ranking in PET-OMat

| Face | Spacing of lattice planes (Å) | Widest empty space between planes of atoms (Å) | Faces of its kind, with their opposites |
| --- | --- | --- | --- |
| (010) | 12.95 | 1.71 | 2 |
| (001) | 8.39 | 1.16 | 2 |
| (011) | 7.04 | 1.03 | 4 |
| (021) | 5.13 | 0.55 | 4 |
| (100) | 4.85 | 0.70 | 2 |
| (110) | 4.54 | 0.53 | 4 |
| (1 0 −1) | 4.20 | 1.21 | 2 |
| (101) | 4.19 | 1.08 | 2 |
| (1 1 −1) | 4.00 | 0.40 | 4 |
| (012) | 3.99 | 0.52 | 4 |

For the cuts that were relaxed the program returned the following, with energies in J/m². Each relaxation has at most 90 steps, and a shake is kept only if it gains over 0.02 J/m² and 4%. A result is rejected if an atom moves over 3 Å, atoms come too close, the slab swells by 2.4 Å or its surface energy falls below −0.03 J/m², which may also drop a real reconstruction. Broken bonds are counted for one surface cell, whose area is given. A bond's cutoff is put in the widest gap among that pair's distances in the crystal, between 1.15 and 1.4 times the shortest, which gives 2.22 Å for Al–O, 3.01 Å for Gd–O and 3.48 Å for K–O.

| Face | Atoms | Area (Å²) | Like sides | Broken bonds | Largest move (Å) | As cut | Relaxed | Shaken |
| --- | --- | --- | --- | --- | --- | --- | --- | --- |
| (010) | 48 | 40.7 | no | 2 Al–O, 3 Gd–O, 3 K–O | 0.30 | 1.668 | 1.352 | 1.352 |
| (101) | 144 | 125.6 | yes | 16 Al–O, 6 Gd–O, 6 K–O | 0.73 | 2.397 | 1.490 | 1.490 |
| (100) | 96 | 108.7 | no | 4 Gd–O, 12 Al–O, 4 K–O | 2.79 | 2.571 | 1.511 | 1.511 |
| (1 0 −1) | 144 | 125.4 | yes | 16 Al–O, 6 Gd–O, 6 K–O | 0.70 | 2.348 | 1.513 | 1.513 |
| (011) | 96 | 74.8 | yes | 6 Gd–O, 8 Al–O | 2.15 | 2.861 | 1.623 | 1.623 |
| (100) | 192 | 217.3 | no | 26 Al–O, 6 Gd–O, 8 K–O | 2.56 | 2.699 | 1.657 | 1.657 |
| (100) | 96 | 108.7 | no | 13 Al–O, 3 Gd–O, 4 K–O | 2.57 | 2.699 | 1.657 | 1.657 |
| (1 1 −1) | 144 | 131.8 | yes | 16 Al–O, 4 Gd–O, 4 K–O | 0.65 | 2.294 | 1.661 | 1.661 |
| (012) | 144 | 132.0 | yes | 16 Al–O, 4 Gd–O, 4 K–O | 0.65 | 2.438 | 1.684 | 1.684 |
| (100) | 192 | 217.3 | no | 6 Gd–O, 26 Al–O, 8 K–O | 2.59 | 2.721 | 1.710 | 1.703 |
| (1 1 −1) | 144 | 131.8 | yes | 20 Al–O, 6 Gd–O, 6 K–O | 1.87 | 2.810 | 1.710 | 1.710 |
| (011) | 96 | 74.8 | yes | 8 Al–O, 6 K–O | 0.64 | 2.472 | 1.790 | 1.790 |
| (001) | 96 | 62.8 | no | 3 Gd–O, 8 Al–O, 3 K–O | 0.68 | 2.587 | 1.792 | 1.792 |
| (101) | 144 | 125.6 | no | 5 Gd–O, 17 Al–O, 6 K–O | 1.43 | 2.599 | 1.809 | 1.809 |
| (011) | 96 | 74.8 | yes | 10 Al–O, 4 K–O | 1.19 | 2.752 | 1.815 | 1.815 |
| (021) | 96 | 102.7 | yes | 14 Al–O, 4 Gd–O, 4 K–O | 2.15 | 2.857 | 1.828 | 1.825 |
| (001) | 96 | 62.8 | no | 8 Al–O, 1 Gd–O, 4 K–O | 2.22 | 2.715 | 1.858 | 1.858 |
| (021) | 96 | 102.7 | yes | 4 Gd–O, 10 Al–O, 10 K–O | 0.85 | 2.767 | 1.888 | 1.888 |
| (021) | 96 | 102.7 | yes | 12 Al–O, 4 Gd–O, 6 K–O | 0.69 | 2.784 | 1.914 | 1.913 |
| (001) | 96 | 62.8 | yes | 8 Al–O, 2 K–O | 0.97 | 2.709 | 1.944 | 1.944 |
| (001) | 192 | 125.6 | no | 18 Al–O, 4 Gd–O, 6 K–O | 1.35 | 2.819 | 1.946 | 1.946 |
| (100) | 96 | 108.7 | no | 16 Al–O, 6 Gd–O, 6 K–O | 2.82 | 3.380 | 1.946 | 1.946 |
| (110) | 96 | 116.0 | no | 16 Al–O, 3 Gd–O, 5 K–O | 2.27 | 2.982 | 1.953 | 1.953 |
| (012) | 144 | 132.0 | no | 17 Al–O, 3 Gd–O, 4 K–O | 0.83 | 2.595 | 1.957 | 1.957 |
| (110) | 96 | 116.0 | yes | 6 Gd–O, 20 Al–O, 6 K–O | 1.96 | 3.332 | 1.977 | 1.978 |
| (1 1 −1) | 144 | 131.8 | no | 17 Al–O, 3 Gd–O, 4 K–O | 0.84 | 2.560 | 1.993 | 1.993 |
| (110) | 96 | 116.0 | yes | 16 Al–O, 4 Gd–O, 4 K–O | 1.21 | 3.037 | 2.010 | 2.010 |
| (001) | 96 | 62.8 | yes | 12 Al–O, 4 K–O | 1.76 | 4.882 | 2.041 | 2.041 |
| (1 0 −1) | 144 | 125.4 | yes | 16 Al–O, 2 Gd–O, 2 K–O | 0.81 | 2.615 | 2.043 | 2.041 |
| (021) | 96 | 102.7 | yes | 6 K–O, 10 Al–O, 6 Gd–O | 0.63 | 2.801 | 2.074 | 2.074 |
| (011) | 96 | 74.8 | no | 9 Al–O, 7 K–O | 2.23 | 3.058 | 2.154 | 2.154 |
| (001) | 96 | 62.8 | no | 6 Gd–O, 8 Al–O, 3 K–O | 1.33 | 2.969 | 2.170 | 2.170 |
| (021) | 96 | 102.7 | no | 11 Al–O, 9 K–O, 4 Gd–O | 0.87 | 2.827 | 2.185 | 2.185 |
| (010) | 48 | 40.7 | yes | 12 Al–O | 1.27 | 4.536 | 2.203 | 2.203 |
| (110) | 96 | 116.0 | no | 15 Al–O, 4 Gd–O, 5 K–O | 1.63 | 2.997 | 2.213 | 2.213 |
| (110) | 192 | 232.1 | no | 30 Al–O, 8 Gd–O, 10 K–O | 1.63 | 2.997 | 2.214 | 2.214 |
| (011) | 96 | 74.8 | yes | 12 Al–O, 12 Gd–O | 2.03 | 4.200 | 2.253 | 2.253 |
| (110) | 96 | 116.0 | yes | 18 Al–O, 6 K–O, 4 Gd–O | 1.38 | 3.619 | 2.278 | 2.277 |
| (021) | 96 | 102.7 | no | 9 Gd–O, 14 Al–O, 4 K–O | 1.30 | 3.186 | 2.332 | 2.331 |
| (010) | 48 | 40.7 | yes | 12 Al–O | 2.72 | 5.250 | 2.337 | 2.337 |
| (110) | 96 | 116.0 | no | 14 Al–O, 4 Gd–O, 6 K–O | 1.94 | 2.935 | 2.342 | 2.342 |
| (012) | 144 | 132.0 | no | 18 Gd–O, 20 Al–O, 3 K–O | 2.97 | 3.771 | 2.571 (cut to 40 steps, as more were rejected) | 2.409 |
| (100) | 96 | 108.7 | yes | 20 Al–O, 10 Gd–O, 2 K–O | 2.75 | 4.811 | 2.640 | 2.640 |

A face's best cut is its lowest, though a tie within 5% goes to one with like sides, and then to the one with fewest atoms.

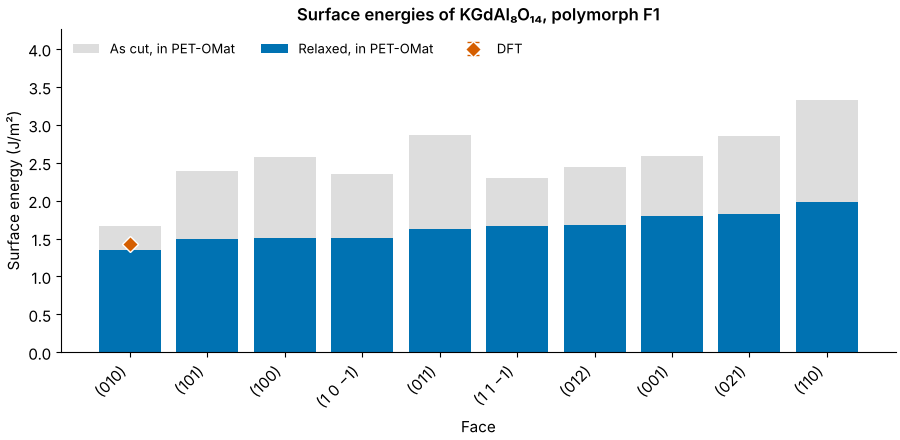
The energy of each face's best cut, before and after relaxing in PET-OMat, and in DFT for the faces that were run there, with their numerical errors where those are larger than the markers.

### The equilibrium shape

By Wulff's construction, the shape of least surface energy for its volume has each face at a distance from the centre in proportion to its γ. A face whose plane lies outside the others' doesn't appear. Where a slab's sides differ, both get their mean energy.

| Face | γ (J/m²) | Share of the area |
| --- | --- | --- |
| (010) | 1.352 | 28% |
| (101) | 1.490 | 17% |
| (100) | 1.511 | 9% |
| (1 0 −1) | 1.513 | 10% |
| (011) | 1.623 | 19% |
| (1 1 −1) | 1.661 | 8% |
| (012) | 1.684 | 8% |
| (001) | 1.792 | none |
| (021) | 1.828 | none |
| (110) | 1.977 | none |

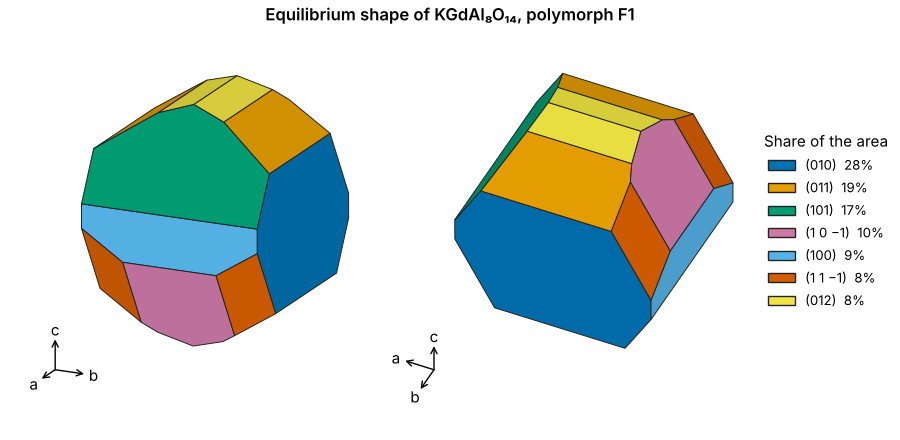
The equilibrium shape by Wulff's construction from PET-OMat's surface energies, seen from two directions. Faces that symmetry makes equal share a colour with their opposites, and the arrows are the cell's edges.

The mean over the area is Σ share × γ = 1.511 J/m², and the faces' spread about it is 8% of that. With the distances in units of γ, the shape has an area of 39.48 and a volume of 19.89, so its shape factor A/V^(2/3) is 5.38, against (36π)^(1/3) = 4.84 for a sphere. The crystal has 10.97 Å³ an atom, so a particle whose volume is that of a cube of side L has a surface energy per atom of 94.31 meV/Å² × 5.38 × 10.97 Å³/L, which is 111 meV for 5 nm, 28 meV for 20 nm and 6 meV for 100 nm.

### Slabs in DFT

The face (010) is calculated in r²SCAN+rVV10+U, in VASP with a 600 eV cutoff. Each run starts from PET-OMat's slab. After each DFT point, the next geometry is the least of PET-OMat's energy with its slope corrected to DFT's forces, within 0.2 Å.

#### The (010) face

The slab has 48 atoms in 1 repeat of the crystal, and as cut is 11.2 Å thick between its outermost atoms, with 15.6 Å of vacuum. Its surface cell is 4.847 by 8.390 Å at 90.1°, with an area of 40.66 Å², and its k-mesh is 3×2×1. The cut breaks 2 Al–O bonds, 3 Gd–O bonds and 3 K–O bonds in each surface cell. For speed the projectors are applied in real space, here and in the crystal's run. Its two sides differ, so a dipole correction is applied, and the energy is the mean of the two. The 18 atoms nearest the middle are held.

The crystal itself is calculated first, in a cell with the same surface vectors and a 3×2×2 mesh, so that errors of the mesh cancel. VASP printed:

```
  FREE ENERGIE OF THE ION-ELECTRON SYSTEM (eV)
  ---------------------------------------------------
  free  energy   TOTEN  =      -522.71571232 eV

  energy  without entropy=     -522.71571232  energy(sigma->0) =     -522.71571232

 POSITION                                       TOTAL-FORCE (eV/Angst)
 -----------------------------------------------------------------------------------
      4.72233      7.99691     12.09865        -0.002643      0.039899     -0.000000
      0.10976      0.39297      5.62234         0.002643     -0.039899     -0.000000
      0.81279      1.44480      1.30980         0.000296      0.003264      0.000316
      1.63870      8.34720      7.87618         0.001676      0.000244     -0.000663
      1.64886      5.60134      7.87891        -0.000972     -0.003336     -0.002052
      3.18323      2.78854      1.40261         0.000972      0.003336     -0.002052
      3.19339      0.04268      1.39987        -0.001676     -0.000244     -0.000663
      4.01930      6.94508      7.78610        -0.000296     -0.003264      0.000316
      4.01930      6.94508      3.45859        -0.000296     -0.003264     -0.000316
      3.19339      0.04268      9.84482        -0.001676     -0.000244      0.000663
      3.18323      2.78854      9.84208         0.000972      0.003336      0.002052
      1.64886      5.60134      3.36578        -0.000972     -0.003336      0.002052
      1.63870      8.34720      3.36851         0.001676      0.000244      0.000663
      0.81279      1.44480      9.93489         0.000296      0.003264     -0.000316
      2.47657      4.53224     12.09865        -0.007924     -0.003175     -0.000000
      2.35552      3.85764      5.62234         0.007924      0.003175     -0.000000
      3.36029      5.67312      1.31910        -0.004954     -0.003806      0.003604
      4.16063      4.16417      7.71239        -0.004051      0.004961      0.003600
      3.97633      1.54530      7.73912        -0.005604     -0.001424      0.008394
      0.85576      6.84458      1.26282         0.005604      0.001424      0.008394
      0.67145      4.22571      1.23609         0.004051     -0.004961      0.003600
      1.47180      2.71676      7.79540         0.004954      0.003806      0.003604
      1.47180      2.71676      3.44929         0.004954      0.003806     -0.003604
      0.67145      4.22571     10.00860         0.004051     -0.004961     -0.003600
      0.85576      6.84458      9.98187         0.005604      0.001424     -0.008394
      3.97633      1.54530      3.50557        -0.005604     -0.001424     -0.008394
      4.16063      4.16417      3.53230        -0.004051      0.004961     -0.003600
      3.36029      5.67312      9.92559        -0.004954     -0.003806     -0.003604
     -0.00737      8.34972      0.85396         0.001862      0.009885     -0.006284
      4.83946      0.04016      7.33026        -0.001862     -0.009885     -0.006284
      4.83946      0.04016      3.91443        -0.001862     -0.009885      0.006284
     -0.00737      8.34972     10.39073         0.001862      0.009885      0.006284
      2.44820      7.00090      2.34006        -0.001365      0.003814     -0.003108
      2.38389      1.38898      8.81637         0.001365     -0.003814     -0.003108
      2.38389      1.38898      2.42832         0.001365     -0.003814      0.003108
      2.44820      7.00090      8.90463        -0.001365      0.003814      0.003108
      2.39986      4.25224      0.86485        -0.000954     -0.010825      0.015211
      2.43223      4.13764      7.34116         0.000954      0.010825      0.015211
      2.43223      4.13764      3.90353         0.000954      0.010825     -0.015211
      2.39986      4.25224     10.37984        -0.000954     -0.010825     -0.015211
      4.81030      2.78895      2.28625        -0.002788     -0.005341     -0.007378
      0.02179      5.60093      8.76255         0.002788      0.005341     -0.007378
      0.02179      5.60093      2.48214         0.002788      0.005341      0.007378
      4.81030      2.78895      8.95844        -0.002788     -0.005341      0.007378
      2.46599      1.38808     12.09865        -0.008475     -0.009222     -0.000000
      2.36610      7.00180      5.62234         0.008475      0.009222     -0.000000
      4.80578      5.68138     12.09865         0.008272     -0.036879     -0.000000
      0.02631      2.70851      5.62234        -0.008272      0.036879     -0.000000
 -----------------------------------------------------------------------------------
    total drift:                                0.001383      0.000874     -0.002664
```

Its 48 atoms have −522.7157 eV, or −10.88991 eV each, and its largest force is 0.040 eV/Å. Those leftover forces are taken off the slab's, and the work that they do is added back to its energy, so that only the face moves the atoms.

The slab's point 1:

```
       N       E                     dE             d eps       ncg     rms          rms(c)
DAV:   1    -0.515538628946E+03   -0.51554E+03   -0.12319E+01  4360   0.157E+01    0.507E+01
DAV:   2    -0.515509702827E+03    0.28926E-01   -0.11948E+00  4800   0.704E+00    0.297E+01
DAV:   3    -0.515421689103E+03    0.88014E-01   -0.49329E-01  5432   0.437E+00    0.133E+01
DAV:   4    -0.515415124519E+03    0.65646E-02   -0.86627E-02  5208   0.147E+00    0.109E+01
DAV:   5    -0.515424840795E+03   -0.97163E-02   -0.71323E-02  5192   0.195E+00    0.115E+01
DAV:   6    -0.515411295729E+03    0.13545E-01   -0.71860E-02  4720   0.188E+00    0.537E+00
DAV:   7    -0.515411499511E+03   -0.20378E-03   -0.16906E-02  4952   0.555E-01    0.606E-01
DAV:   8    -0.515411762625E+03   -0.26311E-03   -0.17538E-03  5080   0.159E-01    0.150E+00
DAV:   9    -0.515411489658E+03    0.27297E-03   -0.11296E-03  5160   0.241E-01    0.675E-01
DAV:  10    -0.515411540347E+03   -0.50689E-04   -0.45348E-04  5024   0.131E-01    0.254E-01
DAV:  11    -0.515411628861E+03   -0.88514E-04   -0.21693E-04  4920   0.795E-02    0.291E-01
DAV:  12    -0.515411681980E+03   -0.53120E-04   -0.37360E-05  2864   0.462E-02    0.852E-02
DAV:  13    -0.515411806027E+03   -0.12405E-03   -0.52697E-05  3112   0.466E-02    0.256E-02
DAV:  14    -0.515411888199E+03   -0.82172E-04   -0.45643E-05  3160   0.337E-02    0.305E-02
DAV:  15    -0.515411999759E+03   -0.11156E-03   -0.23913E-05  2704   0.424E-02    0.296E-02
DAV:  16    -0.515412066574E+03   -0.66815E-04   -0.43866E-05  3152   0.298E-02    0.923E-03
DAV:  17    -0.515412123532E+03   -0.56958E-04   -0.19062E-05  2568   0.253E-02    0.716E-03
DAV:  18    -0.515412199434E+03   -0.75902E-04   -0.23948E-05  2648   0.332E-02    0.572E-03
DAV:  19    -0.515412227108E+03   -0.27674E-04   -0.29713E-05  2904   0.232E-02    0.445E-03
DAV:  20    -0.515412242593E+03   -0.15486E-04   -0.98948E-06  2352   0.195E-02    0.266E-03
DAV:  21    -0.515412241425E+03    0.11682E-05   -0.73833E-06  2456   0.143E-02
   1 F= -.51541224E+03 E0= -.51541224E+03  d E =-.217348E-17  mag=    14.0000

  FREE ENERGIE OF THE ION-ELECTRON SYSTEM (eV)
  ---------------------------------------------------
  free  energy   TOTEN  =      -515.41224143 eV

  energy  without entropy=     -515.41224143  energy(sigma->0) =     -515.41224143

 dipolmoment           0.000000      0.000000     -0.356443 electrons x Angstroem

 POSITION                                       TOTAL-FORCE (eV/Angst)
 -----------------------------------------------------------------------------------
      0.69658      4.18275      8.20302         0.045507     -0.042210      0.059658
      0.86192      6.87319      8.14802        -0.016475      0.110083      0.087651
      0.82237      1.45649      8.18041        -0.063908     -0.090271      0.028517
      3.29860      5.64570      8.20969        -0.060201     -0.038601      0.101259
      3.17655      0.01579      8.19113         0.107890     -0.003277      0.072163
      3.21353      2.76307      8.25463        -0.038835      0.041633      0.089360
      1.62845      5.59890     10.27526         0.017047     -0.007659      0.020852
      1.63235      8.35849     10.23419        -0.005974     -0.007337      0.014613
      1.49692      2.69697     10.35729        -0.028307      0.031755      0.024906
      4.01791      6.96631     10.30033         0.010973      0.030614      0.037861
      3.98042      1.51619     10.36355         0.031257     -0.015925      0.025945
      4.14845      4.15130     10.42985        -0.007980     -0.026059      0.058437
      0.10976      0.39297     12.54839        -0.030420     -0.036313     -0.164082
      2.35552      3.85764     12.54839        -0.001303     -0.031363      0.097567
      4.16063      4.16417     14.63843         0.109934     -0.099247      0.132074
      3.97633      1.54530     14.66517        -0.027626      0.031980      0.167214
      4.01930      6.94508     14.71215        -0.104645      0.011732      0.001385
      1.47180      2.71676     14.72145        -0.038025     -0.121619      0.168387
      1.63870      8.34720     14.80222         0.145371      0.119771      0.057681
      1.64886      5.60134     14.80495        -0.115510      0.107374     -0.027091
      3.18571      2.78339     16.79735        -0.018633      0.009121      0.125139
      3.19011      0.03502     16.79692        -0.000685      0.043785      0.102488
      3.34629      5.63952     16.81813         0.060558      0.019901      0.164772
      0.81081      1.44312     16.89300        -0.015411     -0.018732      0.129433
      0.82656      6.87218     16.88551        -0.042810     -0.057768      0.115600
      0.70151      4.23385     16.94736        -0.033212      0.020691      0.191582
      4.68743      7.87324     19.13582         0.007587      0.024605     -0.309335
      2.63727      4.67159     19.14866        -0.073693     -0.042462     -0.311449
      0.01105      8.34423      7.95061         0.003177      0.030931      0.209002
      2.38426      4.22854      7.95123         0.025170      0.007753      0.130298
      4.82490      2.78350      9.18955        -0.018895      0.038391     -0.070277
      2.42843      6.98574      9.20311         0.008148     -0.028476     -0.042397
      2.39232      1.38045      9.24771        -0.005844      0.009201     -0.034041
      0.01547      5.59430      9.28055         0.013467     -0.008788     -0.074374
      2.43223      4.13764     10.82958        -0.259812      0.160487     -0.091563
      4.83946      0.04016     10.84047         0.223492     -0.258106     -0.166673
      4.83946      0.04016     14.25630         0.024930     -0.113838      0.259299
      2.43223      4.13764     14.26720        -0.040821      0.128863      0.268610
      0.02179      5.60093     15.68859         0.192868      0.041494     -0.816048
      2.38389      1.38898     15.74241        -0.004403     -0.040959      0.293759
      2.44820      7.00090     15.83067        -0.109576      0.040693     -0.251304
      4.81030      2.78895     15.88449        -0.023113     -0.050420      0.167196
      2.41362      4.22220     17.45755         0.028841      0.071984     -0.158422
      4.82130      8.36872     17.43182        -0.024010     -0.040168     -0.158698
      2.36610      7.00180     12.54839         0.021007     -0.012329     -0.196183
      2.42145      1.16037     19.18669         0.018784     -0.039317     -0.098891
      0.02631      2.70851     12.54839         0.047530      0.158759     -0.270695
      4.68194      5.72185     18.75822         0.066588     -0.060358     -0.161184
 -----------------------------------------------------------------------------------
    total drift:                                0.016013      0.002304     -0.062728
```

The slab's point 2, which is its lowest:

```
       N       E                     dE             d eps       ncg     rms          rms(c)
DAV:   1    -0.515448572073E+03   -0.51545E+03   -0.11418E-04  4088   0.114E-01    0.658E-02
DAV:   2    -0.515448588844E+03   -0.16772E-04   -0.10195E-04  4280   0.443E-02    0.338E-02
DAV:   3    -0.515448597942E+03   -0.90974E-05   -0.72771E-06  2328   0.304E-02    0.225E-02
DAV:   4    -0.515448601988E+03   -0.40461E-05   -0.84251E-06  2304   0.416E-02    0.134E-02
DAV:   5    -0.515448628725E+03   -0.26737E-04   -0.25542E-05  2688   0.577E-02    0.822E-03
DAV:   6    -0.515448652729E+03   -0.24004E-04   -0.74615E-05  3568   0.343E-02    0.981E-03
DAV:   7    -0.515448652674E+03    0.55137E-07   -0.14959E-05  2504   0.196E-02
   1 F= -.51544865E+03 E0= -.51544865E+03  d E =-.228616E-12  mag=    14.0000

  FREE ENERGIE OF THE ION-ELECTRON SYSTEM (eV)
  ---------------------------------------------------
  free  energy   TOTEN  =      -515.44865267 eV

  energy  without entropy=     -515.44865267  energy(sigma->0) =     -515.44865267

 dipolmoment           0.000000      0.000000     -0.296225 electrons x Angstroem

 POSITION                                       TOTAL-FORCE (eV/Angst)
 -----------------------------------------------------------------------------------
      0.69556      4.18409      8.22124        -0.001422     -0.002222      0.000201
      0.86421      6.87907      8.17443         0.006287      0.000552     -0.011420
      0.82056      1.45931      8.20096         0.001233      0.001934     -0.013656
      3.29812      5.64705      8.23599        -0.002621      0.002571      0.001669
      3.18405      0.01987      8.22205        -0.008115     -0.001853     -0.013409
      3.20694      2.77267      8.28562         0.002258     -0.002699     -0.022449
      1.62961      5.60055     10.28793        -0.002378      0.000289     -0.022612
      1.63323      8.36003     10.24751         0.003220     -0.001659     -0.020861
      1.49084      2.69834     10.37227         0.007809     -0.003729     -0.032398
      4.01865      6.96504     10.31787         0.001759     -0.006571     -0.024914
      3.98078      1.51882     10.37809        -0.011214      0.000990     -0.031983
      4.15222      4.15148     10.44967        -0.004207      0.010258     -0.034977
      0.10976      0.39297     12.54839        -0.024437     -0.050189     -0.144068
      2.35552      3.85764     12.54839        -0.008057     -0.023829      0.121155
      4.16063      4.16417     14.63843         0.081022     -0.104154      0.105902
      3.97633      1.54530     14.66517        -0.028461      0.032445      0.163269
      4.01930      6.94508     14.71215        -0.079762      0.059945     -0.033650
      1.47180      2.71676     14.72145        -0.027265     -0.116793      0.175643
      1.63870      8.34720     14.80222         0.100723      0.111330      0.034504
      1.64886      5.60134     14.80495        -0.070414      0.043664     -0.050785
      3.18385      2.78395     16.80292         0.002246      0.004674     -0.029885
      3.18576      0.03851     16.79273        -0.006659     -0.001481     -0.030229
      3.35848      5.65014     16.81736        -0.013687     -0.012098     -0.048943
      0.80886      1.43975     16.89465         0.005310      0.005256     -0.030417
      0.83660      6.85720     16.87996         0.004919      0.003356     -0.053835
      0.68992      4.22975     16.94693         0.009745     -0.002755     -0.041024
      4.69176      7.85000     19.08858        -0.003961      0.039152     -0.012310
      2.57921      4.70310     19.10674         0.013367     -0.007395     -0.003693
      0.01483      8.34774      7.99074         0.003576      0.012238      0.012346
      2.38165      4.23576      7.97715         0.000025     -0.011204      0.027309
      4.82259      2.78824      9.20403        -0.002228     -0.001687      0.026032
      2.43131      6.98727      9.22106         0.000637     -0.001319      0.027981
      2.39059      1.38476      9.26649         0.005033      0.005575      0.034989
      0.01740      5.59516      9.29526         0.007683      0.000491      0.036780
      2.43223      4.13764     10.82958        -0.227867      0.129518      0.187212
      4.83946      0.04016     10.84047         0.205636     -0.197995      0.179618
      4.83946      0.04016     14.25630         0.021553     -0.102498      0.190723
      2.43223      4.13764     14.26720        -0.029246      0.117971      0.200960
      0.02179      5.60093     15.68859         0.191076     -0.008770     -0.889857
      2.38389      1.38898     15.74241        -0.024623      0.007450      0.291673
      2.44820      7.00090     15.83067        -0.072406      0.027178     -0.264934
      4.81030      2.78895     15.88449        -0.066376     -0.073824      0.221098
      2.40886      4.23630     17.42671        -0.013787     -0.006230      0.044604
      4.82284      8.35357     17.39807         0.003053     -0.003898      0.070420
      2.36610      7.00180     12.54839         0.020042     -0.012619     -0.130419
      2.43238      1.13089     19.13652        -0.006396     -0.009377      0.000972
      0.02631      2.70851     12.54839         0.044323      0.172762     -0.190634
      4.70730      5.70319     18.74385        -0.006947     -0.022754      0.028299
 -----------------------------------------------------------------------------------
    total drift:                                0.021798      0.004259     -0.016074

 magnetization (x)

# of ion       s       p       d       f       tot
--------------------------------------------------
    1       -0.000  -0.000  -0.000   0.000  -0.000
    2       -0.000  -0.000  -0.000   0.000  -0.000
    3       -0.000  -0.000   0.000   0.000  -0.000
    4       -0.000  -0.000  -0.000   0.000  -0.000
    5       -0.000  -0.000  -0.000   0.000  -0.000
    6       -0.000  -0.001  -0.000   0.000  -0.001
    7        0.000  -0.000   0.000   0.000  -0.000
    8        0.000   0.000   0.000   0.000   0.000
    9       -0.000  -0.007   0.000   0.000  -0.007
   10       -0.000  -0.000   0.000   0.000  -0.000
   11       -0.000  -0.006   0.000   0.000  -0.007
   12       -0.000  -0.007   0.000   0.000  -0.008
   13       -0.001  -0.013   0.000   0.000  -0.014
   14       -0.001  -0.015   0.000   0.000  -0.016
   15       -0.000  -0.007   0.000   0.000  -0.007
   16       -0.000  -0.007   0.000   0.000  -0.007
   17        0.000  -0.000   0.000   0.000  -0.000
   18       -0.000  -0.007   0.000   0.000  -0.007
   19       -0.000  -0.000   0.000   0.000  -0.000
   20       -0.000  -0.001   0.000   0.000  -0.001
   21       -0.000  -0.000   0.000   0.000  -0.000
   22       -0.000  -0.000   0.000   0.000  -0.000
   23       -0.001  -0.011   0.000   0.000  -0.011
   24       -0.000  -0.000  -0.000   0.000  -0.000
   25       -0.000  -0.008   0.000   0.000  -0.008
   26       -0.001  -0.007   0.000   0.000  -0.008
   27       -0.002  -0.025   0.000   0.000  -0.027
   28       -0.002  -0.027   0.000   0.000  -0.028
   29        0.000   0.000   0.000   0.000   0.000
   30        0.000   0.000   0.000   0.000   0.000
   31        0.000   0.000   0.000   0.000   0.000
   32        0.000   0.000   0.000   0.000   0.000
   33        0.000  -0.000   0.000   0.000  -0.000
   34        0.000  -0.000   0.000   0.000  -0.000
   35        0.000   0.000   0.000   0.000   0.000
   36        0.000  -0.000   0.000   0.000   0.000
   37        0.000  -0.000   0.000   0.000   0.000
   38        0.000   0.000   0.000   0.000   0.000
   39        0.000  -0.000   0.000   0.000  -0.000
   40        0.000  -0.000   0.000   0.000  -0.000
   41        0.000  -0.000   0.000   0.000  -0.000
   42        0.000  -0.000   0.000   0.000   0.000
   43        0.000  -0.000   0.000   0.000   0.000
   44        0.000  -0.000   0.000   0.000  -0.000
   45       -0.000  -0.000  -0.000   0.000  -0.000
   46       -0.000  -0.000  -0.000   0.000  -0.000
   47       -0.032  -0.373   0.031   6.864   6.490
   48       -0.032  -0.365   0.041   6.851   6.496
--------------------------------------------------
tot         -0.073  -0.888   0.073  13.715  12.827
```

For each point the relaxation's driver returned the following. Its force is the largest on a free atom, after the crystal's are taken off.

| Point | Energy (eV) | Work added back (eV) | Largest force (eV/Å) | Surface energy (J/m²) | Expected further fall (J/m²) | Electronic cycles |
| --- | --- | --- | --- | --- | --- | --- |
| 1 | −515.4122 | −0.0047 | 0.322 | 1.4380 | 0.0078 | 21 |
| 2 | −515.4487 | −0.0043 | 0.066 | 1.4309 | 0.0002 | 7 |

At the lowest point, γ = (E_slab + W − N e_crystal)/2A = (−515.4487 + (−0.0043) − 48 × (−10.88991))/(2 × 40.66) = 0.08931 eV/Å², or 1.431 J/m². PET-OMat gave 1.352. The largest force on a held atom is 0.91 eV/Å. The relaxation ends here, since a further step is expected to gain under 0.004 J/m².

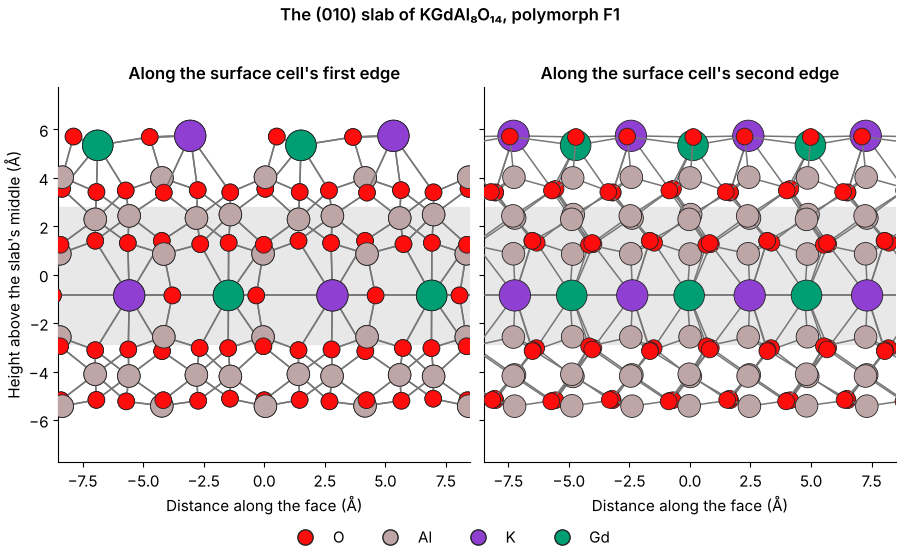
The (010) slab at its lowest point in DFT, seen edge on from two directions, with vacuum above and below. The grey band spans the atoms that were held where the crystal has them.

To test the thickness, the same cut is relaxed in PET-OMat with more repeats and a deeper skin of free atoms, in the cut's own symmetry. It returned:

| Atoms | Thickness (Å) | Energy (eV) | Crystal's energy per atom (eV) | γ (J/m²) |
| --- | --- | --- | --- | --- |
| 48 | 11.24 | −374.1866 | −7.938565 | 1.3524 |
| 96 | 24.20 | −755.3337 | −7.938565 | 1.3335 |
| 144 | 37.15 | −1136.4075 | −7.938565 | 1.3290 |

To test the mesh, the first point is run again on 4×3×1, with the crystal on 4×3×2. The crystal's energy and then the slab's:

```
  FREE ENERGIE OF THE ION-ELECTRON SYSTEM (eV)
  ---------------------------------------------------
  free  energy   TOTEN  =      -522.71886920 eV

  energy  without entropy=     -522.71886920  energy(sigma->0) =     -522.71886920

  FREE ENERGIE OF THE ION-ELECTRON SYSTEM (eV)
  ---------------------------------------------------
  free  energy   TOTEN  =      -515.41570268 eV

  energy  without entropy=     -515.41570268  energy(sigma->0) =     -515.41570268
```

With −0.0044 eV of work added back, they give 1.4379 J/m² against 1.4380, a change of −0.0001.

Once relaxed it has K, O and Gd outermost on top and Al and O below. The atom that moved most is Gd 48, by 0.30 Å. The atoms are numbered in the order of VASP's output. In the table x and y lie in the face and z is the height above the slab's middle, all in Å. The move is from the atom's place in the crystal, and a positive outward move is away from the middle. Neighbours are counted out to the bonds' cutoffs.

| Atom | x | y | z | Move | Outward | Neighbours in the crystal, as cut and relaxed |
| --- | --- | --- | --- | --- | --- | --- |
| O 1 | 0.696 | 4.184 | −5.181 | 0.076 | −0.059 | 4, 3, 3 |
| O 2 | 0.864 | 6.879 | −5.228 | 0.038 | +0.014 | 4, 3, 3 |
| O 3 | 0.821 | 1.459 | −5.201 | 0.039 | +0.035 | 4, 3, 3 |
| O 4 | 3.298 | 5.647 | −5.166 | 0.068 | +0.009 | 4, 3, 3 |
| O 5 | 3.184 | 0.020 | −5.180 | 0.107 | +0.104 | 4, 3, 3 |
| O 6 | 3.207 | 2.773 | −5.117 | 0.052 | +0.043 | 4, 3, 3 |
| O 7 | 1.630 | 5.601 | −3.114 | 0.020 | +0.004 | 4, 4, 4 |
| O 8 | 1.633 | 8.360 | −3.155 | 0.049 | +0.047 | 4, 4, 4 |
| O 9 | 1.491 | 2.698 | −3.030 | 0.027 | +0.003 | 4, 4, 4 |
| O 10 | 4.019 | 6.965 | −3.084 | 0.070 | +0.067 | 4, 4, 4 |
| O 11 | 3.981 | 1.519 | −3.024 | 0.060 | +0.054 | 4, 4, 4 |
| O 12 | 4.152 | 4.151 | −2.953 | 0.018 | +0.009 | 4, 4, 4 |
| O 13 | 0.110 | 0.393 | −0.854 | held |  | 5, 5, 5 |
| O 14 | 2.356 | 3.858 | −0.854 | held |  | 5, 5, 5 |
| O 15 | 4.161 | 4.164 | 1.236 | held |  | 4, 4, 4 |
| O 16 | 3.976 | 1.545 | 1.263 | held |  | 4, 4, 4 |
| O 17 | 4.019 | 6.945 | 1.310 | held |  | 4, 4, 4 |
| O 18 | 1.472 | 2.717 | 1.319 | held |  | 4, 4, 4 |
| O 19 | 1.639 | 8.347 | 1.400 | held |  | 4, 4, 4 |
| O 20 | 1.649 | 5.601 | 1.403 | held |  | 4, 4, 4 |
| O 21 | 3.184 | 2.784 | 3.401 | 0.035 | +0.035 | 4, 4, 4 |
| O 22 | 3.186 | 0.039 | 3.390 | 0.024 | +0.022 | 4, 4, 4 |
| O 23 | 3.358 | 5.650 | 3.415 | 0.041 | −0.034 | 4, 4, 4 |
| O 24 | 0.809 | 1.440 | 3.492 | 0.034 | +0.034 | 4, 4, 4 |
| O 25 | 0.837 | 6.857 | 3.478 | 0.036 | −0.028 | 4, 4, 4 |
| O 26 | 0.690 | 4.230 | 3.545 | 0.023 | +0.012 | 4, 4, 4 |
| O 27 | 4.692 | 7.850 | 5.686 | 0.163 | +0.064 | 5, 4, 4 |
| O 28 | 2.579 | 4.703 | 5.704 | 0.216 | +0.082 | 5, 4, 3 |
| Al 29 | 0.015 | 8.348 | −5.412 | 0.212 | −0.211 | 4, 3, 3 |
| Al 30 | 2.382 | 4.236 | −5.425 | 0.188 | −0.186 | 4, 3, 3 |
| Al 31 | 4.823 | 2.788 | −4.198 | 0.015 | +0.008 | 6, 6, 6 |
| Al 32 | 2.431 | 6.987 | −4.181 | 0.050 | +0.045 | 6, 6, 6 |
| Al 33 | 2.391 | 1.385 | −4.136 | 0.088 | +0.088 | 6, 6, 6 |
| Al 34 | 0.017 | 5.595 | −4.107 | 0.113 | +0.113 | 6, 6, 6 |
| Al 35 | 2.432 | 4.138 | −2.573 | held |  | 4, 4, 4 |
| Al 36 | 4.839 | 0.040 | −2.562 | held |  | 4, 4, 4 |
| Al 37 | 4.839 | 0.040 | 0.854 | held |  | 4, 4, 4 |
| Al 38 | 2.432 | 4.138 | 0.865 | held |  | 4, 4, 4 |
| Al 39 | 0.022 | 5.601 | 2.286 | held |  | 6, 6, 6 |
| Al 40 | 2.384 | 1.389 | 2.340 | held |  | 6, 6, 6 |
| Al 41 | 2.448 | 7.001 | 2.428 | held |  | 6, 6, 6 |
| Al 42 | 4.810 | 2.789 | 2.482 | held |  | 6, 6, 6 |
| Al 43 | 2.409 | 4.236 | 4.024 | 0.122 | +0.121 | 4, 4, 4 |
| Al 44 | −0.024 | 8.354 | 3.996 | 0.083 | +0.081 | 4, 4, 4 |
| K 45 | 2.366 | 7.002 | −0.854 | held |  | 9, 9, 9 |
| K 46 | 2.432 | 1.131 | 5.734 | 0.282 | +0.112 | 9, 6, 5 |
| Gd 47 | 0.026 | 2.709 | −0.854 | held |  | 9, 9, 9 |
| Gd 48 | 4.707 | 5.703 | 5.342 | 0.298 | −0.281 | 9, 6, 6 |

These are the cut slab's bonds that have an atom within 2 Å of the outermost ones, with the same pairs of atoms after relaxing.

| Bond | Count | Mean and range as cut (Å) | Relaxed (Å) |
| --- | --- | --- | --- |
| Al–O | 38 | 1.851 (1.74 to 1.97) | 1.845 (1.70 to 1.98) |
| Gd–O | 6 | 2.585 (2.32 to 2.77) | 2.449 (2.17 to 2.92) |
| K–O | 6 | 2.893 (2.72 to 3.14) | 2.983 (2.69 to 3.58) |

No surface stress is taken from this slab, since a held atom is under more than 0.5 eV/Å or has lost a neighbour.

By Tersoff and Hamann's rule, an STM's current follows the density of the states between the Fermi level and the bias, at the tip. The tip is set to follow the density that those states have on average 2.5 Å above the outermost atom, or 8 times their largest near 5 Å if that is more. From VASP's partial densities the program returned:

| States | Window on the slab's zero (eV) | Levels in it | Density followed (e/Å³) | Lowest and highest tip (Å) | Corrugation (Å) |
| --- | --- | --- | --- | --- | --- |
| filled | −1.19 to −0.68 | 68 | 1.03e−04 | 0.88 and 2.88 | at least 2.00 |

The tip is kept between −2.0 and 5 Å. An image that rests on few levels depends on the k-mesh. A crystal with a gap would have to be doped, or be a thin film on a conductor, to be imaged.

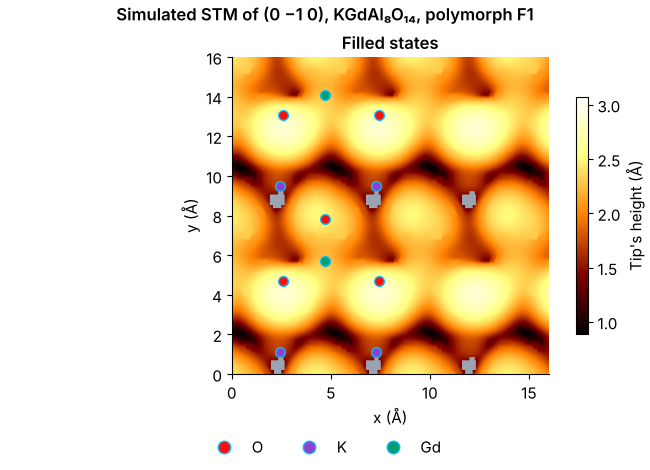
The (010) slab's upper side, which is (0 −1 0), in a simulated constant-current STM, from its filled states within 0.5 eV of the gap. Heights are from the outermost atom, and the atoms within 1.2 Å of that are marked in the left half. In the grey areas the tip came within 1.5 Å of an atom, or within 0.15 Å of its lowest allowed height, before it reached that current, and gaps of under about 1 Å between such areas are grey too.

### What the slabs give

| Face | DFT (J/m²) | PET-OMat (J/m²) | Ratio | 2γ in DFT (meV/Å²) |
| --- | --- | --- | --- | --- |
| (010) | 1.431 | 1.352 | 1.06 | 178.6 |

The errors of (010) in J/m² are 0.000 for further relaxation, 0.023 for the thickness and 0.000 for the mesh, which combine as √(0.000² + 0.023² + 0.000²) = 0.023. The error bars cover further relaxation, the thickness and the mesh. They don't cover any difference between the slab's and the crystal's filling of the orbitals or the functional's own error.

The least work that parts the crystal along (010) is that of making two faces, 2γ = 2.862 J/m². A real crack takes more.

### Result

The one face calculated in r²SCAN+rVV10+U, (010), has 1.43 ± 0.02 J/m², with K, O and Gd outermost on top and Al and O below. Its cut breaks 2 Al–O bonds, 3 Gd–O bonds and 3 K–O bonds in each surface cell. Making two such faces takes 2γ = 2.86 J/m², or 179 meV/Å². PET-OMat gives 1.35 for it. The error bars cover further relaxation, the thickness and the mesh. They don't cover any difference between the slab's and the crystal's filling of the orbitals or the functional's own error. In PET-OMat the 10 faces run from 1.35 to 1.98 J/m².

By PET-OMat's energies the equilibrium crystal has the most area on (010) (28% of its area), (011) (19%) and (101) (17%), with a mean of 1.51 J/m².

### Limits

The faces are clean, in vacuum and at 0 K, and have the crystal's own composition. A rearrangement that one shake missed, a reconstruction in a larger cell, another termination or adsorbed molecules could lower them. The two sides of (010) differ, so its energy is their mean. In PET-OMat an atom moves over 2 Å on (100), (011) and (021), which may be a reaction. DFT didn't check that, and the ranking depends on it.

## Band edges against the vacuum of KGdAl₈O₁₄, polymorph F1

### Set-up

The slabs are cut from polymorph F1, in its state F1-1, as DFT relaxed it. All the spins start parallel, as in the crystal's lowest order. No other order or filling of the orbitals was tried in the slabs. U is 4.4 eV on Gd, as calculated for this crystal. The crystal's cell and atoms were relaxed without U, and are kept. The slabs are those of the surface energies, with the same indices.

A crystal's levels have no zero of their own, so a slab ties them to the vacuum. A thin slab's own levels are moved by its faces and by confinement, so the crystal's edges are carried into it instead, by the potential at the cores of the atoms in its middle. The ionisation energy runs from the valence top to the vacuum, and the electron affinity from the conduction bottom. Both depend on the face, through its dipole.

### The crystal

In r²SCAN+rVV10+U on a 4×2×2 mesh, VASP printed the potential at each atom's core, and the levels at the k-points of the two edges:

```
 average (electrostatic) potential at core
       1-117.6190       2-117.6190       3-116.9811       4-116.8390       5-117.1491
       6-117.1491       7-116.8390       8-116.9811       9-116.9811      10-116.8390
      11-117.1491      12-117.1491      13-116.8390      14-116.9811      15-117.9290
      16-117.9290      17-117.3164      18-117.4096      19-117.1890      20-117.1890
      21-117.4096      22-117.3164      23-117.3164      24-117.4096      25-117.1890
      26-117.1890      27-117.4096      28-117.3164      29 -75.2502      30 -75.2502
      31 -75.2502      32 -75.2502      33 -75.3367      34 -75.3367      35 -75.3367
      36 -75.3367      37 -75.5044      38 -75.5044      39 -75.5044      40 -75.5044
      41 -75.5033      42 -75.5033      43 -75.5033      44 -75.5033      45 -79.0559
      46 -79.0559      47 -85.5907      48 -85.5907

 spin component 1
 k-point     6 :       0.5000    0.5000    0.0000
  band No.  band energies     occupation 
    140       4.2087      1.00000
    141       4.4856      1.00000
    142       4.5809      1.00000
    143       9.6171      0.00000
    144       9.6701      0.00000
    145      10.2554      0.00000

 spin component 1
 k-point     1 :       0.0000    0.0000    0.0000
  band No.  band energies     occupation 
    140       4.3513      1.00000
    141       4.3591      1.00000
    142       4.4294      1.00000
    143       9.3534      0.00000
    144       9.7367      0.00000
    145      10.2814      0.00000
```

The highest filled level is 4.581 eV and the lowest empty one 9.353, on the crystal's own zero. The gap on this mesh is 4.772 eV.

### The (010) face

The slab has 48 atoms in 1 repeat of the crystal, and as cut is 11.2 Å thick. No thicker one was run in DFT.

This is VASP's electrostatic energy of an electron, averaged over planes, on the slab's own zero. Each pair is a height above the slab's middle in Å and the energy in eV.

```
−12.90 5.523; −12.40 5.524; −11.90 5.525; −11.40 5.526; −10.90 5.528; −10.40 5.530; −9.90 5.533; −9.40 5.536; −8.90 5.539; −8.40 5.541; −7.90 5.538; −7.40 5.513; −6.90 5.381; −6.40 4.744; −5.90 1.289; −5.40 −11.645; −4.90 −10.359; −4.40 −8.649; −3.90 −7.961; −3.40 −6.479; −2.90 −11.515; −2.40 −2.497; −1.90 1.084; −1.40 −1.279; −0.90 −7.998; −0.40 −2.662; 0.10 1.119; 0.60 −1.867; 1.10 −11.062; 1.60 −8.544; 2.10 −7.584; 2.60 −8.305; 3.10 −6.595; 3.60 −11.639; 4.10 −3.479; 4.60 −0.638; 5.10 −1.730; 5.60 −7.172; 6.10 −1.826; 6.60 3.141; 7.10 3.996; 7.60 4.161; 8.10 4.198; 8.60 4.208; 9.10 4.210; 9.60 4.210; 10.10 4.210; 10.60 4.209; 11.10 4.208; 11.60 4.207; 12.10 4.206; 12.60 4.205; 13.10 4.205
```

The vacuum level, read 1.5 Å from the cell's edge, is 5.525 eV below the slab and 4.206 above it. It changes by 0.002 eV over the next 0.7 Å inward.

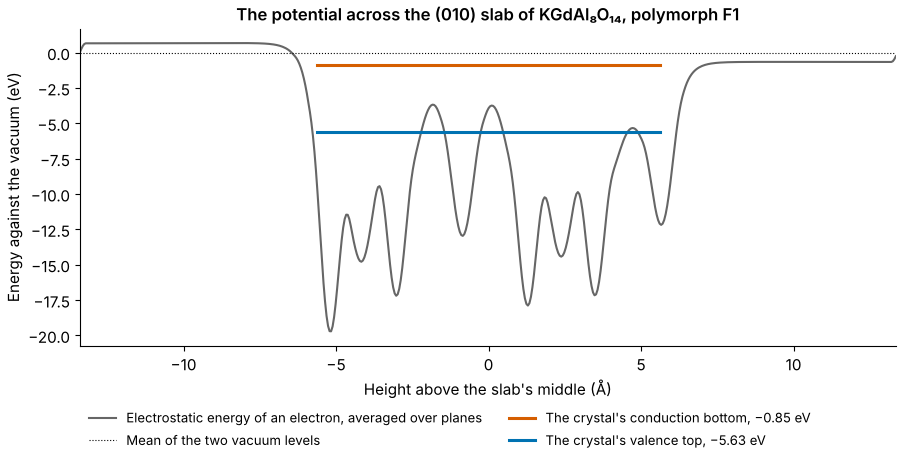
The potential across the (010) slab in r²SCAN+rVV10+U, with the crystal's band edges placed on it. The step at the cell's edge is the dipole correction.

VASP printed the potential at each atom's core, and the levels at the k-points of the slab's highest filled one and its lowest empty one:

```
 average (electrostatic) potential at core
       1-122.2886       2-122.0951       3-122.2226       4-122.2522       5-122.1803
       6-122.4129       7-122.1670       8-122.0836       9-122.4202      10-122.1813
      11-122.4470      12-122.4967      13-123.0304      14-123.2031      15-122.7516
      16-122.5944      17-122.2770      18-122.6947      19-122.1694      20-122.3883
      21-122.4318      22-122.2213      23-122.8984      24-122.3303      25-122.6735
      26-122.8906      27-121.8992      28-121.8779      29 -81.1947      30 -81.3729
      31 -80.5467      32 -80.4000      33 -80.5857      34 -80.6071      35 -80.6500
      36 -80.5439      37 -80.6043      38 -80.8043      39 -80.8876      40 -80.7577
      41 -80.7425      42 -80.9654      43 -80.7121      44 -80.5373      45 -84.3990
      46 -85.5396      47 -90.9512      48 -90.2283

 spin component 1
 k-point     4 :       0.3333    0.5000    0.0000
  band No.  band energies     occupation 
    140      -0.8606      1.00000
    141      -0.8140      1.00000
    142      -0.6854      1.00000
    143       3.9898      0.00000
    144       4.4870      0.00000
    145       4.6370      0.00000

 spin component 1
 k-point     1 :       0.0000    0.0000    0.0000
  band No.  band energies     occupation 
    140      -0.8460      1.00000
    141      -0.7834      1.00000
    142      -0.7149      1.00000
    143       3.2800      0.00000
    144       3.9564      0.00000
    145       4.3857      0.00000
```

The potential at each atom's core, in eV, is compared with that at the same site of the crystal. The atoms marked as inner give the shift between the two zeros, and the others show how far the face's influence reaches.

| Atom | Height (Å) | In the slab | In the crystal | Shift | Inner |
| --- | --- | --- | --- | --- | --- |
| Al 30 | −5.43 | −81.373 | −75.504 | −5.868 |  |
| Al 29 | −5.41 | −81.195 | −75.250 | −5.944 |  |
| O 2 | −5.23 | −122.095 | −117.189 | −4.906 |  |
| O 3 | −5.20 | −122.223 | −116.981 | −5.242 |  |
| O 1 | −5.18 | −122.289 | −117.410 | −4.879 |  |
| O 5 | −5.18 | −122.180 | −116.839 | −5.341 |  |
| O 4 | −5.17 | −122.252 | −117.316 | −4.936 |  |
| O 6 | −5.12 | −122.413 | −117.149 | −5.264 |  |
| Al 31 | −4.20 | −80.547 | −75.503 | −5.043 |  |
| Al 32 | −4.18 | −80.400 | −75.337 | −5.063 |  |
| Al 33 | −4.14 | −80.586 | −75.337 | −5.249 |  |
| Al 34 | −4.11 | −80.607 | −75.503 | −5.104 |  |
| O 8 | −3.15 | −122.084 | −116.839 | −5.245 |  |
| O 7 | −3.11 | −122.167 | −117.149 | −5.018 |  |
| O 10 | −3.08 | −122.181 | −116.981 | −5.200 |  |
| O 9 | −3.03 | −122.420 | −117.316 | −5.104 |  |
| O 11 | −3.02 | −122.447 | −117.189 | −5.258 |  |
| O 12 | −2.95 | −122.497 | −117.410 | −5.087 |  |
| Al 35 | −2.57 | −80.650 | −75.504 | −5.146 | yes |
| Al 36 | −2.56 | −80.544 | −75.250 | −5.294 | yes |
| O 13 | −0.85 | −123.030 | −117.619 | −5.411 | yes |
| O 14 | −0.85 | −123.203 | −117.929 | −5.274 | yes |
| K 45 | −0.85 | −84.399 | −79.056 | −5.343 | yes |
| Gd 47 | −0.85 | −90.951 | −85.591 | −5.361 | yes |
| Al 37 | 0.85 | −80.604 | −75.250 | −5.354 | yes |
| Al 38 | 0.86 | −80.804 | −75.504 | −5.300 | yes |
| O 15 | 1.24 | −122.752 | −117.410 | −5.342 | yes |
| O 16 | 1.26 | −122.594 | −117.189 | −5.405 | yes |
| O 17 | 1.31 | −122.277 | −116.981 | −5.296 | yes |
| O 18 | 1.32 | −122.695 | −117.316 | −5.378 | yes |
| O 19 | 1.40 | −122.169 | −116.839 | −5.330 | yes |
| O 20 | 1.40 | −122.388 | −117.149 | −5.239 | yes |
| Al 39 | 2.29 | −80.888 | −75.503 | −5.384 | yes |
| Al 40 | 2.34 | −80.758 | −75.337 | −5.421 | yes |
| Al 41 | 2.43 | −80.743 | −75.337 | −5.406 | yes |
| Al 42 | 2.48 | −80.965 | −75.503 | −5.462 | yes |
| O 22 | 3.39 | −122.221 | −116.839 | −5.382 |  |
| O 21 | 3.40 | −122.432 | −117.149 | −5.283 |  |
| O 23 | 3.42 | −122.898 | −117.316 | −5.582 |  |
| O 25 | 3.48 | −122.674 | −117.189 | −5.485 |  |
| O 24 | 3.49 | −122.330 | −116.981 | −5.349 |  |
| O 26 | 3.54 | −122.891 | −117.410 | −5.481 |  |
| Al 44 | 4.00 | −80.537 | −75.250 | −5.287 |  |
| Al 43 | 4.02 | −80.712 | −75.504 | −5.208 |  |
| Gd 48 | 5.34 | −90.228 | −85.591 | −4.638 |  |
| O 27 | 5.69 | −121.899 | −117.619 | −4.280 |  |
| O 28 | 5.70 | −121.878 | −117.929 | −3.949 |  |
| K 46 | 5.73 | −85.540 | −79.056 | −6.484 |  |

The 18 inner atoms' mean shift is −5.341 eV, with a scatter of 0.059 about a slope that, if it went on, would drop 0.16 eV from the middle to a side.

So the crystal's valence top lies at 4.581 + (−5.341) = −0.760 eV on the slab's zero. The ionisation energy is 4.866 − (−0.760) = 5.626 eV, as the mean of 6.29 below and 4.97 above. The electron affinity is that less the gap, 5.626 − 4.772 = 0.854 eV.

To test the mesh, the slab's starting geometry is run on 3×2×1 and on 4×3×1. The cores' potentials and the planar averages, on each in turn:

```
 average (electrostatic) potential at core
       1-122.1254       2-121.9466       3-122.0822       4-122.0868       5-122.0398
       6-122.2508       7-122.0548       8-121.9625       9-122.3257      10-122.0706
      11-122.3560      12-122.4121      13-123.0410      14-123.2197      15-122.7681
      16-122.6020      17-122.2803      18-122.7005      19-122.1700      20-122.3874
      21-122.4813      22-122.2434      23-122.9557      24-122.3835      25-122.6947
      26-122.9367      27-122.0554      28-122.0959      29 -81.1044      30 -81.2358
      31 -80.4416      32 -80.2947      33 -80.4788      34 -80.4893      35 -80.5855
      36 -80.4849      37 -80.6074      38 -80.8125      39 -80.9397      40 -80.7804
      41 -80.7766      42 -80.9944      43 -80.8501      44 -80.6423      45 -84.3881
      46 -85.7377      47 -90.9721      48 -90.3701

−11.90 5.653; −10.40 5.655; −8.90 5.659; −7.40 5.624; −5.90 1.024; −4.40 −8.604; −2.90 −11.072; −1.40 −1.278; 0.10 1.113; 1.60 −8.549; 3.10 −6.491; 4.60 −0.956; 6.10 −2.723; 7.60 4.019; 9.10 4.069; 10.60 4.067; 12.10 4.066

 average (electrostatic) potential at core
       1-122.1216       2-121.9424       3-122.0784       4-122.0829       5-122.0358
       6-122.2473       7-122.0537       8-121.9613       9-122.3257      10-122.0694
      11-122.3560      12-122.4121      13-123.0468      14-123.2260      15-122.7802
      16-122.6138      17-122.2934      18-122.7123      19-122.1830      20-122.4005
      21-122.4957      22-122.2578      23-122.9696      24-122.3981      25-122.7090
      26-122.9514      27-122.0701      28-122.1106      29 -81.0976      30 -81.2292
      31 -80.4377      32 -80.2903      33 -80.4747      34 -80.4851      35 -80.5866
      36 -80.4857      37 -80.6192      38 -80.8242      39 -80.9540      40 -80.7946
      41 -80.7910      42 -81.0085      43 -80.8654      44 -80.6577      45 -84.3951
      46 -85.7528      47 -90.9786      48 -90.3851

−11.90 5.678; −10.40 5.678; −8.90 5.678; −7.40 5.638; −5.90 1.031; −4.40 −8.599; −2.90 −11.071; −1.40 −1.283; 0.10 1.103; 1.60 −8.560; 3.10 −6.505; 4.60 −0.970; 6.10 −2.737; 7.60 4.006; 9.10 4.059; 10.60 4.060; 12.10 4.059
```

The vacuum level less the inner cores' mean is 4.859 − (−100.139) = 104.998 eV on the first, and 4.869 − (−100.150) = 105.019 on the second.

At each point of the relaxation the driver returned the mean vacuum level and the held cores' mean potential, in eV.

| Point | Vacuum | Cores | Difference |
| --- | --- | --- | --- |
| 1 | 4.860 | −100.139 | 104.999 |
| 2 | 4.866 | −100.134 | 105.000 |

For both energies the error in eV is 0.059 for the inner cores' scatter, 0.155 for the field inside, 0.001 for the last step of the relaxation and 0.021 for the mesh, which combine as √(0.059² + 0.155² + 0.001² + 0.021²) = 0.167. The slab's highest filled level lies 0.07 eV above the crystal's valence top. Within the atoms' spheres it is 98% O p, with 96% on the 62% of the atoms that lie within 2.5 Å of the outermost. The slab's lowest empty level lies 0.73 eV below the crystal's conduction bottom. Within the atoms' spheres it is 34% K s, 22% O p and 21% O s, with 92% on the 62% of the atoms that lie within 2.5 Å of the outermost.

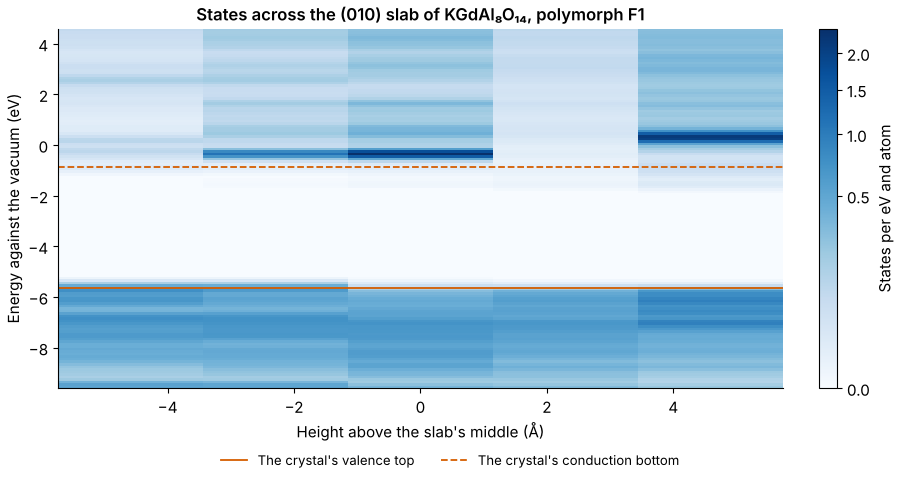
The density of states in slices across the (010) slab in r²SCAN+rVV10+U, counting only what lies within the atoms' spheres, with each atom shared between its two nearest slices. It comes from a 3×2×1 mesh with each level broadened by a Gaussian of 0.1 eV, so edges are blurred and a wide band can show false dips. The colour scale is stretched at its low end, so that faint states show.

These are the states per eV and atom near the edges, by slices of height in Å. Energies are in eV from the crystal's valence top.

| Energy | −5.7 to −3.4 | −3.4 to −1.1 | −1.1 to 1.1 | 1.1 to 3.4 | 3.4 to 5.7 |
| --- | --- | --- | --- | --- | --- |
| −2.33 | 0.427 | 0.403 | 0.511 | 0.449 | 0.383 |
| −2.13 | 0.502 | 0.444 | 0.584 | 0.524 | 0.431 |
| −1.93 | 0.636 | 0.665 | 0.652 | 0.541 | 0.441 |
| −1.73 | 0.586 | 0.650 | 0.664 | 0.593 | 0.548 |
| −1.53 | 0.605 | 0.671 | 0.677 | 0.639 | 0.782 |
| −1.33 | 0.738 | 0.734 | 0.689 | 0.652 | 0.916 |
| −1.13 | 0.716 | 0.691 | 0.528 | 0.489 | 0.647 |
| −0.93 | 0.372 | 0.399 | 0.524 | 0.556 | 0.824 |
| −0.73 | 0.468 | 0.419 | 0.423 | 0.495 | 0.722 |
| −0.53 | 0.682 | 0.518 | 0.467 | 0.590 | 0.952 |
| −0.33 | 0.594 | 0.467 | 0.396 | 0.510 | 0.787 |
| −0.13 | 0.764 | 0.621 | 0.294 | 0.391 | 0.667 |
| 0.07 | 0.446 | 0.422 | 0.060 | 0.055 | 0.072 |
| 0.27 | 0.026 | 0.025 | 0.002 | 0.001 | 0.001 |
| 0.47 | 0.000 | 0.000 | 0.000 | 0.000 | 0.000 |
| 0.67 | 0.000 | 0.000 | 0.000 | 0.000 | 0.000 |
| 0.87 | 0.000 | 0.000 | 0.000 | 0.000 | 0.000 |
| 3.27 | 0.000 | 0.000 | 0.000 | 0.000 | 0.000 |
| 3.47 | 0.000 | 0.000 | 0.000 | 0.000 | 0.000 |
| 3.67 | 0.000 | 0.000 | 0.000 | 0.000 | 0.000 |
| 3.87 | 0.000 | 0.000 | 0.000 | 0.000 | 0.003 |
| 4.07 | 0.000 | 0.000 | 0.001 | 0.002 | 0.018 |
| 4.27 | 0.000 | 0.000 | 0.000 | 0.001 | 0.010 |
| 4.47 | 0.001 | 0.000 | 0.001 | 0.003 | 0.031 |
| 4.67 | 0.014 | 0.008 | 0.010 | 0.005 | 0.062 |
| 4.87 | 0.007 | 0.009 | 0.016 | 0.004 | 0.061 |
| 5.07 | 0.026 | 0.242 | 0.505 | 0.005 | 0.038 |
| 5.27 | 0.069 | 1.130 | 2.389 | 0.010 | 0.066 |
| 5.47 | 0.088 | 0.282 | 0.582 | 0.007 | 0.177 |
| 5.67 | 0.058 | 0.076 | 0.145 | 0.013 | 0.537 |
| 5.87 | 0.104 | 0.096 | 0.178 | 0.019 | 2.046 |
| 6.07 | 0.023 | 0.209 | 0.405 | 0.031 | 1.480 |
| 6.27 | 0.012 | 0.183 | 0.359 | 0.029 | 0.381 |
| 6.47 | 0.009 | 0.107 | 0.210 | 0.025 | 0.223 |
| 6.67 | 0.010 | 0.094 | 0.180 | 0.020 | 0.185 |
| 6.87 | 0.014 | 0.099 | 0.181 | 0.026 | 0.215 |
| 7.07 | 0.017 | 0.107 | 0.199 | 0.033 | 0.245 |

### The hybrid's correction

A semilocal functional usually puts a crystal's filled levels too high and its gap too narrow. The effect of the hybrid HSE06 is found on a thin slab of 48 atoms cut on (011) and relaxed in PET-OMat, and on the crystal. Each is run in both functionals at one geometry, cutoff (500 eV) and mesh, so that those errors cancel. The slab gives the move of the valence top against the vacuum, and the crystal the change of the gap. The hybrid has no U.

The thin slab in r²SCAN+rVV10+U, with its cycles, its levels at the two edges and its planar average:

```
       N       E                     dE             d eps       ncg     rms          rms(c)
DAV:   1    -0.507086083201E+03   -0.50709E+03   -0.11358E+01  2190   0.136E+01    0.535E+01
DAV:   2    -0.507093442186E+03   -0.73590E-02   -0.81964E-01  2685   0.421E+00    0.343E+01
DAV:   3    -0.507032150644E+03    0.61292E-01   -0.30711E-01  2715   0.260E+00    0.163E+01
DAV:   4    -0.507029300717E+03    0.28499E-02   -0.60361E-02  2565   0.118E+00    0.174E+01
DAV:   5    -0.507023265468E+03    0.60352E-02   -0.70111E-02  2475   0.116E+00    0.517E+00
DAV:   6    -0.507021600057E+03    0.16654E-02   -0.17420E-02  2535   0.631E-01    0.290E+00
DAV:   7    -0.507021697586E+03   -0.97529E-04   -0.19621E-03  2670   0.132E-01    0.259E+00
DAV:   8    -0.507021750123E+03   -0.52537E-04   -0.34394E-04  2655   0.624E-02    0.252E+00
DAV:   9    -0.507022053471E+03   -0.30335E-03   -0.43750E-04  2340   0.101E-01    0.278E+00
DAV:  10    -0.507022326093E+03   -0.27262E-03   -0.32496E-04  2550   0.753E-02    0.260E+00
DAV:  11    -0.507022551099E+03   -0.22501E-03   -0.26320E-04  2160   0.614E-02    0.226E+00
DAV:  12    -0.507022612771E+03   -0.61672E-04   -0.79638E-05  1890   0.329E-02    0.230E+00
DAV:  13    -0.507022654717E+03   -0.41946E-04   -0.38552E-05  1425   0.219E-02    0.231E+00
DAV:  14    -0.507022787479E+03   -0.13276E-03   -0.43961E-05  1620   0.194E-02    0.232E+00
DAV:  15    -0.507022889008E+03   -0.10153E-03   -0.10430E-04  1665   0.279E-02    0.233E+00
DAV:  16    -0.507023022137E+03   -0.13313E-03   -0.58457E-05  1725   0.224E-02    0.231E+00
DAV:  17    -0.507023109519E+03   -0.87382E-04   -0.32861E-05  1410   0.201E-02    0.237E+00
DAV:  18    -0.507023125280E+03   -0.15761E-04   -0.38440E-05  1500   0.186E-02    0.239E+00
DAV:  19    -0.507023160578E+03   -0.35298E-04   -0.18596E-05  1395   0.159E-02    0.241E+00
DAV:  20    -0.507023204536E+03   -0.43958E-04   -0.53287E-06  1485   0.128E-02    0.242E+00
DAV:  21    -0.507023227835E+03   -0.23299E-04   -0.33994E-06  1170   0.907E-03    0.243E+00
DAV:  22    -0.507023266161E+03   -0.38326E-04   -0.29469E-06  1245   0.900E-03    0.245E+00
DAV:  23    -0.507023301357E+03   -0.35196E-04   -0.21296E-06  1290   0.735E-03    0.246E+00
DAV:  24    -0.507023269514E+03    0.31843E-04   -0.13673E-06  1170   0.717E-03    0.245E+00
DAV:  25    -0.507023287315E+03   -0.17801E-04   -0.85375E-07  1185   0.458E-03    0.246E+00
DAV:  26    -0.507023267025E+03    0.20290E-04   -0.17575E-06  1170   0.736E-03    0.243E+00
DAV:  27    -0.507023229079E+03    0.37946E-04   -0.15167E-06  1485   0.578E-03    0.242E+00
DAV:  28    -0.507023157393E+03    0.71687E-04   -0.24131E-06  1170   0.791E-03    0.238E+00
DAV:  29    -0.507023022878E+03    0.13451E-03   -0.99711E-06  1290   0.152E-02    0.229E+00
DAV:  30    -0.507022869719E+03    0.15316E-03   -0.27173E-05  1560   0.206E-02    0.216E+00
DAV:  31    -0.507022523285E+03    0.34643E-03   -0.96619E-05  2055   0.398E-02    0.190E+00
DAV:  32    -0.507022373933E+03    0.14935E-03   -0.24506E-05  1575   0.310E-02    0.169E+00
DAV:  33    -0.507022065420E+03    0.30851E-03   -0.11336E-04  2145   0.417E-02    0.134E+00
DAV:  34    -0.507022049469E+03    0.15950E-04   -0.13908E-05  1425   0.195E-02    0.127E+00
DAV:  35    -0.507022163198E+03   -0.11373E-03   -0.65285E-05  1695   0.339E-02    0.990E-01
DAV:  36    -0.507022273956E+03   -0.11076E-03   -0.87981E-05  2085   0.409E-02    0.624E-01
DAV:  37    -0.507022358442E+03   -0.84485E-04   -0.34280E-05  1560   0.311E-02    0.406E-01
DAV:  38    -0.507022493185E+03   -0.13474E-03   -0.42373E-05  1575   0.227E-02    0.262E-01
DAV:  39    -0.507022603343E+03   -0.11016E-03   -0.14858E-05  1365   0.183E-02    0.174E-01
DAV:  40    -0.507022763686E+03   -0.16034E-03   -0.13465E-05  1320   0.180E-02    0.847E-02
DAV:  41    -0.507022832672E+03   -0.68986E-04   -0.11500E-05  1425   0.170E-02    0.353E-02
DAV:  42    -0.507022850436E+03   -0.17763E-04   -0.79420E-06  1380   0.146E-02    0.138E-02
DAV:  43    -0.507022856900E+03   -0.64645E-05   -0.48778E-06  1425   0.121E-02
   1 F= -.50702286E+03 E0= -.50702286E+03  d E =-.753434E-28  mag=    14.0000

 spin component 1
 k-point     2 :       0.3333    0.0000    0.0000
  band No.  band energies     occupation 
    140      -2.9359      1.00000
    141      -2.7754      1.00000
    142      -2.7341      1.00000
    143       1.7222      0.00000
    144       2.1565      0.00000
    145       2.3001      0.00000

 spin component 1
 k-point     1 :       0.0000    0.0000    0.0000
  band No.  band energies     occupation 
    140      -2.9338      1.00000
    141      -2.7586      1.00000
    142      -2.7360      1.00000
    143       0.7123      0.00000
    144       1.6643      0.00000
    145       1.9429      0.00000

−10.29 3.981; −9.79 3.981; −9.29 3.981; −8.79 3.981; −8.29 3.981; −7.79 3.981; −7.29 3.981; −6.79 3.980; −6.29 3.979; −5.79 3.971; −5.29 3.934; −4.79 3.741; −4.29 2.595; −3.79 0.525; −3.29 −2.899; −2.79 −7.951; −2.29 −10.594; −1.79 −8.602; −1.29 −9.237; −0.79 −8.706; −0.29 −4.210; 0.21 −3.698; 0.71 −8.152; 1.21 −9.468; 1.71 −8.555; 2.21 −10.456; 2.71 −8.687; 3.21 −3.680; 3.71 0.146; 4.21 2.262; 4.71 3.672; 5.21 3.921; 5.71 3.969; 6.21 3.978; 6.71 3.980; 7.21 3.981; 7.71 3.981; 8.21 3.981; 8.71 3.981; 9.21 3.981; 9.71 3.981; 10.21 3.981
```

The crystal in r²SCAN+rVV10+U:

```
       N       E                     dE             d eps       ncg     rms          rms(c)
DAV:   1    -0.522827677919E+03   -0.52283E+03   -0.10881E+01  4470   0.141E+01    0.522E+01
DAV:   2    -0.522783129810E+03    0.44548E-01   -0.10210E+00  5115   0.583E+00    0.294E+01
DAV:   3    -0.522679906397E+03    0.10322E+00   -0.45765E-01  5370   0.395E+00    0.135E+01
DAV:   4    -0.522682857123E+03   -0.29507E-02   -0.64898E-02  4815   0.782E-01    0.165E+01
DAV:   5    -0.522716879195E+03   -0.34022E-01   -0.92214E-02  5265   0.153E+00    0.425E+01
DAV:   6    -0.522738789637E+03   -0.21910E-01   -0.10126E-01  4725   0.226E+00    0.122E+01
DAV:   7    -0.522677841006E+03    0.60949E-01   -0.13884E-01  5400   0.243E+00    0.165E+01
DAV:   8    -0.522675506308E+03    0.23347E-02   -0.35050E-02  5115   0.102E+00    0.600E+00
DAV:   9    -0.522675807569E+03   -0.30126E-03   -0.34722E-03  5100   0.193E-01    0.383E+00
DAV:  10    -0.522675738290E+03    0.69279E-04   -0.32546E-04  5445   0.879E-02    0.225E+00
DAV:  11    -0.522675656369E+03    0.81921E-04   -0.37313E-04  4905   0.142E-01    0.158E-01
DAV:  12    -0.522675632581E+03    0.23788E-04   -0.99909E-05  4470   0.361E-02    0.485E-01
DAV:  13    -0.522675613229E+03    0.19352E-04   -0.14769E-05  2790   0.364E-02    0.441E-01
DAV:  14    -0.522675609729E+03    0.35001E-05   -0.58038E-06  2100   0.173E-02
   1 F= -.52267561E+03 E0= -.52267561E+03  d E =-.636763E-15  mag=    14.0000

 spin component 1
 k-point     4 :       0.3333    0.5000    0.0000
  band No.  band energies     occupation 
    140       4.2467      1.00000
    141       4.4638      1.00000
    142       4.5365      1.00000
    143       9.7857      0.00000
    144       9.8388      0.00000
    145      10.3498      0.00000

 spin component 1
 k-point     1 :       0.0000    0.0000    0.0000
  band No.  band energies     occupation 
    140       4.3531      1.00000
    141       4.3605      1.00000
    142       4.4307      1.00000
    143       9.3535      0.00000
    144       9.7357      0.00000
    145      10.2805      0.00000
```

The thin slab in HSE06, with its cycles, its levels at the two edges and its planar average:

```
       N       E                     dE             d eps       ncg     rms          rms(c)
DAV:   1    -0.453312106105E+03   -0.45331E+03   -0.11290E+01  2300   0.296E+01    0.247E+01
DAV:   2    -0.453594118529E+03   -0.28201E+00   -0.22188E+00  2640   0.649E+00    0.293E+01
DAV:   3    -0.453625187865E+03   -0.31069E-01   -0.14387E-01  2680   0.136E+00    0.322E+01
DAV:   4    -0.453627104682E+03   -0.19168E-02   -0.21012E-02  2980   0.540E-01    0.350E+01
DAV:   5    -0.453599978502E+03    0.27126E-01   -0.36206E-02  2700   0.116E+00    0.408E+01
DAV:   6    -0.453514895006E+03    0.85083E-01   -0.10831E-01  2640   0.211E+00    0.301E+01
DAV:   7    -0.453516533294E+03   -0.16383E-02   -0.38238E-02  2580   0.583E-01    0.284E+01
DAV:   8    -0.453511465171E+03    0.50681E-02   -0.58250E-03  2740   0.525E-01    0.206E+01
DAV:   9    -0.453507575081E+03    0.38901E-02   -0.70962E-02  2500   0.145E+00    0.122E+01
DAV:  10    -0.453505340605E+03    0.22345E-02   -0.10791E-02  2340   0.628E-01    0.196E+00
DAV:  11    -0.453505031544E+03    0.30906E-03   -0.25161E-03  2820   0.216E-01    0.123E+00
DAV:  12    -0.453505281904E+03   -0.25036E-03   -0.22607E-04  2320   0.590E-02    0.208E+00
DAV:  13    -0.453505161048E+03    0.12086E-03   -0.31732E-04  2560   0.116E-01    0.673E-01
DAV:  14    -0.453505188496E+03   -0.27448E-04   -0.28981E-04  2600   0.852E-02    0.343E-01
DAV:  15    -0.453505198659E+03   -0.10164E-04   -0.88813E-05  2560   0.365E-02    0.194E-01
DAV:  16    -0.453505212732E+03   -0.14073E-04   -0.43991E-05  2280   0.253E-02    0.237E-01
DAV:  17    -0.453505237650E+03   -0.24918E-04   -0.81746E-06  1580   0.145E-02    0.254E-01
DAV:  18    -0.453505276004E+03   -0.38355E-04   -0.48866E-06  1360   0.199E-02    0.432E-02
DAV:  19    -0.453505297462E+03   -0.21458E-04   -0.99283E-06  1680   0.152E-02    0.518E-02
DAV:  20    -0.453505309322E+03   -0.11860E-04   -0.55891E-06  1480   0.998E-03    0.232E-02
DAV:  21    -0.453505319171E+03   -0.98485E-05   -0.25297E-06  1420   0.841E-03    0.470E-02
DAV:  22    -0.453505334179E+03   -0.15008E-04   -0.15596E-06  1360   0.915E-03    0.159E-02
DAV:  23    -0.453505344600E+03   -0.10422E-04   -0.16560E-06  1480   0.615E-03    0.217E-02
DAV:  24    -0.453505352691E+03   -0.80905E-05   -0.12729E-06  1380   0.579E-03    0.142E-02
DAV:  25    -0.453505360186E+03   -0.74951E-05   -0.12432E-06  1320   0.494E-03    0.980E-03
DAV:  26    -0.453505362962E+03   -0.27759E-05   -0.88003E-07  1420   0.472E-03
   1 F= -.45350536E+03 E0= -.45350536E+03  d E =-.649202E-49  mag=    14.0000

 spin component 1
 k-point     1 :       0.0000    0.0000    0.0000
  band No.  band energies     occupation 
    140      -3.7077      1.00000
    141      -3.5371      1.00000
    142      -3.5099      1.00000
    143       0.9484      0.00000
    144       1.9156      0.00000
    145       2.1318      0.00000

−10.29 3.958; −9.79 3.958; −9.29 3.958; −8.79 3.958; −8.29 3.958; −7.79 3.958; −7.29 3.958; −6.79 3.957; −6.29 3.955; −5.79 3.948; −5.29 3.911; −4.79 3.719; −4.29 2.575; −3.79 0.513; −3.29 −2.888; −2.79 −7.911; −2.29 −10.542; −1.79 −8.546; −1.29 −9.173; −0.79 −8.654; −0.29 −4.182; 0.21 −3.669; 0.71 −8.102; 1.21 −9.404; 1.71 −8.493; 2.21 −10.398; 2.71 −8.644; 3.21 −3.664; 3.71 0.139; 4.21 2.244; 4.71 3.650; 5.21 3.898; 5.71 3.945; 6.21 3.955; 6.71 3.957; 7.21 3.957; 7.71 3.958; 8.21 3.958; 8.71 3.958; 9.21 3.958; 9.71 3.958; 10.21 3.958
```

The crystal in HSE06:

```
       N       E                     dE             d eps       ncg     rms          rms(c)
DAV:   1    -0.466221866701E+03   -0.46622E+03   -0.98816E+00  4940   0.223E+01    0.257E+01
DAV:   2    -0.466398229144E+03   -0.17636E+00   -0.14836E+00  5220   0.588E+00    0.319E+01
DAV:   3    -0.466425700953E+03   -0.27472E-01   -0.11931E-01  5360   0.126E+00    0.350E+01
DAV:   4    -0.466376763395E+03    0.48938E-01   -0.29237E-02  5800   0.147E+00    0.345E+01
DAV:   5    -0.466316573602E+03    0.60190E-01   -0.70802E-02  5220   0.247E+00    0.306E+01
DAV:   6    -0.466295298626E+03    0.21275E-01   -0.53850E-02  5560   0.165E+00    0.196E+01
DAV:   7    -0.466299627452E+03   -0.43288E-02   -0.22782E-02  4420   0.404E-01    0.203E+01
DAV:   8    -0.466299150479E+03    0.47697E-03   -0.69404E-03  5520   0.642E-01    0.175E+01
DAV:   9    -0.466299762686E+03   -0.61221E-03   -0.59307E-03  5080   0.305E-01    0.161E+01
DAV:  10    -0.466301661370E+03   -0.18987E-02   -0.10296E-03  5320   0.265E-01    0.143E+01
DAV:  11    -0.466301617847E+03    0.43523E-04   -0.11250E-03  4140   0.136E-01    0.103E+01
DAV:  12    -0.466299741264E+03    0.18766E-02   -0.14253E-03  5220   0.300E-01    0.991E+00
DAV:  13    -0.466296585398E+03    0.31559E-02   -0.45421E-03  5140   0.487E-01    0.832E+00
DAV:  14    -0.466294949332E+03    0.16361E-02   -0.13849E-03  5460   0.228E-01    0.698E+00
DAV:  15    -0.466295160481E+03   -0.21115E-03   -0.27481E-04  5120   0.535E-02    0.686E+00
DAV:  16    -0.466295970358E+03   -0.80988E-03   -0.82653E-05  5120   0.959E-02    0.731E+00
DAV:  17    -0.466292241412E+03    0.37289E-02   -0.24028E-03  4900   0.464E-01    0.515E+00
DAV:  18    -0.466289694430E+03    0.25470E-02   -0.65878E-03  5220   0.609E-01    0.209E+00
DAV:  19    -0.466289813861E+03   -0.11943E-03   -0.40354E-03  5320   0.351E-01    0.616E-01
DAV:  20    -0.466290090035E+03   -0.27617E-03   -0.11133E-03  5700   0.174E-01    0.112E+00
DAV:  21    -0.466290059666E+03    0.30369E-04   -0.15391E-04  5240   0.459E-02    0.116E+00
DAV:  22    -0.466289954025E+03    0.10564E-03   -0.88045E-05  5000   0.587E-02    0.899E-01
DAV:  23    -0.466289898823E+03    0.55202E-04   -0.10491E-04  5340   0.719E-02    0.594E-01
DAV:  24    -0.466289894459E+03    0.43634E-05   -0.42028E-05  4640   0.286E-02
   1 F= -.46628989E+03 E0= -.46628989E+03  d E =-.163378E-33  mag=    14.0000

 spin component 1
 k-point     4 :       0.3333    0.5000    0.0000
  band No.  band energies     occupation 
    140       3.3909      1.00000
    141       3.6172      1.00000
    142       3.7018      1.00000
    143      10.2369      0.00000
    144      10.2903      0.00000
    145      10.8189      0.00000

 spin component 1
 k-point     1 :       0.0000    0.0000    0.0000
  band No.  band energies     occupation 
    140       3.5179      1.00000
    141       3.5405      1.00000
    142       3.6005      1.00000
    143       9.7713      0.00000
    144      10.2147      0.00000
    145      10.7742      0.00000
```

| eV | r²SCAN+rVV10+U | HSE06 |
| --- | --- | --- |
| Slab (3×1×1): vacuum level | 3.981 | 3.958 |
| Slab: highest filled level | −2.734 | −3.510 |
| Slab: their difference | 6.715 | 7.468 |
| Crystal (3×2×1): highest filled level | 4.537 | 3.702 |
| Crystal: lowest empty level | 9.354 | 9.771 |
| Crystal: gap on that mesh | 4.817 | 6.069 |

HSE06 changes the ionisation energy by 7.468 − 6.715 = +0.753 eV, and the gap by +1.252 eV, to 6.02. The electron affinity therefore changes by −0.499 eV. These changes are applied to every face, which assumes that the thin slab's levels respond as the crystal's do. As a test, the thin slab's own gap goes from 3.446 to 4.458 eV, a change that differs from the crystal's by 0.240 eV. That is taken as the error of the shift, though it tests the gap and not the valence top alone.

### The alignment

| Face | Ionisation energy, r²SCAN+rVV10+U (eV) | Electron affinity (eV) | Ionisation energy, shifted by HSE06 (eV) | Electron affinity (eV) |
| --- | --- | --- | --- | --- |
| (010) | 5.63 | 0.85 | 6.38 | 0.35 |

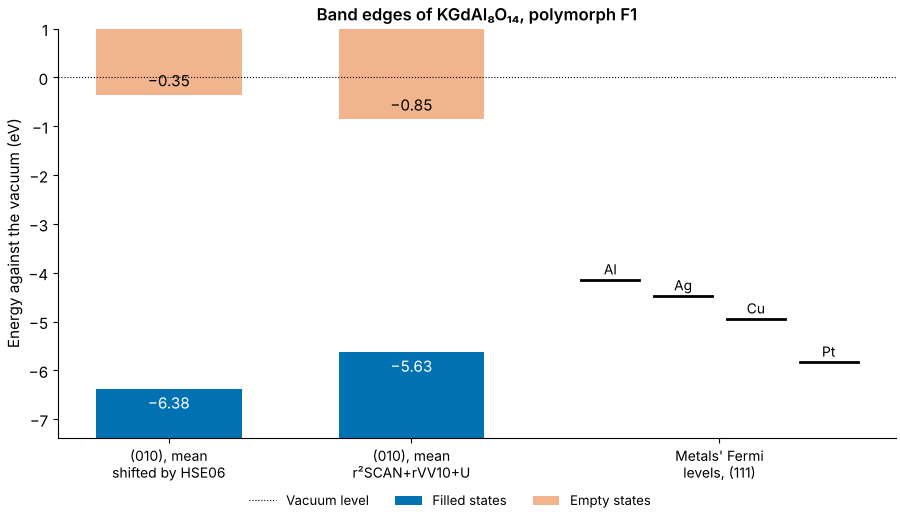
The band edges against the vacuum, face by face, beside the Fermi levels of metals as calculated in r²SCAN+rVV10. A mean is that of a slab's two unlike sides.

In r²SCAN+rVV10+U the (010) slab has an empty level 0.73 eV below the conduction bottom, with 92% of it on the outer 50% of the atoms.

By the Schottky–Mott rule a metal of work function Φ has a barrier of Φ less the affinity for electrons, and of the ionisation energy less Φ for holes. A negative barrier means that carriers spill in. Real interfaces have states of their own, which draw the barriers toward a common value. The metals' work functions come from (111) slabs, calculated in r²SCAN+rVV10 by the same method. For each, the Fermi level and the planar average were:

```
Al, 9 layers, 20×20×1 mesh

 E-fermi :   4.0038     XC(G=0):  -7.6679     alpha+bet : -9.9940

−14.64 8.146; −13.14 8.146; −11.64 8.032; −10.14 3.371; −8.64 −3.695; −7.14 −11.490; −5.64 3.044; −4.14 −6.661; −2.64 −9.401; −1.14 3.188; 0.36 −9.142; 1.86 −6.858; 3.36 3.047; 4.86 −11.383; 6.36 −4.547; 7.86 2.814; 9.36 −13.411; 10.86 7.278; 12.36 8.130; 13.86 8.147; 15.36 8.145
```

So Al has 8.146 − (4.004) = 4.14 eV.

```
Ag, 9 layers, 20×20×1 mesh

 E-fermi :   3.0705     XC(G=0):  -8.9833     alpha+bet : -6.3007

−15.12 7.538; −13.62 7.537; −12.12 7.489; −10.62 5.384; −9.12 −10.134; −7.62 −4.396; −6.12 2.654; −4.62 −13.264; −3.12 0.235; −1.62 −0.237; −0.12 −13.071; 1.38 2.918; 2.88 −5.026; 4.38 −9.917; 5.88 3.656; 7.38 −9.875; 8.88 −4.741; 10.38 3.585; 11.88 7.450; 13.38 7.536; 14.88 7.538
```

So Ag has 7.538 − (3.070) = 4.47 eV.

```
Cu, 10 layers, 22×22×1 mesh

 E-fermi :   1.7365     XC(G=0):  -9.4817     alpha+bet : -7.3724

−14.81 6.679; −13.31 6.674; −11.81 6.627; −10.31 4.255; −8.81 −5.879; −7.31 −8.695; −5.81 −1.137; −4.31 0.255; −2.81 −7.567; −1.31 −7.301; 0.19 0.661; 1.69 −1.623; 3.19 −9.003; 4.69 −5.147; 6.19 1.355; 7.69 −3.765; 9.19 −9.046; 10.69 5.743; 12.19 6.656; 13.69 6.675; 15.19 6.680
```

So Cu has 6.679 − (1.736) = 4.94 eV.

```
Pt, 9 layers, 20×20×1 mesh

 E-fermi :   4.3449     XC(G=0): -10.1580     alpha+bet : -9.2344

−14.69 10.172; −13.19 10.170; −11.69 10.127; −10.19 6.765; −8.69 −10.223; −7.19 −10.721; −5.69 3.965; −4.19 −12.144; −2.69 −10.215; −1.19 3.995; 0.31 −12.902; 1.81 −9.117; 3.31 3.831; 4.81 −13.684; 6.31 −8.427; 7.81 4.113; 9.31 −14.334; 10.81 9.616; 12.31 10.164; 13.81 10.171; 15.31 10.172
```

So Pt has 10.172 − (4.345) = 5.83 eV.

The barriers are those on (010), as the mean of its two sides, in the HSE06-shifted levels, whose ionisation energy is 6.38 eV and affinity 0.35 eV.

| Metal | Φ on (111) (eV) | Barrier for electrons (eV) | Barrier for holes (eV) |
| --- | --- | --- | --- |
| Al | 4.14 | 3.79 | 2.24 |
| Ag | 4.47 | 4.11 | 1.91 |
| Cu | 4.94 | 4.59 | 1.44 |
| Pt | 5.83 | 5.47 | 0.55 |



### Result

On (010), the lowest of the faces that give band edges in DFT, the ionisation energy is 6.38 ± 0.29 eV and the electron affinity 0.35 ± 0.29 eV in the HSE06-shifted levels, with a gap of 6.02 eV. These are the means of its two unlike sides. The error in eV is 0.059 for the inner cores' scatter, 0.155 for the field inside, 0.001 for the last step of the relaxation, 0.021 for the mesh and 0.240 for the hybrid's shift, which combine as √(0.059² + 0.155² + 0.001² + 0.021² + 0.240²) = 0.292, and leaves out the functional's own. In r²SCAN+rVV10+U they are 5.63 and 0.85 eV.

By the Schottky–Mott rule, which ignores the interface's own states, the barrier for electrons from Al is 3.79 eV, and that for holes from Pt is 0.55 eV. Water's redox levels weren't simulated, so nothing is claimed about splitting it.

### Limits

The faces are clean and in vacuum. Water, adsorbates or another termination add dipoles, which would move these levels. Spin–orbit coupling is left out, and would move an edge that lies on a heavy element. An edge that lies in a shell with a U moves with that U, whose own error isn't in the bar, and multiplets are left out.
